# Simulated properties of Au5I4Cl, polymorph F1 (part 2 of 3)

The nominal charges in Au5I4Cl are Au +1, I -1 and Cl -1. A structure search gave the polymorphs and their orderings their names. “The learned potential” is the interatomic potential of that search. PET-MAD and PET-OMat are open learned potentials, and are named wherever they're used. Our DFT code, like VASP, is a plane-wave DFT code. These logs supplement a report on the compound, whose other calculations supply the inputs that aren't derived here.

F1-219, an ordering of polymorph F1, as relaxed in r²SCAN+rVV10 with no U, in fractional coordinates:
P1; a 9.499, b 9.500, c 14.406, α 82.7, β 74.5, γ 89.8
Au 0.056 0.400 0.246
Au 0.955 0.097 0.253
Au 0.952 0.103 0.753
Au 0.651 0.202 0.754
Au 0.651 0.200 0.249
Au 0.553 0.901 0.246
Au 0.550 0.903 0.755
Au 0.253 0.005 0.754
Au 0.245 0.002 0.252
Au 0.150 0.703 0.246
Au 0.147 0.697 0.754
Au 0.849 0.802 0.758
Au 0.858 0.798 0.246
Au 0.757 0.498 0.247
Au 0.746 0.497 0.755
Au 0.447 0.599 0.756
Au 0.453 0.602 0.246
Au 0.351 0.303 0.246
Au 0.349 0.299 0.754
Au 0.048 0.397 0.750
I 0.846 0.926 0.911
I 0.061 0.278 0.593
I 0.268 0.385 0.088
I 0.648 0.822 0.400
I 0.430 0.725 0.910
I 0.667 0.081 0.599
I 0.870 0.171 0.097
I 0.238 0.630 0.401
I 0.035 0.512 0.907
I 0.260 0.882 0.601
I 0.452 0.985 0.095
I 0.842 0.412 0.404
I 0.859 0.679 0.603
I 0.433 0.218 0.403
I 0.459 0.478 0.600
I 0.669 0.580 0.092
Cl 0.045 0.023 0.391
Cl 0.640 0.323 0.891
Cl 0.059 0.774 0.108
Cl 0.250 0.125 0.891
Au has 2 I/Cl at 2.39–2.64 Å.
By those neighbours, the Au polyhedra share corners with one another and form chains. All the bonds between cations and anions together form chains.

F1-58, an ordering of polymorph F1, as relaxed in r²SCAN+rVV10 with no U, in fractional coordinates:
P1; a 9.460, b 9.555, c 14.395, α 105.5, β 97.7, γ 90.3
Au 0.403 0.046 0.748
Au 0.102 0.952 0.754
Au 0.096 0.949 0.245
Au 0.199 0.650 0.247
Au 0.201 0.653 0.754
Au 0.905 0.544 0.757
Au 0.901 0.550 0.247
Au 0.002 0.251 0.246
Au 0.003 0.251 0.753
Au 0.703 0.153 0.756
Au 0.696 0.148 0.246
Au 0.793 0.849 0.250
Au 0.799 0.865 0.758
Au 0.499 0.759 0.749
Au 0.499 0.749 0.248
Au 0.600 0.448 0.245
Au 0.603 0.450 0.753
Au 0.300 0.357 0.751
Au 0.303 0.350 0.246
Au 0.402 0.050 0.245
I 0.031 0.043 0.598
I 0.906 0.843 0.092
I 0.284 0.060 0.399
I 0.384 0.257 0.902
I 0.816 0.645 0.610
I 0.723 0.429 0.089
I 0.082 0.666 0.405
I 0.172 0.861 0.909
I 0.617 0.232 0.599
I 0.878 0.261 0.400
I 0.316 0.641 0.090
I 0.678 0.859 0.408
I 0.225 0.447 0.595
I 0.121 0.237 0.089
I 0.483 0.467 0.404
I 0.586 0.675 0.902
Cl 0.521 0.045 0.107
Cl 0.979 0.448 0.892
Cl 0.421 0.846 0.610
Cl 0.783 0.069 0.895
Au has 2 I/Cl at 2.39–2.64 Å.
By those neighbours, the Au polyhedra share corners with one another and form chains. All the bonds between cations and anions together form chains.

F1-128, an ordering of polymorph F1, as relaxed in r²SCAN+rVV10 with no U, in fractional coordinates:
P1; a 9.497, b 9.514, c 14.440, α 105.7, β 97.7, γ 90.1
Au 0.398 0.054 0.750
Au 0.100 0.946 0.747
Au 0.099 0.953 0.253
Au 0.205 0.655 0.255
Au 0.200 0.647 0.746
Au 0.901 0.544 0.750
Au 0.902 0.553 0.254
Au 0.992 0.252 0.259
Au 0.998 0.258 0.752
Au 0.697 0.154 0.745
Au 0.700 0.153 0.254
Au 0.803 0.854 0.252
Au 0.801 0.845 0.745
Au 0.499 0.753 0.747
Au 0.500 0.752 0.252
Au 0.605 0.454 0.252
Au 0.600 0.444 0.746
Au 0.299 0.350 0.748
Au 0.313 0.359 0.257
Au 0.402 0.054 0.252
I 0.010 0.045 0.597
I 0.921 0.835 0.095
I 0.280 0.076 0.408
I 0.368 0.264 0.906
I 0.812 0.620 0.593
I 0.720 0.442 0.096
I 0.087 0.658 0.409
I 0.177 0.857 0.904
I 0.523 0.039 0.097
I 0.424 0.845 0.593
I 0.316 0.640 0.095
I 0.682 0.869 0.407
I 0.784 0.068 0.897
I 0.230 0.437 0.591
I 0.120 0.247 0.110
I 0.586 0.658 0.899
Cl 0.618 0.242 0.607
Cl 0.869 0.259 0.394
Cl 0.980 0.460 0.890
Cl 0.492 0.459 0.391
Au has 2 I/Cl at 2.39–2.63 Å.
By those neighbours, the Au polyhedra share corners with one another and form chains. All the bonds between cations and anions together form chains.

F1-1, one ordering of polymorph F1, as relaxed in r²SCAN+rVV10 with no U, in fractional coordinates:
P1; a 9.422, b 9.624, c 14.351, α 105.5, β 97.2, γ 90.7
Au 0.398 0.057 0.747
Au 0.098 0.950 0.745
Au 0.107 0.956 0.257
Au 0.197 0.654 0.257
Au 0.199 0.661 0.749
Au 0.902 0.547 0.748
Au 0.895 0.549 0.249
Au 0.002 0.254 0.256
Au 0.998 0.247 0.744
Au 0.694 0.162 0.742
Au 0.700 0.151 0.251
Au 0.800 0.852 0.254
Au 0.803 0.835 0.744
Au 0.503 0.746 0.747
Au 0.504 0.754 0.255
Au 0.602 0.453 0.251
Au 0.599 0.448 0.745
Au 0.301 0.344 0.749
Au 0.304 0.356 0.258
Au 0.406 0.054 0.251
I 0.996 0.028 0.589
I 0.922 0.843 0.101
I 0.295 0.066 0.412
I 0.716 0.434 0.090
I 0.068 0.664 0.411
I 0.186 0.876 0.905
I 0.520 0.042 0.091
I 0.877 0.260 0.411
I 0.993 0.462 0.901
I 0.435 0.849 0.597
I 0.321 0.641 0.102
I 0.772 0.057 0.888
I 0.220 0.440 0.600
I 0.124 0.244 0.099
I 0.490 0.475 0.413
I 0.576 0.652 0.902
Cl 0.374 0.255 0.887
Cl 0.822 0.631 0.608
Cl 0.624 0.255 0.605
Cl 0.679 0.859 0.392
Au has 2 I/Cl at 2.38–2.63 Å.
By those neighbours, the Au polyhedra share corners with one another and form chains. All the bonds between cations and anions together form chains.

A calculation below may use another cell or other axes, or relax the structure again.

## The vibrations under pressure: polymorph F1 of Au5I4Cl

### Ordering F1-219 (P1)

It stands for 35% of the polymorph at 300 K. Its modes are its own, so what follows isn't averaged with other orderings.

The modes are from r²SCAN+rVV10, in our DFT code.

Pressure shortens bonds and usually raises their frequencies, and a mode that falls instead may point to a coming distortion. The elastic constants and the atoms' shifts under strain, from strained cells, gave the cell and the atoms for a small pressure of each sign. Each of those cells then had its force constants calculated as the relaxed one had, by displacements of 0.015 Å in r²SCAN+rVV10, in our DFT code.

### The squeezed cell

Its vectors, as rows in Å, are:

```
 9.3902  -0.0074  -0.0094
 0.0262   9.3960   0.0038
 3.7785   1.7938  13.7579
```

It returned this stress in GPa, positive in tension:

```
-0.2120   0.0004   0.0010
 0.0004  -0.2122   0.0006
 0.0010   0.0006  -0.2129
```

So its pressure is +0.2113 GPa from the relaxed cell's 0.0011, at a volume -1.20% from it. The largest force left on an atom is 2.7 meV/Å. Its displaced cells returned these forces in eV/Å, with the shifts in Å:

```
at rest
Au1 0.00029 -0.00008 -0.00008
Au2 -0.00007 -0.00004 0.00020
Au3 -0.00008 -0.00044 -0.00040
Au4 0.00009 0.00001 0.00022
Au5 -0.00061 -0.00012 0.00033
Au6 -0.00035 0.00032 0.00030
Au7 0.00000 -0.00035 -0.00062
Au8 -0.00020 -0.00004 0.00064
Au9 0.00045 -0.00005 0.00024
Au10 0.00009 0.00000 -0.00016
Au11 0.00000 -0.00058 -0.00060
Au12 0.00016 0.00037 -0.00064
Au13 -0.00007 0.00043 -0.00046
Au14 -0.00030 0.00022 0.00030
Au15 0.00040 0.00043 -0.00033
Au16 0.00000 0.00053 -0.00049
Au17 0.00068 -0.00016 0.00035
Au18 -0.00010 -0.00010 0.00011
Au19 -0.00022 0.00004 0.00068
Au20 0.00023 0.00029 0.00050
Cl1 -0.00029 -0.00045 -0.00199
Cl2 -0.00019 -0.00108 -0.00212
Cl3 0.00018 0.00044 0.00214
Cl4 -0.00051 -0.00026 -0.00243
I1 0.00030 0.00021 -0.00125
I2 -0.00027 0.00003 0.00119
I3 -0.00019 -0.00013 0.00220
I4 0.00030 -0.00006 -0.00162
I5 -0.00018 0.00026 -0.00225
I6 0.00036 -0.00016 0.00217
I7 -0.00014 0.00011 0.00171
I8 -0.00010 -0.00021 -0.00212
I9 0.00001 0.00006 -0.00187
I10 -0.00020 -0.00046 0.00223
I11 0.00032 0.00021 0.00181
I12 -0.00027 0.00023 -0.00230
I13 0.00037 0.00035 0.00269
I14 -0.00022 0.00033 -0.00259
I15 0.00021 0.00078 0.00189
I16 0.00011 -0.00084 0.00242

Au1 moved by 0.01500 -0.00001 -0.00002
Au1 -0.09473 0.01767 0.08236
Au2 0.00117 0.00410 0.00001
Au3 -0.00015 -0.00043 -0.00042
Au4 0.00010 -0.00003 0.00005
Au5 -0.00033 0.00135 0.00010
Au6 -0.00015 0.00041 0.00053
Au7 0.00004 -0.00032 -0.00090
Au8 -0.00024 -0.00011 0.00050
Au9 0.00037 -0.00123 0.00009
Au10 0.00132 0.00410 -0.00031
Au11 -0.00008 -0.00058 -0.00062
Au12 0.00015 0.00035 -0.00081
Au13 -0.00015 -0.00083 -0.00063
Au14 0.01640 -0.00589 0.00668
Au15 0.00042 0.00043 -0.00051
Au16 0.00000 0.00050 -0.00059
Au17 0.00101 0.00125 0.00009
Au18 0.02097 -0.00759 0.00703
Au19 -0.00023 0.00006 0.00051
Au20 0.00009 0.00038 0.00045
Cl1 -0.00085 -0.00025 -0.00203
Cl2 -0.00036 -0.00106 -0.00189
Cl3 -0.00039 0.00054 0.00227
Cl4 -0.00045 -0.00011 -0.00210
I1 0.00031 0.00019 -0.00125
I2 -0.00017 -0.00004 0.00096
I3 0.02580 -0.00796 -0.05079
I4 0.00000 0.00004 -0.00150
I5 -0.00020 0.00027 -0.00201
I6 0.00034 -0.00012 0.00240
I7 0.00096 0.00144 0.00407
I8 0.00081 0.00097 0.00003
I9 0.00010 0.00000 -0.00213
I10 -0.00016 -0.00045 0.00222
I11 0.00000 0.00028 0.00192
I12 0.02491 -0.00644 -0.05275
I13 0.00034 0.00040 0.00298
I14 0.00137 -0.00051 -0.00040
I15 0.00007 0.00081 0.00195
I16 0.00157 -0.00159 0.00444

Au1 moved by -0.01500 0.00001 0.00002
Au1 0.09511 -0.01770 -0.08253
Au2 -0.00132 -0.00432 0.00040
Au3 -0.00002 -0.00044 -0.00039
Au4 0.00008 0.00005 0.00039
Au5 -0.00095 -0.00160 0.00058
Au6 -0.00054 0.00022 0.00007
Au7 -0.00003 -0.00038 -0.00035
Au8 -0.00016 0.00002 0.00080
Au9 0.00054 0.00114 0.00038
Au10 -0.00113 -0.00397 -0.00002
Au11 0.00009 -0.00058 -0.00059
Au12 0.00017 0.00039 -0.00048
Au13 0.00001 0.00169 -0.00028
Au14 -0.01852 0.00689 -0.00616
Au15 0.00038 0.00042 -0.00015
Au16 -0.00001 0.00056 -0.00038
Au17 0.00038 -0.00158 0.00060
Au18 -0.01946 0.00675 -0.00670
Au19 -0.00021 0.00004 0.00084
Au20 0.00038 0.00020 0.00055
Cl1 0.00027 -0.00064 -0.00198
Cl2 -0.00002 -0.00110 -0.00236
Cl3 0.00075 0.00033 0.00204
Cl4 -0.00057 -0.00041 -0.00276
I1 0.00028 0.00022 -0.00123
I2 -0.00039 0.00010 0.00142
I3 -0.02573 0.00737 0.05327
I4 0.00061 -0.00016 -0.00174
I5 -0.00016 0.00024 -0.00248
I6 0.00038 -0.00019 0.00194
I7 -0.00120 -0.00123 -0.00066
I8 -0.00104 -0.00140 -0.00427
I9 -0.00008 0.00012 -0.00161
I10 -0.00023 -0.00047 0.00223
I11 0.00063 0.00013 0.00170
I12 -0.02590 0.00719 0.05005
I13 0.00039 0.00029 0.00240
I14 -0.00174 0.00114 -0.00473
I15 0.00035 0.00074 0.00185
I16 -0.00141 -0.00008 0.00034

Au1 moved by 0.00004 0.01500 0.00001
Au1 0.01764 -0.04270 -0.02453
Au2 0.00408 0.01248 -0.00026
Au3 -0.00005 -0.00043 -0.00035
Au4 0.00008 -0.00002 0.00031
Au5 0.00090 -0.00031 0.00026
Au6 -0.00017 0.00048 0.00039
Au7 -0.00009 -0.00030 -0.00015
Au8 -0.00020 -0.00008 0.00059
Au9 -0.00081 0.00029 0.00034
Au10 0.00459 0.01388 -0.00032
Au11 0.00003 -0.00059 -0.00055
Au12 0.00016 0.00037 -0.00071
Au13 -0.00141 0.00085 -0.00034
Au14 -0.00591 0.00139 -0.00176
Au15 0.00037 0.00039 -0.00037
Au16 -0.00003 0.00048 -0.00040
Au17 0.00211 -0.00036 0.00030
Au18 -0.00671 0.00131 -0.00212
Au19 -0.00026 0.00003 0.00062
Au20 0.00024 0.00025 0.00048
Cl1 -0.00143 0.00181 -0.00527
Cl2 -0.00020 -0.00115 -0.00214
Cl3 -0.00108 0.00296 -0.00134
Cl4 -0.00047 -0.00008 -0.00224
I1 0.00030 0.00015 -0.00127
I2 -0.00034 0.00002 0.00124
I3 -0.00826 0.00299 0.01841
I4 0.00022 -0.00044 -0.00180
I5 0.00003 0.00048 -0.00288
I6 0.00054 0.00004 0.00157
I7 0.00264 0.00136 0.00509
I8 0.00256 0.00090 0.00109
I9 -0.00002 0.00006 -0.00177
I10 -0.00018 -0.00049 0.00218
I11 0.00016 -0.00013 0.00158
I12 -0.00764 0.00282 0.01254
I13 0.00031 0.00052 0.00292
I14 -0.00114 0.00060 -0.00320
I15 0.00021 0.00073 0.00195
I16 -0.00076 -0.00058 0.00188

Au1 moved by -0.00004 -0.01500 -0.00001
Au1 -0.01707 0.04251 0.02435
Au2 -0.00472 -0.01387 0.00072
Au3 -0.00012 -0.00044 -0.00046
Au4 0.00010 0.00004 0.00013
Au5 -0.00213 0.00008 0.00041
Au6 -0.00052 0.00015 0.00020
Au7 0.00010 -0.00039 -0.00110
Au8 -0.00020 -0.00001 0.00070
Au9 0.00174 -0.00041 0.00012
Au10 -0.00393 -0.01254 -0.00002
Au11 -0.00002 -0.00057 -0.00065
Au12 0.00016 0.00036 -0.00057
Au13 0.00125 0.00003 -0.00057
Au14 0.00522 -0.00098 0.00241
Au15 0.00043 0.00047 -0.00030
Au16 0.00002 0.00058 -0.00057
Au17 -0.00075 0.00002 0.00040
Au18 0.00662 -0.00149 0.00230
Au19 -0.00017 0.00006 0.00072
Au20 0.00022 0.00033 0.00053
Cl1 0.00088 -0.00277 0.00137
Cl2 -0.00018 -0.00101 -0.00212
Cl3 0.00142 -0.00203 0.00555
Cl4 -0.00054 -0.00045 -0.00262
I1 0.00030 0.00026 -0.00122
I2 -0.00021 0.00003 0.00113
I3 0.00791 -0.00307 -0.01393
I4 0.00038 0.00033 -0.00143
I5 -0.00038 0.00003 -0.00160
I6 0.00019 -0.00035 0.00276
I7 -0.00294 -0.00114 -0.00170
I8 -0.00272 -0.00134 -0.00529
I9 0.00003 0.00006 -0.00196
I10 -0.00021 -0.00043 0.00227
I11 0.00046 0.00054 0.00204
I12 0.00708 -0.00254 -0.01725
I13 0.00043 0.00017 0.00246
I14 0.00070 0.00005 -0.00199
I15 0.00021 0.00082 0.00184
I16 0.00099 -0.00111 0.00296

Au1 moved by 0.00394 0.00187 0.01435
Au1 0.05633 -0.02432 -0.10288
Au2 0.00071 0.00249 -0.00048
Au3 -0.00017 -0.00052 -0.00023
Au4 0.00024 0.00019 0.00055
Au5 -0.00056 0.00013 -0.00013
Au6 -0.00049 0.00028 -0.00002
Au7 -0.00012 -0.00041 -0.00023
Au8 -0.00017 0.00004 0.00082
Au9 0.00017 -0.00015 -0.00018
Au10 0.00094 0.00291 -0.00070
Au11 -0.00009 -0.00065 -0.00044
Au12 0.00016 0.00043 -0.00046
Au13 -0.00034 0.00037 -0.00087
Au14 -0.00307 0.00103 -0.00114
Au15 0.00040 0.00020 -0.00001
Au16 0.00018 0.00063 -0.00021
Au17 0.00070 0.00010 -0.00005
Au18 -0.00215 0.00048 -0.00183
Au19 -0.00011 -0.00016 0.00096
Au20 0.00015 0.00049 0.00073
Cl1 -0.00002 -0.00157 -0.00112
Cl2 -0.00009 -0.00115 -0.00301
Cl3 0.00047 -0.00074 0.00296
Cl4 -0.00054 -0.00021 -0.00268
I1 0.00029 0.00018 -0.00137
I2 0.00013 -0.00010 0.00092
I3 -0.02907 0.00884 0.05225
I4 0.00037 -0.00027 -0.00139
I5 -0.00013 0.00005 -0.00238
I6 0.00042 -0.00031 0.00204
I7 0.00187 0.00180 0.00387
I8 0.00186 0.00137 -0.00002
I9 0.00043 -0.00012 -0.00218
I10 -0.00020 -0.00050 0.00217
I11 0.00039 -0.00005 0.00210
I12 -0.03106 0.00874 0.04976
I13 0.00043 0.00055 0.00269
I14 0.00069 0.00013 -0.00193
I15 0.00006 0.00081 0.00109
I16 0.00099 -0.00099 0.00305

Au1 moved by -0.00394 -0.00187 -0.01435
Au1 -0.05576 0.02420 0.10270
Au2 -0.00086 -0.00259 0.00092
Au3 0.00000 -0.00035 -0.00058
Au4 -0.00006 -0.00016 -0.00011
Au5 -0.00064 -0.00038 0.00080
Au6 -0.00020 0.00035 0.00061
Au7 0.00013 -0.00029 -0.00101
Au8 -0.00023 -0.00012 0.00047
Au9 0.00073 0.00006 0.00065
Au10 -0.00075 -0.00287 0.00035
Au11 0.00010 -0.00051 -0.00076
Au12 0.00016 0.00031 -0.00083
Au13 0.00020 0.00048 -0.00005
Au14 0.00259 -0.00065 0.00187
Au15 0.00040 0.00065 -0.00065
Au16 -0.00019 0.00042 -0.00077
Au17 0.00063 -0.00043 0.00075
Au18 0.00184 -0.00064 0.00191
Au19 -0.00032 0.00026 0.00039
Au20 0.00031 0.00009 0.00028
Cl1 -0.00056 0.00065 -0.00287
Cl2 -0.00029 -0.00100 -0.00124
Cl3 -0.00011 0.00164 0.00135
Cl4 -0.00048 -0.00031 -0.00218
I1 0.00031 0.00024 -0.00112
I2 -0.00068 0.00016 0.00145
I3 0.03078 -0.00959 -0.04992
I4 0.00024 0.00015 -0.00184
I5 -0.00022 0.00046 -0.00211
I6 0.00031 -0.00001 0.00229
I7 -0.00217 -0.00162 -0.00045
I8 -0.00202 -0.00177 -0.00421
I9 -0.00041 0.00024 -0.00155
I10 -0.00019 -0.00042 0.00229
I11 0.00024 0.00046 0.00152
I12 0.02843 -0.00783 -0.05226
I13 0.00031 0.00015 0.00269
I14 -0.00113 0.00052 -0.00325
I15 0.00036 0.00074 0.00270
I16 -0.00076 -0.00069 0.00177

Au2 moved by 0.01500 -0.00001 -0.00002
Au1 0.00154 0.00438 -0.00018
Au2 -0.10561 0.02070 -0.08451
Au3 -0.00006 -0.00045 -0.00020
Au4 0.00010 0.00004 0.00028
Au5 0.01094 -0.00438 -0.00572
Au6 0.00019 0.00180 0.00072
Au7 -0.00002 -0.00036 -0.00059
Au8 -0.00026 0.00002 0.00073
Au9 0.03150 -0.01083 -0.00848
Au10 -0.00005 -0.00123 -0.00007
Au11 -0.00005 -0.00064 -0.00031
Au12 0.00017 0.00036 -0.00043
Au13 0.00124 0.00504 -0.00025
Au14 -0.00021 -0.00122 0.00056
Au15 0.00041 0.00038 -0.00015
Au16 -0.00001 0.00055 -0.00046
Au17 0.00091 -0.00008 0.00007
Au18 0.00013 0.00119 0.00027
Au19 -0.00026 0.00006 0.00069
Au20 0.00025 0.00028 0.00077
Cl1 0.02627 -0.00819 0.04899
Cl2 -0.00026 -0.00107 -0.00223
Cl3 -0.00037 0.00063 0.00209
Cl4 -0.00047 -0.00027 -0.00237
I1 0.00029 0.00024 -0.00150
I2 -0.00028 0.00015 0.00100
I3 0.00073 0.00091 0.00022
I4 0.00104 0.00095 -0.00402
I5 -0.00016 0.00025 -0.00226
I6 0.00032 -0.00016 0.00219
I7 0.03012 -0.00880 0.05861
I8 -0.00045 -0.00002 -0.00216
I9 0.00002 0.00019 -0.00234
I10 -0.00010 -0.00048 0.00208
I11 0.00232 -0.00071 -0.00122
I12 -0.00119 0.00086 -0.00230
I13 0.00028 0.00025 0.00255
I14 0.00106 -0.00037 -0.00422
I15 0.00024 0.00077 0.00191
I16 -0.00026 -0.00074 0.00224

Au2 moved by -0.01500 0.00001 0.00002
Au1 -0.00095 -0.00438 0.00001
Au2 0.10402 -0.02028 0.08505
Au3 -0.00011 -0.00042 -0.00060
Au4 0.00007 -0.00002 0.00017
Au5 -0.01325 0.00454 0.00647
Au6 -0.00096 -0.00116 -0.00014
Au7 0.00003 -0.00034 -0.00066
Au8 -0.00014 -0.00011 0.00055
Au9 -0.02841 0.00992 0.00885
Au10 0.00024 0.00123 -0.00024
Au11 0.00007 -0.00052 -0.00090
Au12 0.00015 0.00037 -0.00085
Au13 -0.00139 -0.00434 -0.00069
Au14 -0.00040 0.00165 0.00003
Au15 0.00039 0.00048 -0.00051
Au16 0.00000 0.00051 -0.00051
Au17 0.00045 -0.00025 0.00063
Au18 -0.00027 -0.00140 -0.00003
Au19 -0.00018 0.00002 0.00067
Au20 0.00021 0.00030 0.00023
Cl1 -0.02605 0.00682 -0.05080
Cl2 -0.00013 -0.00109 -0.00203
Cl3 0.00071 0.00028 0.00222
Cl4 -0.00055 -0.00024 -0.00249
I1 0.00030 0.00018 -0.00100
I2 -0.00027 -0.00010 0.00138
I3 -0.00113 -0.00117 0.00418
I4 -0.00039 -0.00106 0.00080
I5 -0.00019 0.00027 -0.00223
I6 0.00041 -0.00016 0.00215
I7 -0.03087 0.00940 -0.05741
I8 0.00025 -0.00041 -0.00209
I9 -0.00001 -0.00008 -0.00139
I10 -0.00030 -0.00043 0.00238
I11 -0.00159 0.00109 0.00474
I12 0.00065 -0.00043 -0.00233
I13 0.00046 0.00045 0.00283
I14 -0.00156 0.00103 -0.00092
I15 0.00018 0.00078 0.00187
I16 0.00050 -0.00094 0.00261

Au2 moved by 0.00004 0.01500 0.00001
Au1 0.00476 0.01376 -0.00033
Au2 0.01997 -0.04771 0.02724
Au3 -0.00014 -0.00055 -0.00051
Au4 0.00006 0.00002 0.00021
Au5 -0.00475 0.00047 0.00230
Au6 0.00115 0.00015 0.00033
Au7 -0.00002 -0.00036 -0.00063
Au8 -0.00018 -0.00006 0.00061
Au9 -0.00970 0.00185 0.00316
Au10 -0.00110 0.00027 -0.00031
Au11 0.00006 -0.00057 -0.00049
Au12 0.00009 0.00035 -0.00093
Au13 0.00474 0.01448 -0.00009
Au14 -0.00175 0.00095 0.00007
Au15 0.00043 0.00047 -0.00035
Au16 0.00002 0.00051 -0.00051
Au17 0.00074 -0.00004 0.00031
Au18 0.00113 -0.00030 0.00015
Au19 -0.00022 0.00003 0.00066
Au20 0.00021 0.00021 0.00042
Cl1 -0.00732 0.00538 -0.01792
Cl2 -0.00021 -0.00112 -0.00213
Cl3 -0.00113 0.00282 0.00554
Cl4 -0.00052 -0.00024 -0.00246
I1 0.00056 0.00057 -0.00047
I2 -0.00017 0.00003 0.00139
I3 0.00227 0.00078 -0.00062
I4 0.00320 0.00098 -0.00517
I5 -0.00012 0.00024 -0.00221
I6 0.00038 -0.00020 0.00215
I7 -0.00977 0.00375 -0.01693
I8 -0.00014 -0.00054 -0.00195
I9 -0.00005 0.00034 -0.00220
I10 -0.00026 -0.00044 0.00228
I11 -0.00075 0.00047 0.00261
I12 -0.00136 0.00268 0.00162
I13 0.00033 0.00043 0.00269
I14 -0.00086 0.00061 -0.00213
I15 0.00022 0.00076 0.00186
I16 0.00022 -0.00127 0.00275

Au2 moved by -0.00004 -0.01500 -0.00001
Au1 -0.00371 -0.01259 0.00012
Au2 -0.02026 0.04785 -0.02685
Au3 -0.00003 -0.00032 -0.00029
Au4 0.00011 0.00001 0.00024
Au5 0.00347 -0.00073 -0.00169
Au6 -0.00185 0.00049 0.00026
Au7 0.00003 -0.00034 -0.00062
Au8 -0.00022 -0.00004 0.00067
Au9 0.01068 -0.00187 -0.00260
Au10 0.00130 -0.00029 -0.00001
Au11 -0.00005 -0.00058 -0.00072
Au12 0.00023 0.00039 -0.00034
Au13 -0.00542 -0.01503 -0.00091
Au14 0.00112 -0.00049 0.00052
Au15 0.00038 0.00038 -0.00032
Au16 -0.00002 0.00054 -0.00047
Au17 0.00061 -0.00029 0.00040
Au18 -0.00132 0.00008 0.00008
Au19 -0.00021 0.00005 0.00070
Au20 0.00025 0.00036 0.00059
Cl1 0.00699 -0.00619 0.01404
Cl2 -0.00018 -0.00103 -0.00212
Cl3 0.00151 -0.00199 -0.00132
Cl4 -0.00050 -0.00028 -0.00240
I1 0.00003 -0.00015 -0.00201
I2 -0.00037 0.00002 0.00099
I3 -0.00261 -0.00105 0.00499
I4 -0.00262 -0.00109 0.00197
I5 -0.00024 0.00027 -0.00228
I6 0.00035 -0.00012 0.00218
I7 0.00944 -0.00379 0.02035
I8 -0.00005 0.00010 -0.00229
I9 0.00006 -0.00023 -0.00154
I10 -0.00014 -0.00048 0.00218
I11 0.00137 -0.00005 0.00102
I12 0.00080 -0.00220 -0.00615
I13 0.00041 0.00027 0.00269
I14 0.00044 0.00004 -0.00307
I15 0.00020 0.00079 0.00192
I16 0.00002 -0.00041 0.00209

Au2 moved by 0.00394 0.00187 0.01435
Au1 0.00097 0.00229 -0.00074
Au2 -0.10610 0.02552 -0.14366
Au3 -0.00012 -0.00049 -0.00010
Au4 0.00019 0.00025 0.00057
Au5 0.00857 -0.00352 -0.00319
Au6 0.00008 0.00083 0.00003
Au7 0.00001 -0.00048 -0.00044
Au8 -0.00024 0.00019 0.00094
Au9 0.01495 -0.00520 -0.00898
Au10 0.00000 -0.00032 -0.00049
Au11 -0.00010 -0.00074 -0.00017
Au12 0.00024 0.00042 -0.00029
Au13 0.00093 0.00381 -0.00101
Au14 -0.00029 -0.00028 -0.00018
Au15 0.00033 0.00023 0.00012
Au16 0.00000 0.00055 -0.00040
Au17 0.00098 -0.00007 -0.00012
Au18 0.00030 0.00018 -0.00010
Au19 -0.00026 -0.00006 0.00085
Au20 0.00026 0.00035 0.00092
Cl1 0.03846 -0.01252 0.07120
Cl2 -0.00034 -0.00105 -0.00287
Cl3 -0.00061 0.00211 0.00369
Cl4 -0.00052 -0.00028 -0.00286
I1 0.00032 0.00056 -0.00127
I2 -0.00026 0.00024 0.00106
I3 -0.00102 -0.00069 0.00259
I4 -0.00078 -0.00092 -0.00130
I5 -0.00015 0.00034 -0.00235
I6 0.00005 -0.00010 0.00191
I7 0.04575 -0.01379 0.08406
I8 -0.00039 0.00004 -0.00189
I9 -0.00010 -0.00008 -0.00216
I10 0.00009 -0.00054 0.00184
I11 0.00035 -0.00007 0.00115
I12 -0.00139 0.00279 -0.00030
I13 0.00025 0.00016 0.00247
I14 -0.00048 0.00020 -0.00295
I15 0.00024 0.00081 0.00183
I16 -0.00019 -0.00068 0.00259

Au2 moved by -0.00394 -0.00187 -0.01435
Au1 -0.00037 -0.00237 0.00054
Au2 0.10644 -0.02569 0.14530
Au3 -0.00004 -0.00039 -0.00071
Au4 -0.00002 -0.00022 -0.00012
Au5 -0.00979 0.00329 0.00383
Au6 -0.00077 -0.00019 0.00055
Au7 0.00000 -0.00022 -0.00080
Au8 -0.00016 -0.00028 0.00035
Au9 -0.01408 0.00508 0.00941
Au10 0.00018 0.00034 0.00018
Au11 0.00011 -0.00042 -0.00104
Au12 0.00008 0.00031 -0.00098
Au13 -0.00111 -0.00306 0.00010
Au14 -0.00032 0.00069 0.00077
Au15 0.00047 0.00062 -0.00078
Au16 -0.00001 0.00050 -0.00057
Au17 0.00037 -0.00026 0.00082
Au18 -0.00050 -0.00039 0.00033
Au19 -0.00017 0.00015 0.00050
Au20 0.00020 0.00023 0.00009
Cl1 -0.03565 0.01030 -0.07106
Cl2 -0.00005 -0.00111 -0.00138
Cl3 0.00098 -0.00125 0.00061
Cl4 -0.00049 -0.00024 -0.00200
I1 0.00027 -0.00014 -0.00122
I2 -0.00029 -0.00019 0.00132
I3 0.00064 0.00043 0.00182
I4 0.00137 0.00080 -0.00195
I5 -0.00020 0.00018 -0.00214
I6 0.00068 -0.00022 0.00242
I7 -0.04983 0.01542 -0.08591
I8 0.00019 -0.00047 -0.00235
I9 0.00011 0.00019 -0.00158
I10 -0.00049 -0.00038 0.00262
I11 0.00029 0.00048 0.00245
I12 0.00082 -0.00227 -0.00430
I13 0.00049 0.00054 0.00290
I14 0.00003 0.00045 -0.00223
I15 0.00018 0.00075 0.00194
I16 0.00042 -0.00101 0.00225

Au3 moved by 0.01500 -0.00001 -0.00002
Au1 0.00022 -0.00004 -0.00015
Au2 -0.00005 -0.00009 0.00016
Au3 -0.04612 -0.01657 0.02477
Au4 0.01394 -0.00424 0.00012
Au5 -0.00064 -0.00016 0.00047
Au6 -0.00040 0.00032 0.00032
Au7 0.00054 0.00094 -0.00083
Au8 0.01592 -0.00562 0.00085
Au9 0.00048 -0.00008 0.00035
Au10 0.00002 0.00005 -0.00029
Au11 -0.00023 -0.00202 -0.00056
Au12 0.00105 0.00525 0.00142
Au13 -0.00008 0.00044 -0.00057
Au14 -0.00027 0.00029 0.00009
Au15 0.00022 -0.00095 -0.00034
Au16 0.00011 0.00047 -0.00056
Au17 0.00069 -0.00018 0.00027
Au18 -0.00017 -0.00010 0.00014
Au19 0.00020 0.00145 0.00050
Au20 0.00194 0.00844 0.00263
Cl1 -0.00027 -0.00043 -0.00206
Cl2 0.00063 -0.00340 -0.00491
Cl3 0.00037 0.00037 0.00252
Cl4 0.00192 0.00092 0.00111
I1 0.00345 0.00749 -0.01722
I2 0.00214 0.00714 -0.01468
I3 -0.00019 -0.00017 0.00221
I4 0.00030 -0.00012 -0.00165
I5 -0.00062 0.00019 -0.00203
I6 0.00330 0.00128 0.00617
I7 -0.00014 0.00021 0.00161
I8 -0.00015 -0.00022 -0.00209
I9 0.00026 0.00099 -0.00120
I10 0.00076 -0.00354 -0.00118
I11 0.00044 0.00029 0.00155
I12 -0.00007 0.00003 -0.00177
I13 0.00063 0.00107 0.00323
I14 0.00003 0.00039 -0.00296
I15 -0.00017 0.00080 0.00212
I16 -0.00003 -0.00088 0.00244

Au3 moved by -0.01500 0.00001 0.00002
Au1 0.00036 -0.00011 0.00000
Au2 -0.00009 0.00002 0.00024
Au3 0.04587 0.01564 -0.02556
Au4 -0.01518 0.00479 0.00033
Au5 -0.00058 -0.00008 0.00020
Au6 -0.00030 0.00032 0.00027
Au7 -0.00056 -0.00165 -0.00041
Au8 -0.01485 0.00497 0.00045
Au9 0.00043 -0.00002 0.00012
Au10 0.00016 -0.00004 -0.00003
Au11 0.00023 0.00085 -0.00065
Au12 -0.00072 -0.00461 -0.00265
Au13 -0.00006 0.00043 -0.00035
Au14 -0.00034 0.00014 0.00051
Au15 0.00060 0.00181 -0.00033
Au16 -0.00011 0.00058 -0.00041
Au17 0.00066 -0.00015 0.00043
Au18 -0.00002 -0.00011 0.00009
Au19 -0.00062 -0.00134 0.00084
Au20 -0.00153 -0.00776 -0.00169
Cl1 -0.00031 -0.00048 -0.00191
Cl2 -0.00102 0.00128 0.00071
Cl3 -0.00002 0.00052 0.00177
Cl4 -0.00289 -0.00142 -0.00590
I1 -0.00265 -0.00706 0.01463
I2 -0.00284 -0.00701 0.01711
I3 -0.00020 -0.00010 0.00219
I4 0.00030 0.00000 -0.00157
I5 0.00026 0.00033 -0.00246
I6 -0.00262 -0.00163 -0.00190
I7 -0.00013 0.00000 0.00181
I8 -0.00005 -0.00021 -0.00217
I9 -0.00025 -0.00088 -0.00255
I10 -0.00117 0.00259 0.00560
I11 0.00020 0.00012 0.00206
I12 -0.00047 0.00044 -0.00283
I13 0.00011 -0.00037 0.00216
I14 -0.00047 0.00026 -0.00223
I15 0.00060 0.00075 0.00166
I16 0.00025 -0.00081 0.00242

Au3 moved by 0.00004 0.01500 0.00001
Au1 0.00030 -0.00007 -0.00017
Au2 -0.00009 -0.00015 0.00017
Au3 -0.01647 -0.09470 0.08114
Au4 -0.00474 0.00139 0.00016
Au5 -0.00063 -0.00019 0.00005
Au6 -0.00033 0.00030 0.00020
Au7 0.00143 -0.00037 -0.00078
Au8 -0.00503 0.00152 0.00046
Au9 0.00042 -0.00007 0.00004
Au10 0.00004 0.00004 -0.00031
Au11 -0.00146 -0.00046 -0.00083
Au12 0.00521 0.01408 0.00527
Au13 -0.00004 0.00041 -0.00058
Au14 -0.00032 0.00025 0.00012
Au15 -0.00082 0.00070 -0.00064
Au16 -0.00001 0.00071 -0.00026
Au17 0.00070 -0.00012 0.00029
Au18 -0.00005 -0.00013 -0.00001
Au19 0.00094 -0.00004 0.00052
Au20 0.00873 0.02533 0.00707
Cl1 -0.00030 -0.00040 -0.00206
Cl2 -0.00118 -0.00012 -0.00011
Cl3 0.00018 0.00044 0.00238
Cl4 -0.00073 -0.00086 -0.00250
I1 0.00724 0.02627 -0.05302
I2 0.00696 0.02291 -0.04903
I3 -0.00021 -0.00011 0.00224
I4 0.00030 -0.00003 -0.00164
I5 -0.00036 -0.00003 -0.00212
I6 0.00013 -0.00103 0.00229
I7 -0.00012 0.00026 0.00156
I8 -0.00010 -0.00034 -0.00217
I9 0.00097 0.00197 0.00062
I10 -0.00155 0.00081 0.00476
I11 0.00033 0.00018 0.00212
I12 -0.00032 0.00020 -0.00210
I13 0.00112 0.00169 0.00451
I14 -0.00031 0.00034 -0.00215
I15 0.00009 0.00043 0.00205
I16 0.00011 -0.00104 0.00242

Au3 moved by -0.00004 -0.01500 -0.00001
Au1 0.00029 -0.00009 0.00002
Au2 -0.00005 0.00008 0.00023
Au3 0.01604 0.09311 -0.08216
Au4 0.00476 -0.00136 0.00029
Au5 -0.00060 -0.00006 0.00061
Au6 -0.00037 0.00033 0.00039
Au7 -0.00142 -0.00033 -0.00046
Au8 0.00479 -0.00161 0.00083
Au9 0.00049 -0.00003 0.00043
Au10 0.00014 -0.00003 -0.00001
Au11 0.00148 -0.00075 -0.00036
Au12 -0.00536 -0.01458 -0.00662
Au13 -0.00010 0.00045 -0.00035
Au14 -0.00029 0.00017 0.00048
Au15 0.00162 0.00021 -0.00004
Au16 0.00001 0.00034 -0.00071
Au17 0.00065 -0.00021 0.00041
Au18 -0.00014 -0.00008 0.00023
Au19 -0.00138 0.00013 0.00083
Au20 -0.00753 -0.02275 -0.00601
Cl1 -0.00027 -0.00051 -0.00191
Cl2 0.00079 -0.00207 -0.00413
Cl3 0.00017 0.00045 0.00191
Cl4 -0.00031 0.00033 -0.00239
I1 -0.00694 -0.02626 0.05246
I2 -0.00721 -0.02250 0.04968
I3 -0.00017 -0.00015 0.00216
I4 0.00031 -0.00009 -0.00159
I5 0.00001 0.00055 -0.00238
I6 0.00063 0.00072 0.00207
I7 -0.00015 -0.00006 0.00186
I8 -0.00009 -0.00009 -0.00209
I9 -0.00094 -0.00177 -0.00430
I10 0.00116 -0.00170 -0.00032
I11 0.00031 0.00023 0.00149
I12 -0.00022 0.00027 -0.00251
I13 -0.00040 -0.00107 0.00082
I14 -0.00013 0.00032 -0.00303
I15 0.00033 0.00111 0.00174
I16 0.00012 -0.00065 0.00244

Au3 moved by 0.00394 0.00187 0.01435
Au1 0.00026 -0.00001 0.00006
Au2 0.00012 -0.00017 0.00045
Au3 0.00988 0.06185 -0.10778
Au4 0.00328 -0.00108 -0.00030
Au5 -0.00078 -0.00018 0.00068
Au6 -0.00034 0.00032 0.00045
Au7 0.00018 -0.00018 -0.00115
Au8 0.00318 -0.00125 0.00008
Au9 0.00034 -0.00007 0.00058
Au10 0.00032 0.00007 0.00016
Au11 -0.00014 -0.00110 -0.00097
Au12 -0.00126 -0.00297 -0.00169
Au13 -0.00009 0.00047 -0.00031
Au14 -0.00007 0.00027 0.00063
Au15 0.00023 -0.00005 -0.00065
Au16 0.00010 0.00033 -0.00082
Au17 0.00047 0.00016 0.00068
Au18 -0.00008 -0.00011 0.00027
Au19 -0.00011 0.00030 0.00022
Au20 -0.00073 -0.00180 -0.00227
Cl1 -0.00033 -0.00035 -0.00245
Cl2 -0.00085 -0.00041 -0.00142
Cl3 0.00010 0.00047 0.00193
Cl4 0.00150 0.00044 -0.00042
I1 -0.00920 -0.03316 0.05527
I2 -0.00868 -0.02712 0.05204
I3 -0.00012 -0.00019 0.00218
I4 0.00036 -0.00010 -0.00168
I5 -0.00019 0.00044 -0.00204
I6 0.00320 0.00079 0.00460
I7 -0.00001 0.00061 0.00151
I8 -0.00012 -0.00025 -0.00296
I9 0.00025 0.00104 -0.00122
I10 -0.00144 0.00063 0.00306
I11 0.00020 0.00036 0.00160
I12 -0.00003 0.00017 -0.00222
I13 0.00059 0.00125 0.00316
I14 -0.00037 0.00050 -0.00277
I15 0.00031 0.00094 0.00214
I16 0.00007 -0.00087 0.00141

Au3 moved by -0.00394 -0.00187 -0.01435
Au1 0.00032 -0.00014 -0.00021
Au2 -0.00026 0.00010 -0.00005
Au3 -0.01002 -0.06252 0.10691
Au4 -0.00315 0.00113 0.00079
Au5 -0.00044 -0.00006 -0.00002
Au6 -0.00035 0.00031 0.00015
Au7 -0.00015 -0.00052 -0.00009
Au8 -0.00353 0.00114 0.00118
Au9 0.00057 -0.00003 -0.00011
Au10 -0.00014 -0.00008 -0.00047
Au11 0.00015 -0.00004 -0.00023
Au12 0.00161 0.00383 0.00052
Au13 -0.00005 0.00040 -0.00062
Au14 -0.00054 0.00016 -0.00003
Au15 0.00057 0.00089 -0.00002
Au16 -0.00010 0.00073 -0.00015
Au17 0.00088 -0.00049 0.00002
Au18 -0.00011 -0.00010 -0.00004
Au19 -0.00033 -0.00021 0.00112
Au20 0.00114 0.00222 0.00310
Cl1 -0.00025 -0.00056 -0.00151
Cl2 0.00047 -0.00175 -0.00284
Cl3 0.00026 0.00041 0.00236
Cl4 -0.00247 -0.00096 -0.00444
I1 0.00900 0.03143 -0.05541
I2 0.00894 0.02919 -0.05189
I3 -0.00027 -0.00008 0.00222
I4 0.00024 -0.00003 -0.00155
I5 -0.00017 0.00007 -0.00245
I6 -0.00253 -0.00112 -0.00028
I7 -0.00026 -0.00041 0.00190
I8 -0.00007 -0.00017 -0.00129
I9 -0.00024 -0.00094 -0.00252
I10 0.00105 -0.00155 0.00142
I11 0.00043 0.00005 0.00202
I12 -0.00051 0.00030 -0.00238
I13 0.00015 -0.00056 0.00222
I14 -0.00007 0.00015 -0.00241
I15 0.00011 0.00061 0.00164
I16 0.00015 -0.00083 0.00344

Au4 moved by 0.01500 -0.00001 -0.00002
Au1 0.00030 -0.00008 0.00007
Au2 -0.00006 -0.00006 0.00031
Au3 0.01518 -0.00550 -0.00042
Au4 -0.04957 -0.01893 -0.02593
Au5 -0.00067 -0.00013 0.00031
Au6 -0.00036 0.00030 0.00035
Au7 0.00105 0.00509 -0.00306
Au8 0.00026 0.00146 0.00091
Au9 0.00040 -0.00003 0.00041
Au10 0.00010 0.00001 -0.00013
Au11 0.00013 -0.00067 -0.00057
Au12 -0.00005 -0.00104 -0.00069
Au13 -0.00007 0.00046 -0.00046
Au14 -0.00030 0.00022 0.00033
Au15 0.00164 0.00793 -0.00281
Au16 -0.00018 -0.00075 -0.00055
Au17 0.00066 -0.00015 0.00037
Au18 -0.00010 -0.00011 0.00005
Au19 0.01365 -0.00445 0.00043
Au20 0.00065 0.00147 0.00060
Cl1 -0.00011 -0.00051 -0.00237
Cl2 0.00578 0.00692 0.01410
Cl3 0.00016 0.00043 0.00212
Cl4 0.00169 0.00082 -0.00589
I1 0.00118 -0.00205 0.00177
I2 0.00258 0.00124 -0.00271
I3 -0.00020 -0.00021 0.00201
I4 0.00018 -0.00010 -0.00169
I5 0.00013 0.00104 -0.00282
I6 0.00520 0.00870 0.01960
I7 -0.00007 0.00017 0.00173
I8 -0.00014 -0.00026 -0.00213
I9 -0.00035 0.00009 -0.00200
I10 -0.00056 -0.00050 0.00193
I11 0.00030 0.00024 0.00182
I12 -0.00031 0.00029 -0.00230
I13 0.00062 0.00123 0.00211
I14 -0.00009 0.00040 -0.00232
I15 0.00124 -0.00216 0.00510
I16 0.00011 -0.00081 0.00240

Au4 moved by -0.01500 0.00001 0.00002
Au1 0.00028 -0.00007 -0.00023
Au2 -0.00009 -0.00001 0.00009
Au3 -0.01393 0.00410 -0.00041
Au4 0.04974 0.01887 0.02630
Au5 -0.00055 -0.00012 0.00035
Au6 -0.00034 0.00033 0.00024
Au7 -0.00101 -0.00586 0.00176
Au8 -0.00069 -0.00158 0.00036
Au9 0.00051 -0.00007 0.00007
Au10 0.00009 -0.00002 -0.00019
Au11 -0.00012 -0.00049 -0.00064
Au12 0.00036 0.00177 -0.00059
Au13 -0.00008 0.00040 -0.00046
Au14 -0.00031 0.00022 0.00027
Au15 -0.00089 -0.00702 0.00223
Au16 0.00018 0.00181 -0.00042
Au17 0.00070 -0.00017 0.00033
Au18 -0.00009 -0.00010 0.00017
Au19 -0.01551 0.00505 0.00093
Au20 -0.00017 -0.00087 0.00041
Cl1 -0.00047 -0.00039 -0.00161
Cl2 -0.00632 -0.00887 -0.01828
Cl3 0.00020 0.00046 0.00216
Cl4 -0.00274 -0.00134 0.00111
I1 -0.00060 0.00244 -0.00422
I2 -0.00308 -0.00115 0.00503
I3 -0.00018 -0.00006 0.00239
I4 0.00042 -0.00002 -0.00157
I5 -0.00048 -0.00052 -0.00168
I6 -0.00429 -0.00912 -0.01529
I7 -0.00021 0.00004 0.00170
I8 -0.00006 -0.00016 -0.00210
I9 0.00037 0.00002 -0.00174
I10 0.00016 -0.00042 0.00252
I11 0.00033 0.00018 0.00179
I12 -0.00024 0.00017 -0.00230
I13 0.00012 -0.00053 0.00329
I14 -0.00034 0.00025 -0.00286
I15 -0.00081 0.00374 -0.00135
I16 0.00012 -0.00088 0.00244

Au4 moved by 0.00004 0.01500 0.00001
Au1 0.00025 -0.00011 0.00012
Au2 -0.00004 -0.00003 0.00044
Au3 -0.00447 0.00093 -0.00050
Au4 -0.01921 -0.10402 -0.08518
Au5 -0.00056 -0.00015 0.00051
Au6 -0.00034 0.00031 0.00035
Au7 0.00552 0.01493 -0.00758
Au8 0.00106 -0.00002 0.00088
Au9 0.00040 -0.00004 0.00034
Au10 0.00009 -0.00001 -0.00014
Au11 -0.00007 -0.00034 -0.00087
Au12 -0.00122 0.00093 -0.00035
Au13 -0.00008 0.00044 -0.00040
Au14 -0.00030 0.00012 0.00041
Au15 0.00858 0.02373 -0.00849
Au16 -0.00141 0.00074 -0.00028
Au17 0.00061 -0.00018 0.00045
Au18 -0.00008 -0.00011 0.00042
Au19 -0.00502 0.00141 0.00078
Au20 0.00162 0.00021 0.00060
Cl1 -0.00027 -0.00045 -0.00222
Cl2 0.00730 0.02750 0.05072
Cl3 0.00017 0.00042 0.00217
Cl4 -0.00084 -0.00095 -0.00237
I1 -0.00043 0.00064 -0.00312
I2 -0.00051 -0.00075 0.00107
I3 -0.00032 -0.00012 0.00198
I4 0.00027 -0.00026 -0.00173
I5 0.00069 0.00171 -0.00402
I6 0.00932 0.03073 0.05786
I7 -0.00004 0.00002 0.00159
I8 -0.00009 -0.00020 -0.00217
I9 -0.00022 -0.00026 -0.00194
I10 -0.00026 -0.00086 0.00206
I11 0.00034 0.00019 0.00189
I12 -0.00023 0.00031 -0.00221
I13 0.00120 0.00201 0.00017
I14 -0.00030 0.00033 -0.00296
I15 -0.00124 0.00206 -0.00062
I16 0.00014 -0.00079 0.00233

Au4 moved by -0.00004 -0.01500 -0.00001
Au1 0.00033 -0.00005 -0.00028
Au2 -0.00010 -0.00004 -0.00004
Au3 0.00446 -0.00181 -0.00031
Au4 0.01929 0.10345 0.08556
Au5 -0.00066 -0.00009 0.00015
Au6 -0.00035 0.00032 0.00024
Au7 -0.00603 -0.01703 0.00645
Au8 -0.00146 -0.00007 0.00039
Au9 0.00051 -0.00006 0.00014
Au10 0.00009 0.00000 -0.00018
Au11 0.00007 -0.00082 -0.00034
Au12 0.00154 -0.00026 -0.00095
Au13 -0.00007 0.00042 -0.00052
Au14 -0.00030 0.00032 0.00019
Au15 -0.00717 -0.02123 0.00773
Au16 0.00140 0.00037 -0.00068
Au17 0.00074 -0.00014 0.00025
Au18 -0.00011 -0.00010 -0.00019
Au19 0.00442 -0.00132 0.00057
Au20 -0.00117 0.00037 0.00041
Cl1 -0.00030 -0.00045 -0.00176
Cl2 -0.00724 -0.02878 -0.05264
Cl3 0.00019 0.00047 0.00212
Cl4 -0.00015 0.00045 -0.00252
I1 0.00101 -0.00019 0.00063
I2 -0.00006 0.00080 0.00134
I3 -0.00006 -0.00015 0.00242
I4 0.00033 0.00014 -0.00153
I5 -0.00106 -0.00126 -0.00042
I6 -0.00900 -0.03158 -0.05576
I7 -0.00024 0.00020 0.00183
I8 -0.00011 -0.00023 -0.00206
I9 0.00024 0.00038 -0.00181
I10 -0.00014 -0.00005 0.00241
I11 0.00029 0.00022 0.00172
I12 -0.00032 0.00015 -0.00239
I13 -0.00045 -0.00121 0.00514
I14 -0.00013 0.00031 -0.00222
I15 0.00166 -0.00053 0.00439
I16 0.00009 -0.00090 0.00250

Au4 moved by 0.00394 0.00187 0.01435
Au1 0.00012 0.00000 0.00035
Au2 -0.00001 -0.00006 0.00059
Au3 0.00312 -0.00160 -0.00095
Au4 -0.04052 -0.09947 -0.14009
Au5 -0.00064 -0.00014 0.00057
Au6 -0.00013 0.00016 0.00062
Au7 0.00328 0.00981 -0.00474
Au8 0.00018 0.00045 0.00030
Au9 0.00028 0.00009 0.00058
Au10 0.00011 -0.00002 -0.00006
Au11 -0.00002 -0.00034 -0.00101
Au12 -0.00015 0.00014 -0.00089
Au13 -0.00028 0.00034 -0.00022
Au14 -0.00012 0.00010 0.00059
Au15 0.00451 0.01326 -0.00809
Au16 -0.00027 0.00055 -0.00077
Au17 0.00053 -0.00020 0.00056
Au18 -0.00004 -0.00011 0.00046
Au19 0.00317 -0.00109 0.00009
Au20 0.00071 0.00074 0.00013
Cl1 -0.00016 -0.00052 -0.00242
Cl2 0.01241 0.03907 0.07168
Cl3 0.00021 0.00045 0.00207
Cl4 -0.00149 -0.00067 -0.00195
I1 0.00146 -0.00176 0.00063
I2 -0.00154 -0.00035 0.00151
I3 -0.00038 -0.00018 0.00195
I4 0.00033 0.00009 -0.00250
I5 -0.00001 0.00009 -0.00256
I6 0.01430 0.04365 0.07959
I7 0.00004 0.00005 0.00157
I8 -0.00014 -0.00018 -0.00221
I9 -0.00033 -0.00014 -0.00178
I10 -0.00048 -0.00076 0.00233
I11 0.00021 -0.00008 0.00151
I12 -0.00034 -0.00009 -0.00252
I13 0.00056 0.00040 0.00228
I14 -0.00005 0.00025 -0.00268
I15 0.00145 -0.00129 0.00355
I16 0.00011 -0.00062 0.00193

Au4 moved by -0.00394 -0.00187 -0.01435
Au1 0.00045 -0.00016 -0.00051
Au2 -0.00013 -0.00002 -0.00019
Au3 -0.00320 0.00069 0.00010
Au4 0.04072 0.09963 0.14132
Au5 -0.00058 -0.00010 0.00010
Au6 -0.00056 0.00047 -0.00002
Au7 -0.00323 -0.01046 0.00349
Au8 -0.00056 -0.00055 0.00098
Au9 0.00062 -0.00019 -0.00010
Au10 0.00007 0.00001 -0.00025
Au11 0.00003 -0.00082 -0.00020
Au12 0.00047 0.00061 -0.00040
Au13 0.00013 0.00053 -0.00070
Au14 -0.00049 0.00033 0.00000
Au15 -0.00373 -0.01240 0.00740
Au16 0.00026 0.00049 -0.00019
Au17 0.00082 -0.00012 0.00015
Au18 -0.00015 -0.00010 -0.00023
Au19 -0.00369 0.00121 0.00131
Au20 -0.00027 -0.00015 0.00088
Cl1 -0.00041 -0.00039 -0.00156
Cl2 -0.01193 -0.03762 -0.07180
Cl3 0.00014 0.00044 0.00222
Cl4 0.00048 0.00016 -0.00294
I1 -0.00085 0.00214 -0.00311
I2 0.00101 0.00040 0.00089
I3 0.00000 -0.00009 0.00245
I4 0.00027 -0.00021 -0.00076
I5 -0.00034 0.00043 -0.00192
I6 -0.01450 -0.04774 -0.08011
I7 -0.00032 0.00017 0.00185
I8 -0.00006 -0.00025 -0.00202
I9 0.00035 0.00026 -0.00197
I10 0.00009 -0.00015 0.00213
I11 0.00042 0.00049 0.00211
I12 -0.00021 0.00055 -0.00209
I13 0.00018 0.00030 0.00308
I14 -0.00038 0.00039 -0.00251
I15 -0.00105 0.00288 0.00023
I16 0.00011 -0.00107 0.00291

Au5 moved by 0.01500 -0.00001 -0.00002
Au1 0.00063 0.00144 -0.00033
Au2 0.01259 -0.00439 0.00709
Au3 -0.00012 -0.00045 -0.00057
Au4 0.00003 0.00006 0.00020
Au5 -0.08953 0.01592 0.08186
Au6 0.00129 0.00513 0.00024
Au7 -0.00003 -0.00035 -0.00062
Au8 -0.00020 -0.00007 0.00050
Au9 0.00089 0.00138 0.00020
Au10 0.00032 0.00009 0.00008
Au11 0.00006 -0.00054 -0.00084
Au12 0.00015 0.00033 -0.00090
Au13 0.00003 -0.00112 -0.00066
Au14 0.00143 0.00530 0.00020
Au15 0.00038 0.00044 -0.00034
Au16 -0.00002 0.00050 -0.00067
Au17 0.00066 -0.00157 0.00020
Au18 0.01368 -0.00510 0.00680
Au19 -0.00022 0.00005 0.00051
Au20 0.00024 0.00025 0.00038
Cl1 0.00120 -0.00120 -0.00047
Cl2 -0.00017 -0.00109 -0.00223
Cl3 -0.00029 0.00068 0.00222
Cl4 -0.00064 -0.00026 -0.00222
I1 0.00029 0.00035 -0.00077
I2 -0.00055 0.00009 0.00133
I3 0.00111 -0.00078 0.00394
I4 -0.00054 0.00012 -0.00155
I5 -0.00012 0.00027 -0.00227
I6 0.00034 -0.00019 0.00199
I7 0.02788 -0.01072 -0.05066
I8 -0.00042 -0.00011 -0.00196
I9 -0.00002 0.00011 -0.00169
I10 -0.00021 -0.00042 0.00240
I11 0.00139 0.00129 0.00401
I12 0.00085 0.00154 0.00016
I13 0.00041 0.00037 0.00275
I14 0.02776 -0.00768 -0.05295
I15 0.00018 0.00083 0.00221
I16 -0.00071 -0.00049 0.00244

Au5 moved by -0.01500 0.00001 0.00002
Au1 0.00001 -0.00159 0.00015
Au2 -0.01163 0.00392 -0.00655
Au3 -0.00005 -0.00042 -0.00024
Au4 0.00015 -0.00004 0.00024
Au5 0.08847 -0.01615 -0.08119
Au6 -0.00199 -0.00466 0.00034
Au7 0.00004 -0.00035 -0.00062
Au8 -0.00020 -0.00001 0.00079
Au9 -0.00004 -0.00149 0.00030
Au10 -0.00014 -0.00009 -0.00040
Au11 -0.00005 -0.00062 -0.00037
Au12 0.00017 0.00041 -0.00037
Au13 -0.00016 0.00199 -0.00028
Au14 -0.00202 -0.00468 0.00039
Au15 0.00043 0.00041 -0.00033
Au16 0.00001 0.00055 -0.00030
Au17 0.00069 0.00123 0.00051
Au18 -0.01517 0.00538 -0.00670
Au19 -0.00021 0.00003 0.00085
Au20 0.00022 0.00032 0.00062
Cl1 -0.00169 0.00027 -0.00348
Cl2 -0.00022 -0.00107 -0.00201
Cl3 0.00064 0.00020 0.00208
Cl4 -0.00037 -0.00026 -0.00265
I1 0.00031 0.00007 -0.00171
I2 0.00000 -0.00003 0.00108
I3 -0.00157 0.00053 0.00042
I4 0.00113 -0.00022 -0.00171
I5 -0.00024 0.00025 -0.00222
I6 0.00037 -0.00012 0.00234
I7 -0.02753 0.01046 0.05202
I8 0.00023 -0.00031 -0.00229
I9 0.00004 0.00000 -0.00205
I10 -0.00018 -0.00049 0.00206
I11 -0.00073 -0.00087 -0.00041
I12 -0.00143 -0.00108 -0.00474
I13 0.00032 0.00033 0.00263
I14 -0.02878 0.00870 0.04981
I15 0.00024 0.00072 0.00156
I16 0.00094 -0.00122 0.00242

Au5 moved by 0.00004 0.01500 0.00001
Au1 0.00176 -0.00028 -0.00019
Au2 -0.00445 0.00057 -0.00222
Au3 -0.00012 -0.00050 -0.00045
Au4 0.00009 -0.00002 0.00021
Au5 0.01508 -0.04516 -0.02627
Au6 0.00433 0.01459 0.00060
Au7 0.00003 -0.00035 -0.00058
Au8 -0.00020 -0.00004 0.00076
Au9 0.00189 -0.00024 0.00014
Au10 0.00019 0.00012 -0.00009
Au11 -0.00004 -0.00059 -0.00025
Au12 0.00019 0.00037 -0.00074
Au13 -0.00147 0.00112 -0.00036
Au14 0.00470 0.01524 0.00021
Au15 0.00043 0.00042 -0.00031
Au16 0.00001 0.00053 -0.00056
Au17 -0.00071 0.00026 0.00051
Au18 -0.00479 0.00074 -0.00205
Au19 -0.00023 -0.00004 0.00069
Au20 0.00021 0.00024 0.00062
Cl1 -0.00107 -0.00010 -0.00229
Cl2 -0.00019 -0.00104 -0.00207
Cl3 0.00028 0.00015 0.00179
Cl4 -0.00046 -0.00031 -0.00261
I1 0.00028 0.00048 -0.00089
I2 -0.00027 -0.00007 0.00116
I3 -0.00091 0.00019 0.00185
I4 -0.00124 0.00299 -0.00560
I5 -0.00012 0.00022 -0.00221
I6 0.00034 -0.00019 0.00220
I7 -0.00998 0.00353 0.01957
I8 -0.00002 -0.00064 -0.00236
I9 0.00017 0.00017 -0.00232
I10 -0.00004 -0.00031 0.00179
I11 0.00315 0.00097 0.00474
I12 0.00249 0.00100 0.00075
I13 0.00040 0.00033 0.00271
I14 -0.00877 0.00308 0.01324
I15 0.00013 0.00092 0.00211
I16 -0.00107 0.00164 -0.00121

Au5 moved by -0.00004 -0.01500 -0.00001
Au1 -0.00118 0.00011 0.00003
Au2 0.00439 -0.00063 0.00258
Au3 -0.00005 -0.00037 -0.00036
Au4 0.00009 0.00004 0.00024
Au5 -0.01636 0.04502 0.02707
Au6 -0.00556 -0.01539 -0.00004
Au7 -0.00002 -0.00034 -0.00067
Au8 -0.00020 -0.00004 0.00053
Au9 -0.00098 0.00014 0.00034
Au10 0.00000 -0.00012 -0.00022
Au11 0.00005 -0.00057 -0.00096
Au12 0.00012 0.00037 -0.00053
Au13 0.00136 -0.00029 -0.00057
Au14 -0.00477 -0.01343 0.00038
Au15 0.00037 0.00044 -0.00035
Au16 -0.00002 0.00052 -0.00042
Au17 0.00204 -0.00056 0.00020
Au18 0.00453 -0.00096 0.00233
Au19 -0.00020 0.00012 0.00067
Au20 0.00024 0.00034 0.00039
Cl1 0.00049 -0.00081 -0.00170
Cl2 -0.00020 -0.00112 -0.00217
Cl3 0.00007 0.00074 0.00250
Cl4 -0.00055 -0.00021 -0.00227
I1 0.00032 -0.00006 -0.00160
I2 -0.00028 0.00013 0.00124
I3 0.00053 -0.00045 0.00256
I4 0.00186 -0.00315 0.00244
I5 -0.00023 0.00029 -0.00227
I6 0.00037 -0.00013 0.00213
I7 0.00983 -0.00314 -0.01621
I8 -0.00017 0.00021 -0.00188
I9 -0.00016 -0.00006 -0.00141
I10 -0.00035 -0.00060 0.00266
I11 -0.00255 -0.00054 -0.00116
I12 -0.00300 -0.00054 -0.00532
I13 0.00034 0.00036 0.00266
I14 0.00829 -0.00263 -0.01846
I15 0.00028 0.00062 0.00166
I16 0.00127 -0.00329 0.00599

Au5 moved by 0.00394 0.00187 0.01435
Au1 0.00032 0.00023 -0.00056
Au2 -0.00334 0.00090 -0.00053
Au3 0.00003 -0.00071 -0.00011
Au4 0.00006 0.00019 0.00043
Au5 0.05592 -0.02719 -0.09575
Au6 0.00085 0.00358 -0.00002
Au7 -0.00006 -0.00043 -0.00048
Au8 -0.00009 0.00011 0.00094
Au9 0.00044 0.00028 -0.00009
Au10 -0.00010 0.00000 -0.00047
Au11 -0.00010 -0.00065 -0.00027
Au12 0.00016 0.00046 -0.00046
Au13 -0.00044 0.00040 -0.00105
Au14 0.00081 0.00327 -0.00008
Au15 0.00035 0.00033 -0.00018
Au16 -0.00001 0.00060 -0.00033
Au17 0.00036 -0.00041 -0.00008
Au18 -0.00301 0.00072 -0.00083
Au19 -0.00022 -0.00017 0.00097
Au20 0.00048 0.00041 0.00080
Cl1 0.00067 -0.00063 -0.00160
Cl2 -0.00015 -0.00109 -0.00263
Cl3 0.00041 0.00018 0.00235
Cl4 -0.00041 -0.00026 -0.00321
I1 0.00042 0.00058 -0.00121
I2 -0.00049 0.00004 0.00012
I3 0.00065 -0.00019 0.00272
I4 0.00050 -0.00171 -0.00087
I5 -0.00019 0.00020 -0.00235
I6 0.00062 -0.00022 0.00184
I7 -0.02893 0.01022 0.04669
I8 0.00002 -0.00041 -0.00196
I9 0.00002 -0.00014 -0.00201
I10 -0.00016 -0.00059 0.00215
I11 0.00252 0.00162 0.00400
I12 0.00206 0.00192 0.00014
I13 0.00034 0.00026 0.00262
I14 -0.03094 0.00963 0.04624
I15 0.00028 0.00098 0.00193
I16 0.00035 -0.00231 0.00316

Au5 moved by -0.00394 -0.00187 -0.01435
Au1 0.00025 -0.00038 0.00039
Au2 0.00309 -0.00093 0.00081
Au3 -0.00020 -0.00016 -0.00070
Au4 0.00012 -0.00017 0.00001
Au5 -0.05711 0.02707 0.09631
Au6 -0.00155 -0.00301 0.00064
Au7 0.00007 -0.00027 -0.00077
Au8 -0.00031 -0.00020 0.00035
Au9 0.00049 -0.00038 0.00058
Au10 0.00029 0.00000 0.00015
Au11 0.00011 -0.00051 -0.00094
Au12 0.00016 0.00028 -0.00082
Au13 0.00031 0.00049 0.00012
Au14 -0.00141 -0.00279 0.00065
Au15 0.00046 0.00052 -0.00049
Au16 0.00000 0.00046 -0.00065
Au17 0.00099 0.00006 0.00079
Au18 0.00294 -0.00097 0.00119
Au19 -0.00022 0.00026 0.00038
Au20 -0.00002 0.00017 0.00020
Cl1 -0.00124 -0.00028 -0.00238
Cl2 -0.00024 -0.00106 -0.00160
Cl3 -0.00006 0.00070 0.00194
Cl4 -0.00060 -0.00026 -0.00166
I1 0.00018 -0.00017 -0.00128
I2 -0.00006 0.00001 0.00228
I3 -0.00104 -0.00007 0.00168
I4 0.00009 0.00159 -0.00239
I5 -0.00016 0.00032 -0.00214
I6 0.00010 -0.00010 0.00248
I7 0.03063 -0.01058 -0.04502
I8 -0.00021 -0.00002 -0.00228
I9 0.00000 0.00026 -0.00172
I10 -0.00024 -0.00032 0.00231
I11 -0.00193 -0.00123 -0.00040
I12 -0.00257 -0.00143 -0.00473
I13 0.00039 0.00043 0.00276
I14 0.02851 -0.00851 -0.04959
I15 0.00013 0.00056 0.00185
I16 -0.00012 0.00063 0.00169

Au6 moved by 0.01500 -0.00001 -0.00002
Au1 0.00049 0.00010 -0.00031
Au2 0.00053 0.00147 0.00030
Au3 -0.00013 -0.00042 -0.00039
Au4 0.00008 0.00002 0.00044
Au5 0.00103 0.00489 0.00050
Au6 -0.08704 0.01509 -0.07945
Au7 0.00000 -0.00034 -0.00047
Au8 -0.00021 0.00003 0.00075
Au9 0.01164 -0.00402 -0.00664
Au10 0.00065 0.00151 -0.00011
Au11 -0.00003 -0.00055 -0.00059
Au12 0.00010 0.00040 -0.00057
Au13 0.01179 -0.00395 -0.00723
Au14 -0.00032 -0.00119 0.00047
Au15 0.00035 0.00035 -0.00016
Au16 -0.00002 0.00052 -0.00025
Au17 0.00232 0.00456 0.00049
Au18 -0.00012 -0.00155 0.00026
Au19 -0.00023 -0.00003 0.00093
Au20 0.00024 0.00030 0.00052
Cl1 0.00099 -0.00111 -0.00345
Cl2 -0.00015 -0.00097 -0.00242
Cl3 0.00161 -0.00028 0.00065
Cl4 -0.00067 -0.00022 -0.00279
I1 0.00025 0.00020 -0.00103
I2 -0.00025 0.00001 0.00119
I3 -0.00056 -0.00005 0.00210
I4 0.02832 -0.00872 0.04923
I5 -0.00016 0.00028 -0.00245
I6 0.00038 -0.00010 0.00202
I7 0.00096 0.00134 -0.00063
I8 0.00101 0.00104 -0.00445
I9 0.00002 0.00001 -0.00188
I10 -0.00022 -0.00047 0.00241
I11 0.02938 -0.00953 0.05177
I12 -0.00063 0.00034 -0.00244
I13 0.00021 0.00040 0.00248
I14 -0.00104 0.00048 -0.00274
I15 0.00015 0.00077 0.00161
I16 -0.00072 -0.00060 0.00231

Au6 moved by -0.01500 0.00001 0.00002
Au1 0.00009 -0.00025 0.00015
Au2 -0.00061 -0.00153 0.00013
Au3 -0.00003 -0.00046 -0.00042
Au4 0.00010 0.00000 0.00000
Au5 -0.00225 -0.00496 0.00017
Au6 0.08641 -0.01453 0.08010
Au7 0.00001 -0.00035 -0.00078
Au8 -0.00020 -0.00011 0.00054
Au9 -0.01179 0.00432 0.00728
Au10 -0.00052 -0.00152 -0.00023
Au11 0.00004 -0.00061 -0.00062
Au12 0.00022 0.00033 -0.00071
Au13 -0.01087 0.00442 0.00617
Au14 -0.00028 0.00163 0.00013
Au15 0.00046 0.00051 -0.00051
Au16 0.00001 0.00054 -0.00071
Au17 -0.00098 -0.00506 0.00021
Au18 -0.00008 0.00133 -0.00004
Au19 -0.00020 0.00012 0.00043
Au20 0.00023 0.00028 0.00048
Cl1 -0.00165 0.00022 -0.00050
Cl2 -0.00024 -0.00118 -0.00182
Cl3 -0.00118 0.00114 0.00361
Cl4 -0.00034 -0.00030 -0.00208
I1 0.00034 0.00021 -0.00146
I2 -0.00030 0.00004 0.00118
I3 0.00018 -0.00022 0.00231
I4 -0.02709 0.00821 -0.05043
I5 -0.00020 0.00024 -0.00205
I6 0.00035 -0.00022 0.00231
I7 -0.00126 -0.00113 0.00403
I8 -0.00118 -0.00147 0.00023
I9 0.00000 0.00011 -0.00185
I10 -0.00017 -0.00045 0.00205
I11 -0.02945 0.01041 -0.05028
I12 0.00008 0.00013 -0.00217
I13 0.00052 0.00030 0.00292
I14 0.00061 0.00014 -0.00248
I15 0.00027 0.00078 0.00216
I16 0.00094 -0.00106 0.00254

Au6 moved by 0.00004 0.01500 0.00001
Au1 0.00038 0.00009 -0.00017
Au2 0.00141 -0.00021 0.00035
Au3 -0.00008 -0.00045 -0.00040
Au4 0.00008 0.00000 0.00006
Au5 0.00458 0.01558 0.00050
Au6 0.01415 -0.04426 0.02624
Au7 -0.00004 -0.00045 -0.00072
Au8 -0.00021 -0.00006 0.00060
Au9 -0.00367 0.00043 0.00253
Au10 0.00157 -0.00018 -0.00002
Au11 -0.00002 -0.00060 -0.00061
Au12 0.00014 0.00035 -0.00066
Au13 -0.00380 0.00095 0.00177
Au14 -0.00174 0.00071 0.00019
Au15 0.00045 0.00042 -0.00034
Au16 -0.00004 0.00052 -0.00069
Au17 0.00513 0.01385 0.00043
Au18 -0.00153 0.00048 -0.00004
Au19 -0.00016 0.00010 0.00069
Au20 0.00027 0.00028 0.00049
Cl1 -0.00105 -0.00009 -0.00170
Cl2 -0.00019 -0.00095 -0.00219
Cl3 -0.00065 0.00083 0.00243
Cl4 -0.00052 -0.00034 -0.00233
I1 0.00032 0.00019 -0.00131
I2 -0.00022 0.00000 0.00116
I3 -0.00019 -0.00047 0.00255
I4 -0.00820 0.00288 -0.01758
I5 -0.00002 0.00041 -0.00179
I6 0.00049 -0.00007 0.00254
I7 0.00275 0.00091 -0.00139
I8 0.00269 0.00058 -0.00518
I9 0.00007 0.00003 -0.00192
I10 -0.00020 -0.00049 0.00218
I11 -0.00941 0.00324 -0.01564
I12 -0.00022 -0.00019 -0.00201
I13 0.00035 0.00027 0.00280
I14 -0.00158 0.00306 0.00134
I15 0.00012 0.00089 0.00176
I16 -0.00124 0.00175 0.00607

Au6 moved by -0.00004 -0.01500 -0.00001
Au1 0.00020 -0.00024 0.00001
Au2 -0.00155 0.00012 0.00005
Au3 -0.00008 -0.00042 -0.00041
Au4 0.00010 0.00002 0.00038
Au5 -0.00526 -0.01439 0.00019
Au6 -0.01483 0.04488 -0.02564
Au7 0.00005 -0.00024 -0.00053
Au8 -0.00020 -0.00003 0.00069
Au9 0.00451 -0.00055 -0.00210
Au10 -0.00139 0.00019 -0.00030
Au11 0.00003 -0.00056 -0.00060
Au12 0.00018 0.00038 -0.00062
Au13 0.00372 -0.00007 -0.00265
Au14 0.00115 -0.00031 0.00042
Au15 0.00037 0.00044 -0.00033
Au16 0.00003 0.00053 -0.00028
Au17 -0.00431 -0.01560 0.00028
Au18 0.00132 -0.00067 0.00025
Au19 -0.00028 -0.00002 0.00066
Au20 0.00019 0.00030 0.00052
Cl1 0.00048 -0.00082 -0.00228
Cl2 -0.00020 -0.00120 -0.00205
Cl3 0.00100 0.00006 0.00186
Cl4 -0.00050 -0.00017 -0.00255
I1 0.00027 0.00023 -0.00118
I2 -0.00033 0.00005 0.00122
I3 -0.00019 0.00021 0.00186
I4 0.00889 -0.00282 0.01435
I5 -0.00033 0.00012 -0.00270
I6 0.00023 -0.00026 0.00179
I7 -0.00298 -0.00071 0.00478
I8 -0.00292 -0.00099 0.00098
I9 -0.00006 0.00009 -0.00181
I10 -0.00019 -0.00043 0.00227
I11 0.00993 -0.00300 0.01921
I12 -0.00034 0.00066 -0.00259
I13 0.00038 0.00043 0.00261
I14 0.00112 -0.00237 -0.00646
I15 0.00030 0.00067 0.00201
I16 0.00149 -0.00347 -0.00130

Au6 moved by 0.00394 0.00187 0.01435
Au1 0.00057 0.00008 -0.00053
Au2 0.00067 0.00037 -0.00013
Au3 -0.00007 -0.00052 -0.00024
Au4 0.00014 0.00006 0.00056
Au5 0.00040 0.00340 0.00002
Au6 -0.09775 0.02368 -0.12627
Au7 -0.00006 -0.00039 -0.00038
Au8 -0.00013 0.00022 0.00100
Au9 0.00875 -0.00304 -0.00337
Au10 0.00079 0.00041 -0.00048
Au11 0.00001 -0.00066 -0.00046
Au12 0.00012 0.00061 -0.00034
Au13 0.00870 -0.00276 -0.00395
Au14 -0.00037 -0.00025 -0.00012
Au15 0.00015 0.00022 0.00004
Au16 0.00004 0.00060 -0.00015
Au17 0.00153 0.00289 0.00014
Au18 -0.00016 -0.00061 -0.00040
Au19 -0.00031 -0.00020 0.00116
Au20 0.00026 0.00030 0.00059
Cl1 -0.00081 -0.00054 -0.00227
Cl2 -0.00013 -0.00096 -0.00254
Cl3 -0.00029 0.00033 0.00180
Cl4 -0.00066 -0.00018 -0.00343
I1 0.00009 0.00024 -0.00152
I2 -0.00023 0.00009 0.00110
I3 -0.00054 0.00015 0.00246
I4 0.04260 -0.01355 0.06683
I5 -0.00014 0.00048 -0.00233
I6 0.00038 0.00005 0.00211
I7 -0.00105 -0.00062 0.00202
I8 -0.00112 -0.00103 -0.00169
I9 0.00001 0.00008 -0.00203
I10 -0.00042 -0.00045 0.00200
I11 0.04104 -0.01405 0.06629
I12 -0.00058 0.00042 -0.00213
I13 0.00054 0.00032 0.00179
I14 -0.00120 0.00274 -0.00082
I15 0.00008 0.00063 0.00168
I16 -0.00086 0.00142 0.00399

Au6 moved by -0.00394 -0.00187 -0.01435
Au1 0.00001 -0.00023 0.00038
Au2 -0.00082 -0.00044 0.00054
Au3 -0.00009 -0.00035 -0.00056
Au4 0.00004 -0.00004 -0.00012
Au5 -0.00160 -0.00354 0.00061
Au6 0.09708 -0.02318 0.12675
Au7 0.00007 -0.00030 -0.00087
Au8 -0.00028 -0.00031 0.00029
Au9 -0.00784 0.00295 0.00384
Au10 -0.00060 -0.00041 0.00015
Au11 0.00001 -0.00050 -0.00075
Au12 0.00021 0.00012 -0.00094
Au13 -0.00883 0.00361 0.00303
Au14 -0.00023 0.00071 0.00073
Au15 0.00066 0.00064 -0.00071
Au16 -0.00004 0.00046 -0.00082
Au17 -0.00020 -0.00330 0.00060
Au18 -0.00004 0.00037 0.00061
Au19 -0.00013 0.00028 0.00019
Au20 0.00020 0.00028 0.00042
Cl1 0.00023 -0.00036 -0.00170
Cl2 -0.00025 -0.00119 -0.00169
Cl3 0.00064 0.00055 0.00248
Cl4 -0.00036 -0.00034 -0.00144
I1 0.00050 0.00018 -0.00098
I2 -0.00031 -0.00004 0.00127
I3 0.00016 -0.00041 0.00194
I4 -0.03878 0.01223 -0.06605
I5 -0.00021 0.00004 -0.00216
I6 0.00035 -0.00037 0.00222
I7 0.00078 0.00082 0.00142
I8 0.00092 0.00060 -0.00257
I9 0.00000 0.00005 -0.00170
I10 0.00003 -0.00047 0.00246
I11 -0.04366 0.01578 -0.06658
I12 0.00002 0.00004 -0.00248
I13 0.00019 0.00037 0.00361
I14 0.00075 -0.00206 -0.00437
I15 0.00034 0.00093 0.00209
I16 0.00110 -0.00314 0.00085

Au7 moved by 0.01500 -0.00001 -0.00002
Au1 0.00033 -0.00017 -0.00020
Au2 -0.00010 -0.00006 0.00022
Au3 0.00048 0.00100 -0.00057
Au4 0.00111 0.00581 0.00257
Au5 -0.00065 -0.00010 0.00027
Au6 -0.00035 0.00027 0.00024
Au7 -0.04868 -0.01767 0.03054
Au8 0.01531 -0.00488 0.00078
Au9 0.00041 -0.00006 0.00030
Au10 0.00007 -0.00002 -0.00014
Au11 0.00050 0.00084 -0.00068
Au12 0.01576 -0.00492 -0.00037
Au13 -0.00012 0.00042 -0.00038
Au14 -0.00029 0.00025 0.00014
Au15 0.00017 -0.00093 -0.00025
Au16 0.00069 0.00513 0.00172
Au17 0.00063 -0.00014 0.00026
Au18 -0.00010 -0.00007 -0.00003
Au19 -0.00040 -0.00136 0.00068
Au20 0.00037 0.00027 0.00041
Cl1 -0.00016 -0.00046 -0.00214
Cl2 0.00017 -0.00015 -0.00169
Cl3 0.00034 0.00043 0.00194
Cl4 0.00028 -0.00297 -0.00556
I1 0.00277 0.00147 0.00232
I2 -0.00062 -0.00005 0.00163
I3 -0.00038 -0.00018 0.00240
I4 0.00028 -0.00001 -0.00167
I5 0.00450 0.01001 -0.02176
I6 0.00408 0.00908 -0.01703
I7 -0.00015 0.00004 0.00162
I8 -0.00013 -0.00025 -0.00214
I9 -0.00040 -0.00006 -0.00158
I10 0.00262 0.00092 0.00613
I11 0.00029 0.00022 0.00171
I12 -0.00038 0.00021 -0.00215
I13 0.00126 -0.00249 -0.00042
I14 -0.00014 0.00020 -0.00227
I15 0.00048 0.00139 0.00237
I16 0.00016 -0.00096 0.00276

Au7 moved by -0.01500 0.00001 0.00002
Au1 0.00025 0.00002 0.00005
Au2 -0.00005 -0.00002 0.00018
Au3 -0.00062 -0.00185 -0.00024
Au4 -0.00096 -0.00570 -0.00217
Au5 -0.00058 -0.00015 0.00039
Au6 -0.00034 0.00036 0.00035
Au7 0.04880 0.01690 -0.03180
Au8 -0.01724 0.00536 0.00050
Au9 0.00049 -0.00004 0.00017
Au10 0.00012 0.00001 -0.00017
Au11 -0.00052 -0.00202 -0.00052
Au12 -0.01400 0.00511 -0.00090
Au13 -0.00003 0.00045 -0.00055
Au14 -0.00031 0.00018 0.00047
Au15 0.00063 0.00178 -0.00042
Au16 -0.00068 -0.00415 -0.00265
Au17 0.00072 -0.00019 0.00044
Au18 -0.00010 -0.00015 0.00025
Au19 -0.00002 0.00146 0.00066
Au20 0.00009 0.00031 0.00059
Cl1 -0.00042 -0.00045 -0.00183
Cl2 -0.00055 -0.00201 -0.00256
Cl3 0.00001 0.00046 0.00235
Cl4 -0.00129 0.00249 0.00074
I1 -0.00214 -0.00103 -0.00475
I2 0.00008 0.00010 0.00075
I3 0.00000 -0.00010 0.00203
I4 0.00032 -0.00011 -0.00156
I5 -0.00464 -0.00957 0.01729
I6 -0.00356 -0.00929 0.02134
I7 -0.00012 0.00017 0.00180
I8 -0.00007 -0.00017 -0.00209
I9 0.00042 0.00019 -0.00216
I10 -0.00305 -0.00186 -0.00173
I11 0.00034 0.00019 0.00190
I12 -0.00017 0.00026 -0.00248
I13 -0.00054 0.00315 0.00576
I14 -0.00028 0.00045 -0.00292
I15 -0.00006 0.00016 0.00141
I16 0.00005 -0.00072 0.00206

Au7 moved by 0.00004 0.01500 0.00001
Au1 0.00032 -0.00003 -0.00016
Au2 -0.00008 -0.00005 0.00007
Au3 0.00121 -0.00046 -0.00058
Au4 0.00586 0.01669 0.00729
Au5 -0.00061 -0.00012 0.00025
Au6 -0.00034 0.00021 0.00026
Au7 -0.01745 -0.08906 0.08221
Au8 -0.00572 0.00155 0.00046
Au9 0.00048 -0.00012 0.00007
Au10 0.00008 -0.00001 -0.00030
Au11 0.00140 -0.00059 -0.00075
Au12 -0.00451 0.00211 -0.00082
Au13 -0.00004 0.00036 -0.00065
Au14 -0.00035 0.00023 0.00013
Au15 -0.00097 0.00085 -0.00033
Au16 0.00411 0.01266 0.00575
Au17 0.00068 -0.00017 0.00028
Au18 -0.00011 -0.00008 -0.00007
Au19 -0.00147 0.00031 0.00031
Au20 0.00018 0.00048 0.00075
Cl1 -0.00038 -0.00040 -0.00169
Cl2 0.00074 0.00086 -0.00042
Cl3 0.00005 0.00050 0.00250
Cl4 -0.00173 0.00094 0.00001
I1 0.00000 -0.00059 -0.00125
I2 -0.00041 -0.00033 0.00136
I3 -0.00020 -0.00042 0.00223
I4 0.00035 0.00002 -0.00177
I5 0.01007 0.02792 -0.05370
I6 0.00980 0.02520 -0.04975
I7 -0.00012 0.00014 0.00174
I8 -0.00009 -0.00019 -0.00211
I9 -0.00014 -0.00024 -0.00175
I10 -0.00046 -0.00131 0.00228
I11 0.00033 0.00022 0.00159
I12 -0.00030 -0.00001 -0.00219
I13 -0.00087 0.00143 0.00501
I14 -0.00025 0.00031 -0.00243
I15 0.00088 0.00202 0.00361
I16 0.00007 -0.00083 0.00257

Au7 moved by -0.00004 -0.01500 -0.00001
Au1 0.00026 -0.00012 0.00000
Au2 -0.00006 -0.00003 0.00033
Au3 -0.00139 -0.00041 -0.00023
Au4 -0.00515 -0.01526 -0.00674
Au5 -0.00061 -0.00012 0.00042
Au6 -0.00035 0.00042 0.00033
Au7 0.01741 0.08808 -0.08358
Au8 0.00514 -0.00163 0.00084
Au9 0.00043 0.00002 0.00041
Au10 0.00010 0.00001 -0.00001
Au11 -0.00138 -0.00058 -0.00045
Au12 0.00499 -0.00138 -0.00046
Au13 -0.00011 0.00050 -0.00027
Au14 -0.00026 0.00021 0.00047
Au15 0.00179 -0.00004 -0.00031
Au16 -0.00453 -0.01271 -0.00683
Au17 0.00067 -0.00016 0.00043
Au18 -0.00009 -0.00014 0.00030
Au19 0.00104 -0.00017 0.00102
Au20 0.00028 0.00010 0.00026
Cl1 -0.00020 -0.00051 -0.00229
Cl2 -0.00109 -0.00293 -0.00379
Cl3 0.00031 0.00038 0.00178
Cl4 0.00070 -0.00149 -0.00486
I1 0.00057 0.00100 -0.00126
I2 -0.00014 0.00038 0.00103
I3 -0.00018 0.00016 0.00220
I4 0.00026 -0.00013 -0.00146
I5 -0.01086 -0.02786 0.05117
I6 -0.00870 -0.02510 0.05221
I7 -0.00015 0.00008 0.00168
I8 -0.00010 -0.00023 -0.00213
I9 0.00015 0.00037 -0.00200
I10 0.00010 0.00040 0.00220
I11 0.00030 0.00018 0.00203
I12 -0.00025 0.00047 -0.00243
I13 0.00161 -0.00071 0.00036
I14 -0.00018 0.00034 -0.00276
I15 -0.00047 -0.00054 0.00012
I16 0.00015 -0.00085 0.00226

Au7 moved by 0.00394 0.00187 0.01435
Au1 0.00004 0.00036 0.00028
Au2 -0.00005 -0.00005 0.00036
Au3 0.00001 -0.00021 -0.00092
Au4 -0.00128 -0.00326 -0.00095
Au5 -0.00062 -0.00007 0.00044
Au6 -0.00020 0.00020 0.00050
Au7 0.01487 0.06340 -0.10452
Au8 0.00351 -0.00127 0.00015
Au9 0.00028 -0.00008 0.00052
Au10 0.00012 -0.00001 0.00002
Au11 0.00015 -0.00034 -0.00110
Au12 0.00354 -0.00068 -0.00091
Au13 -0.00027 0.00043 -0.00017
Au14 -0.00005 0.00028 0.00062
Au15 0.00020 -0.00019 -0.00055
Au16 -0.00133 -0.00263 -0.00122
Au17 0.00065 -0.00012 0.00046
Au18 0.00016 -0.00001 0.00045
Au19 -0.00035 -0.00050 0.00031
Au20 0.00035 0.00009 0.00011
Cl1 -0.00018 -0.00044 -0.00234
Cl2 0.00011 0.00004 -0.00184
Cl3 0.00031 0.00045 0.00177
Cl4 -0.00143 0.00056 -0.00155
I1 0.00262 0.00099 0.00070
I2 -0.00012 0.00023 0.00150
I3 -0.00022 -0.00029 0.00106
I4 0.00037 0.00027 -0.00185
I5 -0.01289 -0.03219 0.05113
I6 -0.01032 -0.02847 0.05125
I7 -0.00009 0.00007 0.00164
I8 -0.00004 -0.00024 -0.00220
I9 0.00004 0.00029 -0.00159
I10 0.00236 0.00037 0.00442
I11 0.00038 0.00059 0.00152
I12 -0.00031 -0.00002 -0.00320
I13 -0.00080 0.00140 0.00361
I14 -0.00014 0.00030 -0.00260
I15 0.00039 0.00167 0.00233
I16 0.00020 -0.00089 0.00238

Au7 moved by -0.00394 -0.00187 -0.01435
Au1 0.00054 -0.00051 -0.00044
Au2 -0.00010 -0.00003 0.00004
Au3 -0.00019 -0.00066 0.00011
Au4 0.00143 0.00314 0.00126
Au5 -0.00060 -0.00017 0.00022
Au6 -0.00049 0.00043 0.00010
Au7 -0.01480 -0.06402 0.10330
Au8 -0.00396 0.00121 0.00118
Au9 0.00063 -0.00002 -0.00005
Au10 0.00006 0.00001 -0.00033
Au11 -0.00013 -0.00082 -0.00010
Au12 -0.00316 0.00139 -0.00040
Au13 0.00013 0.00044 -0.00075
Au14 -0.00056 0.00015 -0.00002
Au15 0.00061 0.00106 -0.00010
Au16 0.00135 0.00380 0.00035
Au17 0.00070 -0.00021 0.00025
Au18 -0.00036 -0.00020 -0.00022
Au19 -0.00008 0.00058 0.00103
Au20 0.00012 0.00049 0.00089
Cl1 -0.00040 -0.00047 -0.00164
Cl2 -0.00050 -0.00220 -0.00240
Cl3 0.00004 0.00044 0.00252
Cl4 0.00041 -0.00108 -0.00334
I1 -0.00199 -0.00057 -0.00319
I2 -0.00043 -0.00018 0.00088
I3 -0.00017 0.00001 0.00337
I4 0.00023 -0.00039 -0.00137
I5 0.01163 0.03073 -0.05360
I6 0.01191 0.03010 -0.04894
I7 -0.00018 0.00014 0.00179
I8 -0.00015 -0.00019 -0.00204
I9 -0.00003 -0.00017 -0.00216
I10 -0.00280 -0.00130 0.00003
I11 0.00024 -0.00019 0.00209
I12 -0.00024 0.00049 -0.00142
I13 0.00154 -0.00070 0.00179
I14 -0.00029 0.00035 -0.00259
I15 0.00003 -0.00012 0.00145
I16 0.00002 -0.00080 0.00245

Au8 moved by 0.01500 -0.00001 -0.00002
Au1 0.00025 -0.00008 -0.00004
Au2 -0.00013 -0.00002 0.00017
Au3 0.01457 -0.00513 -0.00048
Au4 0.00058 0.00128 0.00032
Au5 -0.00061 -0.00012 0.00044
Au6 -0.00035 0.00031 0.00038
Au7 0.01705 -0.00612 -0.00046
Au8 -0.05299 -0.01900 -0.02933
Au9 0.00041 -0.00006 0.00022
Au10 0.00009 -0.00003 -0.00010
Au11 0.00043 0.00316 -0.00276
Au12 0.00074 0.00186 -0.00045
Au13 -0.00006 0.00046 -0.00027
Au14 -0.00031 0.00022 0.00034
Au15 0.00054 0.00040 -0.00030
Au16 -0.00023 -0.00090 -0.00054
Au17 0.00068 -0.00015 0.00033
Au18 -0.00008 -0.00012 0.00015
Au19 0.00114 0.00834 -0.00222
Au20 0.00005 -0.00094 0.00048
Cl1 -0.00015 -0.00046 -0.00183
Cl2 -0.00052 -0.00120 -0.00236
Cl3 0.00024 0.00043 0.00210
Cl4 0.00589 0.00836 0.01525
I1 0.00241 0.00125 -0.00499
I2 0.00068 -0.00260 0.00423
I3 -0.00018 -0.00011 0.00207
I4 0.00034 -0.00017 -0.00198
I5 0.00056 -0.00238 0.00099
I6 0.00328 0.00124 -0.00160
I7 -0.00017 0.00002 0.00156
I8 -0.00022 -0.00022 -0.00219
I9 0.00030 0.00069 -0.00230
I10 0.00543 0.01005 0.02210
I11 0.00041 0.00026 0.00189
I12 -0.00032 0.00018 -0.00231
I13 -0.00004 0.00022 0.00229
I14 -0.00026 0.00036 -0.00255
I15 0.00048 0.00160 0.00131
I16 0.00008 -0.00087 0.00247

Au8 moved by -0.01500 0.00001 0.00002
Au1 0.00033 -0.00007 -0.00012
Au2 -0.00001 -0.00005 0.00022
Au3 -0.01620 0.00480 -0.00034
Au4 -0.00037 -0.00124 0.00013
Au5 -0.00061 -0.00012 0.00022
Au6 -0.00034 0.00032 0.00022
Au7 -0.01551 0.00485 -0.00077
Au8 0.05243 0.01876 0.03052
Au9 0.00049 -0.00004 0.00026
Au10 0.00010 0.00002 -0.00021
Au11 -0.00040 -0.00437 0.00151
Au12 -0.00045 -0.00115 -0.00083
Au13 -0.00008 0.00040 -0.00065
Au14 -0.00030 0.00022 0.00026
Au15 0.00027 0.00046 -0.00036
Au16 0.00021 0.00195 -0.00044
Au17 0.00067 -0.00018 0.00038
Au18 -0.00011 -0.00009 0.00007
Au19 -0.00162 -0.00819 0.00366
Au20 0.00042 0.00152 0.00053
Cl1 -0.00043 -0.00045 -0.00215
Cl2 0.00014 -0.00096 -0.00188
Cl3 0.00011 0.00046 0.00218
Cl4 -0.00701 -0.00859 -0.01993
I1 -0.00182 -0.00084 0.00257
I2 -0.00121 0.00270 -0.00188
I3 -0.00020 -0.00016 0.00234
I4 0.00025 0.00005 -0.00125
I5 -0.00093 0.00286 -0.00544
I6 -0.00251 -0.00153 0.00587
I7 -0.00010 0.00020 0.00187
I8 0.00002 -0.00021 -0.00207
I9 -0.00029 -0.00056 -0.00145
I10 -0.00559 -0.01110 -0.01774
I11 0.00022 0.00016 0.00172
I12 -0.00023 0.00029 -0.00229
I13 0.00078 0.00048 0.00310
I14 -0.00018 0.00028 -0.00264
I15 -0.00006 -0.00005 0.00248
I16 0.00015 -0.00081 0.00235

Au8 moved by 0.00004 0.01500 0.00001
Au1 0.00023 -0.00011 0.00003
Au2 0.00000 -0.00005 0.00043
Au3 -0.00541 0.00113 -0.00042
Au4 0.00161 0.00004 0.00033
Au5 -0.00065 -0.00012 0.00050
Au6 -0.00028 0.00030 0.00055
Au7 -0.00498 0.00124 -0.00072
Au8 -0.01959 -0.09773 -0.08212
Au9 0.00046 -0.00006 0.00044
Au10 0.00010 -0.00001 -0.00011
Au11 0.00351 0.00933 -0.00686
Au12 0.00154 0.00047 -0.00044
Au13 -0.00009 0.00043 -0.00035
Au14 -0.00031 0.00020 0.00029
Au15 0.00036 0.00074 -0.00064
Au16 -0.00135 0.00096 -0.00015
Au17 0.00065 -0.00015 0.00043
Au18 -0.00010 -0.00020 0.00022
Au19 0.00796 0.02405 -0.00767
Au20 -0.00109 0.00062 0.00065
Cl1 -0.00039 -0.00042 -0.00232
Cl2 -0.00052 -0.00158 -0.00210
Cl3 0.00018 0.00045 0.00217
Cl4 0.00863 0.02663 0.04757
I1 -0.00036 -0.00071 -0.00114
I2 -0.00155 0.00105 -0.00109
I3 -0.00014 -0.00008 0.00215
I4 0.00026 -0.00004 -0.00181
I5 -0.00094 0.00079 -0.00450
I6 0.00013 -0.00094 0.00211
I7 -0.00027 0.00009 0.00159
I8 -0.00013 -0.00045 -0.00228
I9 0.00072 0.00124 -0.00329
I10 0.01040 0.03056 0.05739
I11 0.00038 0.00011 0.00164
I12 -0.00025 0.00025 -0.00235
I13 0.00029 -0.00004 0.00249
I14 -0.00017 0.00038 -0.00249
I15 0.00104 0.00244 -0.00062
I16 0.00008 -0.00083 0.00248

Au8 moved by -0.00004 -0.01500 -0.00001
Au1 0.00036 -0.00004 -0.00019
Au2 -0.00014 -0.00003 -0.00003
Au3 0.00507 -0.00200 -0.00040
Au4 -0.00144 -0.00001 0.00012
Au5 -0.00058 -0.00012 0.00016
Au6 -0.00042 0.00033 0.00004
Au7 0.00515 -0.00194 -0.00052
Au8 0.01887 0.09658 0.08350
Au9 0.00044 -0.00004 0.00004
Au10 0.00008 0.00000 -0.00021
Au11 -0.00385 -0.01144 0.00576
Au12 -0.00121 0.00026 -0.00085
Au13 -0.00005 0.00044 -0.00057
Au14 -0.00030 0.00023 0.00031
Au15 0.00044 0.00011 -0.00002
Au16 0.00135 0.00003 -0.00084
Au17 0.00070 -0.00018 0.00028
Au18 -0.00009 -0.00001 0.00001
Au19 -0.00776 -0.02228 0.00892
Au20 0.00155 0.00001 0.00037
Cl1 -0.00019 -0.00049 -0.00166
Cl2 0.00014 -0.00059 -0.00215
Cl3 0.00017 0.00044 0.00211
Cl4 -0.00912 -0.02632 -0.05024
I1 0.00099 0.00113 -0.00138
I2 0.00100 -0.00102 0.00347
I3 -0.00024 -0.00019 0.00225
I4 0.00034 -0.00009 -0.00143
I5 0.00057 -0.00023 0.00002
I6 0.00056 0.00062 0.00225
I7 0.00000 0.00012 0.00183
I8 -0.00007 0.00002 -0.00198
I9 -0.00073 -0.00119 -0.00041
I10 -0.01126 -0.03201 -0.05516
I11 0.00024 0.00031 0.00197
I12 -0.00031 0.00022 -0.00225
I13 0.00045 0.00075 0.00291
I14 -0.00027 0.00026 -0.00270
I15 -0.00060 -0.00079 0.00432
I16 0.00015 -0.00085 0.00235

Au8 moved by 0.00394 0.00187 0.01435
Au1 0.00013 -0.00013 0.00017
Au2 0.00001 -0.00006 0.00050
Au3 0.00344 -0.00170 -0.00099
Au4 0.00066 0.00059 -0.00018
Au5 -0.00076 -0.00001 0.00070
Au6 -0.00024 0.00027 0.00068
Au7 0.00382 -0.00178 -0.00114
Au8 -0.04523 -0.09611 -0.13826
Au9 0.00039 -0.00006 0.00052
Au10 0.00029 -0.00024 0.00017
Au11 0.00271 0.00797 -0.00376
Au12 0.00055 0.00094 -0.00108
Au13 -0.00020 0.00053 -0.00011
Au14 -0.00027 0.00020 0.00039
Au15 0.00041 0.00075 -0.00080
Au16 -0.00032 0.00020 -0.00074
Au17 0.00048 -0.00023 0.00058
Au18 0.00009 -0.00021 0.00041
Au19 0.00363 0.01301 -0.00745
Au20 0.00002 0.00030 0.00023
Cl1 -0.00031 -0.00043 -0.00227
Cl2 -0.00057 -0.00151 -0.00196
Cl3 0.00019 0.00044 0.00164
Cl4 0.01405 0.03767 0.06855
I1 -0.00116 -0.00032 -0.00068
I2 0.00096 -0.00201 0.00309
I3 -0.00011 0.00006 0.00162
I4 0.00015 -0.00010 -0.00181
I5 0.00110 -0.00210 -0.00009
I6 -0.00074 -0.00046 0.00230
I7 -0.00030 0.00007 0.00156
I8 -0.00009 -0.00001 -0.00300
I9 0.00017 -0.00021 -0.00217
I10 0.01658 0.04431 0.08028
I11 0.00052 0.00013 0.00166
I12 -0.00031 0.00024 -0.00239
I13 0.00009 0.00000 0.00276
I14 -0.00033 0.00004 -0.00281
I15 0.00044 0.00082 0.00149
I16 0.00007 -0.00083 0.00238

Au8 moved by -0.00394 -0.00187 -0.01435
Au1 0.00045 -0.00002 -0.00033
Au2 -0.00015 -0.00001 -0.00010
Au3 -0.00370 0.00086 0.00021
Au4 -0.00050 -0.00055 0.00063
Au5 -0.00047 -0.00023 -0.00004
Au6 -0.00045 0.00036 -0.00009
Au7 -0.00371 0.00105 -0.00015
Au8 0.04490 0.09643 0.14058
Au9 0.00051 -0.00004 -0.00004
Au10 -0.00011 0.00023 -0.00048
Au11 -0.00268 -0.00911 0.00253
Au12 -0.00021 -0.00021 -0.00020
Au13 0.00006 0.00034 -0.00081
Au14 -0.00033 0.00023 0.00021
Au15 0.00039 0.00011 0.00013
Au16 0.00031 0.00087 -0.00024
Au17 0.00087 -0.00010 0.00013
Au18 -0.00028 0.00001 -0.00018
Au19 -0.00409 -0.01293 0.00878
Au20 0.00045 0.00027 0.00079
Cl1 -0.00027 -0.00047 -0.00171
Cl2 0.00019 -0.00065 -0.00229
Cl3 0.00016 0.00044 0.00264
Cl4 -0.01400 -0.03474 -0.06946
I1 0.00174 0.00074 -0.00183
I2 -0.00153 0.00210 -0.00071
I3 -0.00028 -0.00033 0.00278
I4 0.00044 -0.00002 -0.00143
I5 -0.00143 0.00256 -0.00439
I6 0.00148 0.00014 0.00205
I7 0.00004 0.00014 0.00187
I8 -0.00011 -0.00042 -0.00127
I9 -0.00016 0.00032 -0.00156
I10 -0.01809 -0.04906 -0.08073
I11 0.00010 0.00029 0.00195
I12 -0.00024 0.00023 -0.00221
I13 0.00065 0.00070 0.00262
I14 -0.00010 0.00061 -0.00237
I15 -0.00002 0.00074 0.00227
I16 0.00016 -0.00086 0.00245

Au9 moved by 0.01500 -0.00001 -0.00002
Au1 0.00020 -0.00136 -0.00018
Au2 0.02882 -0.00992 0.00846
Au3 -0.00006 -0.00047 -0.00052
Au4 0.00003 -0.00005 0.00007
Au5 -0.00012 0.00132 -0.00001
Au6 0.01190 -0.00401 0.00633
Au7 -0.00004 -0.00032 -0.00080
Au8 -0.00024 -0.00004 0.00059
Au9 -0.10158 0.01889 0.08477
Au10 0.00138 0.00502 -0.00015
Au11 -0.00001 -0.00056 -0.00063
Au12 0.00022 0.00035 -0.00076
Au13 0.00000 0.00163 -0.00064
Au14 -0.00007 0.00023 0.00059
Au15 0.00046 0.00049 -0.00055
Au16 0.00001 0.00052 -0.00072
Au17 0.00078 -0.00161 0.00009
Au18 0.00144 0.00466 0.00010
Au19 -0.00024 0.00007 0.00064
Au20 0.00021 0.00025 0.00030
Cl1 0.02428 -0.00726 -0.04995
Cl2 -0.00020 -0.00108 -0.00191
Cl3 0.00135 0.00142 0.00425
Cl4 -0.00045 -0.00027 -0.00244
I1 0.00016 0.00020 -0.00140
I2 -0.00037 -0.00004 0.00136
I3 -0.00098 0.00022 0.00218
I4 0.00172 -0.00079 0.00001
I5 -0.00019 0.00042 -0.00175
I6 0.00046 -0.00018 0.00227
I7 0.00185 -0.00090 0.00463
I8 -0.00114 0.00051 -0.00223
I9 0.00007 0.00009 -0.00180
I10 -0.00021 -0.00048 0.00219
I11 0.03045 -0.00919 -0.05707
I12 -0.00062 0.00047 -0.00224
I13 0.00034 0.00046 0.00283
I14 0.00040 0.00117 -0.00039
I15 0.00024 0.00080 0.00188
I16 -0.00024 -0.00067 0.00258

Au9 moved by -0.01500 0.00001 0.00002
Au1 0.00037 0.00119 0.00003
Au2 -0.03113 0.01066 -0.00814
Au3 -0.00010 -0.00040 -0.00028
Au4 0.00014 0.00007 0.00038
Au5 -0.00104 -0.00156 0.00066
Au6 -0.01155 0.00426 -0.00567
Au7 0.00004 -0.00037 -0.00045
Au8 -0.00016 -0.00005 0.00070
Au9 0.10401 -0.01948 -0.08417
Au10 -0.00120 -0.00519 -0.00018
Au11 0.00002 -0.00060 -0.00058
Au12 0.00011 0.00039 -0.00052
Au13 -0.00019 -0.00077 -0.00027
Au14 -0.00054 0.00020 0.00001
Au15 0.00035 0.00037 -0.00012
Au16 -0.00001 0.00053 -0.00025
Au17 0.00058 0.00129 0.00060
Au18 -0.00162 -0.00470 0.00012
Au19 -0.00019 0.00001 0.00071
Au20 0.00026 0.00033 0.00071
Cl1 -0.02560 0.00678 0.04808
Cl2 -0.00018 -0.00108 -0.00234
Cl3 -0.00097 -0.00055 0.00003
Cl4 -0.00056 -0.00025 -0.00242
I1 0.00044 0.00021 -0.00112
I2 -0.00018 0.00010 0.00101
I3 0.00060 -0.00051 0.00225
I4 -0.00105 0.00066 -0.00320
I5 -0.00016 0.00010 -0.00274
I6 0.00027 -0.00014 0.00207
I7 -0.00223 0.00113 -0.00130
I8 0.00093 -0.00090 -0.00205
I9 -0.00005 0.00002 -0.00194
I10 -0.00018 -0.00044 0.00227
I11 -0.02944 0.00921 0.05854
I12 0.00008 0.00000 -0.00237
I13 0.00039 0.00024 0.00256
I14 -0.00087 -0.00053 -0.00479
I15 0.00018 0.00075 0.00189
I16 0.00046 -0.00101 0.00227

Au9 moved by 0.00004 0.01500 0.00001
Au1 -0.00090 0.00029 0.00009
Au2 -0.01039 0.00179 -0.00251
Au3 -0.00011 -0.00046 -0.00041
Au4 0.00011 0.00002 0.00036
Au5 0.00083 -0.00032 0.00030
Au6 -0.00446 0.00082 -0.00177
Au7 -0.00001 -0.00042 -0.00064
Au8 -0.00021 -0.00006 0.00064
Au9 0.01938 -0.04933 -0.02663
Au10 0.00448 0.01431 0.00022
Au11 0.00000 -0.00060 -0.00057
Au12 0.00017 0.00036 -0.00055
Au13 0.00112 0.00026 -0.00044
Au14 -0.00032 0.00031 0.00033
Au15 0.00037 0.00037 -0.00012
Au16 0.00004 0.00052 -0.00061
Au17 -0.00080 0.00051 0.00058
Au18 0.00519 0.01494 -0.00010
Au19 -0.00018 0.00004 0.00070
Au20 0.00025 0.00031 0.00051
Cl1 -0.00727 0.00523 0.01425
Cl2 -0.00012 -0.00089 -0.00250
Cl3 0.00264 0.00114 0.00492
Cl4 -0.00053 -0.00024 -0.00242
I1 0.00038 0.00006 -0.00129
I2 -0.00032 0.00009 0.00129
I3 -0.00134 0.00248 -0.00158
I4 -0.00027 0.00022 -0.00210
I5 -0.00025 0.00050 -0.00181
I6 0.00034 -0.00014 0.00209
I7 -0.00115 0.00035 0.00093
I8 -0.00137 0.00244 -0.00634
I9 0.00008 0.00004 -0.00187
I10 -0.00019 -0.00048 0.00224
I11 -0.00827 0.00470 0.02017
I12 -0.00025 -0.00012 -0.00251
I13 0.00044 0.00031 0.00255
I14 0.00236 0.00117 0.00057
I15 0.00021 0.00076 0.00194
I16 0.00034 -0.00127 0.00207

Au9 moved by -0.00004 -0.01500 -0.00001
Au1 0.00147 -0.00042 -0.00025
Au2 0.01018 -0.00194 0.00300
Au3 -0.00005 -0.00042 -0.00039
Au4 0.00007 0.00000 0.00008
Au5 -0.00205 0.00006 0.00035
Au6 0.00381 -0.00016 0.00231
Au7 0.00002 -0.00027 -0.00061
Au8 -0.00019 -0.00003 0.00065
Au9 -0.01828 0.04922 0.02709
Au10 -0.00481 -0.01576 -0.00060
Au11 0.00001 -0.00056 -0.00064
Au12 0.00015 0.00038 -0.00072
Au13 -0.00127 0.00062 -0.00048
Au14 -0.00028 0.00012 0.00027
Au15 0.00043 0.00049 -0.00055
Au16 -0.00005 0.00054 -0.00035
Au17 0.00218 -0.00087 0.00011
Au18 -0.00483 -0.01378 0.00028
Au19 -0.00025 0.00004 0.00065
Au20 0.00021 0.00027 0.00050
Cl1 0.00644 -0.00625 -0.01811
Cl2 -0.00026 -0.00126 -0.00174
Cl3 -0.00232 -0.00024 -0.00068
Cl4 -0.00048 -0.00027 -0.00244
I1 0.00022 0.00035 -0.00123
I2 -0.00023 -0.00004 0.00109
I3 0.00093 -0.00270 0.00592
I4 0.00087 -0.00034 -0.00114
I5 -0.00010 0.00003 -0.00268
I6 0.00039 -0.00018 0.00225
I7 0.00088 -0.00014 0.00250
I8 0.00118 -0.00288 0.00217
I9 -0.00006 0.00008 -0.00187
I10 -0.00020 -0.00044 0.00221
I11 0.00896 -0.00407 -0.01656
I12 -0.00029 0.00060 -0.00210
I13 0.00029 0.00039 0.00283
I14 -0.00277 -0.00053 -0.00572
I15 0.00021 0.00079 0.00183
I16 -0.00012 -0.00042 0.00276

Au9 moved by 0.00394 0.00187 0.01435
Au1 -0.00002 -0.00027 -0.00047
Au2 -0.00171 0.00026 -0.00514
Au3 0.00003 -0.00064 -0.00009
Au4 0.00024 0.00009 0.00048
Au5 -0.00037 0.00014 -0.00007
Au6 -0.00455 0.00157 -0.00051
Au7 0.00005 -0.00051 -0.00038
Au8 -0.00023 0.00015 0.00089
Au9 0.05636 -0.02701 -0.10861
Au10 0.00113 0.00349 -0.00077
Au11 -0.00008 -0.00067 -0.00045
Au12 0.00033 0.00046 -0.00037
Au13 0.00000 0.00073 -0.00076
Au14 -0.00049 0.00018 -0.00001
Au15 0.00033 0.00032 -0.00001
Au16 0.00000 0.00062 -0.00031
Au17 0.00034 -0.00029 -0.00020
Au18 0.00083 0.00245 -0.00054
Au19 -0.00026 -0.00009 0.00085
Au20 0.00025 0.00037 0.00074
Cl1 -0.02581 0.00867 0.04848
Cl2 -0.00017 -0.00102 -0.00243
Cl3 0.00189 0.00152 0.00432
Cl4 -0.00039 -0.00024 -0.00288
I1 0.00034 0.00024 -0.00218
I2 -0.00022 0.00024 0.00107
I3 -0.00002 -0.00150 0.00296
I4 0.00112 -0.00022 -0.00121
I5 -0.00004 0.00060 -0.00215
I6 0.00009 -0.00008 0.00184
I7 0.00056 -0.00019 0.00238
I8 0.00015 -0.00174 -0.00125
I9 0.00000 0.00000 -0.00195
I10 0.00010 -0.00056 0.00191
I11 -0.03251 0.01118 0.06215
I12 -0.00014 0.00000 -0.00217
I13 0.00036 0.00019 0.00260
I14 0.00197 0.00181 -0.00011
I15 0.00019 0.00072 0.00180
I16 0.00036 -0.00097 0.00256

Au9 moved by -0.00394 -0.00187 -0.01435
Au1 0.00060 0.00010 0.00032
Au2 0.00174 -0.00038 0.00575
Au3 -0.00019 -0.00024 -0.00071
Au4 -0.00006 -0.00007 -0.00004
Au5 -0.00088 -0.00037 0.00073
Au6 0.00366 -0.00086 0.00099
Au7 -0.00005 -0.00018 -0.00087
Au8 -0.00017 -0.00024 0.00039
Au9 -0.05584 0.02701 0.10993
Au10 -0.00096 -0.00356 0.00048
Au11 0.00009 -0.00049 -0.00076
Au12 -0.00001 0.00027 -0.00091
Au13 -0.00012 0.00013 -0.00016
Au14 -0.00012 0.00025 0.00061
Au15 0.00047 0.00053 -0.00065
Au16 -0.00001 0.00044 -0.00066
Au17 0.00102 -0.00002 0.00089
Au18 -0.00103 -0.00262 0.00073
Au19 -0.00017 0.00017 0.00050
Au20 0.00022 0.00021 0.00027
Cl1 0.02313 -0.00903 -0.05069
Cl2 -0.00022 -0.00113 -0.00181
Cl3 -0.00157 -0.00065 -0.00004
Cl4 -0.00062 -0.00027 -0.00198
I1 0.00026 0.00017 -0.00033
I2 -0.00032 -0.00018 0.00131
I3 -0.00036 0.00124 0.00146
I4 -0.00051 0.00010 -0.00201
I5 -0.00030 -0.00007 -0.00234
I6 0.00064 -0.00024 0.00250
I7 -0.00082 0.00039 0.00104
I8 -0.00035 0.00131 -0.00301
I9 0.00002 0.00012 -0.00179
I10 -0.00049 -0.00036 0.00254
I11 0.03562 -0.01142 -0.06122
I12 -0.00041 0.00047 -0.00244
I13 0.00038 0.00051 0.00278
I14 -0.00236 -0.00113 -0.00506
I15 0.00023 0.00083 0.00197
I16 -0.00013 -0.00072 0.00228

Au10 moved by 0.01500 -0.00001 -0.00002
Au1 0.00151 0.00409 -0.00009
Au2 -0.00022 -0.00124 0.00030
Au3 -0.00015 -0.00049 -0.00014
Au4 0.00009 0.00001 0.00024
Au5 -0.00038 -0.00003 0.00005
Au6 0.00027 0.00180 0.00068
Au7 -0.00002 -0.00036 -0.00058
Au8 -0.00020 -0.00003 0.00085
Au9 0.00174 0.00465 0.00038
Au10 -0.10421 0.01915 -0.08619
Au11 0.00001 -0.00060 -0.00041
Au12 0.00010 0.00043 -0.00053
Au13 0.02599 -0.00862 -0.00891
Au14 -0.00010 0.00153 0.00045
Au15 0.00036 0.00048 -0.00030
Au16 0.00000 0.00054 -0.00043
Au17 0.01441 -0.00531 -0.00617
Au18 -0.00001 -0.00148 0.00038
Au19 -0.00022 -0.00002 0.00080
Au20 0.00025 0.00028 0.00077
Cl1 -0.00083 -0.00032 -0.00210
Cl2 -0.00021 -0.00111 -0.00208
Cl3 0.02724 -0.00679 0.05228
Cl4 -0.00049 -0.00023 -0.00258
I1 0.00036 0.00020 -0.00138
I2 -0.00027 0.00010 0.00081
I3 -0.00101 0.00049 0.00228
I4 0.00206 -0.00096 -0.00439
I5 -0.00023 0.00026 -0.00223
I6 0.00037 -0.00016 0.00213
I7 -0.00043 0.00029 0.00168
I8 0.03143 -0.00880 0.05673
I9 0.00001 0.00017 -0.00206
I10 -0.00019 -0.00042 0.00203
I11 0.00083 0.00109 -0.00050
I12 0.00071 0.00145 -0.00440
I13 0.00045 0.00029 0.00281
I14 -0.00062 0.00042 -0.00278
I15 0.00007 0.00082 0.00186
I16 0.00151 -0.00160 0.00072

Au10 moved by -0.01500 0.00001 0.00002
Au1 -0.00094 -0.00440 -0.00006
Au2 0.00007 0.00116 0.00009
Au3 -0.00002 -0.00039 -0.00067
Au4 0.00009 0.00001 0.00020
Au5 -0.00084 -0.00021 0.00061
Au6 -0.00090 -0.00116 -0.00007
Au7 0.00003 -0.00034 -0.00066
Au8 -0.00020 -0.00006 0.00043
Au9 -0.00083 -0.00460 0.00011
Au10 0.10552 -0.01954 0.08581
Au11 0.00000 -0.00056 -0.00080
Au12 0.00022 0.00030 -0.00075
Au13 -0.02809 0.01021 0.00809
Au14 -0.00055 -0.00110 0.00013
Au15 0.00045 0.00038 -0.00036
Au16 0.00000 0.00052 -0.00055
Au17 -0.01188 0.00454 0.00678
Au18 -0.00018 0.00128 -0.00014
Au19 -0.00021 0.00010 0.00055
Au20 0.00022 0.00030 0.00024
Cl1 0.00026 -0.00061 -0.00191
Cl2 -0.00018 -0.00105 -0.00215
Cl3 -0.02773 0.00814 -0.05025
Cl4 -0.00052 -0.00029 -0.00227
I1 0.00024 0.00021 -0.00111
I2 -0.00027 -0.00004 0.00156
I3 0.00062 -0.00073 0.00215
I4 -0.00156 0.00087 0.00124
I5 -0.00013 0.00026 -0.00226
I6 0.00036 -0.00016 0.00219
I7 0.00017 -0.00008 0.00175
I8 -0.03112 0.00801 -0.05872
I9 0.00001 -0.00004 -0.00168
I10 -0.00020 -0.00050 0.00243
I11 -0.00025 -0.00069 0.00411
I12 -0.00124 -0.00098 -0.00020
I13 0.00029 0.00041 0.00258
I14 0.00018 0.00023 -0.00242
I15 0.00035 0.00073 0.00194
I16 -0.00122 -0.00011 0.00406

Au10 moved by 0.00004 0.01500 0.00001
Au1 0.00411 0.01246 0.00011
Au2 -0.00131 0.00026 0.00015
Au3 -0.00004 -0.00040 -0.00034
Au4 0.00011 0.00000 0.00020
Au5 -0.00053 0.00000 0.00029
Au6 0.00117 0.00013 0.00034
Au7 -0.00001 -0.00036 -0.00063
Au8 -0.00023 -0.00005 0.00041
Au9 0.00585 0.01571 0.00060
Au10 0.01912 -0.04762 0.02552
Au11 -0.00003 -0.00065 -0.00072
Au12 0.00016 0.00036 -0.00068
Au13 -0.00917 0.00203 0.00224
Au14 0.00095 0.00003 0.00034
Au15 0.00039 0.00041 -0.00033
Au16 -0.00005 0.00053 -0.00049
Au17 -0.00364 0.00052 0.00249
Au18 -0.00149 0.00050 -0.00005
Au19 -0.00021 0.00006 0.00064
Au20 0.00021 0.00024 0.00043
Cl1 -0.00158 0.00199 0.00151
Cl2 -0.00018 -0.00109 -0.00214
Cl3 -0.00710 0.00608 -0.01353
Cl4 -0.00052 -0.00024 -0.00237
I1 0.00021 0.00019 -0.00121
I2 -0.00035 0.00020 0.00095
I3 -0.00124 0.00198 0.00555
I4 -0.00070 0.00021 -0.00089
I5 -0.00017 0.00020 -0.00227
I6 0.00040 -0.00018 0.00219
I7 -0.00021 -0.00022 0.00182
I8 -0.00902 0.00408 -0.01936
I9 0.00009 0.00005 -0.00169
I10 -0.00004 -0.00030 0.00275
I11 0.00303 0.00122 -0.00172
I12 0.00219 0.00128 -0.00521
I13 0.00032 0.00034 0.00265
I14 -0.00014 -0.00011 -0.00229
I15 0.00021 0.00072 0.00185
I16 -0.00056 -0.00055 0.00290

Au10 moved by -0.00004 -0.01500 -0.00001
Au1 -0.00400 -0.01395 -0.00026
Au2 0.00115 -0.00031 0.00024
Au3 -0.00013 -0.00047 -0.00046
Au4 0.00007 0.00002 0.00024
Au5 -0.00070 -0.00024 0.00037
Au6 -0.00186 0.00049 0.00026
Au7 0.00002 -0.00034 -0.00062
Au8 -0.00018 -0.00004 0.00088
Au9 -0.00440 -0.01437 -0.00005
Au10 -0.01882 0.04738 -0.02579
Au11 0.00004 -0.00051 -0.00049
Au12 0.00016 0.00037 -0.00060
Au13 0.00897 -0.00123 -0.00326
Au14 -0.00155 0.00041 0.00025
Au15 0.00041 0.00045 -0.00033
Au16 0.00004 0.00052 -0.00049
Au17 0.00505 -0.00083 -0.00173
Au18 0.00133 -0.00074 0.00028
Au19 -0.00022 0.00003 0.00071
Au20 0.00026 0.00034 0.00057
Cl1 0.00097 -0.00285 -0.00542
Cl2 -0.00021 -0.00106 -0.00209
Cl3 0.00723 -0.00531 0.01774
Cl4 -0.00049 -0.00027 -0.00248
I1 0.00038 0.00023 -0.00128
I2 -0.00019 -0.00013 0.00143
I3 0.00087 -0.00226 -0.00120
I4 0.00131 -0.00033 -0.00236
I5 -0.00019 0.00032 -0.00222
I6 0.00032 -0.00014 0.00214
I7 -0.00006 0.00044 0.00160
I8 0.00887 -0.00426 0.01510
I9 -0.00007 0.00008 -0.00205
I10 -0.00035 -0.00063 0.00171
I11 -0.00237 -0.00082 0.00530
I12 -0.00278 -0.00080 0.00064
I13 0.00042 0.00036 0.00274
I14 -0.00030 0.00076 -0.00290
I15 0.00021 0.00083 0.00195
I16 0.00078 -0.00114 0.00194

Au10 moved by 0.00394 0.00187 0.01435
Au1 0.00097 0.00250 -0.00051
Au2 -0.00019 -0.00047 -0.00012
Au3 -0.00022 -0.00058 0.00004
Au4 0.00012 0.00003 0.00031
Au5 -0.00032 -0.00002 -0.00012
Au6 0.00005 0.00081 0.00006
Au7 0.00001 -0.00049 -0.00043
Au8 -0.00016 0.00000 0.00097
Au9 0.00146 0.00348 -0.00038
Au10 -0.10767 0.02402 -0.14506
Au11 -0.00004 -0.00060 -0.00034
Au12 0.00015 0.00060 -0.00034
Au13 0.01394 -0.00457 -0.00906
Au14 0.00022 0.00054 0.00008
Au15 0.00040 0.00034 -0.00018
Au16 0.00000 0.00080 -0.00015
Au17 0.01015 -0.00368 -0.00329
Au18 -0.00008 -0.00052 -0.00029
Au19 -0.00045 -0.00016 0.00103
Au20 0.00024 0.00034 0.00089
Cl1 -0.00108 0.00128 -0.00041
Cl2 -0.00023 -0.00104 -0.00224
Cl3 0.03731 -0.01029 0.07267
Cl4 -0.00046 -0.00016 -0.00281
I1 0.00058 0.00014 -0.00173
I2 -0.00035 -0.00007 0.00092
I3 -0.00127 0.00210 0.00408
I4 0.00025 -0.00032 -0.00221
I5 -0.00054 0.00032 -0.00249
I6 0.00037 -0.00006 0.00208
I7 -0.00037 0.00030 0.00192
I8 0.04937 -0.01415 0.08371
I9 0.00001 0.00024 -0.00200
I10 -0.00020 -0.00024 0.00219
I11 -0.00069 -0.00067 0.00212
I12 -0.00105 -0.00033 -0.00209
I13 0.00010 0.00037 0.00250
I14 -0.00053 0.00043 -0.00245
I15 0.00034 0.00075 0.00107
I16 -0.00015 -0.00096 0.00204

Au10 moved by -0.00394 -0.00187 -0.01435
Au1 -0.00041 -0.00274 0.00039
Au2 0.00004 0.00038 0.00051
Au3 0.00005 -0.00029 -0.00085
Au4 0.00005 -0.00001 0.00013
Au5 -0.00091 -0.00022 0.00079
Au6 -0.00075 -0.00018 0.00054
Au7 0.00000 -0.00021 -0.00082
Au8 -0.00025 -0.00009 0.00031
Au9 -0.00052 -0.00348 0.00083
Au10 0.10752 -0.02400 0.14368
Au11 0.00005 -0.00056 -0.00087
Au12 0.00017 0.00013 -0.00094
Au13 -0.01406 0.00545 0.00818
Au14 -0.00081 -0.00010 0.00051
Au15 0.00041 0.00052 -0.00049
Au16 0.00000 0.00025 -0.00083
Au17 -0.00882 0.00335 0.00401
Au18 -0.00011 0.00034 0.00052
Au19 0.00002 0.00025 0.00032
Au20 0.00022 0.00023 0.00011
Cl1 0.00050 -0.00216 -0.00357
Cl2 -0.00016 -0.00111 -0.00199
Cl3 -0.04046 0.01246 -0.07258
Cl4 -0.00056 -0.00036 -0.00205
I1 0.00002 0.00027 -0.00076
I2 -0.00019 0.00013 0.00146
I3 0.00091 -0.00241 0.00031
I4 0.00034 0.00020 -0.00101
I5 0.00019 0.00020 -0.00200
I6 0.00035 -0.00026 0.00225
I7 0.00011 -0.00009 0.00150
I8 -0.04576 0.01241 -0.08276
I9 0.00000 -0.00012 -0.00174
I10 -0.00019 -0.00069 0.00227
I11 0.00132 0.00109 0.00151
I12 0.00050 0.00080 -0.00253
I13 0.00064 0.00033 0.00288
I14 0.00010 0.00021 -0.00274
I15 0.00008 0.00080 0.00272
I16 0.00038 -0.00072 0.00278

Au11 moved by 0.01500 -0.00001 -0.00002
Au1 0.00021 -0.00005 -0.00016
Au2 -0.00013 0.00001 0.00010
Au3 -0.00031 -0.00190 -0.00030
Au4 0.00022 -0.00006 0.00017
Au5 -0.00056 -0.00017 0.00021
Au6 -0.00038 0.00030 0.00031
Au7 0.00053 0.00106 -0.00080
Au8 0.00021 0.00366 0.00284
Au9 0.00044 -0.00005 0.00015
Au10 0.00010 -0.00004 -0.00021
Au11 -0.04578 -0.01539 0.02641
Au12 0.01461 -0.00452 -0.00093
Au13 -0.00007 0.00042 -0.00039
Au14 -0.00037 0.00021 0.00033
Au15 0.00101 0.00186 -0.00040
Au16 0.01583 -0.00448 -0.00045
Au17 0.00066 -0.00021 0.00047
Au18 -0.00006 -0.00005 -0.00006
Au19 -0.00038 -0.00136 0.00076
Au20 0.00104 0.00500 0.00285
Cl1 -0.00016 -0.00051 -0.00174
Cl2 -0.00053 -0.00122 -0.00182
Cl3 0.00021 0.00044 0.00209
Cl4 -0.00013 0.00054 -0.00215
I1 0.00095 -0.00254 -0.00425
I2 0.00000 0.00068 0.00154
I3 -0.00006 -0.00031 0.00261
I4 0.00038 0.00001 -0.00181
I5 0.00250 0.00167 0.00164
I6 -0.00002 -0.00023 0.00251
I7 -0.00024 0.00008 0.00188
I8 -0.00012 -0.00015 -0.00218
I9 0.00310 0.00940 -0.01897
I10 0.00286 0.00856 -0.01470
I11 0.00031 0.00014 0.00176
I12 -0.00029 0.00020 -0.00230
I13 0.00327 0.00160 0.00657
I14 -0.00033 0.00028 -0.00246
I15 0.00113 -0.00210 -0.00122
I16 0.00034 -0.00078 0.00211

Au11 moved by -0.01500 0.00001 0.00002
Au1 0.00037 -0.00011 0.00000
Au2 -0.00001 -0.00009 0.00030
Au3 0.00015 0.00103 -0.00051
Au4 -0.00004 0.00008 0.00027
Au5 -0.00067 -0.00007 0.00045
Au6 -0.00032 0.00034 0.00028
Au7 -0.00050 -0.00173 -0.00045
Au8 -0.00063 -0.00369 -0.00160
Au9 0.00047 -0.00005 0.00033
Au10 0.00008 0.00003 -0.00011
Au11 0.04577 0.01424 -0.02765
Au12 -0.01573 0.00581 -0.00031
Au13 -0.00007 0.00044 -0.00053
Au14 -0.00024 0.00022 0.00027
Au15 -0.00023 -0.00102 -0.00026
Au16 -0.01438 0.00501 -0.00051
Au17 0.00070 -0.00012 0.00023
Au18 -0.00012 -0.00015 0.00029
Au19 -0.00006 0.00144 0.00060
Au20 -0.00056 -0.00450 -0.00180
Cl1 -0.00041 -0.00040 -0.00224
Cl2 0.00014 -0.00093 -0.00242
Cl3 0.00015 0.00045 0.00220
Cl4 -0.00088 -0.00107 -0.00272
I1 -0.00034 0.00299 0.00179
I2 -0.00055 -0.00062 0.00085
I3 -0.00034 0.00004 0.00178
I4 0.00021 -0.00013 -0.00142
I5 -0.00282 -0.00113 -0.00607
I6 0.00074 -0.00010 0.00182
I7 -0.00003 0.00012 0.00156
I8 -0.00008 -0.00027 -0.00205
I9 -0.00290 -0.00937 0.01523
I10 -0.00344 -0.00941 0.01915
I11 0.00032 0.00027 0.00185
I12 -0.00026 0.00027 -0.00230
I13 -0.00257 -0.00093 -0.00125
I14 -0.00010 0.00037 -0.00275
I15 -0.00073 0.00361 0.00496
I16 -0.00010 -0.00091 0.00272

Au11 moved by 0.00004 0.01500 0.00001
Au1 0.00029 -0.00008 -0.00016
Au2 -0.00013 -0.00003 0.00005
Au3 -0.00152 -0.00026 -0.00059
Au4 0.00001 0.00025 0.00047
Au5 -0.00057 -0.00013 0.00025
Au6 -0.00032 0.00030 0.00021
Au7 0.00143 -0.00035 -0.00077
Au8 0.00377 0.01081 0.00725
Au9 0.00047 -0.00007 0.00015
Au10 0.00007 -0.00007 -0.00016
Au11 -0.01488 -0.08729 0.08167
Au12 -0.00497 0.00211 -0.00064
Au13 -0.00009 0.00041 -0.00064
Au14 -0.00027 0.00019 0.00018
Au15 0.00192 0.00053 -0.00053
Au16 -0.00484 0.00216 -0.00062
Au17 0.00068 -0.00019 0.00010
Au18 -0.00015 -0.00009 -0.00007
Au19 -0.00165 0.00071 0.00060
Au20 0.00481 0.01340 0.00721
Cl1 -0.00028 -0.00046 -0.00179
Cl2 -0.00043 -0.00156 -0.00205
Cl3 0.00016 0.00045 0.00203
Cl4 0.00025 0.00108 -0.00103
I1 -0.00086 0.00132 0.00119
I2 0.00036 0.00130 0.00297
I3 -0.00026 -0.00015 0.00238
I4 0.00030 -0.00009 -0.00131
I5 -0.00040 -0.00059 -0.00212
I6 0.00025 -0.00049 0.00234
I7 -0.00015 -0.00008 0.00176
I8 -0.00010 -0.00014 -0.00222
I9 0.00917 0.02802 -0.05212
I10 0.00906 0.02804 -0.05070
I11 0.00032 0.00025 0.00176
I12 -0.00029 0.00026 -0.00228
I13 0.00006 -0.00048 0.00269
I14 -0.00023 0.00010 -0.00243
I15 -0.00103 0.00180 0.00415
I16 0.00006 -0.00087 0.00282

Au11 moved by -0.00004 -0.01500 -0.00001
Au1 0.00029 -0.00007 0.00000
Au2 -0.00001 -0.00005 0.00035
Au3 0.00135 -0.00055 -0.00023
Au4 0.00018 -0.00023 -0.00002
Au5 -0.00066 -0.00011 0.00042
Au6 -0.00038 0.00034 0.00038
Au7 -0.00143 -0.00034 -0.00049
Au8 -0.00381 -0.00995 -0.00583
Au9 0.00044 -0.00003 0.00033
Au10 0.00011 0.00007 -0.00015
Au11 0.01502 0.08641 -0.08285
Au12 0.00511 -0.00136 -0.00064
Au13 -0.00005 0.00045 -0.00028
Au14 -0.00034 0.00024 0.00041
Au15 -0.00110 0.00032 -0.00013
Au16 0.00500 -0.00110 -0.00035
Au17 0.00067 -0.00014 0.00060
Au18 -0.00004 -0.00011 0.00030
Au19 0.00122 -0.00068 0.00077
Au20 -0.00480 -0.01405 -0.00634
Cl1 -0.00030 -0.00044 -0.00219
Cl2 0.00004 -0.00058 -0.00220
Cl3 0.00019 0.00043 0.00226
Cl4 -0.00124 -0.00151 -0.00380
I1 0.00146 -0.00093 -0.00366
I2 -0.00092 -0.00131 -0.00063
I3 -0.00013 -0.00012 0.00203
I4 0.00030 -0.00003 -0.00192
I5 0.00002 0.00110 -0.00240
I6 0.00047 0.00016 0.00200
I7 -0.00012 0.00030 0.00169
I8 -0.00010 -0.00028 -0.00202
I9 -0.00958 -0.02852 0.05042
I10 -0.00905 -0.02838 0.05308
I11 0.00031 0.00017 0.00185
I12 -0.00026 0.00021 -0.00232
I13 0.00070 0.00118 0.00273
I14 -0.00020 0.00055 -0.00278
I15 0.00145 -0.00022 -0.00038
I16 0.00018 -0.00082 0.00201

Au11 moved by 0.00394 0.00187 0.01435
Au1 0.00025 -0.00002 0.00005
Au2 0.00018 0.00008 0.00050
Au3 -0.00028 -0.00104 -0.00076
Au4 0.00015 -0.00023 -0.00014
Au5 -0.00081 0.00020 0.00065
Au6 -0.00034 0.00030 0.00043
Au7 0.00023 -0.00012 -0.00115
Au8 -0.00169 -0.00388 0.00020
Au9 0.00043 -0.00002 0.00036
Au10 0.00028 -0.00013 0.00005
Au11 0.01196 0.06338 -0.09926
Au12 0.00334 -0.00061 -0.00109
Au13 -0.00019 0.00040 -0.00016
Au14 -0.00028 0.00021 0.00045
Au15 0.00051 0.00060 -0.00089
Au16 0.00341 -0.00046 -0.00089
Au17 0.00049 -0.00022 0.00066
Au18 0.00014 -0.00004 0.00044
Au19 -0.00038 -0.00058 0.00038
Au20 -0.00093 -0.00254 -0.00047
Cl1 -0.00037 -0.00044 -0.00218
Cl2 -0.00006 -0.00083 -0.00180
Cl3 0.00012 0.00051 0.00167
Cl4 -0.00031 0.00076 -0.00222
I1 -0.00080 0.00132 -0.00034
I2 -0.00011 0.00097 0.00164
I3 0.00000 -0.00021 0.00220
I4 0.00020 0.00010 -0.00180
I5 0.00255 0.00121 0.00012
I6 0.00045 -0.00001 0.00242
I7 -0.00022 -0.00004 0.00075
I8 -0.00003 0.00012 -0.00240
I9 -0.01029 -0.03108 0.04717
I10 -0.00957 -0.03039 0.04947
I11 0.00037 0.00017 0.00174
I12 -0.00021 0.00018 -0.00236
I13 0.00310 0.00113 0.00498
I14 -0.00031 0.00013 -0.00342
I15 -0.00096 0.00179 0.00275
I16 -0.00002 -0.00068 0.00223

Au11 moved by -0.00394 -0.00187 -0.01435
Au1 0.00033 -0.00013 -0.00021
Au2 -0.00033 -0.00016 -0.00010
Au3 0.00011 0.00015 -0.00006
Au4 0.00003 0.00026 0.00058
Au5 -0.00041 -0.00044 0.00002
Au6 -0.00035 0.00033 0.00016
Au7 -0.00024 -0.00057 -0.00010
Au8 0.00125 0.00367 0.00099
Au9 0.00048 -0.00008 0.00011
Au10 -0.00010 0.00013 -0.00037
Au11 -0.01196 -0.06455 0.09811
Au12 -0.00306 0.00136 -0.00015
Au13 0.00005 0.00046 -0.00076
Au14 -0.00033 0.00022 0.00015
Au15 0.00031 0.00025 0.00023
Au16 -0.00335 0.00149 -0.00012
Au17 0.00086 -0.00011 0.00004
Au18 -0.00033 -0.00016 -0.00021
Au19 -0.00005 0.00068 0.00098
Au20 0.00143 0.00323 0.00160
Cl1 -0.00021 -0.00047 -0.00180
Cl2 -0.00033 -0.00132 -0.00245
Cl3 0.00023 0.00037 0.00261
Cl4 -0.00070 -0.00128 -0.00264
I1 0.00140 -0.00090 -0.00217
I2 -0.00044 -0.00092 0.00073
I3 -0.00039 -0.00006 0.00219
I4 0.00040 -0.00022 -0.00143
I5 -0.00286 -0.00068 -0.00460
I6 0.00028 -0.00031 0.00191
I7 -0.00005 0.00024 0.00269
I8 -0.00017 -0.00054 -0.00183
I9 0.00951 0.02926 -0.04908
I10 0.00997 0.03143 -0.04692
I11 0.00026 0.00024 0.00188
I12 -0.00034 0.00029 -0.00224
I13 -0.00241 -0.00045 0.00039
I14 -0.00012 0.00052 -0.00178
I15 0.00138 -0.00024 0.00104
I16 0.00026 -0.00100 0.00260

Au12 moved by 0.01500 -0.00001 -0.00002
Au1 0.00028 -0.00008 -0.00007
Au2 -0.00006 -0.00011 0.00029
Au3 0.00079 0.00487 -0.00280
Au4 -0.00011 -0.00137 0.00013
Au5 -0.00061 -0.00008 0.00033
Au6 -0.00041 0.00030 0.00027
Au7 0.01417 -0.00488 -0.00059
Au8 0.00041 0.00134 0.00070
Au9 0.00051 -0.00004 0.00040
Au10 0.00003 0.00000 -0.00015
Au11 0.01589 -0.00595 -0.00077
Au12 -0.04704 -0.01631 -0.03006
Au13 -0.00012 0.00042 -0.00049
Au14 -0.00030 0.00020 0.00033
Au15 0.00098 0.00437 -0.00256
Au16 0.00044 0.00193 -0.00037
Au17 0.00066 -0.00014 0.00055
Au18 -0.00010 -0.00009 0.00015
Au19 -0.00008 -0.00005 0.00074
Au20 0.00002 -0.00120 0.00044
Cl1 -0.00027 -0.00044 -0.00202
Cl2 0.00019 -0.00021 -0.00245
Cl3 0.00030 0.00045 0.00229
Cl4 -0.00084 -0.00035 -0.00273
I1 0.00520 0.01088 0.01815
I2 0.00000 0.00069 0.00078
I3 -0.00025 -0.00020 0.00224
I4 0.00049 0.00000 -0.00138
I5 0.00231 0.00144 -0.00576
I6 0.00119 -0.00293 0.00521
I7 -0.00036 0.00009 0.00154
I8 0.00001 -0.00036 -0.00251
I9 0.00086 -0.00278 0.00118
I10 0.00259 0.00094 -0.00162
I11 0.00032 0.00010 0.00154
I12 -0.00033 0.00019 -0.00238
I13 0.00357 0.00924 0.02007
I14 -0.00025 0.00027 -0.00256
I15 -0.00017 0.00069 0.00153
I16 0.00010 -0.00087 0.00244

Au12 moved by -0.01500 0.00001 0.00002
Au1 0.00030 -0.00008 -0.00008
Au2 -0.00008 0.00004 0.00011
Au3 -0.00097 -0.00565 0.00204
Au4 0.00030 0.00139 0.00031
Au5 -0.00060 -0.00015 0.00033
Au6 -0.00028 0.00034 0.00032
Au7 -0.01559 0.00472 -0.00068
Au8 -0.00078 -0.00141 0.00059
Au9 0.00040 -0.00006 0.00008
Au10 0.00015 0.00000 -0.00017
Au11 -0.01445 0.00423 -0.00046
Au12 0.04734 0.01700 0.02878
Au13 -0.00002 0.00045 -0.00044
Au14 -0.00031 0.00022 0.00028
Au15 -0.00016 -0.00359 0.00185
Au16 -0.00048 -0.00089 -0.00061
Au17 0.00069 -0.00019 0.00015
Au18 -0.00009 -0.00012 0.00008
Au19 -0.00035 0.00014 0.00061
Au20 0.00043 0.00178 0.00056
Cl1 -0.00031 -0.00047 -0.00195
Cl2 -0.00058 -0.00194 -0.00179
Cl3 0.00006 0.00044 0.00200
Cl4 -0.00017 -0.00018 -0.00213
I1 -0.00480 -0.01035 -0.02057
I2 -0.00054 -0.00064 0.00160
I3 -0.00013 -0.00007 0.00215
I4 0.00011 -0.00013 -0.00185
I5 -0.00270 -0.00094 0.00133
I6 -0.00045 0.00265 -0.00091
I7 0.00009 0.00012 0.00191
I8 -0.00022 -0.00007 -0.00172
I9 -0.00085 0.00287 -0.00488
I10 -0.00294 -0.00183 0.00601
I11 0.00032 0.00031 0.00207
I12 -0.00022 0.00028 -0.00224
I13 -0.00263 -0.00863 -0.01469
I14 -0.00019 0.00038 -0.00262
I15 0.00058 0.00086 0.00225
I16 0.00013 -0.00082 0.00239

Au12 moved by 0.00004 0.01500 0.00001
Au1 0.00027 -0.00007 -0.00001
Au2 -0.00008 -0.00005 0.00026
Au3 0.00509 0.01453 -0.00725
Au4 -0.00132 0.00063 0.00029
Au5 -0.00065 -0.00012 0.00043
Au6 -0.00031 0.00031 0.00054
Au7 -0.00504 0.00140 -0.00057
Au8 0.00130 0.00006 0.00083
Au9 0.00043 -0.00006 0.00034
Au10 0.00016 -0.00001 0.00007
Au11 -0.00501 0.00115 -0.00045
Au12 -0.01691 -0.08650 -0.08202
Au13 -0.00004 0.00039 -0.00025
Au14 -0.00031 0.00017 0.00035
Au15 0.00431 0.01147 -0.00690
Au16 0.00140 0.00051 -0.00032
Au17 0.00066 -0.00018 0.00047
Au18 -0.00009 -0.00012 0.00012
Au19 -0.00030 0.00029 0.00043
Au20 -0.00118 0.00045 0.00074
Cl1 -0.00028 -0.00045 -0.00191
Cl2 0.00060 0.00040 -0.00356
Cl3 0.00005 0.00049 0.00181
Cl4 -0.00073 -0.00077 -0.00251
I1 0.01175 0.02896 0.05101
I2 0.00036 0.00129 -0.00065
I3 -0.00018 -0.00012 0.00220
I4 0.00022 -0.00008 -0.00196
I5 -0.00045 -0.00055 -0.00232
I6 -0.00081 0.00080 -0.00012
I7 -0.00015 -0.00023 0.00155
I8 -0.00015 -0.00022 -0.00229
I9 -0.00123 0.00125 -0.00427
I10 -0.00050 -0.00127 0.00227
I11 0.00026 0.00024 0.00163
I12 -0.00028 0.00007 -0.00238
I13 0.00917 0.02605 0.05263
I14 -0.00024 0.00035 -0.00258
I15 0.00008 0.00047 0.00170
I16 0.00013 -0.00091 0.00264

Au12 moved by -0.00004 -0.01500 -0.00001
Au1 0.00031 -0.00008 -0.00014
Au2 -0.00007 -0.00001 0.00013
Au3 -0.00480 -0.01416 0.00631
Au4 0.00149 -0.00056 0.00017
Au5 -0.00057 -0.00012 0.00023
Au6 -0.00038 0.00033 0.00005
Au7 0.00488 -0.00209 -0.00069
Au8 -0.00171 -0.00014 0.00047
Au9 0.00047 -0.00004 0.00013
Au10 0.00002 0.00000 -0.00038
Au11 0.00521 -0.00232 -0.00076
Au12 0.01705 0.08701 0.08071
Au13 -0.00010 0.00048 -0.00067
Au14 -0.00030 0.00025 0.00025
Au15 -0.00390 -0.01169 0.00635
Au16 -0.00140 0.00054 -0.00066
Au17 0.00069 -0.00015 0.00024
Au18 -0.00010 -0.00009 0.00011
Au19 -0.00013 -0.00020 0.00092
Au20 0.00165 0.00007 0.00025
Cl1 -0.00030 -0.00046 -0.00206
Cl2 -0.00101 -0.00264 -0.00065
Cl3 0.00031 0.00040 0.00248
Cl4 -0.00028 0.00024 -0.00237
I1 -0.01067 -0.02798 -0.05151
I2 -0.00089 -0.00117 0.00299
I3 -0.00020 -0.00015 0.00220
I4 0.00039 -0.00004 -0.00127
I5 0.00012 0.00108 -0.00220
I6 0.00154 -0.00114 0.00445
I7 -0.00012 0.00044 0.00190
I8 -0.00005 -0.00021 -0.00195
I9 0.00125 -0.00110 0.00054
I10 0.00008 0.00035 0.00221
I11 0.00038 0.00018 0.00199
I12 -0.00027 0.00040 -0.00224
I13 -0.00882 -0.02584 -0.04920
I14 -0.00020 0.00031 -0.00260
I15 0.00034 0.00109 0.00209
I16 0.00010 -0.00077 0.00219

Au12 moved by 0.00394 0.00187 0.01435
Au1 0.00013 -0.00015 0.00017
Au2 0.00013 -0.00034 0.00055
Au3 0.00270 0.00842 -0.00426
Au4 -0.00018 0.00000 -0.00006
Au5 -0.00087 -0.00021 0.00061
Au6 -0.00029 0.00029 0.00061
Au7 0.00349 -0.00154 -0.00089
Au8 0.00031 0.00053 0.00017
Au9 0.00035 0.00003 0.00058
Au10 0.00019 -0.00004 0.00015
Au11 0.00308 -0.00171 -0.00103
Au12 -0.04277 -0.09269 -0.13583
Au13 -0.00013 0.00040 -0.00019
Au14 -0.00014 0.00010 0.00059
Au15 0.00324 0.00937 -0.00382
Au16 0.00051 0.00104 -0.00087
Au17 0.00058 -0.00005 0.00069
Au18 -0.00008 -0.00012 0.00019
Au19 -0.00023 0.00032 0.00026
Au20 -0.00005 0.00023 0.00015
Cl1 -0.00029 -0.00046 -0.00243
Cl2 0.00000 -0.00130 -0.00241
Cl3 0.00014 0.00047 0.00185
Cl4 -0.00087 -0.00071 -0.00224
I1 0.01786 0.04452 0.07237
I2 -0.00015 -0.00028 0.00094
I3 -0.00023 -0.00013 0.00214
I4 0.00051 -0.00015 -0.00168
I5 -0.00131 -0.00006 -0.00217
I6 0.00170 -0.00246 0.00421
I7 -0.00015 0.00031 0.00044
I8 -0.00024 -0.00029 -0.00231
I9 0.00117 -0.00209 -0.00015
I10 -0.00152 -0.00084 0.00261
I11 0.00017 0.00020 0.00158
I12 -0.00027 0.00017 -0.00321
I13 0.01385 0.03946 0.07130
I14 -0.00024 0.00035 -0.00267
I15 -0.00012 0.00051 0.00191
I16 0.00003 -0.00113 0.00216

Au12 moved by -0.00394 -0.00187 -0.01435
Au1 0.00045 -0.00001 -0.00032
Au2 -0.00027 0.00027 -0.00016
Au3 -0.00289 -0.00929 0.00347
Au4 0.00037 0.00000 0.00051
Au5 -0.00035 -0.00003 0.00005
Au6 -0.00040 0.00034 -0.00001
Au7 -0.00358 0.00088 -0.00033
Au8 -0.00074 -0.00061 0.00113
Au9 0.00056 -0.00014 -0.00011
Au10 -0.00001 0.00003 -0.00046
Au11 -0.00300 0.00052 -0.00021
Au12 0.04292 0.09333 0.13462
Au13 -0.00001 0.00046 -0.00073
Au14 -0.00047 0.00033 0.00001
Au15 -0.00242 -0.00853 0.00316
Au16 -0.00050 0.00001 -0.00011
Au17 0.00078 -0.00028 0.00002
Au18 -0.00012 -0.00009 0.00003
Au19 -0.00020 -0.00023 0.00109
Au20 0.00051 0.00036 0.00084
Cl1 -0.00028 -0.00045 -0.00154
Cl2 -0.00039 -0.00086 -0.00182
Cl3 0.00022 0.00042 0.00243
Cl4 -0.00014 0.00019 -0.00263
I1 -0.01615 -0.04069 -0.07067
I2 -0.00039 0.00034 0.00143
I3 -0.00015 -0.00013 0.00225
I4 0.00010 0.00003 -0.00155
I5 0.00096 0.00058 -0.00235
I6 -0.00100 0.00218 0.00012
I7 -0.00012 -0.00010 0.00301
I8 0.00004 -0.00014 -0.00192
I9 -0.00115 0.00218 -0.00359
I10 0.00114 -0.00008 0.00187
I11 0.00047 0.00022 0.00203
I12 -0.00027 0.00029 -0.00141
I13 -0.01404 -0.04211 -0.07020
I14 -0.00019 0.00030 -0.00251
I15 0.00054 0.00104 0.00188
I16 0.00020 -0.00055 0.00267

Au13 moved by 0.01500 -0.00001 -0.00002
Au1 0.00021 -0.00140 -0.00017
Au2 0.00125 0.00511 0.00025
Au3 -0.00009 -0.00041 -0.00043
Au4 0.00009 0.00000 0.00001
Au5 -0.00052 -0.00154 0.00011
Au6 0.01048 -0.00330 0.00680
Au7 -0.00004 -0.00031 -0.00082
Au8 -0.00019 -0.00007 0.00051
Au9 0.00057 0.00114 0.00011
Au10 0.02812 -0.00953 0.00831
Au11 0.00000 -0.00060 -0.00073
Au12 0.00011 0.00040 -0.00069
Au13 -0.10242 0.02135 0.08512
Au14 0.00121 0.00470 0.00030
Au15 0.00034 0.00043 -0.00036
Au16 -0.00005 0.00048 -0.00065
Au17 0.00106 0.00124 -0.00001
Au18 0.00014 -0.00009 0.00040
Au19 -0.00017 0.00012 0.00047
Au20 0.00022 0.00026 0.00031
Cl1 0.00085 0.00053 0.00013
Cl2 -0.00018 -0.00104 -0.00210
Cl3 0.02741 -0.00793 -0.04962
Cl4 -0.00053 -0.00029 -0.00221
I1 0.00027 0.00017 -0.00129
I2 -0.00023 0.00004 0.00126
I3 -0.00055 0.00009 0.00229
I4 0.03065 -0.01042 -0.05824
I5 -0.00013 0.00025 -0.00215
I6 0.00033 -0.00010 0.00258
I7 -0.00112 0.00079 0.00157
I8 0.00183 -0.00110 0.00071
I9 -0.00010 0.00000 -0.00170
I10 -0.00035 -0.00044 0.00227
I11 0.00170 -0.00055 0.00319
I12 -0.00101 0.00047 -0.00227
I13 0.00047 0.00031 0.00259
I14 -0.00059 0.00047 -0.00242
I15 0.00022 0.00082 0.00205
I16 0.00073 -0.00002 0.00454

Au13 moved by -0.01500 0.00001 0.00002
Au1 0.00037 0.00126 0.00000
Au2 -0.00138 -0.00501 0.00017
Au3 -0.00008 -0.00046 -0.00038
Au4 0.00009 0.00002 0.00043
Au5 -0.00071 0.00129 0.00057
Au6 -0.01221 0.00431 -0.00630
Au7 0.00005 -0.00038 -0.00042
Au8 -0.00021 -0.00002 0.00077
Au9 0.00039 -0.00125 0.00035
Au10 -0.02598 0.00880 -0.00853
Au11 0.00000 -0.00056 -0.00048
Au12 0.00021 0.00033 -0.00059
Au13 0.10097 -0.02012 -0.08610
Au14 -0.00182 -0.00443 0.00031
Au15 0.00047 0.00043 -0.00031
Au16 0.00004 0.00058 -0.00033
Au17 0.00022 -0.00157 0.00073
Au18 -0.00033 -0.00012 -0.00017
Au19 -0.00026 -0.00003 0.00087
Au20 0.00024 0.00032 0.00070
Cl1 -0.00145 -0.00142 -0.00410
Cl2 -0.00021 -0.00111 -0.00213
Cl3 -0.02625 0.00833 0.05170
Cl4 -0.00049 -0.00023 -0.00265
I1 0.00033 0.00024 -0.00121
I2 -0.00032 0.00002 0.00111
I3 0.00017 -0.00036 0.00212
I4 -0.03048 0.01075 0.05720
I5 -0.00023 0.00027 -0.00234
I6 0.00039 -0.00022 0.00175
I7 0.00086 -0.00062 0.00189
I8 -0.00193 0.00066 -0.00487
I9 0.00012 0.00013 -0.00203
I10 -0.00004 -0.00048 0.00221
I11 -0.00113 0.00098 0.00038
I12 0.00046 0.00002 -0.00236
I13 0.00026 0.00039 0.00279
I14 0.00016 0.00018 -0.00278
I15 0.00020 0.00073 0.00173
I16 -0.00046 -0.00165 0.00028

Au13 moved by 0.00004 0.01500 0.00001
Au1 -0.00096 0.00032 0.00015
Au2 0.00490 0.01542 0.00061
Au3 -0.00008 -0.00046 -0.00036
Au4 0.00012 0.00002 0.00011
Au5 -0.00218 0.00060 0.00062
Au6 -0.00453 0.00082 -0.00190
Au7 -0.00001 -0.00042 -0.00062
Au8 -0.00017 -0.00005 0.00073
Au9 0.00165 -0.00024 0.00024
Au10 -0.00921 0.00166 -0.00305
Au11 -0.00001 -0.00060 -0.00064
Au12 0.00015 0.00032 -0.00066
Au13 0.02023 -0.04967 -0.03042
Au14 0.00442 0.01413 0.00015
Au15 0.00043 0.00045 -0.00030
Au16 0.00000 0.00051 -0.00035
Au17 0.00206 -0.00036 0.00032
Au18 -0.00013 0.00000 0.00016
Au19 -0.00023 0.00003 0.00091
Au20 0.00025 0.00032 0.00052
Cl1 0.00216 0.00019 0.00079
Cl2 -0.00020 -0.00110 -0.00209
Cl3 -0.00778 0.00670 0.01975
Cl4 -0.00049 -0.00022 -0.00256
I1 0.00029 0.00017 -0.00125
I2 -0.00020 0.00000 0.00120
I3 -0.00014 -0.00049 0.00196
I4 -0.00957 0.00498 0.01862
I5 -0.00021 0.00025 -0.00237
I6 0.00028 0.00001 0.00250
I7 -0.00125 0.00272 -0.00258
I8 -0.00097 0.00004 -0.00281
I9 -0.00004 0.00009 -0.00177
I10 -0.00016 -0.00054 0.00217
I11 -0.00027 0.00050 0.00136
I12 -0.00146 0.00274 -0.00585
I13 0.00032 0.00034 0.00277
I14 0.00000 -0.00004 -0.00301
I15 0.00032 0.00085 0.00146
I16 0.00268 -0.00003 0.00548

Au13 moved by -0.00004 -0.01500 -0.00001
Au1 0.00156 -0.00050 -0.00031
Au2 -0.00453 -0.01408 -0.00014
Au3 -0.00009 -0.00042 -0.00044
Au4 0.00006 0.00000 0.00033
Au5 0.00093 -0.00081 0.00005
Au6 0.00377 -0.00021 0.00255
Au7 0.00002 -0.00028 -0.00063
Au8 -0.00023 -0.00004 0.00055
Au9 -0.00075 0.00012 0.00023
Au10 0.00945 -0.00160 0.00265
Au11 0.00001 -0.00056 -0.00058
Au12 0.00017 0.00041 -0.00062
Au13 -0.02053 0.05058 0.02949
Au14 -0.00557 -0.01512 0.00048
Au15 0.00037 0.00042 -0.00036
Au16 -0.00001 0.00055 -0.00062
Au17 -0.00071 0.00005 0.00039
Au18 -0.00006 -0.00021 0.00007
Au19 -0.00020 0.00005 0.00044
Au20 0.00022 0.00026 0.00049
Cl1 -0.00269 -0.00111 -0.00473
Cl2 -0.00018 -0.00105 -0.00214
Cl3 0.00840 -0.00569 -0.01559
Cl4 -0.00053 -0.00030 -0.00230
I1 0.00031 0.00024 -0.00124
I2 -0.00034 0.00005 0.00117
I3 -0.00024 0.00021 0.00244
I4 0.01008 -0.00533 -0.02179
I5 -0.00015 0.00027 -0.00213
I6 0.00044 -0.00034 0.00183
I7 0.00098 -0.00250 0.00593
I8 0.00077 -0.00047 -0.00144
I9 0.00006 0.00003 -0.00197
I10 -0.00023 -0.00038 0.00231
I11 0.00091 -0.00009 0.00226
I12 0.00094 -0.00232 0.00130
I13 0.00041 0.00036 0.00261
I14 -0.00042 0.00069 -0.00218
I15 0.00010 0.00071 0.00231
I16 -0.00248 -0.00164 -0.00068

Au13 moved by 0.00394 0.00187 0.01435
Au1 -0.00006 -0.00025 -0.00045
Au2 0.00108 0.00356 -0.00042
Au3 -0.00019 -0.00054 -0.00021
Au4 0.00010 0.00007 0.00038
Au5 -0.00096 -0.00031 -0.00023
Au6 -0.00421 0.00149 -0.00021
Au7 0.00007 -0.00053 -0.00039
Au8 -0.00001 0.00006 0.00091
Au9 0.00045 0.00026 -0.00005
Au10 -0.00220 0.00048 -0.00514
Au11 0.00007 -0.00075 -0.00033
Au12 0.00012 0.00057 -0.00041
Au13 0.05774 -0.02931 -0.10872
Au14 0.00075 0.00304 -0.00016
Au15 0.00033 0.00035 -0.00020
Au16 0.00014 0.00061 -0.00025
Au17 0.00094 0.00009 0.00000
Au18 -0.00029 -0.00014 -0.00021
Au19 -0.00028 -0.00004 0.00097
Au20 0.00024 0.00035 0.00074
Cl1 0.00144 0.00062 0.00020
Cl2 -0.00020 -0.00110 -0.00223
Cl3 -0.02485 0.00986 0.05161
Cl4 -0.00048 -0.00022 -0.00270
I1 0.00066 0.00010 -0.00155
I2 -0.00028 0.00000 0.00111
I3 -0.00006 -0.00034 0.00231
I4 -0.03468 0.01297 0.05847
I5 -0.00046 0.00033 -0.00266
I6 0.00044 0.00008 0.00219
I7 0.00004 -0.00135 0.00253
I8 0.00060 -0.00041 -0.00144
I9 0.00007 0.00023 -0.00199
I10 -0.00034 -0.00043 0.00152
I11 0.00112 0.00000 0.00215
I12 -0.00009 -0.00103 -0.00175
I13 0.00070 0.00024 0.00242
I14 0.00007 0.00015 -0.00242
I15 0.00023 0.00063 0.00179
I16 0.00225 0.00061 0.00482

Au13 moved by -0.00394 -0.00187 -0.01435
Au1 0.00064 0.00011 0.00030
Au2 -0.00121 -0.00356 0.00080
Au3 0.00002 -0.00033 -0.00060
Au4 0.00008 -0.00005 0.00006
Au5 -0.00026 0.00005 0.00091
Au6 0.00370 -0.00092 0.00092
Au7 -0.00006 -0.00017 -0.00086
Au8 -0.00039 -0.00015 0.00038
Au9 0.00044 -0.00036 0.00052
Au10 0.00222 -0.00044 0.00463
Au11 -0.00006 -0.00040 -0.00088
Au12 0.00020 0.00016 -0.00087
Au13 -0.05759 0.03004 0.10705
Au14 -0.00135 -0.00265 0.00080
Au15 0.00048 0.00051 -0.00046
Au16 -0.00014 0.00045 -0.00072
Au17 0.00043 -0.00043 0.00072
Au18 0.00010 -0.00007 0.00044
Au19 -0.00015 0.00013 0.00038
Au20 0.00022 0.00022 0.00027
Cl1 -0.00199 -0.00150 -0.00417
Cl2 -0.00018 -0.00106 -0.00200
Cl3 0.02734 -0.00956 -0.04906
Cl4 -0.00053 -0.00030 -0.00216
I1 -0.00007 0.00031 -0.00093
I2 -0.00026 0.00006 0.00127
I3 -0.00033 0.00007 0.00210
I4 0.03284 -0.01238 -0.05916
I5 0.00010 0.00018 -0.00184
I6 0.00028 -0.00041 0.00214
I7 -0.00030 0.00156 0.00091
I8 -0.00081 -0.00001 -0.00280
I9 -0.00005 -0.00011 -0.00175
I10 -0.00005 -0.00049 0.00296
I11 -0.00049 0.00042 0.00146
I12 -0.00046 0.00150 -0.00288
I13 0.00003 0.00045 0.00295
I14 -0.00050 0.00051 -0.00277
I15 0.00019 0.00093 0.00198
I16 -0.00207 -0.00232 -0.00001

Au14 moved by 0.01500 -0.00001 -0.00002
Au1 0.01849 -0.00597 -0.00715
Au2 0.00002 -0.00147 0.00038
Au3 -0.00005 -0.00045 -0.00017
Au4 0.00009 0.00001 0.00041
Au5 0.00111 0.00450 0.00040
Au6 -0.00037 -0.00113 0.00041
Au7 0.00001 -0.00039 -0.00035
Au8 -0.00020 -0.00005 0.00068
Au9 0.00069 -0.00007 -0.00002
Au10 0.00034 0.00125 0.00016
Au11 -0.00006 -0.00055 -0.00056
Au12 0.00016 0.00036 -0.00047
Au13 0.00145 0.00550 -0.00044
Au14 -0.08959 0.01839 -0.08233
Au15 0.00041 0.00041 -0.00016
Au16 -0.00003 0.00055 -0.00043
Au17 0.01251 -0.00413 -0.00591
Au18 -0.00013 0.00125 0.00027
Au19 -0.00027 0.00007 0.00071
Au20 0.00017 0.00032 0.00058
Cl1 -0.00077 -0.00020 -0.00207
Cl2 -0.00020 -0.00110 -0.00235
Cl3 0.00120 0.00152 -0.00007
Cl4 -0.00048 -0.00026 -0.00247
I1 0.00025 0.00027 -0.00160
I2 -0.00049 0.00009 0.00117
I3 0.00139 -0.00094 0.00019
I4 -0.00054 0.00024 -0.00162
I5 -0.00035 0.00031 -0.00229
I6 0.00036 -0.00007 0.00175
I7 -0.00093 0.00043 0.00182
I8 0.00120 -0.00096 -0.00372
I9 0.00008 0.00006 -0.00165
I10 -0.00016 -0.00048 0.00223
I11 0.00005 0.00039 0.00164
I12 0.02591 -0.01022 0.04917
I13 0.00036 0.00040 0.00256
I14 0.00088 0.00143 -0.00479
I15 0.00022 0.00075 0.00208
I16 0.02726 -0.01004 0.05399

Au14 moved by -0.01500 0.00001 0.00002
Au1 -0.01640 0.00526 0.00687
Au2 -0.00016 0.00140 0.00003
Au3 -0.00011 -0.00042 -0.00064
Au4 0.00009 0.00001 0.00003
Au5 -0.00235 -0.00493 0.00027
Au6 -0.00033 0.00176 0.00017
Au7 -0.00001 -0.00030 -0.00089
Au8 -0.00020 -0.00004 0.00061
Au9 0.00022 -0.00003 0.00050
Au10 -0.00011 -0.00125 -0.00046
Au11 0.00007 -0.00061 -0.00064
Au12 0.00015 0.00037 -0.00081
Au13 -0.00159 -0.00445 -0.00050
Au14 0.08858 -0.01778 0.08306
Au15 0.00040 0.00045 -0.00050
Au16 0.00002 0.00051 -0.00054
Au17 -0.01225 0.00420 0.00672
Au18 -0.00011 -0.00146 -0.00006
Au19 -0.00016 0.00002 0.00064
Au20 0.00030 0.00025 0.00043
Cl1 0.00019 -0.00071 -0.00192
Cl2 -0.00019 -0.00106 -0.00190
Cl3 -0.00088 -0.00062 0.00435
Cl4 -0.00053 -0.00025 -0.00239
I1 0.00034 0.00014 -0.00088
I2 -0.00005 -0.00003 0.00124
I3 -0.00170 0.00066 0.00416
I4 0.00115 -0.00039 -0.00165
I5 -0.00001 0.00021 -0.00222
I6 0.00037 -0.00024 0.00257
I7 0.00065 -0.00019 0.00164
I8 -0.00146 0.00055 -0.00047
I9 -0.00008 0.00007 -0.00210
I10 -0.00024 -0.00044 0.00222
I11 0.00059 0.00003 0.00198
I12 -0.02601 0.01027 -0.05191
I13 0.00038 0.00029 0.00283
I14 -0.00129 -0.00078 -0.00039
I15 0.00021 0.00080 0.00170
I16 -0.02749 0.00874 -0.05113

Au14 moved by 0.00004 0.01500 0.00001
Au1 -0.00599 0.00112 0.00240
Au2 -0.00149 0.00067 0.00000
Au3 0.00000 -0.00039 -0.00037
Au4 0.00009 -0.00009 0.00011
Au5 0.00413 0.01352 0.00027
Au6 -0.00177 0.00084 0.00011
Au7 0.00004 -0.00034 -0.00057
Au8 -0.00020 -0.00006 0.00063
Au9 0.00047 0.00005 0.00018
Au10 0.00141 -0.00020 -0.00015
Au11 0.00000 -0.00061 -0.00060
Au12 0.00015 0.00033 -0.00075
Au13 0.00478 0.01577 -0.00067
Au14 0.01742 -0.04664 0.03007
Au15 0.00039 0.00037 -0.00049
Au16 -0.00003 0.00054 -0.00051
Au17 -0.00374 0.00046 0.00249
Au18 0.00127 -0.00034 0.00015
Au19 -0.00023 0.00003 0.00069
Au20 0.00024 0.00028 0.00048
Cl1 -0.00016 -0.00076 -0.00163
Cl2 -0.00014 -0.00089 -0.00180
Cl3 0.00273 0.00115 -0.00076
Cl4 -0.00046 -0.00026 -0.00242
I1 0.00021 0.00034 -0.00154
I2 -0.00020 -0.00012 0.00133
I3 -0.00085 0.00013 0.00264
I4 -0.00096 0.00273 0.00233
I5 -0.00013 0.00011 -0.00226
I6 0.00031 0.00003 0.00188
I7 -0.00138 0.00285 0.00552
I8 -0.00071 0.00007 -0.00169
I9 -0.00006 0.00003 -0.00197
I10 -0.00014 -0.00050 0.00219
I11 0.00049 -0.00018 0.00209
I12 -0.00987 0.00482 -0.02143
I13 0.00049 0.00045 0.00301
I14 0.00241 0.00111 -0.00542
I15 0.00020 0.00075 0.00181
I16 -0.00868 0.00283 -0.01534

Au14 moved by -0.00004 -0.01500 -0.00001
Au1 0.00666 -0.00125 -0.00250
Au2 0.00137 -0.00077 0.00041
Au3 -0.00016 -0.00048 -0.00044
Au4 0.00009 0.00011 0.00033
Au5 -0.00589 -0.01515 0.00041
Au6 0.00105 -0.00018 0.00047
Au7 -0.00003 -0.00036 -0.00068
Au8 -0.00020 -0.00003 0.00066
Au9 0.00043 -0.00015 0.00029
Au10 -0.00122 0.00018 -0.00015
Au11 0.00001 -0.00055 -0.00060
Au12 0.00017 0.00041 -0.00053
Au13 -0.00440 -0.01349 -0.00029
Au14 -0.01810 0.04705 -0.02952
Au15 0.00041 0.00049 -0.00018
Au16 0.00002 0.00052 -0.00046
Au17 0.00502 -0.00080 -0.00183
Au18 -0.00146 0.00014 0.00007
Au19 -0.00020 0.00006 0.00066
Au20 0.00023 0.00029 0.00052
Cl1 -0.00042 -0.00015 -0.00235
Cl2 -0.00025 -0.00126 -0.00244
Cl3 -0.00234 -0.00027 0.00500
Cl4 -0.00055 -0.00026 -0.00243
I1 0.00038 0.00007 -0.00095
I2 -0.00034 0.00017 0.00108
I3 0.00046 -0.00040 0.00176
I4 0.00155 -0.00282 -0.00550
I5 -0.00022 0.00041 -0.00225
I6 0.00042 -0.00034 0.00245
I7 0.00114 -0.00268 -0.00217
I8 0.00052 -0.00050 -0.00256
I9 0.00007 0.00009 -0.00176
I10 -0.00025 -0.00042 0.00226
I11 0.00015 0.00059 0.00153
I12 0.00943 -0.00417 0.01687
I13 0.00025 0.00024 0.00237
I14 -0.00289 -0.00045 0.00027
I15 0.00022 0.00080 0.00196
I16 0.00887 -0.00472 0.02019

Au14 moved by 0.00394 0.00187 0.01435
Au1 0.01020 -0.00342 -0.00454
Au2 0.00003 -0.00053 -0.00030
Au3 -0.00026 -0.00061 0.00007
Au4 0.00012 0.00011 0.00053
Au5 0.00036 0.00278 0.00003
Au6 -0.00037 -0.00012 -0.00015
Au7 -0.00015 -0.00053 -0.00016
Au8 -0.00016 -0.00005 0.00073
Au9 0.00079 -0.00002 -0.00023
Au10 0.00046 0.00035 -0.00033
Au11 0.00001 -0.00069 -0.00043
Au12 0.00018 0.00041 -0.00033
Au13 0.00090 0.00345 -0.00096
Au14 -0.10062 0.02796 -0.13977
Au15 0.00035 0.00041 -0.00008
Au16 -0.00005 0.00079 -0.00018
Au17 0.00956 -0.00321 -0.00318
Au18 0.00031 0.00025 -0.00011
Au19 -0.00022 -0.00006 0.00083
Au20 0.00016 0.00062 0.00086
Cl1 -0.00079 -0.00015 -0.00174
Cl2 -0.00023 -0.00113 -0.00243
Cl3 -0.00057 -0.00006 0.00257
Cl4 -0.00050 -0.00016 -0.00256
I1 0.00017 0.00010 -0.00157
I2 -0.00021 -0.00004 0.00005
I3 -0.00040 -0.00022 0.00189
I4 -0.00060 0.00220 -0.00003
I5 -0.00027 0.00029 -0.00323
I6 0.00025 -0.00027 0.00189
I7 -0.00106 0.00232 0.00336
I8 -0.00034 -0.00038 -0.00240
I9 -0.00038 0.00009 -0.00204
I10 -0.00019 -0.00036 0.00212
I11 0.00000 0.00032 0.00191
I12 0.04202 -0.01621 0.07204
I13 0.00037 0.00051 0.00264
I14 -0.00108 -0.00031 -0.00233
I15 -0.00006 0.00078 0.00169
I16 0.04223 -0.01519 0.07586

Au14 moved by -0.00394 -0.00187 -0.01435
Au1 -0.00963 0.00325 0.00438
Au2 -0.00017 0.00048 0.00070
Au3 0.00010 -0.00026 -0.00088
Au4 0.00006 -0.00008 -0.00009
Au5 -0.00161 -0.00311 0.00067
Au6 -0.00033 0.00073 0.00074
Au7 0.00015 -0.00017 -0.00109
Au8 -0.00024 -0.00004 0.00056
Au9 0.00011 -0.00009 0.00070
Au10 -0.00029 -0.00035 0.00002
Au11 -0.00001 -0.00048 -0.00077
Au12 0.00013 0.00033 -0.00095
Au13 -0.00103 -0.00250 -0.00002
Au14 0.10025 -0.02746 0.14066
Au15 0.00046 0.00045 -0.00058
Au16 0.00004 0.00027 -0.00079
Au17 -0.00823 0.00290 0.00388
Au18 -0.00048 -0.00046 0.00033
Au19 -0.00021 0.00015 0.00052
Au20 0.00031 -0.00005 0.00014
Cl1 0.00021 -0.00077 -0.00225
Cl2 -0.00015 -0.00103 -0.00182
Cl3 0.00091 0.00094 0.00175
Cl4 -0.00052 -0.00036 -0.00229
I1 0.00042 0.00031 -0.00092
I2 -0.00033 0.00009 0.00235
I3 0.00001 -0.00004 0.00250
I4 0.00119 -0.00228 -0.00322
I5 -0.00009 0.00023 -0.00128
I6 0.00048 -0.00005 0.00243
I7 0.00080 -0.00214 0.00007
I8 0.00014 -0.00004 -0.00182
I9 0.00039 0.00003 -0.00170
I10 -0.00020 -0.00056 0.00233
I11 0.00064 0.00010 0.00171
I12 -0.03940 0.01522 -0.07236
I13 0.00036 0.00018 0.00274
I14 0.00064 0.00097 -0.00287
I15 0.00049 0.00078 0.00208
I16 -0.04537 0.01490 -0.07560

Au15 moved by 0.01500 -0.00001 -0.00002
Au1 0.00031 -0.00011 -0.00008
Au2 -0.00006 -0.00001 0.00012
Au3 -0.00028 -0.00165 -0.00037
Au4 0.00139 0.00784 0.00319
Au5 -0.00064 -0.00009 0.00027
Au6 -0.00040 0.00036 0.00004
Au7 -0.00022 -0.00173 -0.00060
Au8 -0.00006 -0.00009 0.00062
Au9 0.00051 -0.00008 0.00015
Au10 0.00005 -0.00001 -0.00015
Au11 0.00064 0.00094 -0.00087
Au12 0.00072 0.00449 0.00160
Au13 -0.00013 0.00046 -0.00053
Au14 -0.00030 0.00021 0.00024
Au15 -0.04929 -0.01894 0.02826
Au16 0.01465 -0.00437 -0.00076
Au17 0.00065 -0.00017 0.00050
Au18 -0.00014 -0.00013 0.00012
Au19 0.00026 0.00125 0.00053
Au20 0.01487 -0.00453 0.00028
Cl1 -0.00035 -0.00047 -0.00192
Cl2 0.00630 0.00728 -0.01930
Cl3 0.00016 0.00043 0.00214
Cl4 -0.00083 -0.00035 -0.00220
I1 0.00063 0.00082 -0.00083
I2 0.00052 -0.00258 -0.00167
I3 -0.00013 -0.00008 0.00209
I4 0.00052 -0.00022 -0.00111
I5 0.00052 -0.00214 -0.00512
I6 0.00063 0.00058 0.00269
I7 -0.00019 0.00002 0.00183
I8 0.00013 -0.00018 -0.00244
I9 0.00222 0.00094 0.00186
I10 -0.00057 -0.00059 0.00261
I11 0.00034 0.00025 0.00198
I12 -0.00031 0.00027 -0.00235
I13 0.00486 0.01071 -0.01646
I14 -0.00024 0.00027 -0.00257
I15 0.00319 0.00219 0.00579
I16 0.00009 -0.00082 0.00238

Au15 moved by -0.01500 0.00001 0.00002
Au1 0.00027 -0.00005 -0.00008
Au2 -0.00008 -0.00006 0.00028
Au3 0.00010 0.00078 -0.00043
Au4 -0.00115 -0.00787 -0.00267
Au5 -0.00059 -0.00015 0.00039
Au6 -0.00029 0.00028 0.00055
Au7 0.00024 0.00103 -0.00065
Au8 -0.00034 0.00000 0.00067
Au9 0.00040 -0.00002 0.00032
Au10 0.00014 0.00001 -0.00016
Au11 -0.00060 -0.00207 -0.00035
Au12 -0.00042 -0.00370 -0.00293
Au13 -0.00001 0.00040 -0.00039
Au14 -0.00031 0.00023 0.00036
Au15 0.05031 0.01992 -0.02900
Au16 -0.01613 0.00599 -0.00021
Au17 0.00071 -0.00015 0.00021
Au18 -0.00005 -0.00008 0.00011
Au19 -0.00072 -0.00119 0.00082
Au20 -0.01304 0.00460 0.00069
Cl1 -0.00023 -0.00044 -0.00208
Cl2 -0.00657 -0.00971 0.01523
Cl3 0.00019 0.00045 0.00214
Cl4 -0.00020 -0.00017 -0.00266
I1 -0.00003 -0.00042 -0.00167
I2 -0.00108 0.00259 0.00401
I3 -0.00025 -0.00019 0.00230
I4 0.00010 0.00010 -0.00212
I5 -0.00086 0.00268 0.00067
I6 0.00010 -0.00090 0.00165
I7 -0.00008 0.00019 0.00159
I8 -0.00033 -0.00025 -0.00180
I9 -0.00219 -0.00082 -0.00554
I10 0.00018 -0.00034 0.00184
I11 0.00030 0.00017 0.00164
I12 -0.00024 0.00020 -0.00225
I13 -0.00435 -0.00988 0.02176
I14 -0.00019 0.00038 -0.00261
I15 -0.00282 -0.00066 -0.00208
I16 0.00014 -0.00087 0.00245

Au15 moved by 0.00004 0.01500 0.00001
Au1 0.00030 -0.00012 -0.00031
Au2 -0.00012 0.00001 0.00000
Au3 -0.00147 -0.00022 -0.00054
Au4 0.00730 0.02167 0.00860
Au5 -0.00060 -0.00013 0.00023
Au6 -0.00043 0.00031 0.00010
Au7 -0.00135 0.00013 -0.00097
Au8 -0.00023 0.00027 0.00094
Au9 0.00051 -0.00012 0.00012
Au10 0.00014 -0.00002 -0.00026
Au11 0.00144 -0.00048 -0.00084
Au12 0.00436 0.01248 0.00618
Au13 -0.00008 0.00045 -0.00055
Au14 -0.00033 0.00015 0.00029
Au15 -0.01905 -0.09865 0.08352
Au16 -0.00494 0.00213 -0.00032
Au17 0.00070 -0.00021 0.00011
Au18 -0.00008 -0.00012 0.00002
Au19 0.00135 0.00008 0.00058
Au20 -0.00452 0.00178 0.00060
Cl1 -0.00029 -0.00056 -0.00181
Cl2 0.00851 0.02632 -0.05094
Cl3 0.00017 0.00044 0.00211
Cl4 -0.00085 -0.00074 -0.00245
I1 0.00112 0.00154 0.00022
I2 -0.00145 0.00110 0.00336
I3 -0.00008 -0.00022 0.00240
I4 0.00029 -0.00008 -0.00143
I5 -0.00092 0.00072 -0.00026
I6 0.00108 0.00136 0.00456
I7 -0.00028 0.00010 0.00185
I8 -0.00022 -0.00019 -0.00166
I9 -0.00067 -0.00082 -0.00204
I10 -0.00027 -0.00087 0.00245
I11 0.00033 0.00030 0.00189
I12 -0.00026 0.00032 -0.00243
I13 0.01094 0.03240 -0.05514
I14 -0.00019 0.00035 -0.00257
I15 0.00002 -0.00004 0.00201
I16 0.00011 -0.00084 0.00239

Au15 moved by -0.00004 -0.01500 -0.00001
Au1 0.00028 -0.00004 0.00015
Au2 -0.00002 -0.00008 0.00040
Au3 0.00130 -0.00070 -0.00025
Au4 -0.00772 -0.02328 -0.00827
Au5 -0.00063 -0.00011 0.00043
Au6 -0.00027 0.00032 0.00049
Au7 0.00136 -0.00076 -0.00029
Au8 -0.00017 -0.00036 0.00034
Au9 0.00039 0.00001 0.00036
Au10 0.00004 0.00002 -0.00005
Au11 -0.00144 -0.00068 -0.00038
Au12 -0.00365 -0.01067 -0.00733
Au13 -0.00007 0.00042 -0.00037
Au14 -0.00028 0.00028 0.00031
Au15 0.02012 0.10040 -0.08412
Au16 0.00476 -0.00106 -0.00064
Au17 0.00065 -0.00011 0.00060
Au18 -0.00011 -0.00009 0.00021
Au19 -0.00177 0.00000 0.00078
Au20 0.00517 -0.00121 0.00039
Cl1 -0.00028 -0.00035 -0.00218
Cl2 -0.00943 -0.02936 0.04897
Cl3 0.00019 0.00044 0.00217
Cl4 -0.00017 0.00023 -0.00242
I1 -0.00051 -0.00107 -0.00267
I2 0.00091 -0.00102 -0.00099
I3 -0.00030 -0.00005 0.00200
I4 0.00032 -0.00004 -0.00181
I5 0.00058 -0.00024 -0.00422
I6 -0.00038 -0.00177 -0.00031
I7 0.00000 0.00011 0.00158
I8 0.00001 -0.00024 -0.00258
I9 0.00066 0.00093 -0.00173
I10 -0.00012 -0.00006 0.00202
I11 0.00030 0.00012 0.00173
I12 -0.00029 0.00016 -0.00217
I13 -0.00975 -0.03112 0.05825
I14 -0.00024 0.00030 -0.00262
I15 0.00042 0.00159 0.00180
I16 0.00012 -0.00084 0.00245

Au15 moved by 0.00394 0.00187 0.01435
Au1 0.00012 -0.00012 0.00026
Au2 0.00010 -0.00004 0.00056
Au3 -0.00031 -0.00101 -0.00069
Au4 -0.00104 -0.00280 -0.00394
Au5 -0.00062 -0.00010 0.00046
Au6 -0.00020 0.00032 0.00053
Au7 -0.00014 -0.00068 -0.00091
Au8 -0.00014 -0.00031 0.00024
Au9 0.00027 0.00014 0.00055
Au10 0.00011 -0.00001 -0.00002
Au11 0.00027 -0.00036 -0.00122
Au12 -0.00133 -0.00354 -0.00135
Au13 -0.00011 0.00047 -0.00035
Au14 -0.00014 0.00006 0.00051
Au15 0.01222 0.06296 -0.10132
Au16 0.00346 -0.00048 -0.00089
Au17 0.00051 -0.00019 0.00068
Au18 -0.00008 -0.00011 0.00028
Au19 -0.00010 0.00012 0.00018
Au20 0.00294 -0.00048 0.00000
Cl1 -0.00025 -0.00039 -0.00268
Cl2 -0.00893 -0.02799 0.04584
Cl3 0.00020 0.00042 0.00209
Cl4 -0.00039 -0.00001 -0.00214
I1 0.00046 0.00107 -0.00093
I2 -0.00125 0.00094 0.00204
I3 -0.00031 -0.00002 0.00196
I4 0.00052 -0.00009 -0.00152
I5 -0.00106 0.00111 -0.00152
I6 0.00043 0.00064 0.00271
I7 -0.00002 0.00008 0.00169
I8 -0.00021 -0.00010 -0.00229
I9 0.00232 0.00076 0.00044
I10 -0.00011 -0.00027 0.00255
I11 0.00024 -0.00004 0.00146
I12 -0.00020 0.00050 -0.00265
I13 -0.01006 -0.03184 0.05591
I14 -0.00019 0.00027 -0.00267
I15 0.00289 0.00165 0.00410
I16 0.00015 -0.00053 0.00207

Au15 moved by -0.00394 -0.00187 -0.01435
Au1 0.00046 -0.00003 -0.00042
Au2 -0.00024 -0.00003 -0.00016
Au3 0.00015 0.00015 -0.00012
Au4 0.00127 0.00297 0.00455
Au5 -0.00060 -0.00015 0.00020
Au6 -0.00049 0.00031 0.00006
Au7 0.00015 -0.00004 -0.00035
Au8 -0.00026 0.00022 0.00104
Au9 0.00064 -0.00024 -0.00008
Au10 0.00007 0.00000 -0.00029
Au11 -0.00028 -0.00080 0.00001
Au12 0.00160 0.00408 -0.00006
Au13 -0.00003 0.00039 -0.00057
Au14 -0.00046 0.00038 0.00009
Au15 -0.01149 -0.06236 0.10133
Au16 -0.00350 0.00155 -0.00004
Au17 0.00084 -0.00014 0.00003
Au18 -0.00011 -0.00009 -0.00005
Au19 -0.00032 -0.00003 0.00118
Au20 -0.00244 0.00104 0.00097
Cl1 -0.00033 -0.00051 -0.00131
Cl2 0.00771 0.02387 -0.04849
Cl3 0.00015 0.00046 0.00219
Cl4 -0.00063 -0.00051 -0.00272
I1 0.00014 -0.00065 -0.00156
I2 0.00071 -0.00089 0.00036
I3 -0.00007 -0.00024 0.00244
I4 0.00009 -0.00003 -0.00172
I5 0.00071 -0.00059 -0.00298
I6 0.00029 -0.00095 0.00162
I7 -0.00025 0.00013 0.00173
I8 0.00001 -0.00033 -0.00195
I9 -0.00226 -0.00063 -0.00417
I10 -0.00028 -0.00065 0.00191
I11 0.00039 0.00046 0.00216
I12 -0.00035 -0.00003 -0.00195
I13 0.01173 0.03479 -0.05283
I14 -0.00024 0.00038 -0.00251
I15 -0.00253 -0.00011 -0.00033
I16 0.00008 -0.00116 0.00276

Au16 moved by 0.01500 -0.00001 -0.00002
Au1 0.00030 -0.00010 0.00012
Au2 -0.00007 -0.00002 0.00020
Au3 0.00003 -0.00045 -0.00033
Au4 -0.00010 -0.00140 0.00017
Au5 -0.00063 -0.00011 0.00033
Au6 -0.00036 0.00029 0.00034
Au7 0.00068 0.00398 -0.00274
Au8 -0.00041 -0.00140 0.00055
Au9 0.00047 0.00000 0.00023
Au10 0.00009 -0.00005 -0.00015
Au11 0.01438 -0.00529 -0.00057
Au12 0.00063 0.00177 -0.00042
Au13 -0.00012 0.00044 -0.00031
Au14 -0.00033 0.00019 0.00026
Au15 0.01653 -0.00475 -0.00028
Au16 -0.04584 -0.01354 -0.02645
Au17 0.00060 -0.00017 0.00029
Au18 -0.00010 -0.00013 0.00015
Au19 0.00066 0.00513 -0.00161
Au20 0.00085 0.00172 0.00071
Cl1 -0.00031 -0.00050 -0.00199
Cl2 0.00048 -0.00367 0.00079
Cl3 0.00038 0.00038 0.00182
Cl4 -0.00016 0.00057 -0.00280
I1 -0.00012 0.00007 -0.00148
I2 -0.00064 -0.00003 0.00084
I3 -0.00022 -0.00010 0.00223
I4 0.00028 -0.00002 -0.00157
I5 0.00266 0.00806 0.01343
I6 0.00064 0.00043 0.00174
I7 -0.00015 0.00005 0.00176
I8 0.00002 -0.00013 -0.00190
I9 0.00275 0.00138 -0.00575
I10 0.00066 -0.00324 0.00522
I11 0.00011 0.00017 0.00180
I12 -0.00018 0.00013 -0.00265
I13 0.00320 0.00173 -0.00127
I14 -0.00030 0.00031 -0.00264
I15 0.00340 0.00903 0.01924
I16 0.00025 -0.00076 0.00270

Au16 moved by -0.01500 0.00001 0.00002
Au1 0.00029 -0.00005 -0.00027
Au2 -0.00007 -0.00006 0.00020
Au3 -0.00020 -0.00043 -0.00048
Au4 0.00026 0.00141 0.00026
Au5 -0.00060 -0.00014 0.00034
Au6 -0.00033 0.00035 0.00024
Au7 -0.00069 -0.00461 0.00154
Au8 0.00002 0.00131 0.00074
Au9 0.00045 -0.00010 0.00024
Au10 0.00009 0.00004 -0.00016
Au11 -0.01583 0.00466 -0.00065
Au12 -0.00029 -0.00102 -0.00085
Au13 -0.00003 0.00043 -0.00062
Au14 -0.00028 0.00024 0.00033
Au15 -0.01426 0.00505 -0.00039
Au16 0.04583 0.01469 0.02557
Au17 0.00075 -0.00016 0.00042
Au18 -0.00009 -0.00009 0.00009
Au19 -0.00106 -0.00512 0.00292
Au20 -0.00041 -0.00116 0.00029
Cl1 -0.00027 -0.00041 -0.00198
Cl2 -0.00087 0.00149 -0.00499
Cl3 -0.00002 0.00051 0.00247
Cl4 -0.00085 -0.00109 -0.00207
I1 0.00072 0.00034 -0.00102
I2 0.00009 0.00009 0.00155
I3 -0.00017 -0.00016 0.00217
I4 0.00032 -0.00010 -0.00166
I5 -0.00320 -0.00753 -0.01800
I6 0.00009 -0.00075 0.00260
I7 -0.00012 0.00017 0.00166
I8 -0.00022 -0.00031 -0.00234
I9 -0.00278 -0.00129 0.00209
I10 -0.00103 0.00236 -0.00080
I11 0.00052 0.00025 0.00184
I12 -0.00038 0.00034 -0.00195
I13 -0.00243 -0.00102 0.00660
I14 -0.00013 0.00034 -0.00256
I15 -0.00281 -0.00756 -0.01547
I16 -0.00003 -0.00093 0.00213

Au16 moved by 0.00004 0.01500 0.00001
Au1 0.00026 -0.00013 0.00005
Au2 -0.00005 -0.00005 0.00022
Au3 -0.00014 -0.00025 -0.00062
Au4 -0.00119 0.00017 0.00057
Au5 -0.00064 -0.00012 0.00041
Au6 -0.00036 0.00032 0.00037
Au7 0.00487 0.01290 -0.00698
Au8 -0.00163 0.00045 0.00063
Au9 0.00045 -0.00006 0.00033
Au10 0.00010 0.00000 0.00012
Au11 -0.00477 0.00105 -0.00054
Au12 0.00157 0.00036 -0.00048
Au13 -0.00012 0.00041 -0.00037
Au14 -0.00029 0.00023 0.00056
Au15 -0.00464 0.00202 -0.00018
Au16 -0.01443 -0.08847 -0.08417
Au17 0.00073 -0.00021 0.00052
Au18 -0.00011 -0.00015 0.00018
Au19 0.00434 0.01380 -0.00611
Au20 0.00158 0.00028 0.00066
Cl1 -0.00031 -0.00046 -0.00200
Cl2 -0.00134 0.00011 -0.00441
Cl3 0.00019 0.00044 0.00191
Cl4 0.00035 0.00149 -0.00409
I1 0.00014 -0.00009 -0.00136
I2 -0.00042 -0.00033 0.00103
I3 -0.00017 -0.00015 0.00244
I4 0.00033 -0.00004 -0.00143
I5 0.00803 0.03035 0.05199
I6 0.00104 0.00110 0.00039
I7 -0.00015 0.00012 0.00167
I8 -0.00012 -0.00026 -0.00242
I9 -0.00021 -0.00075 -0.00195
I10 -0.00138 0.00057 0.00003
I11 0.00029 -0.00006 0.00168
I12 -0.00032 0.00025 -0.00250
I13 0.00007 -0.00052 0.00264
I14 -0.00024 0.00014 -0.00269
I15 0.00862 0.02641 0.05178
I16 0.00007 -0.00088 0.00211

Au16 moved by -0.00004 -0.01500 -0.00001
Au1 0.00032 -0.00003 -0.00020
Au2 -0.00009 -0.00002 0.00017
Au3 -0.00003 -0.00062 -0.00018
Au4 0.00137 -0.00020 -0.00015
Au5 -0.00059 -0.00013 0.00025
Au6 -0.00034 0.00033 0.00022
Au7 -0.00444 -0.01249 0.00561
Au8 0.00122 -0.00049 0.00068
Au9 0.00046 -0.00004 0.00014
Au10 0.00008 -0.00001 -0.00044
Au11 0.00462 -0.00221 -0.00067
Au12 -0.00126 0.00038 -0.00079
Au13 -0.00002 0.00046 -0.00056
Au14 -0.00032 0.00020 0.00004
Au15 0.00562 -0.00117 -0.00048
Au16 0.01446 0.08963 0.08302
Au17 0.00062 -0.00012 0.00019
Au18 -0.00008 -0.00006 0.00005
Au19 -0.00525 -0.01502 0.00758
Au20 -0.00111 0.00029 0.00033
Cl1 -0.00027 -0.00045 -0.00197
Cl2 0.00097 -0.00223 0.00019
Cl3 0.00016 0.00045 0.00238
Cl4 -0.00139 -0.00210 -0.00074
I1 0.00045 0.00049 -0.00114
I2 -0.00013 0.00039 0.00136
I3 -0.00021 -0.00010 0.00197
I4 0.00027 -0.00009 -0.00180
I5 -0.00801 -0.02925 -0.05439
I6 -0.00030 -0.00135 0.00389
I7 -0.00012 0.00009 0.00175
I8 -0.00007 -0.00018 -0.00181
I9 0.00026 0.00088 -0.00182
I10 0.00098 -0.00151 0.00441
I11 0.00034 0.00047 0.00197
I12 -0.00023 0.00022 -0.00211
I13 0.00064 0.00120 0.00278
I14 -0.00019 0.00052 -0.00252
I15 -0.00857 -0.02533 -0.04992
I16 0.00015 -0.00080 0.00271

Au16 moved by 0.00394 0.00187 0.01435
Au1 0.00019 -0.00001 0.00029
Au2 -0.00004 -0.00005 0.00028
Au3 -0.00014 -0.00020 -0.00075
Au4 -0.00018 -0.00014 -0.00005
Au5 -0.00080 -0.00019 0.00056
Au6 -0.00013 0.00011 0.00062
Au7 0.00286 0.00838 -0.00411
Au8 -0.00048 -0.00002 0.00035
Au9 0.00023 -0.00016 0.00050
Au10 0.00015 -0.00001 0.00020
Au11 0.00336 -0.00179 -0.00095
Au12 0.00056 0.00090 -0.00099
Au13 -0.00024 0.00056 -0.00015
Au14 -0.00025 0.00018 0.00062
Au15 0.00357 -0.00052 -0.00069
Au16 -0.03885 -0.09434 -0.13809
Au17 0.00063 -0.00019 0.00057
Au18 0.00007 -0.00026 0.00046
Au19 0.00288 0.00984 -0.00321
Au20 0.00077 0.00082 0.00009
Cl1 -0.00028 -0.00044 -0.00209
Cl2 0.00073 -0.00295 -0.00039
Cl3 0.00031 0.00037 0.00170
Cl4 -0.00038 -0.00050 -0.00271
I1 0.00001 -0.00013 -0.00119
I2 -0.00063 -0.00027 0.00120
I3 -0.00027 -0.00047 0.00195
I4 0.00023 -0.00029 -0.00184
I5 0.01327 0.04589 0.07356
I6 0.00049 -0.00041 0.00196
I7 -0.00014 0.00014 0.00165
I8 0.00007 -0.00031 -0.00220
I9 -0.00119 -0.00025 -0.00179
I10 0.00103 -0.00263 0.00409
I11 0.00025 0.00028 0.00064
I12 -0.00040 0.00019 -0.00252
I13 -0.00088 -0.00001 0.00287
I14 -0.00031 0.00032 -0.00357
I15 0.01362 0.03949 0.07083
I16 0.00029 -0.00093 0.00232

Au16 moved by -0.00394 -0.00187 -0.01435
Au1 0.00039 -0.00014 -0.00044
Au2 -0.00010 -0.00002 0.00012
Au3 -0.00003 -0.00068 -0.00006
Au4 0.00036 0.00017 0.00048
Au5 -0.00043 -0.00006 0.00010
Au6 -0.00056 0.00052 -0.00003
Au7 -0.00286 -0.00906 0.00287
Au8 0.00008 -0.00009 0.00095
Au9 0.00068 0.00006 -0.00002
Au10 0.00003 0.00001 -0.00052
Au11 -0.00345 0.00067 -0.00023
Au12 -0.00026 -0.00015 -0.00028
Au13 0.00010 0.00031 -0.00077
Au14 -0.00036 0.00025 -0.00002
Au15 -0.00269 0.00134 -0.00001
Au16 0.03898 0.09520 0.13708
Au17 0.00072 -0.00014 0.00014
Au18 -0.00026 0.00004 -0.00023
Au19 -0.00330 -0.00976 0.00457
Au20 -0.00029 -0.00025 0.00091
Cl1 -0.00030 -0.00046 -0.00188
Cl2 -0.00111 0.00078 -0.00386
Cl3 0.00005 0.00052 0.00259
Cl4 -0.00064 -0.00002 -0.00215
I1 0.00058 0.00054 -0.00131
I2 0.00008 0.00033 0.00118
I3 -0.00011 0.00021 0.00245
I4 0.00037 0.00016 -0.00139
I5 -0.01281 -0.04189 -0.07373
I6 0.00024 0.00010 0.00236
I7 -0.00013 0.00007 0.00177
I8 -0.00027 -0.00012 -0.00203
I9 0.00121 0.00038 -0.00198
I10 -0.00144 0.00175 0.00037
I11 0.00038 0.00013 0.00299
I12 -0.00015 0.00028 -0.00208
I13 0.00161 0.00070 0.00254
I14 -0.00012 0.00033 -0.00163
I15 -0.01413 -0.04125 -0.07136
I16 -0.00007 -0.00075 0.00251

Au17 moved by 0.01500 -0.00001 -0.00002
Au1 0.00058 0.00135 -0.00030
Au2 0.00016 0.00002 0.00044
Au3 -0.00006 -0.00041 -0.00063
Au4 0.00007 -0.00006 0.00008
Au5 -0.00062 -0.00149 0.00018
Au6 0.00131 0.00510 0.00013
Au7 -0.00004 -0.00034 -0.00064
Au8 -0.00019 -0.00007 0.00044
Au9 0.00055 -0.00155 0.00006
Au10 0.01266 -0.00418 0.00666
Au11 -0.00001 -0.00058 -0.00079
Au12 0.00014 0.00035 -0.00074
Au13 0.00038 0.00182 -0.00051
Au14 0.01264 -0.00441 0.00684
Au15 0.00037 0.00046 -0.00050
Au16 -0.00008 0.00058 -0.00052
Au17 -0.08617 0.01687 0.08223
Au18 0.00152 0.00442 0.00007
Au19 -0.00026 0.00004 0.00067
Au20 0.00024 0.00026 0.00038
Cl1 -0.00077 -0.00021 -0.00191
Cl2 -0.00015 -0.00096 -0.00182
Cl3 0.00169 -0.00033 0.00365
Cl4 -0.00050 -0.00023 -0.00239
I1 0.00031 0.00021 -0.00107
I2 -0.00029 0.00007 0.00136
I3 0.00077 0.00103 0.00450
I4 0.00134 0.00109 0.00062
I5 -0.00021 0.00023 -0.00247
I6 0.00040 -0.00015 0.00214
I7 -0.00045 0.00024 0.00189
I8 0.02614 -0.01043 -0.05151
I9 -0.00033 0.00011 -0.00178
I10 -0.00024 -0.00041 0.00258
I11 -0.00045 0.00040 0.00185
I12 0.00096 -0.00048 -0.00063
I13 0.00023 0.00037 0.00282
I14 -0.00099 0.00067 -0.00262
I15 0.00024 0.00075 0.00173
I16 0.02912 -0.01019 -0.05049

Au17 moved by -0.01500 0.00001 0.00002
Au1 -0.00005 -0.00151 0.00017
Au2 -0.00030 -0.00010 -0.00005
Au3 -0.00010 -0.00047 -0.00018
Au4 0.00011 0.00008 0.00036
Au5 -0.00060 0.00126 0.00048
Au6 -0.00199 -0.00430 0.00046
Au7 0.00005 -0.00035 -0.00061
Au8 -0.00021 -0.00002 0.00085
Au9 0.00035 0.00143 0.00043
Au10 -0.01366 0.00460 -0.00711
Au11 0.00003 -0.00059 -0.00042
Au12 0.00017 0.00038 -0.00054
Au13 -0.00047 -0.00095 -0.00044
Au14 -0.01215 0.00443 -0.00612
Au15 0.00043 0.00040 -0.00017
Au16 0.00007 0.00048 -0.00045
Au17 0.08755 -0.01728 -0.08141
Au18 -0.00172 -0.00480 0.00015
Au19 -0.00017 0.00005 0.00068
Au20 0.00023 0.00032 0.00062
Cl1 0.00020 -0.00070 -0.00208
Cl2 -0.00023 -0.00120 -0.00241
Cl3 -0.00142 0.00124 0.00061
Cl4 -0.00052 -0.00029 -0.00246
I1 0.00028 0.00019 -0.00143
I2 -0.00025 -0.00001 0.00103
I3 -0.00113 -0.00129 -0.00011
I4 -0.00077 -0.00121 -0.00384
I5 -0.00014 0.00028 -0.00203
I6 0.00032 -0.00017 0.00218
I7 0.00017 -0.00003 0.00154
I8 -0.02685 0.01046 0.04922
I9 0.00034 0.00001 -0.00198
I10 -0.00016 -0.00052 0.00187
I11 0.00109 -0.00001 0.00179
I12 -0.00144 0.00093 -0.00393
I13 0.00051 0.00033 0.00258
I14 0.00055 0.00001 -0.00260
I15 0.00018 0.00080 0.00205
I16 -0.02831 0.00811 0.05327

Au17 moved by 0.00004 0.01500 0.00001
Au1 0.00170 -0.00026 -0.00016
Au2 0.00001 0.00009 0.00026
Au3 -0.00010 -0.00039 -0.00007
Au4 0.00010 -0.00001 0.00018
Au5 -0.00200 0.00028 0.00041
Au6 0.00475 0.01576 0.00030
Au7 0.00003 -0.00035 -0.00058
Au8 -0.00019 -0.00003 0.00057
Au9 -0.00101 0.00065 0.00041
Au10 -0.00483 0.00067 -0.00253
Au11 -0.00004 -0.00060 -0.00065
Au12 0.00018 0.00035 -0.00052
Au13 0.00133 0.00022 -0.00055
Au14 -0.00440 0.00086 -0.00184
Au15 0.00039 0.00038 -0.00035
Au16 0.00000 0.00048 -0.00051
Au17 0.01747 -0.04547 -0.02852
Au18 0.00416 0.01305 0.00001
Au19 -0.00019 0.00005 0.00072
Au20 0.00025 0.00026 0.00063
Cl1 -0.00017 -0.00073 -0.00239
Cl2 -0.00018 -0.00096 -0.00199
Cl3 -0.00063 0.00081 0.00182
Cl4 -0.00049 -0.00029 -0.00242
I1 0.00041 0.00030 -0.00167
I2 -0.00016 0.00010 0.00080
I3 0.00243 0.00066 0.00522
I4 0.00316 0.00078 0.00140
I5 -0.00017 0.00023 -0.00218
I6 0.00039 -0.00020 0.00217
I7 -0.00005 -0.00032 0.00147
I8 -0.00985 0.00390 0.01647
I9 -0.00004 -0.00010 -0.00190
I10 -0.00025 -0.00031 0.00250
I11 -0.00123 0.00305 -0.00193
I12 -0.00095 0.00053 -0.00270
I13 0.00042 0.00028 0.00252
I14 -0.00126 0.00270 -0.00601
I15 0.00019 0.00076 0.00196
I16 -0.00918 0.00282 0.01966

Au17 moved by -0.00004 -0.01500 -0.00001
Au1 -0.00112 0.00012 0.00001
Au2 -0.00015 -0.00016 0.00014
Au3 -0.00006 -0.00048 -0.00074
Au4 0.00008 0.00003 0.00027
Au5 0.00079 -0.00054 0.00025
Au6 -0.00492 -0.01369 0.00030
Au7 -0.00002 -0.00035 -0.00066
Au8 -0.00021 -0.00006 0.00072
Au9 0.00189 -0.00072 0.00008
Au10 0.00493 -0.00069 0.00226
Au11 0.00005 -0.00056 -0.00056
Au12 0.00013 0.00038 -0.00076
Au13 -0.00147 0.00063 -0.00038
Au14 0.00386 -0.00041 0.00240
Au15 0.00041 0.00048 -0.00032
Au16 0.00000 0.00057 -0.00046
Au17 -0.01606 0.04502 0.02913
Au18 -0.00487 -0.01462 0.00022
Au19 -0.00024 0.00004 0.00063
Au20 0.00022 0.00032 0.00038
Cl1 -0.00040 -0.00018 -0.00159
Cl2 -0.00020 -0.00120 -0.00225
Cl3 0.00099 0.00008 0.00248
Cl4 -0.00052 -0.00023 -0.00243
I1 0.00018 0.00010 -0.00081
I2 -0.00038 -0.00003 0.00157
I3 -0.00285 -0.00092 -0.00086
I4 -0.00252 -0.00091 -0.00459
I5 -0.00018 0.00029 -0.00230
I6 0.00033 -0.00012 0.00216
I7 -0.00022 0.00053 0.00195
I8 0.00954 -0.00450 -0.02064
I9 0.00006 0.00022 -0.00187
I10 -0.00014 -0.00061 0.00196
I11 0.00184 -0.00260 0.00548
I12 0.00039 -0.00007 -0.00191
I13 0.00032 0.00041 0.00288
I14 0.00084 -0.00208 0.00088
I15 0.00022 0.00079 0.00181
I16 0.00947 -0.00429 -0.01481

Au17 moved by 0.00394 0.00187 0.01435
Au1 0.00032 0.00022 -0.00047
Au2 -0.00027 -0.00005 -0.00012
Au3 -0.00016 -0.00048 -0.00006
Au4 0.00010 0.00008 0.00037
Au5 -0.00094 -0.00027 -0.00012
Au6 0.00083 0.00348 -0.00004
Au7 -0.00009 -0.00042 -0.00048
Au8 -0.00022 0.00002 0.00080
Au9 0.00006 -0.00014 -0.00030
Au10 -0.00321 0.00095 -0.00081
Au11 0.00011 -0.00082 -0.00035
Au12 0.00035 0.00047 -0.00039
Au13 -0.00015 0.00074 -0.00074
Au14 -0.00367 0.00124 -0.00046
Au15 0.00053 0.00020 -0.00006
Au16 -0.00008 0.00070 -0.00029
Au17 0.05812 -0.02914 -0.09838
Au18 0.00100 0.00285 -0.00020
Au19 -0.00033 0.00000 0.00081
Au20 0.00052 0.00039 0.00081
Cl1 -0.00003 -0.00073 -0.00178
Cl2 -0.00022 -0.00103 -0.00231
Cl3 0.00116 0.00024 0.00249
Cl4 -0.00048 -0.00030 -0.00251
I1 0.00030 0.00005 -0.00138
I2 -0.00028 -0.00011 0.00104
I3 0.00195 0.00146 0.00465
I4 0.00247 0.00145 0.00057
I5 0.00012 0.00016 -0.00262
I6 0.00036 -0.00021 0.00210
I7 -0.00001 -0.00008 0.00188
I8 -0.02984 0.01094 0.04556
I9 -0.00021 0.00002 -0.00300
I10 -0.00010 -0.00022 0.00222
I11 0.00055 -0.00125 0.00249
I12 0.00052 0.00012 -0.00184
I13 0.00013 0.00046 0.00187
I14 -0.00003 -0.00104 -0.00194
I15 0.00052 0.00070 0.00154
I16 -0.02971 0.00937 0.05146

Au17 moved by -0.00394 -0.00187 -0.01435
Au1 0.00028 -0.00038 0.00033
Au2 0.00013 -0.00003 0.00052
Au3 -0.00001 -0.00039 -0.00074
Au4 0.00008 -0.00006 0.00008
Au5 -0.00028 0.00005 0.00078
Au6 -0.00152 -0.00280 0.00060
Au7 0.00010 -0.00028 -0.00076
Au8 -0.00018 -0.00011 0.00048
Au9 0.00085 0.00002 0.00078
Au10 0.00350 -0.00099 0.00061
Au11 -0.00010 -0.00034 -0.00086
Au12 -0.00003 0.00026 -0.00090
Au13 -0.00001 0.00013 -0.00019
Au14 0.00295 -0.00076 0.00095
Au15 0.00027 0.00067 -0.00060
Au16 0.00008 0.00036 -0.00069
Au17 -0.05685 0.02873 0.09913
Au18 -0.00120 -0.00312 0.00046
Au19 -0.00011 0.00009 0.00054
Au20 -0.00005 0.00019 0.00020
Cl1 -0.00055 -0.00018 -0.00221
Cl2 -0.00017 -0.00112 -0.00193
Cl3 -0.00080 0.00065 0.00180
Cl4 -0.00053 -0.00022 -0.00235
I1 0.00030 0.00036 -0.00111
I2 -0.00027 0.00017 0.00134
I3 -0.00238 -0.00175 -0.00026
I4 -0.00183 -0.00155 -0.00379
I5 -0.00047 0.00036 -0.00187
I6 0.00037 -0.00011 0.00223
I7 -0.00026 0.00029 0.00155
I8 0.02767 -0.01076 -0.04795
I9 0.00024 0.00010 -0.00076
I10 -0.00030 -0.00070 0.00223
I11 0.00009 0.00166 0.00114
I12 -0.00106 0.00035 -0.00276
I13 0.00060 0.00024 0.00353
I14 -0.00041 0.00168 -0.00326
I15 -0.00011 0.00085 0.00223
I16 0.03199 -0.01157 -0.04853

Au18 moved by 0.01500 -0.00001 -0.00002
Au1 0.01964 -0.00649 -0.00679
Au2 0.00010 0.00118 0.00040
Au3 -0.00016 -0.00039 -0.00038
Au4 0.00008 0.00003 0.00028
Au5 0.01444 -0.00506 -0.00616
Au6 -0.00036 -0.00110 0.00043
Au7 0.00001 -0.00035 -0.00035
Au8 -0.00018 -0.00005 0.00083
Au9 0.00198 0.00485 0.00015
Au10 0.00018 -0.00142 0.00001
Au11 0.00003 -0.00064 -0.00036
Au12 0.00015 0.00037 -0.00062
Au13 0.00016 0.00040 -0.00073
Au14 -0.00029 0.00159 0.00054
Au15 0.00036 0.00044 -0.00031
Au16 -0.00001 0.00051 -0.00031
Au17 0.00230 0.00441 0.00047
Au18 -0.09017 0.01856 -0.08120
Au19 -0.00020 0.00002 0.00085
Au20 0.00017 0.00030 0.00057
Cl1 0.00068 0.00046 -0.00400
Cl2 -0.00018 -0.00107 -0.00202
Cl3 -0.00031 0.00071 0.00207
Cl4 -0.00054 -0.00027 -0.00264
I1 0.00035 0.00019 -0.00121
I2 -0.00016 -0.00001 0.00141
I3 0.02424 -0.00900 0.05168
I4 0.00003 0.00011 -0.00180
I5 -0.00017 0.00036 -0.00270
I6 0.00024 -0.00013 0.00208
I7 0.00146 -0.00076 0.00004
I8 -0.00083 0.00008 -0.00203
I9 -0.00017 0.00011 -0.00177
I10 -0.00022 -0.00037 0.00186
I11 -0.00063 0.00063 0.00188
I12 0.00134 -0.00058 -0.00448
I13 0.00042 0.00034 0.00266
I14 0.02478 -0.00912 0.04977
I15 0.00021 0.00082 0.00174
I16 0.00123 0.00032 0.00012

Au18 moved by -0.01500 0.00001 0.00002
Au1 -0.02077 0.00697 0.00672
Au2 -0.00029 -0.00126 -0.00002
Au3 -0.00001 -0.00048 -0.00043
Au4 0.00010 -0.00001 0.00016
Au5 -0.01439 0.00435 0.00674
Au6 -0.00033 0.00175 0.00017
Au7 0.00001 -0.00034 -0.00090
Au8 -0.00022 -0.00004 0.00046
Au9 -0.00108 -0.00513 0.00035
Au10 0.00000 0.00140 -0.00034
Au11 -0.00003 -0.00052 -0.00084
Au12 0.00017 0.00037 -0.00066
Au13 -0.00031 0.00046 -0.00020
Au14 -0.00027 -0.00115 0.00007
Au15 0.00044 0.00041 -0.00036
Au16 0.00000 0.00054 -0.00066
Au17 -0.00094 -0.00457 0.00023
Au18 0.09044 -0.01890 0.08137
Au19 -0.00023 0.00007 0.00050
Au20 0.00029 0.00028 0.00044
Cl1 -0.00123 -0.00138 0.00003
Cl2 -0.00021 -0.00109 -0.00222
Cl3 0.00067 0.00017 0.00223
Cl4 -0.00048 -0.00026 -0.00223
I1 0.00025 0.00023 -0.00127
I2 -0.00037 0.00006 0.00097
I3 -0.02501 0.00910 -0.04908
I4 0.00056 -0.00023 -0.00144
I5 -0.00019 0.00015 -0.00179
I6 0.00049 -0.00019 0.00227
I7 -0.00165 0.00095 0.00333
I8 0.00064 -0.00054 -0.00224
I9 0.00018 0.00001 -0.00199
I10 -0.00017 -0.00054 0.00259
I11 0.00126 -0.00018 0.00177
I12 -0.00196 0.00106 -0.00007
I13 0.00032 0.00036 0.00272
I14 -0.02486 0.00939 -0.05312
I15 0.00021 0.00073 0.00205
I16 -0.00103 -0.00201 0.00470

Au18 moved by 0.00004 0.01500 0.00001
Au1 -0.00686 0.00130 0.00224
Au2 0.00122 -0.00022 0.00016
Au3 -0.00008 -0.00046 -0.00040
Au4 0.00009 0.00000 0.00022
Au5 -0.00576 0.00074 0.00255
Au6 -0.00177 0.00088 0.00011
Au7 0.00005 -0.00032 -0.00054
Au8 -0.00022 -0.00014 0.00054
Au9 0.00489 0.01362 -0.00024
Au10 -0.00130 0.00063 -0.00031
Au11 0.00005 -0.00057 -0.00056
Au12 0.00017 0.00035 -0.00065
Au13 -0.00006 0.00054 -0.00051
Au14 0.00105 -0.00003 0.00033
Au15 0.00038 0.00042 -0.00034
Au16 -0.00002 0.00048 -0.00063
Au17 0.00557 0.01436 0.00040
Au18 0.01834 -0.04595 0.02925
Au19 -0.00024 -0.00004 0.00052
Au20 0.00021 0.00030 0.00047
Cl1 0.00204 0.00020 -0.00466
Cl2 -0.00019 -0.00105 -0.00215
Cl3 0.00033 0.00012 0.00248
Cl4 -0.00044 -0.00005 -0.00212
I1 0.00036 0.00017 -0.00127
I2 -0.00032 0.00001 0.00107
I3 -0.00892 0.00351 -0.01589
I4 0.00044 -0.00044 -0.00130
I5 -0.00022 0.00044 -0.00257
I6 0.00041 -0.00023 0.00221
I7 -0.00087 0.00038 0.00217
I8 -0.00133 0.00232 0.00144
I9 0.00009 -0.00011 -0.00177
I10 -0.00025 -0.00025 0.00192
I11 -0.00087 0.00328 0.00620
I12 -0.00100 0.00049 -0.00177
I13 0.00043 0.00033 0.00266
I14 -0.00869 0.00411 -0.02099
I15 0.00034 0.00091 0.00230
I16 0.00291 -0.00001 -0.00057

Au18 moved by -0.00004 -0.01500 -0.00001
Au1 0.00734 -0.00150 -0.00245
Au2 -0.00137 0.00016 0.00023
Au3 -0.00009 -0.00041 -0.00041
Au4 0.00010 0.00002 0.00022
Au5 0.00462 -0.00096 -0.00183
Au6 0.00110 -0.00027 0.00050
Au7 -0.00003 -0.00038 -0.00071
Au8 -0.00018 0.00005 0.00074
Au9 -0.00451 -0.01510 0.00077
Au10 0.00146 -0.00061 -0.00001
Au11 -0.00005 -0.00059 -0.00065
Au12 0.00015 0.00038 -0.00063
Au13 -0.00008 0.00033 -0.00041
Au14 -0.00166 0.00045 0.00027
Au15 0.00042 0.00044 -0.00033
Au16 0.00001 0.00057 -0.00034
Au17 -0.00370 -0.01332 0.00030
Au18 -0.01847 0.04579 -0.02906
Au19 -0.00020 0.00013 0.00083
Au20 0.00024 0.00029 0.00054
Cl1 -0.00265 -0.00110 0.00073
Cl2 -0.00020 -0.00111 -0.00209
Cl3 0.00003 0.00077 0.00180
Cl4 -0.00058 -0.00047 -0.00274
I1 0.00023 0.00024 -0.00122
I2 -0.00022 0.00005 0.00131
I3 0.00845 -0.00396 0.02029
I4 0.00015 0.00031 -0.00194
I5 -0.00013 0.00007 -0.00192
I6 0.00032 -0.00009 0.00214
I7 0.00060 -0.00017 0.00126
I8 0.00111 -0.00271 -0.00561
I9 -0.00008 0.00023 -0.00199
I10 -0.00014 -0.00066 0.00253
I11 0.00151 -0.00291 -0.00266
I12 0.00045 -0.00002 -0.00284
I13 0.00030 0.00036 0.00272
I14 0.00831 -0.00327 0.01580
I15 0.00008 0.00063 0.00147
I16 -0.00264 -0.00169 0.00536

Au18 moved by 0.00394 0.00187 0.01435
Au1 0.01126 -0.00379 -0.00494
Au2 0.00029 0.00029 -0.00001
Au3 -0.00008 -0.00054 -0.00023
Au4 0.00003 0.00031 0.00055
Au5 0.00898 -0.00337 -0.00360
Au6 -0.00038 -0.00011 -0.00022
Au7 -0.00012 -0.00052 -0.00015
Au8 -0.00016 0.00004 0.00095
Au9 0.00142 0.00284 -0.00044
Au10 0.00019 -0.00047 -0.00059
Au11 -0.00015 -0.00077 -0.00014
Au12 0.00019 0.00037 -0.00056
Au13 0.00026 0.00048 -0.00094
Au14 0.00002 0.00058 0.00010
Au15 0.00039 0.00034 -0.00015
Au16 0.00002 0.00058 -0.00013
Au17 0.00165 0.00269 0.00007
Au18 -0.09948 0.02732 -0.14129
Au19 -0.00028 0.00002 0.00095
Au20 0.00012 0.00060 0.00086
Cl1 -0.00095 -0.00089 -0.00155
Cl2 -0.00028 -0.00116 -0.00252
Cl3 -0.00030 0.00073 0.00237
Cl4 -0.00054 -0.00028 -0.00275
I1 0.00032 0.00033 -0.00134
I2 -0.00061 0.00006 0.00101
I3 0.03842 -0.01374 0.07431
I4 -0.00006 0.00011 -0.00147
I5 -0.00030 0.00006 -0.00256
I6 0.00041 -0.00019 0.00131
I7 -0.00035 -0.00007 0.00143
I8 -0.00101 0.00189 -0.00057
I9 -0.00005 -0.00003 -0.00298
I10 -0.00030 -0.00054 0.00195
I11 -0.00056 0.00279 0.00373
I12 -0.00044 0.00011 -0.00264
I13 0.00039 0.00041 0.00258
I14 0.04269 -0.01581 0.07497
I15 0.00021 0.00097 0.00182
I16 -0.00088 -0.00161 0.00278

Au18 moved by -0.00394 -0.00187 -0.01435
Au1 -0.01068 0.00365 0.00480
Au2 -0.00042 -0.00036 0.00040
Au3 -0.00009 -0.00033 -0.00057
Au4 0.00015 -0.00029 -0.00011
Au5 -0.01018 0.00311 0.00425
Au6 -0.00030 0.00077 0.00082
Au7 0.00013 -0.00017 -0.00110
Au8 -0.00024 -0.00013 0.00034
Au9 -0.00053 -0.00301 0.00096
Au10 -0.00001 0.00044 0.00026
Au11 0.00016 -0.00039 -0.00107
Au12 0.00013 0.00036 -0.00071
Au13 -0.00040 0.00039 0.00002
Au14 -0.00064 -0.00015 0.00051
Au15 0.00041 0.00052 -0.00052
Au16 -0.00003 0.00048 -0.00084
Au17 -0.00028 -0.00293 0.00061
Au18 0.09918 -0.02746 0.14135
Au19 -0.00015 0.00007 0.00040
Au20 0.00034 -0.00002 0.00015
Cl1 0.00038 -0.00002 -0.00246
Cl2 -0.00011 -0.00099 -0.00171
Cl3 0.00066 0.00017 0.00192
Cl4 -0.00048 -0.00024 -0.00212
I1 0.00027 0.00009 -0.00115
I2 0.00007 0.00000 0.00136
I3 -0.04197 0.01486 -0.07438
I4 0.00065 -0.00023 -0.00178
I5 -0.00006 0.00045 -0.00193
I6 0.00032 -0.00013 0.00303
I7 0.00008 0.00028 0.00198
I8 0.00080 -0.00228 -0.00368
I9 0.00006 0.00015 -0.00077
I10 -0.00009 -0.00037 0.00250
I11 0.00121 -0.00243 -0.00011
I12 -0.00012 0.00036 -0.00195
I13 0.00035 0.00029 0.00280
I14 -0.03989 0.01503 -0.07555
I15 0.00021 0.00058 0.00196
I16 0.00111 -0.00008 0.00208

Au19 moved by 0.01500 -0.00001 -0.00002
Au1 0.00028 -0.00012 0.00004
Au2 -0.00011 -0.00004 0.00016
Au3 0.00032 0.00071 -0.00055
Au4 0.01538 -0.00501 0.00043
Au5 -0.00062 -0.00014 0.00033
Au6 -0.00036 0.00038 0.00020
Au7 -0.00019 -0.00160 -0.00054
Au8 0.00121 0.00776 0.00331
Au9 0.00043 -0.00002 0.00019
Au10 0.00008 0.00000 -0.00040
Au11 -0.00015 -0.00201 -0.00055
Au12 0.00030 0.00028 -0.00068
Au13 -0.00003 0.00042 -0.00054
Au14 -0.00036 0.00020 0.00031
Au15 0.00091 0.00200 -0.00056
Au16 0.00085 0.00534 0.00185
Au17 0.00063 -0.00014 0.00025
Au18 -0.00008 -0.00012 0.00004
Au19 -0.04914 -0.01972 0.02799
Au20 0.01321 -0.00391 0.00072
Cl1 -0.00029 -0.00049 -0.00195
Cl2 0.00209 -0.00002 0.00148
Cl3 0.00018 0.00044 0.00227
Cl4 0.00563 0.00800 -0.01911
I1 -0.00007 0.00023 -0.00108
I2 0.00234 0.00126 0.00469
I3 -0.00020 -0.00009 0.00215
I4 0.00023 -0.00007 -0.00158
I5 0.00009 0.00101 -0.00174
I6 0.00133 -0.00308 -0.00106
I7 -0.00002 0.00015 0.00165
I8 0.00001 -0.00032 -0.00165
I9 0.00102 -0.00232 -0.00503
I10 0.00009 0.00043 0.00288
I11 0.00031 0.00011 0.00201
I12 -0.00013 0.00032 -0.00258
I13 0.00002 0.00032 0.00300
I14 -0.00025 0.00038 -0.00264
I15 0.00496 0.01033 -0.01618
I16 0.00010 -0.00084 0.00246

Au19 moved by -0.01500 0.00001 0.00002
Au1 0.00030 -0.00003 -0.00019
Au2 -0.00003 -0.00004 0.00023
Au3 -0.00050 -0.00161 -0.00025
Au4 -0.01378 0.00453 0.00002
Au5 -0.00061 -0.00011 0.00033
Au6 -0.00033 0.00026 0.00039
Au7 0.00019 0.00091 -0.00070
Au8 -0.00156 -0.00791 -0.00194
Au9 0.00048 -0.00008 0.00028
Au10 0.00010 -0.00001 0.00008
Au11 0.00017 0.00086 -0.00067
Au12 0.00002 0.00045 -0.00060
Au13 -0.00011 0.00045 -0.00038
Au14 -0.00025 0.00023 0.00029
Au15 -0.00007 -0.00111 -0.00012
Au16 -0.00088 -0.00422 -0.00288
Au17 0.00072 -0.00019 0.00046
Au18 -0.00011 -0.00009 0.00018
Au19 0.04865 0.01993 -0.02668
Au20 -0.01410 0.00499 0.00025
Cl1 -0.00028 -0.00041 -0.00202
Cl2 -0.00244 -0.00214 -0.00564
Cl3 0.00018 0.00044 0.00202
Cl4 -0.00648 -0.00872 0.01432
I1 0.00066 0.00018 -0.00141
I2 -0.00293 -0.00123 -0.00236
I3 -0.00018 -0.00018 0.00225
I4 0.00037 -0.00005 -0.00167
I5 -0.00044 -0.00050 -0.00276
I6 -0.00062 0.00273 0.00536
I7 -0.00024 0.00006 0.00177
I8 -0.00020 -0.00011 -0.00259
I9 -0.00099 0.00246 0.00132
I10 -0.00048 -0.00134 0.00158
I11 0.00031 0.00031 0.00161
I12 -0.00043 0.00015 -0.00202
I13 0.00072 0.00038 0.00238
I14 -0.00018 0.00028 -0.00254
I15 -0.00474 -0.00867 0.01992
I16 0.00013 -0.00084 0.00237

Au19 moved by 0.00004 0.01500 0.00001
Au1 0.00030 -0.00010 -0.00030
Au2 -0.00005 -0.00005 0.00009
Au3 0.00132 -0.00052 -0.00050
Au4 -0.00453 0.00138 0.00014
Au5 -0.00060 -0.00020 0.00012
Au6 -0.00042 0.00038 0.00006
Au7 -0.00141 -0.00014 -0.00082
Au8 0.00779 0.02228 0.00886
Au9 0.00048 -0.00005 0.00009
Au10 0.00003 0.00002 -0.00035
Au11 -0.00140 0.00015 -0.00098
Au12 0.00007 0.00061 -0.00036
Au13 0.00000 0.00043 -0.00057
Au14 -0.00028 0.00020 0.00019
Au15 0.00162 0.00047 -0.00060
Au16 0.00538 0.01558 0.00653
Au17 0.00067 -0.00016 0.00030
Au18 -0.00012 -0.00019 0.00010
Au19 -0.02012 -0.10310 0.08667
Au20 -0.00398 0.00153 0.00049
Cl1 -0.00031 -0.00044 -0.00191
Cl2 -0.00052 -0.00180 -0.00218
Cl3 0.00016 0.00040 0.00234
Cl4 0.00677 0.02791 -0.05352
I1 0.00009 -0.00012 -0.00120
I2 -0.00044 -0.00066 0.00136
I3 -0.00019 -0.00009 0.00215
I4 0.00027 -0.00023 -0.00156
I5 0.00055 0.00177 -0.00047
I6 -0.00105 0.00106 0.00461
I7 -0.00004 0.00005 0.00188
I8 -0.00012 -0.00022 -0.00194
I9 -0.00079 0.00046 0.00014
I10 0.00065 0.00110 0.00472
I11 0.00019 0.00017 0.00200
I12 -0.00035 0.00024 -0.00191
I13 0.00031 -0.00006 0.00289
I14 -0.00019 0.00042 -0.00273
I15 0.01014 0.03236 -0.05619
I16 0.00013 -0.00084 0.00237

Au19 moved by -0.00004 -0.01500 -0.00001
Au1 0.00028 -0.00006 0.00014
Au2 -0.00009 -0.00003 0.00031
Au3 -0.00147 -0.00036 -0.00030
Au4 0.00487 -0.00136 0.00030
Au5 -0.00062 -0.00004 0.00055
Au6 -0.00027 0.00026 0.00053
Au7 0.00142 -0.00061 -0.00041
Au8 -0.00882 -0.02404 -0.00767
Au9 0.00043 -0.00005 0.00038
Au10 0.00015 -0.00002 0.00004
Au11 0.00140 -0.00124 -0.00025
Au12 0.00025 0.00012 -0.00092
Au13 -0.00014 0.00045 -0.00035
Au14 -0.00033 0.00023 0.00041
Au15 -0.00082 0.00039 -0.00008
Au16 -0.00492 -0.01323 -0.00739
Au17 0.00068 -0.00017 0.00041
Au18 -0.00007 -0.00002 0.00013
Au19 0.01986 0.10393 -0.08537
Au20 0.00430 -0.00095 0.00051
Cl1 -0.00026 -0.00047 -0.00206
Cl2 0.00011 -0.00037 -0.00209
Cl3 0.00019 0.00049 0.00195
Cl4 -0.00825 -0.02931 0.05100
I1 0.00050 0.00054 -0.00130
I2 -0.00008 0.00072 0.00105
I3 -0.00019 -0.00018 0.00226
I4 0.00033 0.00011 -0.00169
I5 -0.00089 -0.00118 -0.00397
I6 0.00178 -0.00136 -0.00028
I7 -0.00022 0.00016 0.00154
I8 -0.00007 -0.00021 -0.00231
I9 0.00082 -0.00039 -0.00387
I10 -0.00106 -0.00212 -0.00034
I11 0.00043 0.00024 0.00162
I12 -0.00020 0.00023 -0.00269
I13 0.00043 0.00075 0.00251
I14 -0.00024 0.00024 -0.00245
I15 -0.00929 -0.03027 0.05772
I16 0.00010 -0.00085 0.00246

Au19 moved by 0.00394 0.00187 0.01435
Au1 0.00013 -0.00014 0.00026
Au2 -0.00007 -0.00006 0.00035
Au3 0.00004 -0.00029 -0.00084
Au4 0.00311 -0.00097 -0.00031
Au5 -0.00078 -0.00013 0.00064
Au6 -0.00012 0.00035 0.00066
Au7 -0.00021 -0.00098 -0.00094
Au8 -0.00160 -0.00295 -0.00385
Au9 0.00041 -0.00002 0.00039
Au10 0.00020 -0.00003 0.00008
Au11 -0.00014 -0.00096 -0.00095
Au12 0.00024 0.00014 -0.00101
Au13 -0.00024 0.00065 -0.00017
Au14 -0.00028 0.00022 0.00044
Au15 0.00054 0.00075 -0.00088
Au16 -0.00134 -0.00306 -0.00151
Au17 0.00066 -0.00012 0.00045
Au18 0.00007 -0.00027 0.00035
Au19 0.01053 0.06414 -0.10481
Au20 0.00335 -0.00066 0.00011
Cl1 -0.00023 -0.00047 -0.00206
Cl2 0.00194 -0.00030 0.00021
Cl3 0.00022 0.00041 0.00175
Cl4 -0.00820 -0.02895 0.04895
I1 0.00041 0.00034 -0.00102
I2 0.00216 0.00087 0.00331
I3 -0.00009 0.00021 0.00182
I4 0.00027 -0.00019 -0.00238
I5 -0.00003 0.00125 -0.00179
I6 -0.00066 0.00064 0.00275
I7 -0.00023 0.00020 0.00153
I8 0.00008 -0.00023 -0.00201
I9 -0.00096 0.00104 -0.00105
I10 -0.00005 0.00032 0.00276
I11 0.00046 0.00020 0.00176
I12 -0.00038 0.00036 -0.00246
I13 0.00045 0.00053 0.00301
I14 -0.00018 0.00066 -0.00288
I15 -0.00962 -0.03160 0.05703
I16 0.00013 -0.00088 0.00235

Au19 moved by -0.00394 -0.00187 -0.01435
Au1 0.00045 -0.00002 -0.00041
Au2 -0.00007 -0.00002 0.00005
Au3 -0.00019 -0.00058 0.00004
Au4 -0.00289 0.00098 0.00072
Au5 -0.00045 -0.00012 0.00002
Au6 -0.00057 0.00028 -0.00007
Au7 0.00022 0.00030 -0.00030
Au8 0.00125 0.00301 0.00531
Au9 0.00049 -0.00008 0.00008
Au10 -0.00002 0.00003 -0.00039
Au11 0.00015 -0.00022 -0.00027
Au12 0.00008 0.00060 -0.00027
Au13 0.00010 0.00022 -0.00075
Au14 -0.00033 0.00021 0.00016
Au15 0.00026 0.00011 0.00020
Au16 0.00127 0.00392 0.00040
Au17 0.00069 -0.00021 0.00026
Au18 -0.00026 0.00006 -0.00012
Au19 -0.01107 -0.06420 0.10676
Au20 -0.00295 0.00126 0.00093
Cl1 -0.00034 -0.00044 -0.00191
Cl2 -0.00228 -0.00185 -0.00443
Cl3 0.00014 0.00048 0.00254
Cl4 0.00639 0.02631 -0.05202
I1 0.00018 0.00007 -0.00147
I2 -0.00276 -0.00083 -0.00094
I3 -0.00029 -0.00048 0.00258
I4 0.00034 0.00007 -0.00087
I5 -0.00032 -0.00073 -0.00269
I6 0.00139 -0.00096 0.00160
I7 -0.00004 0.00001 0.00189
I8 -0.00027 -0.00020 -0.00223
I9 0.00098 -0.00091 -0.00271
I10 -0.00034 -0.00124 0.00169
I11 0.00017 0.00022 0.00186
I12 -0.00018 0.00011 -0.00214
I13 0.00029 0.00016 0.00237
I14 -0.00025 0.00000 -0.00229
I15 0.01095 0.03546 -0.05565
I16 0.00010 -0.00081 0.00249

Au20 moved by 0.01500 -0.00001 -0.00002
Au1 0.00015 -0.00006 -0.00012
Au2 -0.00005 -0.00006 0.00023
Au3 0.00167 0.00760 -0.00293
Au4 0.00049 0.00140 0.00043
Au5 -0.00060 -0.00014 0.00059
Au6 -0.00034 0.00036 0.00032
Au7 0.00014 -0.00040 -0.00053
Au8 -0.00039 -0.00136 0.00064
Au9 0.00043 -0.00003 0.00026
Au10 0.00010 -0.00002 -0.00015
Au11 0.00079 0.00424 -0.00265
Au12 -0.00004 -0.00105 -0.00069
Au13 -0.00008 0.00045 -0.00046
Au14 -0.00037 0.00022 0.00023
Au15 0.01367 -0.00420 -0.00069
Au16 0.00064 0.00188 -0.00028
Au17 0.00068 -0.00015 0.00065
Au18 -0.00015 -0.00012 0.00001
Au19 0.01412 -0.00438 0.00079
Au20 -0.04423 -0.01861 -0.02711
Cl1 -0.00035 -0.00049 -0.00207
Cl2 0.00210 0.00006 -0.00553
Cl3 0.00012 0.00042 0.00212
Cl4 0.00033 -0.00265 0.00042
I1 0.00054 0.00112 -0.00189
I2 0.00274 0.00820 0.01841
I3 0.00012 -0.00008 0.00259
I4 0.00026 -0.00013 -0.00160
I5 -0.00056 0.00016 -0.00255
I6 0.00003 -0.00011 0.00189
I7 -0.00013 0.00015 0.00177
I8 -0.00010 -0.00021 -0.00211
I9 0.00296 0.00861 0.01595
I10 0.00007 0.00020 0.00174
I11 0.00031 0.00014 0.00181
I12 0.00000 0.00028 -0.00195
I13 0.00134 -0.00262 0.00587
I14 0.00000 0.00018 -0.00312
I15 0.00321 0.00222 -0.00213
I16 0.00036 -0.00101 0.00181

Au20 moved by -0.01500 0.00001 0.00002
Au1 0.00043 -0.00009 -0.00004
Au2 -0.00009 -0.00002 0.00017
Au3 -0.00179 -0.00858 0.00207
Au4 -0.00033 -0.00139 0.00000
Au5 -0.00062 -0.00011 0.00007
Au6 -0.00035 0.00028 0.00027
Au7 -0.00014 -0.00029 -0.00071
Au8 -0.00002 0.00127 0.00064
Au9 0.00048 -0.00007 0.00022
Au10 0.00008 0.00002 -0.00017
Au11 -0.00080 -0.00532 0.00149
Au12 0.00037 0.00178 -0.00058
Au13 -0.00006 0.00042 -0.00047
Au14 -0.00024 0.00021 0.00037
Au15 -0.01423 0.00559 0.00007
Au16 -0.00063 -0.00080 -0.00069
Au17 0.00067 -0.00018 0.00006
Au18 -0.00004 -0.00009 0.00021
Au19 -0.01319 0.00399 0.00059
Au20 0.04471 0.01922 0.02805
Cl1 -0.00023 -0.00043 -0.00193
Cl2 -0.00254 -0.00223 0.00136
Cl3 0.00023 0.00047 0.00218
Cl4 -0.00135 0.00209 -0.00524
I1 0.00005 -0.00070 -0.00061
I2 -0.00311 -0.00823 -0.01600
I3 -0.00051 -0.00018 0.00181
I4 0.00034 0.00000 -0.00162
I5 0.00021 0.00035 -0.00195
I6 0.00069 -0.00021 0.00244
I7 -0.00014 0.00007 0.00165
I8 -0.00010 -0.00022 -0.00212
I9 -0.00317 -0.00847 -0.01974
I10 -0.00046 -0.00112 0.00272
I11 0.00032 0.00027 0.00180
I12 -0.00055 0.00019 -0.00265
I13 -0.00059 0.00335 -0.00052
I14 -0.00044 0.00047 -0.00206
I15 -0.00275 -0.00065 0.00584
I16 -0.00012 -0.00068 0.00301

Au20 moved by 0.00004 0.01500 0.00001
Au1 0.00038 -0.00012 0.00011
Au2 -0.00008 -0.00011 0.00028
Au3 0.00768 0.02260 -0.00781
Au4 0.00126 -0.00007 0.00037
Au5 -0.00065 -0.00017 0.00048
Au6 -0.00034 0.00031 0.00031
Au7 -0.00002 -0.00016 -0.00085
Au8 -0.00143 0.00024 0.00095
Au9 0.00041 -0.00003 0.00033
Au10 0.00008 -0.00005 -0.00009
Au11 0.00499 0.01375 -0.00676
Au12 -0.00133 0.00058 -0.00032
Au13 -0.00010 0.00046 -0.00039
Au14 -0.00027 0.00021 0.00064
Au15 -0.00419 0.00193 -0.00007
Au16 0.00143 0.00053 -0.00032
Au17 0.00065 -0.00020 0.00046
Au18 -0.00009 -0.00010 0.00044
Au19 -0.00455 0.00128 0.00073
Au20 -0.01886 -0.09384 -0.08211
Cl1 -0.00028 -0.00058 -0.00218
Cl2 -0.00040 -0.00168 -0.00207
Cl3 0.00020 0.00034 0.00200
Cl4 -0.00146 0.00066 -0.00437
I1 0.00114 0.00205 -0.00363
I2 0.00794 0.02441 0.05134
I3 -0.00031 -0.00013 0.00175
I4 0.00030 -0.00005 -0.00160
I5 -0.00035 -0.00002 -0.00241
I6 0.00026 -0.00051 0.00201
I7 -0.00008 0.00020 0.00193
I8 -0.00007 -0.00019 -0.00192
I9 0.00894 0.02588 0.05205
I10 0.00052 0.00101 0.00039
I11 0.00030 0.00022 0.00179
I12 -0.00039 0.00025 -0.00277
I13 -0.00098 0.00162 0.00025
I14 -0.00028 0.00035 -0.00286
I15 0.00000 -0.00005 0.00177
I16 0.00003 -0.00080 0.00215

Au20 moved by -0.00004 -0.01500 -0.00001
Au1 0.00020 -0.00004 -0.00027
Au2 -0.00006 0.00003 0.00012
Au3 -0.00858 -0.02548 0.00712
Au4 -0.00107 0.00009 0.00006
Au5 -0.00058 -0.00007 0.00019
Au6 -0.00036 0.00033 0.00028
Au7 0.00003 -0.00054 -0.00039
Au8 0.00103 -0.00038 0.00032
Au9 0.00049 -0.00007 0.00015
Au10 0.00010 0.00005 -0.00023
Au11 -0.00454 -0.01370 0.00547
Au12 0.00165 0.00020 -0.00094
Au13 -0.00004 0.00041 -0.00054
Au14 -0.00034 0.00022 -0.00004
Au15 0.00484 -0.00106 -0.00058
Au16 -0.00145 0.00053 -0.00065
Au17 0.00070 -0.00013 0.00024
Au18 -0.00010 -0.00011 -0.00021
Au19 0.00426 -0.00120 0.00063
Au20 0.01963 0.09526 0.08298
Cl1 -0.00030 -0.00033 -0.00181
Cl2 0.00003 -0.00047 -0.00220
Cl3 0.00016 0.00055 0.00231
Cl4 0.00046 -0.00115 -0.00049
I1 -0.00056 -0.00171 0.00120
I2 -0.00883 -0.02479 -0.05081
I3 -0.00008 -0.00013 0.00265
I4 0.00030 -0.00007 -0.00163
I5 0.00000 0.00054 -0.00209
I6 0.00047 0.00020 0.00233
I7 -0.00019 0.00002 0.00149
I8 -0.00013 -0.00024 -0.00232
I9 -0.00857 -0.02538 -0.05387
I10 -0.00090 -0.00186 0.00401
I11 0.00033 0.00019 0.00182
I12 -0.00015 0.00022 -0.00183
I13 0.00172 -0.00095 0.00512
I14 -0.00016 0.00030 -0.00233
I15 0.00039 0.00160 0.00204
I16 0.00020 -0.00088 0.00269

Au20 moved by 0.00394 0.00187 0.01435
Au1 0.00022 -0.00010 0.00018
Au2 0.00019 -0.00014 0.00057
Au3 0.00347 0.01096 -0.00605
Au4 0.00045 0.00045 -0.00012
Au5 -0.00073 -0.00002 0.00074
Au6 -0.00033 0.00031 0.00039
Au7 -0.00005 -0.00011 -0.00103
Au8 -0.00043 -0.00021 0.00039
Au9 0.00024 -0.00004 0.00054
Au10 0.00035 -0.00008 0.00018
Au11 0.00303 0.00888 -0.00440
Au12 -0.00014 0.00025 -0.00097
Au13 -0.00026 0.00046 -0.00017
Au14 -0.00024 0.00020 0.00067
Au15 0.00326 -0.00055 -0.00082
Au16 0.00053 0.00104 -0.00089
Au17 0.00056 -0.00005 0.00076
Au18 -0.00005 -0.00014 0.00047
Au19 0.00309 -0.00092 0.00022
Au20 -0.04049 -0.09554 -0.14066
Cl1 -0.00040 -0.00062 -0.00293
Cl2 -0.00099 -0.00134 -0.00189
Cl3 0.00007 0.00028 0.00129
Cl4 0.00036 -0.00193 -0.00072
I1 0.00046 0.00014 -0.00148
I2 0.01282 0.03823 0.07159
I3 0.00009 -0.00023 0.00209
I4 0.00027 -0.00003 -0.00169
I5 -0.00049 -0.00007 -0.00215
I6 0.00001 -0.00042 0.00231
I7 -0.00022 -0.00019 0.00152
I8 -0.00016 -0.00048 -0.00236
I9 0.01504 0.04431 0.07743
I10 -0.00003 -0.00063 0.00200
I11 0.00031 0.00024 0.00176
I12 0.00001 0.00014 -0.00238
I13 0.00165 -0.00184 0.00441
I14 -0.00039 0.00029 -0.00288
I15 -0.00100 0.00040 0.00201
I16 -0.00008 -0.00091 0.00207

Au20 moved by -0.00394 -0.00187 -0.01435
Au1 0.00037 -0.00005 -0.00033
Au2 -0.00033 0.00006 -0.00017
Au3 -0.00360 -0.01180 0.00526
Au4 -0.00025 -0.00044 0.00055
Au5 -0.00050 -0.00022 -0.00007
Au6 -0.00037 0.00032 0.00021
Au7 0.00006 -0.00059 -0.00022
Au8 0.00003 0.00014 0.00089
Au9 0.00066 -0.00006 -0.00007
Au10 -0.00017 0.00008 -0.00050
Au11 -0.00303 -0.01001 0.00319
Au12 0.00046 0.00047 -0.00030
Au13 0.00012 0.00041 -0.00076
Au14 -0.00036 0.00024 -0.00007
Au15 -0.00253 0.00143 0.00020
Au16 -0.00056 0.00002 -0.00007
Au17 0.00079 -0.00028 -0.00006
Au18 -0.00014 -0.00007 -0.00025
Au19 -0.00342 0.00097 0.00111
Au20 0.04084 0.09587 0.14130
Cl1 -0.00018 -0.00029 -0.00105
Cl2 0.00061 -0.00081 -0.00238
Cl3 0.00028 0.00061 0.00300
Cl4 -0.00137 0.00140 -0.00415
I1 0.00014 0.00028 -0.00100
I2 -0.01427 -0.04148 -0.07359
I3 -0.00047 -0.00004 0.00231
I4 0.00033 -0.00009 -0.00154
I5 0.00014 0.00058 -0.00235
I6 0.00071 0.00010 0.00202
I7 -0.00005 0.00041 0.00190
I8 -0.00004 0.00005 -0.00188
I9 -0.01406 -0.04071 -0.07646
I10 -0.00036 -0.00029 0.00244
I11 0.00032 0.00017 0.00185
I12 -0.00055 0.00033 -0.00222
I13 -0.00093 0.00257 0.00098
I14 -0.00005 0.00037 -0.00230
I15 0.00143 0.00114 0.00180
I16 0.00031 -0.00078 0.00276

Cl1 moved by 0.01500 -0.00001 -0.00002
Au1 -0.00027 -0.00124 0.00052
Au2 0.02574 -0.00710 0.03172
Au3 -0.00007 -0.00045 -0.00045
Au4 0.00027 0.00003 0.00030
Au5 0.00083 -0.00091 0.00103
Au6 0.00097 -0.00046 -0.00052
Au7 0.00013 -0.00044 -0.00053
Au8 -0.00006 -0.00015 0.00060
Au9 0.02572 -0.00715 -0.03218
Au10 -0.00046 -0.00127 -0.00066
Au11 0.00013 -0.00057 -0.00073
Au12 0.00018 0.00038 -0.00065
Au13 0.00108 0.00285 0.00069
Au14 -0.00079 0.00035 -0.00011
Au15 0.00034 0.00042 -0.00027
Au16 -0.00002 0.00051 -0.00047
Au17 0.00019 -0.00005 0.00074
Au18 0.00086 0.00225 -0.00115
Au19 -0.00022 0.00002 0.00074
Au20 0.00017 0.00030 0.00041
Cl1 -0.06200 0.01407 -0.00090
Cl2 -0.00019 -0.00109 -0.00215
Cl3 0.00004 0.00045 0.00231
Cl4 -0.00053 -0.00021 -0.00248
I1 0.00048 0.00024 -0.00126
I2 0.00005 0.00019 0.00148
I3 -0.00005 -0.00019 0.00210
I4 0.00377 0.00206 -0.00237
I5 -0.00018 0.00020 -0.00234
I6 0.00065 -0.00026 0.00131
I7 -0.00164 -0.00027 0.00245
I8 0.00082 -0.00270 -0.00156
I9 -0.00005 -0.00002 -0.00177
I10 0.00008 -0.00051 0.00300
I11 -0.00134 0.00006 0.00099
I12 0.00060 -0.00218 -0.00289
I13 0.00064 0.00042 0.00254
I14 0.00322 0.00237 -0.00183
I15 0.00016 0.00071 0.00189
I16 0.00073 -0.00065 0.00244

Cl1 moved by -0.01500 0.00001 0.00002
Au1 0.00085 0.00107 -0.00066
Au2 -0.02655 0.00737 -0.03308
Au3 -0.00010 -0.00042 -0.00036
Au4 -0.00009 -0.00001 0.00014
Au5 -0.00206 0.00066 -0.00037
Au6 -0.00166 0.00109 0.00110
Au7 -0.00013 -0.00025 -0.00072
Au8 -0.00034 0.00006 0.00069
Au9 -0.02420 0.00673 0.03097
Au10 0.00063 0.00129 0.00036
Au11 -0.00012 -0.00059 -0.00048
Au12 0.00014 0.00036 -0.00063
Au13 -0.00122 -0.00199 -0.00162
Au14 0.00018 0.00009 0.00071
Au15 0.00046 0.00043 -0.00039
Au16 0.00002 0.00055 -0.00050
Au17 0.00116 -0.00028 -0.00004
Au18 -0.00105 -0.00244 0.00137
Au19 -0.00021 0.00007 0.00061
Au20 0.00029 0.00028 0.00060
Cl1 0.06149 -0.01500 0.00074
Cl2 -0.00020 -0.00107 -0.00209
Cl3 0.00032 0.00044 0.00198
Cl4 -0.00048 -0.00030 -0.00238
I1 0.00011 0.00018 -0.00123
I2 -0.00060 -0.00014 0.00089
I3 -0.00034 -0.00008 0.00230
I4 -0.00325 -0.00222 -0.00087
I5 -0.00017 0.00032 -0.00216
I6 0.00006 -0.00006 0.00306
I7 0.00130 0.00053 0.00076
I8 -0.00102 0.00226 -0.00269
I9 0.00006 0.00014 -0.00197
I10 -0.00047 -0.00042 0.00149
I11 0.00203 0.00030 0.00242
I12 -0.00115 0.00266 -0.00172
I13 0.00009 0.00028 0.00284
I14 -0.00357 -0.00168 -0.00336
I15 0.00026 0.00084 0.00188
I16 -0.00050 -0.00104 0.00239

Cl1 moved by 0.00004 0.01500 0.00001
Au1 0.00048 0.00223 -0.00160
Au2 -0.00738 0.00566 -0.01020
Au3 -0.00006 -0.00038 -0.00031
Au4 0.00003 0.00001 0.00017
Au5 -0.00133 0.00024 0.00031
Au6 -0.00102 0.00068 0.00033
Au7 0.00000 -0.00029 -0.00061
Au8 -0.00021 -0.00001 0.00066
Au9 -0.00660 0.00579 0.01069
Au10 0.00024 0.00240 0.00126
Au11 -0.00005 -0.00059 -0.00057
Au12 0.00017 0.00038 -0.00065
Au13 0.00091 0.00109 0.00029
Au14 -0.00005 -0.00008 0.00060
Au15 0.00039 0.00033 -0.00026
Au16 -0.00005 0.00053 -0.00046
Au17 0.00092 -0.00044 0.00004
Au18 0.00083 0.00055 -0.00069
Au19 -0.00026 0.00006 0.00067
Au20 0.00020 0.00016 0.00035
Cl1 0.01404 -0.02319 -0.00263
Cl2 -0.00019 -0.00107 -0.00210
Cl3 0.00017 0.00085 0.00230
Cl4 -0.00050 -0.00027 -0.00241
I1 0.00018 0.00014 -0.00134
I2 -0.00014 0.00072 0.00189
I3 -0.00018 0.00035 0.00212
I4 0.00151 0.00041 -0.00170
I5 -0.00015 0.00023 -0.00235
I6 0.00026 -0.00004 0.00250
I7 -0.00029 -0.00225 0.00155
I8 -0.00161 0.00316 -0.00245
I9 0.00004 0.00008 -0.00176
I10 -0.00027 -0.00036 0.00194
I11 0.00001 -0.00229 0.00206
I12 -0.00182 0.00365 -0.00186
I13 0.00038 0.00069 0.00240
I14 0.00099 0.00079 -0.00248
I15 0.00028 0.00073 0.00188
I16 0.00010 -0.00064 0.00242

Cl1 moved by -0.00004 -0.01500 -0.00001
Au1 0.00009 -0.00235 0.00142
Au2 0.00745 -0.00592 0.01078
Au3 -0.00011 -0.00049 -0.00050
Au4 0.00015 0.00001 0.00028
Au5 0.00013 -0.00048 0.00035
Au6 0.00031 -0.00004 0.00025
Au7 0.00001 -0.00040 -0.00064
Au8 -0.00020 -0.00008 0.00062
Au9 0.00730 -0.00571 -0.01003
Au10 -0.00005 -0.00243 -0.00161
Au11 0.00006 -0.00057 -0.00064
Au12 0.00015 0.00036 -0.00063
Au13 -0.00106 -0.00022 -0.00122
Au14 -0.00055 0.00052 0.00001
Au15 0.00042 0.00053 -0.00041
Au16 0.00004 0.00053 -0.00051
Au17 0.00043 0.00011 0.00067
Au18 -0.00102 -0.00076 0.00090
Au19 -0.00018 0.00003 0.00069
Au20 0.00026 0.00041 0.00065
Cl1 -0.01463 0.02228 -0.00159
Cl2 -0.00020 -0.00109 -0.00214
Cl3 0.00018 0.00005 0.00199
Cl4 -0.00052 -0.00024 -0.00245
I1 0.00041 0.00027 -0.00115
I2 -0.00040 -0.00065 0.00052
I3 -0.00021 -0.00063 0.00228
I4 -0.00092 -0.00052 -0.00154
I5 -0.00020 0.00028 -0.00214
I6 0.00046 -0.00028 0.00184
I7 -0.00001 0.00244 0.00182
I8 0.00147 -0.00367 -0.00179
I9 -0.00002 0.00004 -0.00198
I10 -0.00012 -0.00056 0.00252
I11 0.00065 0.00272 0.00151
I12 0.00121 -0.00310 -0.00275
I13 0.00035 -0.00001 0.00300
I14 -0.00141 -0.00015 -0.00271
I15 0.00014 0.00082 0.00190
I16 0.00012 -0.00105 0.00242

Cl1 moved by 0.00394 0.00187 0.01435
Au1 0.00014 -0.00326 0.00119
Au2 0.05200 -0.01604 0.06541
Au3 -0.00015 -0.00051 -0.00085
Au4 -0.00024 -0.00021 -0.00007
Au5 0.00111 -0.00056 0.00055
Au6 -0.00150 0.00045 0.00015
Au7 -0.00011 -0.00007 -0.00095
Au8 -0.00001 -0.00039 0.00034
Au9 -0.03975 0.01419 0.05287
Au10 -0.00012 0.00326 0.00106
Au11 0.00028 -0.00038 -0.00091
Au12 0.00013 0.00045 -0.00110
Au13 0.00236 0.00376 0.00122
Au14 -0.00047 0.00056 0.00046
Au15 0.00046 0.00059 -0.00104
Au16 -0.00002 0.00050 -0.00059
Au17 0.00066 -0.00055 0.00066
Au18 -0.00166 -0.00198 0.00101
Au19 -0.00019 0.00011 0.00060
Au20 0.00014 0.00010 -0.00045
Cl1 -0.01485 -0.00032 -0.12643
Cl2 -0.00014 -0.00109 -0.00160
Cl3 0.00032 0.00066 0.00281
Cl4 -0.00057 -0.00023 -0.00203
I1 0.00011 0.00030 -0.00068
I2 -0.00001 0.00047 0.00255
I3 -0.00036 -0.00052 0.00278
I4 0.00226 0.00134 -0.00309
I5 -0.00012 0.00015 -0.00197
I6 0.00058 -0.00013 0.00312
I7 0.00207 -0.00128 0.00333
I8 -0.00047 0.00055 -0.00350
I9 0.00000 0.00016 -0.00143
I10 -0.00026 -0.00042 0.00340
I11 -0.00265 0.00054 0.00296
I12 0.00013 -0.00089 -0.00371
I13 0.00042 0.00048 0.00329
I14 0.00000 0.00022 -0.00355
I15 0.00022 0.00078 0.00157
I16 0.00027 -0.00079 0.00263

Cl1 moved by -0.00394 -0.00187 -0.01435
Au1 0.00045 0.00313 -0.00134
Au2 -0.05551 0.01724 -0.06905
Au3 -0.00002 -0.00037 0.00003
Au4 0.00041 0.00023 0.00051
Au5 -0.00234 0.00033 0.00011
Au6 0.00079 0.00020 0.00044
Au7 0.00012 -0.00062 -0.00030
Au8 -0.00039 0.00029 0.00093
Au9 0.04255 -0.01479 -0.05400
Au10 0.00031 -0.00330 -0.00138
Au11 -0.00026 -0.00077 -0.00030
Au12 0.00019 0.00029 -0.00019
Au13 -0.00254 -0.00295 -0.00215
Au14 -0.00013 -0.00012 0.00014
Au15 0.00034 0.00027 0.00036
Au16 0.00001 0.00055 -0.00039
Au17 0.00069 0.00022 0.00005
Au18 0.00147 0.00177 -0.00077
Au19 -0.00024 -0.00002 0.00075
Au20 0.00032 0.00048 0.00143
Cl1 0.01585 -0.00141 0.12849
Cl2 -0.00024 -0.00106 -0.00264
Cl3 0.00003 0.00023 0.00148
Cl4 -0.00045 -0.00029 -0.00282
I1 0.00048 0.00011 -0.00181
I2 -0.00052 -0.00038 -0.00012
I3 -0.00003 0.00025 0.00162
I4 -0.00166 -0.00146 -0.00013
I5 -0.00023 0.00037 -0.00251
I6 0.00015 -0.00019 0.00125
I7 -0.00260 0.00160 -0.00022
I8 0.00027 -0.00097 -0.00075
I9 0.00001 -0.00004 -0.00230
I10 -0.00011 -0.00050 0.00111
I11 0.00345 -0.00017 0.00048
I12 -0.00067 0.00135 -0.00090
I13 0.00032 0.00022 0.00211
I14 -0.00044 0.00043 -0.00166
I15 0.00021 0.00077 0.00220
I16 -0.00005 -0.00090 0.00221

Cl2 moved by 0.01500 -0.00001 -0.00002
Au1 0.00012 -0.00009 0.00008
Au2 -0.00014 -0.00005 0.00007
Au3 0.00074 -0.00143 -0.00120
Au4 0.00623 0.00730 0.01033
Au5 -0.00059 -0.00011 0.00037
Au6 -0.00030 0.00032 0.00035
Au7 0.00037 0.00057 -0.00052
Au8 -0.00053 -0.00037 0.00038
Au9 0.00044 0.00002 0.00026
Au10 0.00008 0.00001 -0.00019
Au11 -0.00033 -0.00081 -0.00034
Au12 0.00054 0.00117 -0.00065
Au13 -0.00006 0.00042 -0.00047
Au14 -0.00031 0.00027 0.00025
Au15 0.00675 0.00932 -0.01193
Au16 0.00067 -0.00062 0.00044
Au17 0.00072 -0.00016 0.00031
Au18 -0.00008 -0.00010 0.00002
Au19 0.00203 -0.00028 0.00228
Au20 0.00257 0.00007 -0.00096
Cl1 -0.00028 -0.00045 -0.00194
Cl2 -0.02214 -0.01650 -0.00057
Cl3 0.00022 0.00043 0.00220
Cl4 0.00116 0.00079 -0.00277
I1 0.00072 -0.00091 -0.00112
I2 0.00025 -0.00001 0.00105
I3 0.00068 -0.00031 0.00133
I4 0.00027 0.00001 -0.00162
I5 0.00021 -0.00067 -0.00239
I6 -0.00223 0.00011 0.00258
I7 0.00022 0.00009 0.00201
I8 -0.00013 -0.00022 -0.00206
I9 0.00293 0.00132 -0.00147
I10 0.00002 -0.00051 0.00218
I11 0.00041 0.00031 0.00139
I12 -0.00015 0.00020 -0.00236
I13 -0.00196 0.00060 0.00235
I14 -0.00024 0.00031 -0.00266
I15 0.00089 0.00064 0.00219
I16 0.00025 -0.00068 0.00282

Cl2 moved by -0.01500 0.00001 0.00002
Au1 0.00046 -0.00007 -0.00023
Au2 0.00000 -0.00002 0.00033
Au3 -0.00091 0.00055 0.00038
Au4 -0.00585 -0.00704 -0.00968
Au5 -0.00064 -0.00013 0.00029
Au6 -0.00039 0.00031 0.00025
Au7 -0.00035 -0.00125 -0.00073
Au8 0.00012 0.00028 0.00091
Au9 0.00046 -0.00012 0.00022
Au10 0.00010 -0.00002 -0.00013
Au11 0.00034 -0.00035 -0.00086
Au12 -0.00023 -0.00045 -0.00064
Au13 -0.00009 0.00044 -0.00045
Au14 -0.00030 0.00017 0.00035
Au15 -0.00614 -0.00864 0.01139
Au16 -0.00068 0.00169 -0.00142
Au17 0.00064 -0.00017 0.00039
Au18 -0.00011 -0.00011 0.00021
Au19 -0.00250 0.00037 -0.00096
Au20 -0.00207 0.00052 0.00193
Cl1 -0.00029 -0.00046 -0.00204
Cl2 0.02172 0.01426 -0.00387
Cl3 0.00014 0.00046 0.00209
Cl4 -0.00221 -0.00134 -0.00209
I1 -0.00013 0.00130 -0.00137
I2 -0.00080 0.00006 0.00134
I3 -0.00108 0.00005 0.00310
I4 0.00034 -0.00013 -0.00162
I5 -0.00055 0.00120 -0.00210
I6 0.00297 -0.00047 0.00170
I7 -0.00048 0.00012 0.00143
I8 -0.00006 -0.00021 -0.00217
I9 -0.00284 -0.00116 -0.00227
I10 -0.00041 -0.00041 0.00228
I11 0.00022 0.00011 0.00224
I12 -0.00040 0.00027 -0.00224
I13 0.00268 0.00014 0.00298
I14 -0.00019 0.00034 -0.00253
I15 -0.00047 0.00092 0.00159
I16 -0.00002 -0.00101 0.00203

Cl2 moved by 0.00004 0.01500 0.00001
Au1 0.00031 -0.00015 -0.00015
Au2 -0.00006 -0.00008 0.00023
Au3 -0.00241 0.00054 0.00080
Au4 0.00790 0.02778 0.03353
Au5 -0.00062 -0.00008 0.00031
Au6 -0.00024 0.00044 0.00037
Au7 0.00093 0.00154 0.00004
Au8 -0.00032 -0.00054 0.00029
Au9 0.00045 0.00013 0.00027
Au10 0.00006 -0.00001 -0.00011
Au11 -0.00014 -0.00107 -0.00024
Au12 0.00103 0.00190 -0.00131
Au13 -0.00004 0.00041 -0.00049
Au14 -0.00033 0.00041 0.00023
Au15 0.00911 0.02865 -0.03432
Au16 -0.00259 0.00171 -0.00188
Au17 0.00080 -0.00004 0.00035
Au18 -0.00009 -0.00007 0.00002
Au19 0.00086 -0.00068 0.00130
Au20 0.00137 -0.00032 0.00000
Cl1 -0.00030 -0.00044 -0.00201
Cl2 -0.01574 -0.06701 -0.00223
Cl3 0.00018 0.00047 0.00216
Cl4 0.00056 0.00038 -0.00280
I1 -0.00145 0.00294 -0.00196
I2 -0.00025 0.00009 0.00136
I3 -0.00044 0.00021 0.00256
I4 0.00030 0.00010 -0.00142
I5 -0.00179 0.00309 -0.00152
I6 0.00039 -0.00176 0.00315
I7 -0.00019 0.00035 0.00162
I8 -0.00005 -0.00024 -0.00224
I9 0.00201 0.00073 -0.00128
I10 -0.00043 0.00021 0.00222
I11 0.00044 0.00051 0.00092
I12 -0.00031 0.00018 -0.00226
I13 0.00067 -0.00101 0.00171
I14 -0.00019 0.00029 -0.00254
I15 0.00027 0.00076 0.00181
I16 0.00034 -0.00031 0.00350

Cl2 moved by -0.00004 -0.01500 -0.00001
Au1 0.00027 -0.00001 0.00000
Au2 -0.00008 0.00001 0.00017
Au3 0.00226 -0.00142 -0.00161
Au4 -0.00806 -0.02851 -0.03498
Au5 -0.00060 -0.00016 0.00035
Au6 -0.00046 0.00019 0.00022
Au7 -0.00093 -0.00225 -0.00130
Au8 -0.00008 0.00045 0.00100
Au9 0.00045 -0.00024 0.00020
Au10 0.00012 0.00001 -0.00020
Au11 0.00015 -0.00009 -0.00096
Au12 -0.00071 -0.00115 0.00002
Au13 -0.00010 0.00046 -0.00044
Au14 -0.00028 0.00003 0.00037
Au15 -0.00789 -0.02703 0.03182
Au16 0.00257 -0.00065 0.00090
Au17 0.00056 -0.00028 0.00035
Au18 -0.00011 -0.00014 0.00021
Au19 -0.00128 0.00076 0.00007
Au20 -0.00092 0.00090 0.00102
Cl1 -0.00028 -0.00046 -0.00197
Cl2 0.01527 0.06485 0.00210
Cl3 0.00017 0.00041 0.00213
Cl4 -0.00158 -0.00089 -0.00207
I1 0.00208 -0.00260 -0.00053
I2 -0.00029 -0.00003 0.00103
I3 0.00006 -0.00047 0.00183
I4 0.00031 -0.00023 -0.00182
I5 0.00141 -0.00251 -0.00297
I6 0.00028 0.00137 0.00097
I7 -0.00009 -0.00014 0.00179
I8 -0.00015 -0.00019 -0.00200
I9 -0.00199 -0.00061 -0.00247
I10 0.00003 -0.00113 0.00224
I11 0.00019 -0.00011 0.00273
I12 -0.00024 0.00028 -0.00235
I13 0.00012 0.00178 0.00346
I14 -0.00025 0.00036 -0.00265
I15 0.00015 0.00079 0.00197
I16 -0.00010 -0.00136 0.00137

Cl2 moved by 0.00394 0.00187 0.01435
Au1 0.00047 -0.00009 -0.00101
Au2 -0.00018 -0.00005 -0.00056
Au3 -0.00284 0.00136 0.00074
Au4 0.01783 0.05306 0.06614
Au5 -0.00072 -0.00007 -0.00016
Au6 -0.00061 0.00027 -0.00002
Au7 0.00063 0.00173 -0.00056
Au8 -0.00053 -0.00017 0.00075
Au9 0.00066 -0.00038 -0.00007
Au10 0.00012 -0.00002 -0.00029
Au11 0.00019 -0.00063 -0.00025
Au12 0.00005 -0.00064 -0.00075
Au13 -0.00005 0.00045 -0.00059
Au14 -0.00052 0.00056 -0.00001
Au15 -0.01299 -0.04065 0.04970
Au16 0.00261 -0.00182 0.00085
Au17 0.00099 -0.00002 0.00006
Au18 0.00001 -0.00013 -0.00036
Au19 0.00388 -0.00018 0.00256
Au20 -0.00230 0.00023 0.00121
Cl1 -0.00032 -0.00043 -0.00145
Cl2 -0.00633 -0.01446 -0.12634
Cl3 0.00015 0.00045 0.00190
Cl4 0.00037 0.00043 -0.00382
I1 -0.00032 0.00089 -0.00226
I2 -0.00066 0.00023 0.00196
I3 -0.00049 0.00004 0.00341
I4 0.00037 0.00015 -0.00099
I5 0.00027 -0.00030 -0.00303
I6 0.00031 0.00208 0.00377
I7 -0.00017 0.00015 0.00242
I8 -0.00009 -0.00025 -0.00177
I9 0.00034 0.00013 -0.00288
I10 -0.00019 -0.00038 0.00243
I11 0.00028 0.00036 0.00267
I12 -0.00033 0.00024 -0.00183
I13 -0.00107 -0.00223 0.00376
I14 -0.00026 0.00033 -0.00231
I15 0.00109 0.00034 0.00306
I16 0.00034 -0.00058 0.00394

Cl2 moved by -0.00394 -0.00187 -0.01435
Au1 0.00011 -0.00006 0.00083
Au2 0.00004 -0.00002 0.00094
Au3 0.00269 -0.00223 -0.00153
Au4 -0.01854 -0.05657 -0.06974
Au5 -0.00051 -0.00017 0.00081
Au6 -0.00009 0.00036 0.00061
Au7 -0.00063 -0.00244 -0.00069
Au8 0.00013 0.00008 0.00054
Au9 0.00025 0.00027 0.00054
Au10 0.00007 0.00001 -0.00002
Au11 -0.00017 -0.00053 -0.00096
Au12 0.00027 0.00135 -0.00053
Au13 -0.00010 0.00042 -0.00033
Au14 -0.00009 -0.00012 0.00060
Au15 0.01453 0.04324 -0.05179
Au16 -0.00263 0.00291 -0.00182
Au17 0.00037 -0.00030 0.00064
Au18 -0.00020 -0.00008 0.00057
Au19 -0.00439 0.00027 -0.00123
Au20 0.00277 0.00035 -0.00018
Cl1 -0.00026 -0.00047 -0.00252
Cl2 0.00616 0.01420 0.12797
Cl3 0.00020 0.00043 0.00238
Cl4 -0.00139 -0.00096 -0.00104
I1 0.00091 -0.00047 -0.00024
I2 0.00011 -0.00018 0.00042
I3 0.00010 -0.00031 0.00101
I4 0.00023 -0.00027 -0.00224
I5 -0.00061 0.00081 -0.00147
I6 0.00036 -0.00267 0.00026
I7 -0.00010 0.00006 0.00103
I8 -0.00011 -0.00017 -0.00246
I9 -0.00033 -0.00001 -0.00088
I10 -0.00021 -0.00054 0.00203
I11 0.00035 0.00005 0.00097
I12 -0.00022 0.00022 -0.00276
I13 0.00188 0.00309 0.00147
I14 -0.00017 0.00032 -0.00287
I15 -0.00068 0.00121 0.00071
I16 -0.00010 -0.00108 0.00096

Cl3 moved by 0.01500 -0.00001 -0.00002
Au1 -0.00028 -0.00132 0.00054
Au2 -0.00061 -0.00137 -0.00032
Au3 0.00010 -0.00043 -0.00054
Au4 0.00007 0.00000 0.00026
Au5 -0.00108 -0.00002 0.00070
Au6 0.00104 -0.00051 -0.00046
Au7 0.00017 -0.00048 -0.00051
Au8 -0.00014 -0.00004 0.00064
Au9 0.00161 0.00243 0.00141
Au10 0.02792 -0.00743 0.03471
Au11 0.00003 -0.00059 -0.00067
Au12 0.00028 0.00024 -0.00070
Au13 0.02644 -0.00756 -0.03320
Au14 0.00074 0.00275 -0.00109
Au15 0.00039 0.00042 -0.00030
Au16 0.00020 0.00054 -0.00041
Au17 0.00223 -0.00098 0.00106
Au18 -0.00058 0.00005 -0.00027
Au19 -0.00022 0.00003 0.00072
Au20 0.00018 0.00031 0.00040
Cl1 -0.00043 -0.00046 -0.00180
Cl2 -0.00015 -0.00107 -0.00215
Cl3 -0.06562 0.01625 -0.00019
Cl4 -0.00046 -0.00029 -0.00251
I1 0.00096 -0.00007 0.00001
I2 -0.00031 -0.00001 0.00125
I3 0.00065 -0.00224 0.00157
I4 -0.00132 -0.00023 -0.00235
I5 0.00063 0.00001 -0.00372
I6 0.00037 -0.00018 0.00209
I7 0.00060 -0.00216 0.00229
I8 -0.00158 -0.00058 -0.00109
I9 0.00032 0.00021 -0.00160
I10 -0.00007 -0.00046 0.00217
I11 0.00367 0.00230 0.00113
I12 -0.00019 0.00019 -0.00240
I13 0.00035 0.00041 0.00265
I14 0.00041 0.00052 -0.00258
I15 0.00028 0.00072 0.00201
I16 0.00341 0.00111 0.00325

Cl3 moved by -0.01500 0.00001 0.00002
Au1 0.00086 0.00118 -0.00071
Au2 0.00047 0.00127 0.00071
Au3 -0.00028 -0.00044 -0.00026
Au4 0.00011 0.00002 0.00018
Au5 -0.00015 -0.00022 -0.00003
Au6 -0.00175 0.00115 0.00106
Au7 -0.00016 -0.00022 -0.00073
Au8 -0.00026 -0.00005 0.00064
Au9 -0.00070 -0.00252 -0.00093
Au10 -0.02702 0.00707 -0.03318
Au11 -0.00003 -0.00057 -0.00054
Au12 0.00004 0.00050 -0.00058
Au13 -0.02725 0.00879 0.03407
Au14 -0.00135 -0.00232 0.00169
Au15 0.00042 0.00044 -0.00036
Au16 -0.00020 0.00052 -0.00057
Au17 -0.00087 0.00065 -0.00035
Au18 0.00039 -0.00026 0.00050
Au19 -0.00021 0.00006 0.00063
Au20 0.00029 0.00027 0.00060
Cl1 -0.00015 -0.00045 -0.00218
Cl2 -0.00023 -0.00108 -0.00208
Cl3 0.06592 -0.01540 0.00049
Cl4 -0.00055 -0.00023 -0.00234
I1 -0.00039 0.00050 -0.00255
I2 -0.00023 0.00007 0.00113
I3 -0.00103 0.00196 0.00284
I4 0.00186 0.00017 -0.00067
I5 -0.00096 0.00050 -0.00083
I6 0.00035 -0.00014 0.00224
I7 -0.00086 0.00238 0.00115
I8 0.00146 0.00010 -0.00293
I9 -0.00030 -0.00008 -0.00213
I10 -0.00032 -0.00046 0.00229
I11 -0.00296 -0.00185 0.00248
I12 -0.00036 0.00028 -0.00221
I13 0.00039 0.00029 0.00273
I14 -0.00085 0.00013 -0.00261
I15 0.00014 0.00083 0.00177
I16 -0.00327 -0.00283 0.00159

Cl3 moved by 0.00004 0.01500 0.00001
Au1 0.00040 0.00239 -0.00165
Au2 0.00010 0.00238 0.00161
Au3 -0.00016 -0.00044 -0.00035
Au4 0.00007 -0.00001 0.00023
Au5 -0.00037 -0.00042 0.00003
Au6 -0.00105 0.00070 0.00033
Au7 -0.00001 -0.00029 -0.00062
Au8 -0.00022 -0.00004 0.00065
Au9 0.00145 0.00064 0.00102
Au10 -0.00740 0.00579 -0.01071
Au11 0.00000 -0.00057 -0.00053
Au12 0.00016 0.00041 -0.00062
Au13 -0.00803 0.00654 0.01096
Au14 0.00077 0.00093 -0.00061
Au15 0.00039 0.00043 -0.00035
Au16 -0.00007 0.00053 -0.00055
Au17 -0.00011 0.00020 0.00031
Au18 0.00017 -0.00043 0.00037
Au19 -0.00022 0.00000 0.00065
Au20 0.00021 0.00019 0.00035
Cl1 -0.00028 -0.00006 -0.00181
Cl2 -0.00020 -0.00105 -0.00211
Cl3 0.01581 -0.02217 0.00037
Cl4 -0.00051 -0.00020 -0.00238
I1 0.00006 0.00037 -0.00174
I2 -0.00024 0.00005 0.00129
I3 -0.00161 0.00281 0.00277
I4 -0.00018 -0.00253 -0.00116
I5 -0.00041 0.00037 -0.00173
I6 0.00038 -0.00018 0.00209
I7 -0.00156 0.00336 0.00137
I8 -0.00019 -0.00274 -0.00222
I9 0.00014 0.00071 -0.00132
I10 -0.00026 -0.00047 0.00220
I11 0.00154 0.00070 0.00169
I12 -0.00021 0.00079 -0.00243
I13 0.00038 0.00036 0.00271
I14 -0.00022 0.00054 -0.00259
I15 0.00017 0.00079 0.00193
I16 0.00130 -0.00039 0.00255

Cl3 moved by -0.00004 -0.01500 -0.00001
Au1 0.00019 -0.00258 0.00153
Au2 -0.00025 -0.00243 -0.00118
Au3 -0.00001 -0.00043 -0.00045
Au4 0.00011 0.00003 0.00021
Au5 -0.00085 0.00018 0.00063
Au6 0.00037 -0.00007 0.00027
Au7 0.00002 -0.00041 -0.00062
Au8 -0.00019 -0.00005 0.00064
Au9 -0.00053 -0.00075 -0.00053
Au10 0.00735 -0.00560 0.01018
Au11 0.00001 -0.00059 -0.00068
Au12 0.00016 0.00032 -0.00066
Au13 0.00809 -0.00587 -0.01204
Au14 -0.00138 -0.00049 0.00122
Au15 0.00041 0.00043 -0.00031
Au16 0.00006 0.00053 -0.00043
Au17 0.00145 -0.00052 0.00040
Au18 -0.00036 0.00022 -0.00015
Au19 -0.00021 0.00009 0.00070
Au20 0.00026 0.00039 0.00065
Cl1 -0.00029 -0.00086 -0.00217
Cl2 -0.00018 -0.00111 -0.00213
Cl3 -0.01541 0.02307 0.00415
Cl4 -0.00050 -0.00031 -0.00248
I1 0.00053 0.00004 -0.00077
I2 -0.00030 0.00000 0.00109
I3 0.00128 -0.00315 0.00162
I4 0.00074 0.00239 -0.00202
I5 0.00006 0.00015 -0.00278
I6 0.00035 -0.00014 0.00224
I7 0.00124 -0.00308 0.00206
I8 0.00003 0.00233 -0.00197
I9 -0.00013 -0.00061 -0.00244
I10 -0.00013 -0.00045 0.00226
I11 -0.00090 -0.00030 0.00193
I12 -0.00034 -0.00031 -0.00218
I13 0.00036 0.00034 0.00267
I14 -0.00021 0.00011 -0.00260
I15 0.00025 0.00076 0.00185
I16 -0.00109 -0.00128 0.00228

Cl3 moved by 0.00394 0.00187 0.01435
Au1 0.00026 -0.00340 0.00109
Au2 -0.00025 0.00322 0.00137
Au3 0.00031 -0.00021 -0.00077
Au4 0.00007 0.00003 0.00016
Au5 -0.00064 -0.00047 0.00062
Au6 -0.00147 0.00042 0.00011
Au7 -0.00015 -0.00003 -0.00095
Au8 -0.00023 -0.00001 0.00016
Au9 0.00292 0.00339 0.00192
Au10 0.05724 -0.01696 0.07063
Au11 -0.00004 -0.00069 -0.00105
Au12 0.00033 0.00002 -0.00094
Au13 -0.04340 0.01635 0.05436
Au14 -0.00201 -0.00178 0.00116
Au15 0.00040 0.00040 -0.00038
Au16 -0.00027 0.00031 -0.00080
Au17 0.00245 -0.00066 0.00052
Au18 -0.00027 0.00022 0.00025
Au19 -0.00010 0.00022 0.00024
Au20 0.00019 0.00013 -0.00036
Cl1 -0.00016 -0.00026 -0.00131
Cl2 -0.00013 -0.00106 -0.00238
Cl3 -0.01645 0.00040 -0.13140
Cl4 -0.00058 -0.00041 -0.00200
I1 0.00068 -0.00003 0.00046
I2 -0.00030 0.00009 0.00159
I3 0.00020 -0.00102 0.00087
I4 -0.00297 0.00038 -0.00019
I5 -0.00036 0.00038 -0.00094
I6 0.00042 -0.00027 0.00243
I7 -0.00055 0.00089 0.00042
I8 0.00233 -0.00159 -0.00023
I9 0.00018 0.00041 -0.00079
I10 -0.00028 -0.00040 0.00262
I11 0.00218 0.00161 0.00044
I12 -0.00051 -0.00022 -0.00159
I13 0.00031 0.00039 0.00304
I14 -0.00006 0.00040 -0.00236
I15 0.00035 0.00075 0.00241
I16 0.00035 -0.00094 0.00156

Cl3 moved by -0.00394 -0.00187 -0.01435
Au1 0.00031 0.00323 -0.00126
Au2 0.00010 -0.00326 -0.00097
Au3 -0.00049 -0.00067 -0.00002
Au4 0.00011 -0.00001 0.00028
Au5 -0.00059 0.00023 0.00004
Au6 0.00080 0.00021 0.00048
Au7 0.00016 -0.00067 -0.00029
Au8 -0.00018 -0.00008 0.00114
Au9 -0.00198 -0.00343 -0.00143
Au10 -0.05359 0.01570 -0.06683
Au11 0.00005 -0.00047 -0.00015
Au12 -0.00001 0.00072 -0.00033
Au13 0.04134 -0.01496 -0.05370
Au14 0.00140 0.00221 -0.00058
Au15 0.00041 0.00046 -0.00029
Au16 0.00027 0.00075 -0.00016
Au17 -0.00108 0.00032 0.00018
Au18 0.00008 -0.00043 -0.00002
Au19 -0.00033 -0.00014 0.00112
Au20 0.00028 0.00045 0.00139
Cl1 -0.00041 -0.00065 -0.00267
Cl2 -0.00026 -0.00110 -0.00185
Cl3 0.01513 0.00124 0.12961
Cl4 -0.00043 -0.00010 -0.00288
I1 -0.00012 0.00046 -0.00302
I2 -0.00024 -0.00003 0.00078
I3 -0.00058 0.00075 0.00353
I4 0.00339 -0.00045 -0.00287
I5 0.00002 0.00013 -0.00359
I6 0.00030 -0.00004 0.00189
I7 0.00029 -0.00069 0.00301
I8 -0.00226 0.00106 -0.00369
I9 -0.00018 -0.00032 -0.00300
I10 -0.00011 -0.00052 0.00184
I11 -0.00154 -0.00119 0.00316
I12 -0.00004 0.00069 -0.00302
I13 0.00043 0.00031 0.00234
I14 -0.00038 0.00025 -0.00283
I15 0.00007 0.00080 0.00137
I16 -0.00013 -0.00074 0.00329

Cl4 moved by 0.01500 -0.00001 -0.00002
Au1 0.00035 -0.00004 -0.00013
Au2 -0.00003 -0.00005 0.00017
Au3 0.00230 -0.00066 0.00102
Au4 0.00232 -0.00033 -0.00139
Au5 -0.00074 -0.00007 0.00047
Au6 -0.00051 0.00031 0.00019
Au7 0.00079 -0.00158 -0.00165
Au8 0.00634 0.00882 0.01233
Au9 0.00051 -0.00008 0.00035
Au10 0.00011 -0.00001 -0.00011
Au11 0.00038 0.00017 -0.00061
Au12 -0.00018 0.00015 -0.00089
Au13 -0.00009 0.00045 -0.00043
Au14 -0.00028 0.00026 0.00030
Au15 0.00009 0.00009 -0.00007
Au16 0.00034 0.00139 -0.00056
Au17 0.00069 -0.00015 0.00038
Au18 -0.00012 -0.00003 0.00008
Au19 0.00574 0.00745 -0.00951
Au20 0.00107 -0.00067 0.00129
Cl1 -0.00032 -0.00044 -0.00205
Cl2 0.00151 0.00001 -0.00180
Cl3 0.00022 0.00044 0.00206
Cl4 -0.02292 -0.01512 -0.00367
I1 0.00338 0.00149 -0.00174
I2 0.00028 -0.00002 0.00132
I3 -0.00010 0.00006 0.00277
I4 0.00037 -0.00003 -0.00157
I5 0.00022 -0.00097 -0.00209
I6 0.00105 -0.00028 0.00189
I7 0.00047 -0.00002 0.00113
I8 -0.00009 -0.00015 -0.00210
I9 0.00046 -0.00116 -0.00200
I10 -0.00259 -0.00027 0.00246
I11 0.00110 0.00006 0.00260
I12 -0.00031 0.00020 -0.00222
I13 0.00059 0.00029 0.00275
I14 -0.00012 0.00029 -0.00265
I15 -0.00235 0.00112 0.00135
I16 0.00006 -0.00089 0.00234

Cl4 moved by -0.01500 0.00001 0.00002
Au1 0.00023 -0.00011 -0.00003
Au2 -0.00011 -0.00003 0.00022
Au3 -0.00250 -0.00022 -0.00186
Au4 -0.00211 0.00036 0.00180
Au5 -0.00048 -0.00017 0.00020
Au6 -0.00018 0.00032 0.00040
Au7 -0.00078 0.00087 0.00039
Au8 -0.00655 -0.00874 -0.01093
Au9 0.00040 -0.00003 0.00013
Au10 0.00008 0.00001 -0.00021
Au11 -0.00037 -0.00131 -0.00061
Au12 0.00049 0.00059 -0.00038
Au13 -0.00005 0.00041 -0.00049
Au14 -0.00033 0.00017 0.00030
Au15 0.00072 0.00077 -0.00059
Au16 -0.00035 -0.00035 -0.00042
Au17 0.00066 -0.00018 0.00033
Au18 -0.00007 -0.00017 0.00014
Au19 -0.00638 -0.00760 0.01107
Au20 -0.00060 0.00126 -0.00030
Cl1 -0.00026 -0.00047 -0.00193
Cl2 -0.00186 -0.00213 -0.00244
Cl3 0.00013 0.00045 0.00224
Cl4 0.02196 0.01470 -0.00138
I1 -0.00286 -0.00113 -0.00075
I2 -0.00081 0.00007 0.00107
I3 -0.00028 -0.00032 0.00165
I4 0.00024 -0.00009 -0.00167
I5 -0.00059 0.00147 -0.00240
I6 -0.00033 -0.00004 0.00244
I7 -0.00075 0.00024 0.00231
I8 -0.00011 -0.00027 -0.00214
I9 -0.00044 0.00130 -0.00174
I10 0.00222 -0.00070 0.00195
I11 -0.00046 0.00034 0.00104
I12 -0.00024 0.00027 -0.00238
I13 0.00015 0.00040 0.00264
I14 -0.00032 0.00036 -0.00254
I15 0.00275 0.00048 0.00238
I16 0.00017 -0.00080 0.00250

Cl4 moved by 0.00004 0.01500 0.00001
Au1 0.00044 0.00011 -0.00009
Au2 -0.00009 -0.00002 0.00018
Au3 0.00111 -0.00103 0.00010
Au4 0.00117 -0.00069 -0.00041
Au5 -0.00061 -0.00017 0.00033
Au6 -0.00031 0.00023 0.00038
Au7 -0.00272 0.00087 0.00082
Au8 0.00816 0.02608 0.03185
Au9 0.00044 -0.00004 0.00026
Au10 0.00012 0.00001 -0.00007
Au11 0.00081 0.00071 0.00007
Au12 0.00007 -0.00014 -0.00102
Au13 -0.00010 0.00047 -0.00042
Au14 -0.00031 0.00021 0.00040
Au15 0.00031 -0.00006 0.00002
Au16 0.00083 0.00233 -0.00120
Au17 0.00071 -0.00019 0.00030
Au18 -0.00010 0.00011 0.00007
Au19 0.00832 0.02903 -0.03519
Au20 -0.00214 0.00120 -0.00071
Cl1 -0.00025 -0.00047 -0.00197
Cl2 0.00088 -0.00044 -0.00177
Cl3 0.00015 0.00050 0.00199
Cl4 -0.01552 -0.06587 0.00227
I1 0.00246 0.00095 -0.00185
I2 -0.00022 0.00008 0.00105
I3 -0.00001 0.00047 0.00345
I4 0.00032 0.00005 -0.00178
I5 -0.00224 0.00386 -0.00310
I6 0.00046 -0.00015 0.00224
I7 -0.00026 0.00041 0.00184
I8 -0.00007 -0.00003 -0.00190
I9 -0.00199 0.00316 -0.00109
I10 0.00000 -0.00213 0.00282
I11 0.00007 0.00058 0.00146
I12 -0.00029 0.00020 -0.00238
I13 0.00013 0.00102 0.00273
I14 -0.00026 0.00027 -0.00258
I15 0.00035 -0.00060 0.00049
I16 0.00017 -0.00087 0.00238

Cl4 moved by -0.00004 -0.01500 -0.00001
Au1 0.00015 -0.00026 -0.00007
Au2 -0.00006 -0.00006 0.00022
Au3 -0.00125 0.00017 -0.00089
Au4 -0.00100 0.00071 0.00087
Au5 -0.00061 -0.00007 0.00033
Au6 -0.00038 0.00040 0.00021
Au7 0.00274 -0.00157 -0.00207
Au8 -0.00896 -0.02688 -0.03231
Au9 0.00046 -0.00007 0.00022
Au10 0.00006 -0.00002 -0.00025
Au11 -0.00080 -0.00188 -0.00129
Au12 0.00025 0.00087 -0.00026
Au13 -0.00004 0.00039 -0.00051
Au14 -0.00030 0.00022 0.00020
Au15 0.00049 0.00092 -0.00068
Au16 -0.00083 -0.00126 0.00022
Au17 0.00064 -0.00014 0.00040
Au18 -0.00009 -0.00031 0.00016
Au19 -0.00840 -0.02817 0.03462
Au20 0.00259 -0.00062 0.00171
Cl1 -0.00033 -0.00044 -0.00201
Cl2 -0.00126 -0.00172 -0.00248
Cl3 0.00020 0.00039 0.00231
Cl4 0.01454 0.06528 -0.00307
I1 -0.00188 -0.00054 -0.00065
I2 -0.00033 -0.00003 0.00133
I3 -0.00036 -0.00072 0.00100
I4 0.00028 -0.00017 -0.00146
I5 0.00193 -0.00343 -0.00139
I6 0.00027 -0.00017 0.00209
I7 -0.00001 -0.00020 0.00158
I8 -0.00012 -0.00040 -0.00234
I9 0.00197 -0.00297 -0.00265
I10 -0.00045 0.00114 0.00142
I11 0.00056 -0.00016 0.00215
I12 -0.00026 0.00027 -0.00222
I13 0.00061 -0.00032 0.00265
I14 -0.00018 0.00038 -0.00261
I15 0.00012 0.00223 0.00307
I16 0.00006 -0.00082 0.00245

Cl4 moved by 0.00394 0.00187 0.01435
Au1 0.00065 0.00014 -0.00046
Au2 0.00000 -0.00006 -0.00026
Au3 0.00402 -0.00063 0.00113
Au4 -0.00254 -0.00008 0.00114
Au5 -0.00044 -0.00028 -0.00046
Au6 -0.00073 0.00041 -0.00065
Au7 -0.00313 0.00182 0.00072
Au8 0.01897 0.05064 0.06405
Au9 0.00045 -0.00005 -0.00018
Au10 -0.00005 0.00005 -0.00048
Au11 0.00047 0.00110 -0.00056
Au12 -0.00023 0.00018 -0.00047
Au13 0.00014 0.00032 -0.00076
Au14 -0.00033 0.00023 0.00018
Au15 0.00053 0.00026 0.00001
Au16 -0.00016 -0.00064 -0.00057
Au17 0.00071 -0.00016 0.00026
Au18 -0.00030 0.00024 -0.00020
Au19 -0.01320 -0.04345 0.05420
Au20 0.00285 -0.00170 0.00178
Cl1 -0.00034 -0.00044 -0.00159
Cl2 0.00006 -0.00106 -0.00326
Cl3 0.00010 0.00050 0.00256
Cl4 -0.00933 -0.00901 -0.12687
I1 0.00205 0.00095 -0.00270
I2 0.00035 -0.00018 0.00196
I3 -0.00006 0.00029 0.00402
I4 0.00038 -0.00021 -0.00104
I5 -0.00098 0.00114 -0.00345
I6 -0.00011 0.00017 0.00310
I7 -0.00025 0.00033 0.00259
I8 -0.00004 -0.00004 -0.00151
I9 0.00048 -0.00063 -0.00285
I10 -0.00002 0.00159 0.00329
I11 0.00099 0.00000 0.00327
I12 -0.00027 0.00021 -0.00199
I13 0.00040 0.00039 0.00295
I14 -0.00018 0.00033 -0.00218
I15 -0.00111 -0.00184 0.00314
I16 0.00020 -0.00083 0.00214

Cl4 moved by -0.00394 -0.00187 -0.01435
Au1 -0.00005 -0.00029 0.00029
Au2 -0.00014 -0.00001 0.00065
Au3 -0.00425 -0.00025 -0.00195
Au4 0.00272 0.00011 -0.00068
Au5 -0.00078 0.00003 0.00110
Au6 0.00003 0.00022 0.00121
Au7 0.00316 -0.00252 -0.00194
Au8 -0.02043 -0.05410 -0.06662
Au9 0.00045 -0.00005 0.00065
Au10 0.00023 -0.00005 0.00016
Au11 -0.00047 -0.00227 -0.00065
Au12 0.00055 0.00055 -0.00080
Au13 -0.00027 0.00055 -0.00017
Au14 -0.00027 0.00020 0.00041
Au15 0.00028 0.00059 -0.00067
Au16 0.00015 0.00167 -0.00040
Au17 0.00063 -0.00017 0.00044
Au18 0.00011 -0.00044 0.00042
Au19 0.01350 0.04544 -0.05449
Au20 -0.00241 0.00231 -0.00077
Cl1 -0.00024 -0.00047 -0.00237
Cl2 -0.00044 -0.00109 -0.00100
Cl3 0.00025 0.00039 0.00174
Cl4 0.00866 0.01003 0.12787
I1 -0.00146 -0.00054 0.00022
I2 -0.00090 0.00024 0.00042
I3 -0.00032 -0.00053 0.00044
I4 0.00023 0.00009 -0.00218
I5 0.00061 -0.00061 -0.00105
I6 0.00084 -0.00049 0.00123
I7 -0.00002 -0.00011 0.00086
I8 -0.00016 -0.00039 -0.00273
I9 -0.00046 0.00074 -0.00090
I10 -0.00044 -0.00278 0.00087
I11 -0.00032 0.00040 0.00040
I12 -0.00028 0.00026 -0.00261
I13 0.00033 0.00030 0.00244
I14 -0.00025 0.00032 -0.00300
I15 0.00160 0.00357 0.00047
I16 0.00003 -0.00085 0.00269

I1 moved by 0.01500 -0.00001 -0.00002
Au1 0.00031 -0.00008 -0.00009
Au2 -0.00007 0.00023 0.00019
Au3 0.00286 0.00655 -0.01158
Au4 0.00098 -0.00071 0.00127
Au5 -0.00062 -0.00014 0.00046
Au6 -0.00040 0.00034 0.00010
Au7 0.00243 -0.00064 0.00113
Au8 0.00193 -0.00073 -0.00139
Au9 0.00032 0.00002 0.00032
Au10 0.00016 -0.00009 0.00013
Au11 0.00065 -0.00175 -0.00179
Au12 0.00529 0.01155 0.01423
Au13 -0.00010 0.00042 -0.00007
Au14 -0.00035 0.00013 0.00019
Au15 0.00073 0.00125 -0.00037
Au16 -0.00043 0.00038 -0.00065
Au17 0.00069 -0.00005 0.00033
Au18 -0.00005 -0.00004 0.00011
Au19 -0.00058 -0.00016 0.00093
Au20 0.00048 0.00112 0.00049
Cl1 -0.00011 -0.00057 -0.00222
Cl2 0.00023 -0.00283 -0.00264
Cl3 0.00086 0.00020 0.00241
Cl4 0.00266 0.00194 -0.00172
I1 -0.02441 -0.01853 -0.00402
I2 -0.00199 0.00044 0.00030
I3 -0.00027 -0.00013 0.00217
I4 0.00026 -0.00006 -0.00167
I5 0.00397 0.00237 -0.00291
I6 0.00125 -0.00021 0.00290
I7 0.00021 0.00145 0.00348
I8 -0.00009 -0.00017 -0.00205
I9 0.00072 -0.00243 -0.00140
I10 0.00081 -0.00068 0.00120
I11 0.00263 -0.00054 -0.00004
I12 -0.00030 0.00035 -0.00231
I13 -0.00121 0.00077 0.00359
I14 -0.00029 0.00031 -0.00251
I15 0.00043 0.00061 0.00191
I16 0.00041 0.00008 0.00160

I1 moved by -0.01500 0.00001 0.00002
Au1 0.00027 -0.00008 -0.00006
Au2 -0.00007 -0.00030 0.00021
Au3 -0.00326 -0.00768 0.01102
Au4 -0.00080 0.00073 -0.00084
Au5 -0.00059 -0.00010 0.00020
Au6 -0.00030 0.00029 0.00050
Au7 -0.00246 -0.00006 -0.00242
Au8 -0.00230 0.00063 0.00263
Au9 0.00060 -0.00013 0.00017
Au10 0.00003 0.00008 -0.00044
Au11 -0.00065 0.00058 0.00057
Au12 -0.00471 -0.01067 -0.01543
Au13 -0.00005 0.00045 -0.00085
Au14 -0.00026 0.00030 0.00040
Au15 0.00008 -0.00038 -0.00030
Au16 0.00042 0.00068 -0.00032
Au17 0.00066 -0.00028 0.00037
Au18 -0.00015 -0.00017 0.00011
Au19 0.00015 0.00025 0.00043
Au20 -0.00002 -0.00057 0.00051
Cl1 -0.00047 -0.00034 -0.00175
Cl2 -0.00061 0.00070 -0.00159
Cl3 -0.00049 0.00068 0.00189
Cl4 -0.00358 -0.00238 -0.00313
I1 0.02506 0.01905 0.00118
I2 0.00143 -0.00036 0.00207
I3 -0.00012 -0.00014 0.00223
I4 0.00034 -0.00006 -0.00156
I5 -0.00443 -0.00193 -0.00157
I6 -0.00053 -0.00011 0.00142
I7 -0.00049 -0.00123 -0.00001
I8 -0.00010 -0.00026 -0.00218
I9 -0.00072 0.00253 -0.00233
I10 -0.00120 -0.00025 0.00324
I11 -0.00205 0.00097 0.00370
I12 -0.00025 0.00012 -0.00229
I13 0.00196 -0.00009 0.00179
I14 -0.00014 0.00034 -0.00268
I15 -0.00001 0.00094 0.00187
I16 -0.00018 -0.00178 0.00326

I1 moved by 0.00004 0.01500 0.00001
Au1 0.00028 -0.00013 -0.00010
Au2 -0.00004 0.00033 0.00052
Au3 0.00730 0.02598 -0.04037
Au4 -0.00216 0.00043 -0.00126
Au5 -0.00046 0.00015 0.00065
Au6 -0.00035 0.00030 0.00033
Au7 0.00127 -0.00114 -0.00004
Au8 0.00084 -0.00097 -0.00007
Au9 0.00045 -0.00019 0.00030
Au10 0.00009 -0.00002 -0.00022
Au11 -0.00275 0.00055 0.00115
Au12 0.01066 0.02860 0.03644
Au13 -0.00010 0.00040 -0.00056
Au14 -0.00024 0.00035 0.00016
Au15 0.00102 0.00173 0.00022
Au16 -0.00014 0.00024 -0.00076
Au17 0.00069 -0.00007 0.00017
Au18 -0.00011 -0.00014 0.00025
Au19 -0.00019 -0.00028 0.00085
Au20 0.00114 0.00217 -0.00007
Cl1 -0.00025 -0.00052 -0.00189
Cl2 -0.00131 0.00173 -0.00147
Cl3 -0.00011 0.00061 0.00194
Cl4 0.00082 0.00049 -0.00211
I1 -0.01856 -0.07367 0.00019
I2 0.00015 -0.00033 -0.00188
I3 -0.00020 -0.00022 0.00212
I4 0.00038 -0.00001 -0.00160
I5 0.00206 0.00093 -0.00271
I6 0.00014 0.00001 0.00173
I7 0.00133 0.00367 0.00609
I8 -0.00009 -0.00015 -0.00219
I9 -0.00241 0.00521 -0.00262
I10 -0.00022 -0.00034 0.00241
I11 -0.00036 0.00051 0.00229
I12 -0.00029 0.00036 -0.00217
I13 0.00086 -0.00002 0.00533
I14 -0.00025 0.00029 -0.00275
I15 0.00007 0.00124 0.00190
I16 0.00108 0.00195 -0.00019

I1 moved by -0.00004 -0.01500 -0.00001
Au1 0.00030 -0.00002 -0.00006
Au2 -0.00010 -0.00039 -0.00011
Au3 -0.00723 -0.02653 0.03796
Au4 0.00232 -0.00041 0.00169
Au5 -0.00075 -0.00039 0.00001
Au6 -0.00034 0.00034 0.00026
Au7 -0.00125 0.00046 -0.00119
Au8 -0.00126 0.00088 0.00138
Au9 0.00045 0.00009 0.00018
Au10 0.00009 0.00002 -0.00009
Au11 0.00278 -0.00171 -0.00238
Au12 -0.01075 -0.02835 -0.03942
Au13 -0.00004 0.00046 -0.00037
Au14 -0.00037 0.00008 0.00044
Au15 -0.00022 -0.00088 -0.00089
Au16 0.00013 0.00082 -0.00021
Au17 0.00067 -0.00027 0.00053
Au18 -0.00008 -0.00007 -0.00002
Au19 -0.00024 0.00037 0.00050
Au20 -0.00068 -0.00159 0.00107
Cl1 -0.00032 -0.00039 -0.00208
Cl2 0.00089 -0.00381 -0.00277
Cl3 0.00046 0.00028 0.00234
Cl4 -0.00182 -0.00101 -0.00276
I1 0.01928 0.07432 0.00068
I2 -0.00066 0.00044 0.00412
I3 -0.00018 -0.00004 0.00228
I4 0.00022 -0.00011 -0.00163
I5 -0.00242 -0.00041 -0.00179
I6 0.00058 -0.00033 0.00260
I7 -0.00155 -0.00339 -0.00251
I8 -0.00011 -0.00027 -0.00205
I9 0.00249 -0.00522 -0.00112
I10 -0.00017 -0.00058 0.00205
I11 0.00101 -0.00011 0.00131
I12 -0.00026 0.00011 -0.00243
I13 -0.00016 0.00066 -0.00009
I14 -0.00019 0.00036 -0.00243
I15 0.00035 0.00031 0.00188
I16 -0.00088 -0.00371 0.00514

I1 moved by 0.00394 0.00187 0.01435
Au1 0.00028 -0.00011 -0.00021
Au2 -0.00031 0.00083 0.00018
Au3 -0.01321 -0.04473 0.05674
Au4 0.00289 -0.00192 0.00163
Au5 -0.00014 0.00025 0.00027
Au6 -0.00015 0.00026 -0.00008
Au7 0.00415 -0.00053 0.00093
Au8 -0.00312 -0.00021 0.00159
Au9 0.00028 -0.00008 -0.00063
Au10 -0.00002 0.00001 -0.00056
Au11 -0.00304 0.00158 0.00072
Au12 0.02089 0.05416 0.06601
Au13 -0.00012 0.00042 -0.00067
Au14 -0.00066 -0.00007 0.00006
Au15 0.00097 0.00218 -0.00025
Au16 -0.00035 0.00035 -0.00043
Au17 0.00085 -0.00054 0.00019
Au18 -0.00006 -0.00012 0.00003
Au19 -0.00014 0.00000 0.00094
Au20 -0.00020 -0.00156 0.00065
Cl1 -0.00025 -0.00058 -0.00145
Cl2 -0.00010 -0.00188 -0.00314
Cl3 0.00157 -0.00008 0.00368
Cl4 0.00000 -0.00017 -0.00348
I1 -0.01103 -0.01351 -0.14702
I2 -0.00143 -0.00256 0.00453
I3 -0.00022 -0.00007 0.00192
I4 0.00023 -0.00002 -0.00140
I5 0.00182 0.00125 -0.00346
I6 0.00129 -0.00034 0.00342
I7 0.00144 0.00423 0.00734
I8 -0.00010 -0.00031 -0.00168
I9 -0.00064 0.00104 -0.00302
I10 -0.00075 -0.00008 0.00337
I11 -0.00099 0.00065 0.00378
I12 -0.00015 0.00056 -0.00178
I13 0.00106 0.00321 0.00670
I14 -0.00031 0.00025 -0.00230
I15 0.00026 0.00077 0.00212
I16 -0.00050 -0.00252 0.00475

I1 moved by -0.00394 -0.00187 -0.01435
Au1 0.00030 -0.00005 0.00005
Au2 0.00016 -0.00087 0.00021
Au3 0.01382 0.04590 -0.05976
Au4 -0.00274 0.00197 -0.00119
Au5 -0.00107 -0.00048 0.00039
Au6 -0.00054 0.00038 0.00066
Au7 -0.00421 -0.00017 -0.00219
Au8 0.00273 0.00013 -0.00028
Au9 0.00062 -0.00002 0.00108
Au10 0.00020 -0.00001 0.00022
Au11 0.00308 -0.00275 -0.00191
Au12 -0.02168 -0.05680 -0.07133
Au13 -0.00002 0.00045 -0.00025
Au14 0.00004 0.00050 0.00053
Au15 -0.00017 -0.00134 -0.00042
Au16 0.00034 0.00071 -0.00055
Au17 0.00050 0.00020 0.00050
Au18 -0.00013 -0.00009 0.00020
Au19 -0.00028 0.00009 0.00042
Au20 0.00067 0.00214 0.00035
Cl1 -0.00032 -0.00033 -0.00251
Cl2 -0.00028 -0.00027 -0.00111
Cl3 -0.00115 0.00094 0.00067
Cl4 -0.00102 -0.00035 -0.00141
I1 0.01197 0.01522 0.15092
I2 0.00094 0.00275 -0.00230
I3 -0.00017 -0.00019 0.00248
I4 0.00037 -0.00010 -0.00183
I5 -0.00218 -0.00074 -0.00102
I6 -0.00058 0.00003 0.00089
I7 -0.00166 -0.00386 -0.00372
I8 -0.00010 -0.00011 -0.00255
I9 0.00064 -0.00091 -0.00073
I10 0.00036 -0.00085 0.00108
I11 0.00160 -0.00024 -0.00013
I12 -0.00039 -0.00008 -0.00282
I13 -0.00038 -0.00274 -0.00159
I14 -0.00013 0.00040 -0.00288
I15 0.00016 0.00078 0.00167
I16 0.00070 0.00079 0.00014

I2 moved by 0.01500 -0.00001 -0.00002
Au1 0.00040 -0.00014 0.00032
Au2 -0.00007 0.00006 0.00021
Au3 0.00252 0.00679 -0.01135
Au4 0.00290 -0.00022 -0.00183
Au5 -0.00089 -0.00011 0.00018
Au6 -0.00032 0.00037 0.00032
Au7 -0.00035 -0.00048 -0.00035
Au8 0.00074 -0.00133 0.00186
Au9 0.00036 -0.00010 0.00032
Au10 0.00009 -0.00008 -0.00023
Au11 0.00028 0.00005 -0.00059
Au12 0.00044 0.00100 -0.00067
Au13 -0.00003 0.00050 -0.00049
Au14 -0.00052 0.00029 0.00041
Au15 0.00121 -0.00075 -0.00142
Au16 -0.00037 0.00038 -0.00074
Au17 0.00066 -0.00005 0.00034
Au18 0.00001 -0.00015 -0.00027
Au19 0.00243 -0.00014 0.00257
Au20 0.00304 0.00848 0.01256
Cl1 0.00003 -0.00033 -0.00185
Cl2 0.00033 -0.00106 -0.00266
Cl3 0.00014 0.00047 0.00212
Cl4 0.00004 -0.00021 -0.00193
I1 -0.00141 0.00061 -0.00206
I2 -0.03030 -0.01348 0.00042
I3 -0.00028 -0.00013 0.00215
I4 0.00018 -0.00008 -0.00160
I5 0.00003 0.00014 -0.00223
I6 0.00670 0.00318 0.00288
I7 0.00007 0.00001 0.00148
I8 0.00012 0.00037 -0.00276
I9 -0.00152 0.00064 -0.00084
I10 0.00090 -0.00372 0.00176
I11 0.00029 0.00020 0.00184
I12 0.00236 -0.00077 0.00019
I13 0.00130 -0.00241 0.00311
I14 0.00258 -0.00057 -0.00518
I15 0.00563 0.00361 0.00129
I16 0.00028 -0.00084 0.00271

I2 moved by -0.01500 0.00001 0.00002
Au1 0.00018 -0.00001 -0.00048
Au2 -0.00006 -0.00014 0.00020
Au3 -0.00247 -0.00743 0.01033
Au4 -0.00276 0.00024 0.00233
Au5 -0.00034 -0.00013 0.00047
Au6 -0.00037 0.00026 0.00027
Au7 0.00035 -0.00022 -0.00090
Au8 -0.00114 0.00123 -0.00055
Au9 0.00054 -0.00001 0.00016
Au10 0.00009 0.00008 -0.00008
Au11 -0.00027 -0.00122 -0.00061
Au12 -0.00011 -0.00025 -0.00061
Au13 -0.00011 0.00036 -0.00043
Au14 -0.00008 0.00014 0.00018
Au15 -0.00040 0.00162 0.00077
Au16 0.00036 0.00067 -0.00024
Au17 0.00069 -0.00027 0.00037
Au18 -0.00020 -0.00006 0.00049
Au19 -0.00283 0.00023 -0.00117
Au20 -0.00280 -0.00812 -0.01175
Cl1 -0.00062 -0.00059 -0.00216
Cl2 -0.00072 -0.00109 -0.00157
Cl3 0.00021 0.00041 0.00217
Cl4 -0.00105 -0.00032 -0.00292
I1 0.00201 -0.00022 -0.00042
I2 0.02981 0.01355 0.00241
I3 -0.00010 -0.00013 0.00225
I4 0.00042 -0.00004 -0.00164
I5 -0.00038 0.00038 -0.00227
I6 -0.00615 -0.00362 0.00145
I7 -0.00034 0.00021 0.00194
I8 -0.00032 -0.00079 -0.00151
I9 0.00152 -0.00050 -0.00288
I10 -0.00130 0.00276 0.00269
I11 0.00034 0.00021 0.00178
I12 -0.00296 0.00127 -0.00485
I13 -0.00055 0.00314 0.00227
I14 -0.00296 0.00120 -0.00007
I15 -0.00506 -0.00196 0.00248
I16 -0.00006 -0.00085 0.00213

I2 moved by 0.00004 0.01500 0.00001
Au1 0.00022 -0.00008 -0.00020
Au2 0.00005 -0.00003 0.00039
Au3 0.00687 0.02213 -0.03403
Au4 0.00130 -0.00077 -0.00041
Au5 -0.00055 -0.00022 0.00034
Au6 -0.00036 0.00029 0.00038
Au7 -0.00007 -0.00071 -0.00034
Au8 -0.00284 0.00099 -0.00090
Au9 0.00038 0.00001 0.00047
Au10 0.00016 0.00017 -0.00030
Au11 0.00066 0.00073 0.00003
Au12 0.00082 0.00159 -0.00130
Au13 -0.00006 0.00041 -0.00050
Au14 -0.00024 0.00007 0.00023
Au15 -0.00219 0.00149 0.00120
Au16 -0.00007 0.00017 -0.00074
Au17 0.00072 -0.00010 0.00018
Au18 -0.00013 -0.00013 0.00016
Au19 0.00103 -0.00065 0.00131
Au20 0.00866 0.02507 0.03748
Cl1 -0.00012 0.00022 -0.00170
Cl2 -0.00023 -0.00102 -0.00191
Cl3 0.00014 0.00047 0.00221
Cl4 -0.00055 -0.00020 -0.00264
I1 0.00067 -0.00020 -0.00401
I2 -0.01397 -0.06633 -0.00107
I3 -0.00009 -0.00011 0.00232
I4 0.00033 -0.00018 -0.00163
I5 -0.00030 0.00071 -0.00227
I6 0.00392 0.00106 0.00264
I7 -0.00023 0.00005 0.00177
I8 0.00044 0.00160 -0.00400
I9 0.00055 0.00009 0.00129
I10 -0.00353 0.00542 0.00306
I11 0.00032 0.00021 0.00171
I12 -0.00123 0.00049 -0.00318
I13 -0.00258 0.00558 0.00198
I14 -0.00119 0.00055 -0.00172
I15 0.00319 0.00182 0.00141
I16 0.00009 -0.00066 0.00229

I2 moved by -0.00004 -0.01500 -0.00001
Au1 0.00036 -0.00007 0.00004
Au2 -0.00019 -0.00005 0.00001
Au3 -0.00726 -0.02326 0.03461
Au4 -0.00110 0.00079 0.00083
Au5 -0.00067 -0.00002 0.00032
Au6 -0.00033 0.00034 0.00022
Au7 0.00008 0.00001 -0.00091
Au8 0.00245 -0.00108 0.00220
Au9 0.00052 -0.00012 0.00001
Au10 0.00002 -0.00016 -0.00001
Au11 -0.00065 -0.00188 -0.00124
Au12 -0.00051 -0.00086 0.00003
Au13 -0.00008 0.00046 -0.00043
Au14 -0.00036 0.00036 0.00036
Au15 0.00297 -0.00064 -0.00185
Au16 0.00006 0.00089 -0.00023
Au17 0.00063 -0.00023 0.00052
Au18 -0.00006 -0.00008 0.00007
Au19 -0.00148 0.00073 0.00003
Au20 -0.00792 -0.02414 -0.03494
Cl1 -0.00046 -0.00115 -0.00232
Cl2 -0.00016 -0.00114 -0.00234
Cl3 0.00021 0.00042 0.00207
Cl4 -0.00046 -0.00031 -0.00222
I1 -0.00011 0.00057 0.00165
I2 0.01335 0.06629 0.00031
I3 -0.00030 -0.00015 0.00209
I4 0.00027 0.00006 -0.00161
I5 -0.00005 -0.00019 -0.00222
I6 -0.00323 -0.00137 0.00171
I7 -0.00004 0.00016 0.00165
I8 -0.00062 -0.00198 -0.00032
I9 -0.00051 0.00008 -0.00489
I10 0.00323 -0.00650 0.00141
I11 0.00031 0.00020 0.00190
I12 0.00070 -0.00004 -0.00141
I13 0.00325 -0.00474 0.00342
I14 0.00074 0.00012 -0.00344
I15 -0.00275 -0.00028 0.00238
I16 0.00014 -0.00103 0.00254

I2 moved by 0.00394 0.00187 0.01435
Au1 0.00009 -0.00004 -0.00020
Au2 -0.00024 0.00018 0.00012
Au3 -0.01412 -0.04391 0.05580
Au4 -0.00273 -0.00027 0.00093
Au5 -0.00055 -0.00017 -0.00080
Au6 -0.00034 0.00030 0.00023
Au7 0.00032 -0.00027 -0.00034
Au8 0.00265 -0.00246 0.00215
Au9 0.00058 0.00004 0.00012
Au10 -0.00026 -0.00023 -0.00033
Au11 0.00050 0.00149 -0.00038
Au12 -0.00008 -0.00105 -0.00064
Au13 0.00001 0.00046 -0.00058
Au14 -0.00039 0.00034 -0.00082
Au15 -0.00244 0.00235 0.00088
Au16 -0.00045 0.00029 -0.00046
Au17 0.00083 -0.00049 0.00019
Au18 0.00014 -0.00023 -0.00020
Au19 0.00404 0.00005 0.00244
Au20 0.01907 0.05603 0.07203
Cl1 0.00009 0.00029 -0.00078
Cl2 -0.00019 -0.00091 -0.00145
Cl3 0.00022 0.00055 0.00252
Cl4 -0.00025 -0.00037 -0.00157
I1 -0.00097 -0.00267 0.00229
I2 -0.01104 -0.01317 -0.14537
I3 -0.00025 -0.00014 0.00251
I4 0.00023 -0.00007 -0.00199
I5 -0.00010 0.00028 -0.00202
I6 0.00142 0.00028 0.00070
I7 -0.00031 0.00012 0.00232
I8 -0.00034 -0.00126 -0.00033
I9 0.00082 0.00371 0.00327
I10 0.00039 -0.00169 0.00066
I11 0.00033 0.00014 0.00202
I12 0.00323 -0.00118 0.00169
I13 -0.00046 0.00145 0.00138
I14 -0.00268 0.00110 0.00036
I15 0.00299 0.00225 0.00023
I16 0.00022 -0.00110 0.00340

I2 moved by -0.00394 -0.00187 -0.01435
Au1 0.00049 -0.00011 0.00005
Au2 0.00010 -0.00026 0.00028
Au3 0.01319 0.04112 -0.05454
Au4 0.00289 0.00029 -0.00051
Au5 -0.00066 -0.00007 0.00149
Au6 -0.00036 0.00033 0.00036
Au7 -0.00032 -0.00042 -0.00091
Au8 -0.00303 0.00234 -0.00086
Au9 0.00031 -0.00014 0.00037
Au10 0.00045 0.00023 0.00002
Au11 -0.00048 -0.00262 -0.00082
Au12 0.00040 0.00179 -0.00064
Au13 -0.00016 0.00040 -0.00034
Au14 -0.00022 0.00009 0.00145
Au15 0.00321 -0.00148 -0.00155
Au16 0.00044 0.00077 -0.00051
Au17 0.00051 0.00017 0.00052
Au18 -0.00033 0.00003 0.00043
Au19 -0.00440 0.00004 -0.00106
Au20 -0.01768 -0.05215 -0.06679
Cl1 -0.00069 -0.00125 -0.00328
Cl2 -0.00019 -0.00125 -0.00280
Cl3 0.00013 0.00034 0.00176
Cl4 -0.00076 -0.00015 -0.00328
I1 0.00152 0.00295 -0.00462
I2 0.01033 0.01173 0.14124
I3 -0.00013 -0.00012 0.00189
I4 0.00037 -0.00005 -0.00124
I5 -0.00025 0.00023 -0.00247
I6 -0.00068 -0.00060 0.00365
I7 0.00004 0.00009 0.00109
I8 0.00016 0.00087 -0.00397
I9 -0.00076 -0.00338 -0.00673
I10 -0.00080 0.00078 0.00379
I11 0.00030 0.00028 0.00158
I12 -0.00390 0.00170 -0.00643
I13 0.00121 -0.00078 0.00401
I14 0.00229 -0.00047 -0.00560
I15 -0.00257 -0.00069 0.00353
I16 0.00000 -0.00059 0.00142

I3 moved by 0.01500 -0.00001 -0.00002
Au1 0.02588 -0.00811 -0.03662
Au2 0.00086 0.00239 -0.00123
Au3 -0.00008 -0.00046 -0.00032
Au4 0.00008 -0.00012 0.00004
Au5 0.00073 -0.00085 0.00095
Au6 -0.00072 0.00032 0.00003
Au7 -0.00019 -0.00036 -0.00060
Au8 -0.00019 0.00000 0.00072
Au9 -0.00034 -0.00117 0.00077
Au10 -0.00073 -0.00107 -0.00095
Au11 0.00014 -0.00064 -0.00043
Au12 0.00010 0.00038 -0.00067
Au13 -0.00043 0.00048 -0.00023
Au14 0.00124 -0.00044 -0.00025
Au15 0.00046 0.00053 -0.00049
Au16 -0.00003 0.00055 -0.00056
Au17 0.00162 0.00248 0.00202
Au18 0.02466 -0.00900 0.03715
Au19 -0.00023 0.00005 0.00078
Au20 0.00054 0.00018 0.00073
Cl1 -0.00014 -0.00044 -0.00221
Cl2 0.00070 -0.00134 -0.00266
Cl3 0.00102 -0.00100 0.00252
Cl4 -0.00042 -0.00009 -0.00234
I1 0.00022 0.00020 -0.00125
I2 -0.00036 0.00013 0.00114
I3 -0.07025 0.01484 0.00044
I4 0.00075 0.00009 -0.00157
I5 0.00009 0.00142 -0.00317
I6 0.00051 -0.00012 0.00211
I7 0.00473 0.00307 0.00230
I8 0.00001 -0.00017 -0.00197
I9 0.00312 -0.00092 0.00137
I10 -0.00023 -0.00050 0.00231
I11 0.00133 -0.00319 0.00144
I12 -0.00035 -0.00015 -0.00547
I13 0.00037 0.00034 0.00273
I14 -0.00056 -0.00015 0.00016
I15 0.00036 0.00071 0.00174
I16 0.00570 0.00214 0.00155

I3 moved by -0.01500 0.00001 0.00002
Au1 -0.02567 0.00822 0.03807
Au2 -0.00100 -0.00249 0.00164
Au3 -0.00009 -0.00041 -0.00048
Au4 0.00010 0.00014 0.00040
Au5 -0.00195 0.00060 -0.00028
Au6 0.00002 0.00031 0.00056
Au7 0.00019 -0.00034 -0.00065
Au8 -0.00021 -0.00009 0.00056
Au9 0.00124 0.00109 -0.00031
Au10 0.00091 0.00105 0.00061
Au11 -0.00014 -0.00052 -0.00078
Au12 0.00022 0.00036 -0.00061
Au13 0.00029 0.00038 -0.00069
Au14 -0.00185 0.00088 0.00085
Au15 0.00035 0.00032 -0.00017
Au16 0.00002 0.00051 -0.00041
Au17 -0.00027 -0.00279 -0.00130
Au18 -0.02456 0.00851 -0.03545
Au19 -0.00021 0.00004 0.00057
Au20 -0.00008 0.00041 0.00028
Cl1 -0.00043 -0.00047 -0.00177
Cl2 -0.00106 -0.00083 -0.00163
Cl3 -0.00066 0.00190 0.00178
Cl4 -0.00059 -0.00043 -0.00251
I1 0.00037 0.00022 -0.00124
I2 -0.00018 -0.00008 0.00124
I3 0.07002 -0.01507 0.00074
I4 -0.00015 -0.00021 -0.00166
I5 -0.00046 -0.00092 -0.00130
I6 0.00021 -0.00019 0.00223
I7 -0.00513 -0.00293 0.00113
I8 -0.00022 -0.00026 -0.00227
I9 -0.00319 0.00107 -0.00524
I10 -0.00016 -0.00041 0.00214
I11 -0.00070 0.00358 0.00219
I12 -0.00026 0.00065 0.00100
I13 0.00036 0.00036 0.00265
I14 0.00018 0.00076 -0.00521
I15 0.00006 0.00084 0.00204
I16 -0.00533 -0.00375 0.00329

I3 moved by 0.00004 0.01500 0.00001
Au1 -0.00718 0.00284 0.01105
Au2 0.00097 0.00088 -0.00079
Au3 -0.00012 -0.00042 -0.00045
Au4 0.00002 0.00003 0.00019
Au5 -0.00127 0.00020 0.00041
Au6 -0.00026 -0.00002 0.00061
Au7 -0.00004 -0.00064 -0.00074
Au8 -0.00018 0.00001 0.00083
Au9 0.00081 0.00252 -0.00160
Au10 0.00071 0.00212 0.00177
Au11 -0.00017 -0.00059 -0.00063
Au12 0.00009 0.00038 -0.00062
Au13 0.00015 0.00008 -0.00069
Au14 -0.00109 0.00048 0.00039
Au15 0.00046 0.00035 -0.00022
Au16 0.00002 0.00051 -0.00085
Au17 0.00184 0.00063 0.00162
Au18 -0.00917 0.00375 -0.01276
Au19 -0.00017 0.00009 0.00101
Au20 0.00028 0.00029 0.00039
Cl1 -0.00035 0.00004 -0.00243
Cl2 -0.00036 -0.00074 -0.00195
Cl3 -0.00196 0.00347 0.00140
Cl4 -0.00032 0.00033 -0.00214
I1 0.00030 0.00012 -0.00117
I2 -0.00027 0.00005 0.00117
I3 0.01449 -0.02744 0.00760
I4 0.00046 0.00014 -0.00168
I5 0.00101 0.00397 -0.00537
I6 0.00038 0.00006 0.00189
I7 0.00271 0.00114 0.00201
I8 0.00008 0.00066 -0.00127
I9 -0.00113 0.00028 -0.00308
I10 -0.00014 -0.00044 0.00239
I11 -0.00271 0.00650 0.00232
I12 -0.00067 -0.00151 -0.00143
I13 0.00037 0.00032 0.00266
I14 -0.00075 -0.00129 -0.00364
I15 0.00014 0.00074 0.00190
I16 0.00299 0.00013 0.00190

I3 moved by -0.00004 -0.01500 -0.00001
Au1 0.00801 -0.00323 -0.01145
Au2 -0.00112 -0.00095 0.00121
Au3 -0.00005 -0.00046 -0.00036
Au4 0.00017 0.00000 0.00026
Au5 0.00003 -0.00044 0.00026
Au6 -0.00043 0.00065 -0.00002
Au7 0.00005 -0.00006 -0.00052
Au8 -0.00023 -0.00010 0.00045
Au9 0.00009 -0.00266 0.00213
Au10 -0.00051 -0.00210 -0.00205
Au11 0.00018 -0.00057 -0.00057
Au12 0.00023 0.00035 -0.00066
Au13 -0.00029 0.00078 -0.00023
Au14 0.00050 -0.00005 0.00021
Au15 0.00035 0.00051 -0.00044
Au16 -0.00003 0.00055 -0.00013
Au17 -0.00048 -0.00096 -0.00090
Au18 0.00877 -0.00372 0.01284
Au19 -0.00026 0.00001 0.00033
Au20 0.00018 0.00029 0.00062
Cl1 -0.00023 -0.00095 -0.00154
Cl2 -0.00002 -0.00142 -0.00232
Cl3 0.00224 -0.00249 0.00287
Cl4 -0.00070 -0.00086 -0.00273
I1 0.00029 0.00030 -0.00132
I2 -0.00027 0.00001 0.00120
I3 -0.01499 0.02724 -0.00278
I4 0.00014 -0.00026 -0.00155
I5 -0.00133 -0.00338 0.00080
I6 0.00034 -0.00037 0.00244
I7 -0.00302 -0.00092 0.00142
I8 -0.00027 -0.00109 -0.00296
I9 0.00113 -0.00017 -0.00069
I10 -0.00025 -0.00048 0.00206
I11 0.00345 -0.00627 0.00129
I12 0.00010 0.00196 -0.00317
I13 0.00036 0.00038 0.00272
I14 0.00034 0.00195 -0.00153
I15 0.00028 0.00081 0.00188
I16 -0.00273 -0.00183 0.00293

I3 moved by 0.00394 0.00187 0.01435
Au1 -0.04461 0.01398 0.05520
Au2 -0.00159 -0.00197 0.00094
Au3 -0.00007 -0.00040 -0.00042
Au4 -0.00010 -0.00023 0.00000
Au5 0.00135 -0.00063 0.00061
Au6 -0.00053 0.00060 0.00051
Au7 0.00013 -0.00037 -0.00182
Au8 -0.00032 -0.00007 0.00016
Au9 0.00025 -0.00363 0.00137
Au10 0.00001 0.00323 0.00132
Au11 0.00041 -0.00043 -0.00068
Au12 0.00018 0.00037 -0.00071
Au13 -0.00005 0.00018 -0.00032
Au14 -0.00190 0.00050 0.00033
Au15 0.00033 0.00063 -0.00059
Au16 0.00002 0.00075 -0.00084
Au17 0.00330 0.00356 0.00243
Au18 0.05511 -0.02009 0.07357
Au19 -0.00026 0.00000 0.00039
Au20 0.00069 -0.00017 0.00039
Cl1 -0.00035 -0.00046 -0.00149
Cl2 -0.00082 -0.00075 -0.00087
Cl3 -0.00047 0.00099 0.00091
Cl4 0.00007 0.00100 -0.00091
I1 0.00025 0.00012 -0.00149
I2 -0.00034 0.00017 0.00148
I3 -0.01764 0.00583 -0.14597
I4 0.00043 -0.00001 -0.00142
I5 -0.00114 -0.00238 0.00077
I6 0.00046 -0.00038 0.00298
I7 0.00042 0.00033 0.00065
I8 0.00033 0.00056 -0.00081
I9 0.00339 -0.00094 0.00235
I10 -0.00022 -0.00045 0.00253
I11 0.00064 -0.00079 0.00014
I12 -0.00350 0.00082 0.00120
I13 0.00043 0.00026 0.00291
I14 0.00272 -0.00109 0.00211
I15 0.00011 0.00075 0.00230
I16 0.00291 0.00063 0.00079

I3 moved by -0.00394 -0.00187 -0.01435
Au1 0.04320 -0.01367 -0.05344
Au2 0.00145 0.00188 -0.00056
Au3 -0.00009 -0.00047 -0.00038
Au4 0.00029 0.00026 0.00045
Au5 -0.00255 0.00037 0.00006
Au6 -0.00016 0.00002 0.00008
Au7 -0.00012 -0.00032 0.00060
Au8 -0.00007 -0.00001 0.00114
Au9 0.00064 0.00349 -0.00090
Au10 0.00016 -0.00320 -0.00164
Au11 -0.00041 -0.00073 -0.00052
Au12 0.00014 0.00036 -0.00057
Au13 -0.00008 0.00069 -0.00061
Au14 0.00129 -0.00007 0.00028
Au15 0.00048 0.00022 -0.00006
Au16 -0.00003 0.00030 -0.00013
Au17 -0.00191 -0.00383 -0.00170
Au18 -0.05215 0.01854 -0.06905
Au19 -0.00017 0.00009 0.00097
Au20 -0.00024 0.00076 0.00062
Cl1 -0.00022 -0.00044 -0.00249
Cl2 0.00046 -0.00141 -0.00342
Cl3 0.00083 -0.00010 0.00338
Cl4 -0.00111 -0.00158 -0.00401
I1 0.00035 0.00030 -0.00099
I2 -0.00020 -0.00011 0.00090
I3 0.01610 -0.00526 0.14396
I4 0.00017 -0.00011 -0.00182
I5 0.00080 0.00294 -0.00531
I6 0.00027 0.00007 0.00135
I7 -0.00068 -0.00010 0.00280
I8 -0.00052 -0.00097 -0.00341
I9 -0.00351 0.00111 -0.00625
I10 -0.00017 -0.00047 0.00192
I11 -0.00001 0.00123 0.00348
I12 0.00282 -0.00032 -0.00565
I13 0.00030 0.00044 0.00246
I14 -0.00296 0.00165 -0.00701
I15 0.00031 0.00080 0.00147
I16 -0.00267 -0.00232 0.00402

I4 moved by 0.01500 -0.00001 -0.00002
Au1 -0.00001 -0.00016 0.00008
Au2 0.00064 0.00289 -0.00151
Au3 -0.00008 -0.00044 -0.00034
Au4 -0.00003 -0.00002 0.00029
Au5 -0.00144 -0.00168 0.00099
Au6 0.02708 -0.00814 0.03542
Au7 -0.00002 -0.00030 -0.00055
Au8 -0.00016 -0.00008 0.00048
Au9 0.00183 -0.00062 0.00078
Au10 0.00190 -0.00101 -0.00057
Au11 0.00009 -0.00058 -0.00073
Au12 0.00035 0.00028 -0.00047
Au13 0.03071 -0.00966 -0.04378
Au14 -0.00115 -0.00103 -0.00023
Au15 0.00062 0.00041 -0.00016
Au16 -0.00002 0.00056 -0.00056
Au17 0.00173 0.00266 0.00192
Au18 -0.00036 0.00004 -0.00020
Au19 -0.00028 0.00001 0.00066
Au20 0.00019 0.00029 0.00049
Cl1 0.00327 0.00077 -0.00106
Cl2 -0.00023 -0.00108 -0.00204
Cl3 -0.00137 -0.00003 -0.00077
Cl4 -0.00044 -0.00024 -0.00237
I1 0.00026 0.00029 -0.00132
I2 -0.00039 0.00006 0.00114
I3 0.00026 0.00003 0.00220
I4 -0.07392 0.01899 0.00616
I5 -0.00008 0.00024 -0.00225
I6 0.00061 0.00042 0.00264
I7 -0.00018 0.00053 0.00100
I8 0.00502 0.00232 -0.00308
I9 0.00001 0.00007 -0.00183
I10 0.00133 -0.00095 0.00084
I11 0.00014 -0.00029 0.00471
I12 0.00053 -0.00210 -0.00184
I13 0.00213 -0.00036 0.00497
I14 0.00076 -0.00262 -0.00314
I15 0.00050 0.00135 0.00138
I16 0.00025 -0.00080 0.00264

I4 moved by -0.01500 0.00001 0.00002
Au1 0.00060 0.00000 -0.00024
Au2 -0.00079 -0.00294 0.00189
Au3 -0.00008 -0.00043 -0.00047
Au4 0.00021 0.00004 0.00016
Au5 0.00023 0.00141 -0.00030
Au6 -0.02830 0.00910 -0.03651
Au7 0.00003 -0.00039 -0.00069
Au8 -0.00025 -0.00001 0.00080
Au9 -0.00093 0.00053 -0.00031
Au10 -0.00173 0.00101 0.00025
Au11 -0.00008 -0.00057 -0.00048
Au12 -0.00003 0.00045 -0.00081
Au13 -0.03046 0.01019 0.04113
Au14 0.00055 0.00149 0.00085
Au15 0.00020 0.00045 -0.00050
Au16 0.00002 0.00049 -0.00042
Au17 -0.00038 -0.00301 -0.00124
Au18 0.00017 -0.00025 0.00043
Au19 -0.00015 0.00007 0.00069
Au20 0.00027 0.00029 0.00052
Cl1 -0.00375 -0.00164 -0.00292
Cl2 -0.00016 -0.00107 -0.00220
Cl3 0.00181 0.00087 0.00488
Cl4 -0.00057 -0.00028 -0.00249
I1 0.00033 0.00012 -0.00117
I2 -0.00015 0.00000 0.00123
I3 -0.00064 -0.00030 0.00221
I4 0.07471 -0.01905 -0.00577
I5 -0.00027 0.00028 -0.00225
I6 0.00011 -0.00075 0.00168
I7 -0.00010 -0.00031 0.00242
I8 -0.00534 -0.00281 -0.00116
I9 0.00001 0.00005 -0.00191
I10 -0.00177 0.00005 0.00369
I11 0.00043 0.00074 -0.00124
I12 -0.00108 0.00255 -0.00278
I13 -0.00136 0.00103 0.00050
I14 -0.00119 0.00330 -0.00206
I15 -0.00008 0.00021 0.00238
I16 -0.00002 -0.00089 0.00219

I4 moved by 0.00004 0.01500 0.00001
Au1 0.00039 -0.00046 -0.00027
Au2 0.00094 0.00100 -0.00112
Au3 -0.00015 -0.00040 -0.00043
Au4 0.00005 -0.00019 0.00042
Au5 -0.00045 0.00297 -0.00186
Au6 -0.00862 0.00305 -0.01101
Au7 0.00006 -0.00028 -0.00030
Au8 -0.00031 -0.00002 0.00063
Au9 -0.00026 0.00023 0.00023
Au10 -0.00083 0.00027 -0.00022
Au11 0.00007 -0.00061 -0.00046
Au12 0.00023 0.00034 -0.00075
Au13 -0.01069 0.00572 0.01501
Au14 0.00002 0.00297 0.00217
Au15 0.00025 0.00041 -0.00032
Au16 0.00004 0.00056 -0.00073
Au17 0.00183 0.00069 0.00149
Au18 0.00007 -0.00048 0.00029
Au19 -0.00022 -0.00013 0.00057
Au20 0.00017 0.00030 0.00055
Cl1 0.00188 0.00001 -0.00116
Cl2 -0.00012 -0.00091 -0.00194
Cl3 0.00000 -0.00201 0.00292
Cl4 -0.00047 -0.00015 -0.00261
I1 0.00030 0.00026 -0.00121
I2 -0.00029 -0.00009 0.00120
I3 -0.00004 0.00007 0.00219
I4 0.01909 -0.02899 -0.00552
I5 -0.00023 0.00020 -0.00229
I6 0.00097 0.00166 0.00366
I7 -0.00008 0.00120 0.00057
I8 0.00250 0.00059 -0.00264
I9 0.00001 0.00006 -0.00197
I10 -0.00068 -0.00016 0.00278
I11 -0.00025 -0.00118 0.00091
I12 -0.00273 0.00502 -0.00303
I13 -0.00020 0.00060 0.00190
I14 -0.00325 0.00552 -0.00169
I15 0.00069 0.00224 0.00080
I16 0.00034 0.00011 0.00325

I4 moved by -0.00004 -0.01500 -0.00001
Au1 0.00019 0.00031 0.00012
Au2 -0.00107 -0.00108 0.00151
Au3 -0.00002 -0.00047 -0.00038
Au4 0.00013 0.00021 0.00003
Au5 -0.00078 -0.00316 0.00248
Au6 0.00813 -0.00265 0.01176
Au7 -0.00005 -0.00042 -0.00094
Au8 -0.00009 -0.00007 0.00065
Au9 0.00118 -0.00033 0.00024
Au10 0.00099 -0.00027 -0.00011
Au11 -0.00006 -0.00055 -0.00075
Au12 0.00009 0.00039 -0.00053
Au13 0.01031 -0.00460 -0.01575
Au14 -0.00062 -0.00257 -0.00162
Au15 0.00056 0.00045 -0.00035
Au16 -0.00004 0.00050 -0.00023
Au17 -0.00049 -0.00101 -0.00080
Au18 -0.00026 0.00027 -0.00006
Au19 -0.00021 0.00022 0.00080
Au20 0.00030 0.00028 0.00045
Cl1 -0.00242 -0.00092 -0.00281
Cl2 -0.00026 -0.00124 -0.00230
Cl3 0.00041 0.00290 0.00132
Cl4 -0.00054 -0.00037 -0.00225
I1 0.00029 0.00015 -0.00127
I2 -0.00025 0.00014 0.00118
I3 -0.00034 -0.00034 0.00222
I4 -0.01848 0.02882 0.00196
I5 -0.00012 0.00031 -0.00220
I6 -0.00024 -0.00195 0.00071
I7 -0.00019 -0.00100 0.00284
I8 -0.00272 -0.00101 -0.00159
I9 0.00001 0.00006 -0.00177
I10 0.00028 -0.00076 0.00171
I11 0.00086 0.00158 0.00269
I12 0.00227 -0.00469 -0.00157
I13 0.00094 0.00009 0.00351
I14 0.00271 -0.00473 -0.00348
I15 -0.00028 -0.00072 0.00300
I16 -0.00012 -0.00179 0.00158

I4 moved by 0.00394 0.00187 0.01435
Au1 0.00034 -0.00032 0.00015
Au2 -0.00207 -0.00256 0.00101
Au3 -0.00013 -0.00046 -0.00044
Au4 0.00000 -0.00012 -0.00060
Au5 -0.00073 -0.00398 0.00148
Au6 0.05205 -0.01645 0.06174
Au7 -0.00005 -0.00048 -0.00077
Au8 -0.00056 -0.00023 0.00053
Au9 0.00225 -0.00062 0.00042
Au10 -0.00224 0.00048 -0.00023
Au11 -0.00015 -0.00029 -0.00079
Au12 0.00044 0.00001 -0.00070
Au13 -0.04742 0.01763 0.06063
Au14 -0.00046 0.00396 0.00150
Au15 0.00094 0.00061 -0.00035
Au16 0.00004 0.00072 -0.00080
Au17 0.00322 0.00352 0.00212
Au18 -0.00032 0.00020 0.00021
Au19 -0.00019 0.00008 -0.00013
Au20 0.00022 0.00031 0.00042
Cl1 0.00019 -0.00016 -0.00293
Cl2 -0.00019 -0.00087 -0.00146
Cl3 -0.00099 0.00041 0.00295
Cl4 -0.00044 -0.00039 -0.00186
I1 0.00023 0.00025 -0.00103
I2 -0.00029 0.00001 0.00079
I3 -0.00001 -0.00013 0.00240
I4 -0.01082 -0.00249 -0.14014
I5 -0.00024 0.00026 -0.00198
I6 0.00117 0.00217 0.00491
I7 -0.00033 -0.00086 0.00312
I8 0.00242 0.00111 -0.00383
I9 0.00006 -0.00002 -0.00154
I10 -0.00090 -0.00016 0.00380
I11 0.00287 -0.00085 0.00579
I12 -0.00080 0.00083 -0.00355
I13 0.00225 -0.00042 0.00582
I14 0.00018 -0.00049 -0.00405
I15 -0.00020 -0.00036 0.00350
I16 0.00064 0.00015 0.00387

I4 moved by -0.00394 -0.00187 -0.01435
Au1 0.00024 0.00016 -0.00031
Au2 0.00193 0.00248 -0.00058
Au3 -0.00004 -0.00042 -0.00037
Au4 0.00018 0.00014 0.00101
Au5 -0.00049 0.00377 -0.00080
Au6 -0.05590 0.01826 -0.06501
Au7 0.00005 -0.00022 -0.00048
Au8 0.00015 0.00014 0.00076
Au9 -0.00136 0.00053 0.00006
Au10 0.00242 -0.00048 -0.00009
Au11 0.00015 -0.00086 -0.00043
Au12 -0.00012 0.00071 -0.00059
Au13 0.04947 -0.01739 -0.06382
Au14 -0.00013 -0.00356 -0.00090
Au15 -0.00011 0.00025 -0.00032
Au16 -0.00005 0.00034 -0.00018
Au17 -0.00190 -0.00390 -0.00143
Au18 0.00013 -0.00040 0.00001
Au19 -0.00024 0.00001 0.00146
Au20 0.00024 0.00027 0.00058
Cl1 -0.00076 -0.00075 -0.00107
Cl2 -0.00019 -0.00128 -0.00275
Cl3 0.00150 0.00044 0.00122
Cl4 -0.00058 -0.00013 -0.00299
I1 0.00036 0.00017 -0.00146
I2 -0.00026 0.00004 0.00158
I3 -0.00037 -0.00014 0.00201
I4 0.01239 0.00180 0.14313
I5 -0.00011 0.00026 -0.00251
I6 -0.00043 -0.00240 -0.00048
I7 0.00006 0.00107 0.00029
I8 -0.00263 -0.00153 -0.00039
I9 -0.00004 0.00014 -0.00219
I10 0.00048 -0.00075 0.00071
I11 -0.00246 0.00135 -0.00243
I12 0.00025 -0.00035 -0.00106
I13 -0.00143 0.00108 -0.00031
I14 -0.00061 0.00112 -0.00114
I15 0.00061 0.00189 0.00031
I16 -0.00042 -0.00185 0.00094

I5 moved by 0.01500 -0.00001 -0.00002
Au1 0.00027 0.00012 -0.00005
Au2 -0.00006 0.00002 0.00021
Au3 -0.00053 -0.00062 -0.00027
Au4 0.00039 0.00088 0.00019
Au5 -0.00055 -0.00007 0.00030
Au6 -0.00033 0.00048 0.00031
Au7 0.00445 0.01005 -0.01603
Au8 0.00054 -0.00080 0.00185
Au9 0.00044 -0.00012 0.00038
Au10 0.00005 0.00001 -0.00052
Au11 0.00264 -0.00080 0.00150
Au12 0.00269 0.00008 -0.00250
Au13 -0.00002 0.00041 -0.00076
Au14 -0.00048 0.00026 0.00025
Au15 0.00110 -0.00033 -0.00136
Au16 0.00304 0.00858 0.01130
Au17 0.00064 -0.00016 0.00067
Au18 -0.00009 -0.00015 -0.00001
Au19 0.00005 0.00077 0.00066
Au20 -0.00016 0.00011 0.00030
Cl1 -0.00029 -0.00043 -0.00193
Cl2 0.00018 -0.00269 -0.00156
Cl3 0.00096 0.00021 0.00176
Cl4 -0.00010 -0.00233 -0.00310
I1 0.00455 0.00247 -0.00059
I2 -0.00007 -0.00010 0.00123
I3 0.00008 0.00103 0.00098
I4 0.00039 -0.00011 -0.00170
I5 -0.02709 -0.02114 -0.00034
I6 -0.00122 0.00043 0.00116
I7 -0.00022 0.00008 0.00172
I8 -0.00011 -0.00022 -0.00222
I9 0.00502 0.00298 -0.00253
I10 0.00075 -0.00051 0.00312
I11 0.00056 0.00131 0.00286
I12 -0.00009 0.00021 -0.00208
I13 0.00133 0.00030 0.00184
I14 -0.00026 0.00039 -0.00258
I15 -0.00143 0.00127 0.00273
I16 0.00295 -0.00184 0.00479

I5 moved by -0.01500 0.00001 0.00002
Au1 0.00031 -0.00028 -0.00011
Au2 -0.00008 -0.00010 0.00018
Au3 0.00036 -0.00025 -0.00054
Au4 -0.00022 -0.00087 0.00024
Au5 -0.00067 -0.00018 0.00037
Au6 -0.00037 0.00016 0.00028
Au7 -0.00470 -0.01092 0.01489
Au8 -0.00094 0.00071 -0.00057
Au9 0.00047 0.00003 0.00009
Au10 0.00014 -0.00001 0.00021
Au11 -0.00267 -0.00036 -0.00275
Au12 -0.00233 0.00066 0.00117
Au13 -0.00012 0.00046 -0.00016
Au14 -0.00014 0.00017 0.00036
Au15 -0.00029 0.00118 0.00068
Au16 -0.00281 -0.00727 -0.01205
Au17 0.00071 -0.00017 0.00004
Au18 -0.00011 -0.00006 0.00023
Au19 -0.00048 -0.00066 0.00069
Au20 0.00062 0.00047 0.00071
Cl1 -0.00029 -0.00048 -0.00204
Cl2 -0.00058 0.00051 -0.00268
Cl3 -0.00063 0.00069 0.00253
Cl4 -0.00091 0.00184 -0.00176
I1 -0.00385 -0.00199 -0.00189
I2 -0.00048 0.00015 0.00115
I3 -0.00046 -0.00131 0.00346
I4 0.00021 -0.00001 -0.00153
I5 0.02674 0.02163 -0.00452
I6 0.00194 -0.00073 0.00316
I7 -0.00005 0.00014 0.00170
I8 -0.00009 -0.00021 -0.00202
I9 -0.00514 -0.00296 -0.00120
I10 -0.00114 -0.00040 0.00132
I11 0.00007 -0.00089 0.00079
I12 -0.00045 0.00026 -0.00252
I13 -0.00060 0.00039 0.00354
I14 -0.00017 0.00026 -0.00261
I15 0.00186 0.00026 0.00105
I16 -0.00266 0.00013 0.00010

I5 moved by 0.00004 0.01500 0.00001
Au1 0.00031 0.00014 -0.00032
Au2 -0.00008 -0.00005 0.00029
Au3 -0.00015 -0.00072 -0.00015
Au4 0.00087 0.00150 -0.00037
Au5 -0.00060 -0.00016 0.00027
Au6 -0.00033 0.00047 0.00050
Au7 0.00997 0.02773 -0.04066
Au8 -0.00283 0.00047 -0.00115
Au9 0.00062 0.00019 0.00052
Au10 0.00009 -0.00006 -0.00009
Au11 0.00142 -0.00143 0.00012
Au12 0.00134 -0.00046 -0.00119
Au13 -0.00008 0.00042 -0.00038
Au14 -0.00026 0.00007 0.00033
Au15 -0.00199 0.00092 0.00114
Au16 0.00772 0.03009 0.03850
Au17 0.00065 -0.00019 0.00026
Au18 0.00000 0.00007 -0.00014
Au19 0.00054 0.00151 0.00131
Au20 0.00014 0.00001 0.00023
Cl1 -0.00035 -0.00048 -0.00208
Cl2 -0.00111 0.00169 -0.00281
Cl3 -0.00006 0.00055 0.00232
Cl4 -0.00174 0.00343 -0.00166
I1 0.00247 0.00088 -0.00088
I2 -0.00039 0.00048 0.00119
I3 0.00096 0.00349 -0.00131
I4 0.00028 -0.00012 -0.00160
I5 -0.02171 -0.07524 -0.00031
I6 0.00107 -0.00058 -0.00099
I7 -0.00017 -0.00003 0.00174
I8 -0.00005 -0.00015 -0.00210
I9 0.00286 0.00105 -0.00232
I10 -0.00037 -0.00032 0.00176
I11 0.00141 0.00364 0.00545
I12 -0.00027 0.00038 -0.00256
I13 0.00022 0.00046 0.00310
I14 -0.00021 0.00045 -0.00239
I15 0.00073 0.00036 0.00491
I16 -0.00090 -0.00047 0.00152

I5 moved by -0.00004 -0.01500 -0.00001
Au1 0.00027 -0.00031 0.00017
Au2 -0.00006 -0.00002 0.00011
Au3 -0.00001 -0.00015 -0.00065
Au4 -0.00069 -0.00147 0.00081
Au5 -0.00062 -0.00009 0.00039
Au6 -0.00037 0.00017 0.00009
Au7 -0.00959 -0.02805 0.03776
Au8 0.00241 -0.00056 0.00242
Au9 0.00030 -0.00028 -0.00004
Au10 0.00009 0.00006 -0.00023
Au11 -0.00139 0.00028 -0.00132
Au12 -0.00104 0.00119 -0.00007
Au13 -0.00007 0.00045 -0.00054
Au14 -0.00035 0.00037 0.00027
Au15 0.00282 -0.00006 -0.00182
Au16 -0.00803 -0.02953 -0.04124
Au17 0.00070 -0.00014 0.00045
Au18 -0.00020 -0.00029 0.00037
Au19 -0.00098 -0.00143 0.00004
Au20 0.00032 0.00057 0.00078
Cl1 -0.00023 -0.00043 -0.00189
Cl2 0.00076 -0.00391 -0.00144
Cl3 0.00042 0.00033 0.00195
Cl4 0.00069 -0.00385 -0.00320
I1 -0.00186 -0.00047 -0.00162
I2 -0.00015 -0.00042 0.00119
I3 -0.00138 -0.00385 0.00585
I4 0.00033 -0.00001 -0.00163
I5 0.02133 0.07586 -0.00071
I6 -0.00031 0.00032 0.00519
I7 -0.00010 0.00024 0.00168
I8 -0.00015 -0.00028 -0.00214
I9 -0.00287 -0.00093 -0.00144
I10 -0.00002 -0.00060 0.00269
I11 -0.00075 -0.00315 -0.00170
I12 -0.00028 0.00009 -0.00204
I13 0.00052 0.00024 0.00229
I14 -0.00021 0.00020 -0.00279
I15 -0.00034 0.00113 -0.00128
I16 0.00112 -0.00120 0.00330

I5 moved by 0.00394 0.00187 0.01435
Au1 0.00051 -0.00061 -0.00023
Au2 -0.00008 0.00001 0.00011
Au3 0.00000 -0.00039 -0.00021
Au4 -0.00028 -0.00130 0.00019
Au5 -0.00062 -0.00008 0.00021
Au6 -0.00053 0.00082 0.00023
Au7 -0.01580 -0.04333 0.05352
Au8 0.00273 -0.00233 0.00233
Au9 0.00095 0.00038 0.00022
Au10 0.00010 -0.00003 -0.00049
Au11 0.00453 -0.00062 0.00136
Au12 -0.00242 0.00014 -0.00015
Au13 0.00003 0.00031 -0.00096
Au14 -0.00037 0.00020 -0.00069
Au15 -0.00247 0.00219 0.00083
Au16 0.01649 0.05547 0.06833
Au17 0.00045 -0.00011 0.00010
Au18 -0.00052 -0.00041 -0.00011
Au19 0.00043 0.00208 0.00084
Au20 -0.00017 0.00005 0.00061
Cl1 -0.00039 -0.00055 -0.00167
Cl2 -0.00035 -0.00045 -0.00290
Cl3 -0.00104 0.00091 0.00372
Cl4 -0.00040 -0.00117 -0.00365
I1 0.00103 0.00044 -0.00202
I2 -0.00022 0.00003 0.00142
I3 -0.00088 -0.00235 0.00513
I4 0.00032 -0.00013 -0.00137
I5 -0.00812 -0.01377 -0.14826
I6 -0.00102 -0.00292 0.00538
I7 -0.00017 0.00002 0.00142
I8 -0.00011 -0.00019 -0.00189
I9 0.00255 0.00152 -0.00335
I10 0.00083 -0.00067 0.00368
I11 0.00142 0.00378 0.00626
I12 -0.00021 0.00010 -0.00145
I13 -0.00012 0.00057 0.00371
I14 -0.00005 0.00063 -0.00206
I15 0.00071 0.00368 0.00616
I16 0.00325 -0.00191 0.00567

I5 moved by -0.00394 -0.00187 -0.01435
Au1 0.00007 0.00045 0.00006
Au2 -0.00006 -0.00008 0.00029
Au3 -0.00016 -0.00048 -0.00060
Au4 0.00046 0.00132 0.00025
Au5 -0.00061 -0.00016 0.00045
Au6 -0.00017 -0.00017 0.00036
Au7 0.01669 0.04451 -0.05665
Au8 -0.00316 0.00227 -0.00104
Au9 -0.00003 -0.00047 0.00025
Au10 0.00009 0.00003 0.00017
Au11 -0.00460 -0.00053 -0.00259
Au12 0.00275 0.00059 -0.00111
Au13 -0.00017 0.00055 0.00002
Au14 -0.00023 0.00023 0.00126
Au15 0.00330 -0.00134 -0.00148
Au16 -0.01731 -0.05786 -0.07351
Au17 0.00089 -0.00022 0.00060
Au18 0.00032 0.00019 0.00033
Au19 -0.00088 -0.00201 0.00050
Au20 0.00063 0.00053 0.00039
Cl1 -0.00020 -0.00036 -0.00229
Cl2 -0.00004 -0.00170 -0.00136
Cl3 0.00136 -0.00001 0.00060
Cl4 -0.00060 0.00065 -0.00122
I1 -0.00043 -0.00003 -0.00048
I2 -0.00033 0.00003 0.00096
I3 0.00047 0.00202 -0.00066
I4 0.00028 0.00000 -0.00186
I5 0.00769 0.01589 0.14998
I6 0.00180 0.00273 -0.00119
I7 -0.00010 0.00019 0.00200
I8 -0.00009 -0.00024 -0.00234
I9 -0.00254 -0.00142 -0.00037
I10 -0.00124 -0.00024 0.00074
I11 -0.00075 -0.00323 -0.00248
I12 -0.00034 0.00036 -0.00313
I13 0.00085 0.00012 0.00167
I14 -0.00038 0.00002 -0.00312
I15 -0.00035 -0.00235 -0.00266
I16 -0.00292 0.00019 -0.00074

I6 moved by 0.01500 -0.00001 -0.00002
Au1 0.00027 0.00010 -0.00003
Au2 -0.00012 -0.00002 -0.00012
Au3 0.00289 -0.00070 0.00184
Au4 0.00472 0.00893 0.01254
Au5 -0.00063 -0.00014 0.00061
Au6 -0.00033 0.00045 0.00029
Au7 0.00396 0.00901 -0.01458
Au8 0.00267 -0.00027 -0.00126
Au9 0.00055 -0.00008 -0.00007
Au10 0.00010 0.00004 -0.00016
Au11 -0.00038 -0.00069 -0.00040
Au12 0.00098 -0.00081 0.00071
Au13 -0.00010 0.00035 -0.00036
Au14 -0.00030 0.00016 0.00019
Au15 0.00066 0.00114 -0.00042
Au16 0.00027 0.00120 -0.00052
Au17 0.00071 -0.00013 0.00033
Au18 -0.00022 -0.00006 0.00019
Au19 0.00077 -0.00137 -0.00047
Au20 -0.00010 0.00019 0.00024
Cl1 0.00001 -0.00056 -0.00183
Cl2 -0.00279 -0.00099 -0.00143
Cl3 0.00019 0.00046 0.00220
Cl4 0.00019 -0.00016 -0.00313
I1 0.00119 -0.00002 -0.00048
I2 0.00624 0.00365 0.00005
I3 -0.00004 -0.00011 0.00225
I4 0.00055 0.00054 -0.00095
I5 -0.00175 0.00095 -0.00337
I6 -0.02933 -0.01809 0.00332
I7 -0.00015 0.00010 0.00169
I8 -0.00018 -0.00023 -0.00213
I9 0.00022 -0.00011 -0.00187
I10 0.00472 0.00207 0.00289
I11 0.00037 0.00016 0.00176
I12 -0.00002 0.00103 -0.00334
I13 0.00132 -0.00278 0.00214
I14 0.00158 -0.00025 -0.00118
I15 0.00124 -0.00217 0.00248
I16 0.00008 -0.00080 0.00239

I6 moved by -0.01500 0.00001 0.00002
Au1 0.00031 -0.00025 -0.00012
Au2 -0.00003 -0.00005 0.00051
Au3 -0.00302 -0.00018 -0.00259
Au4 -0.00476 -0.00917 -0.01234
Au5 -0.00060 -0.00011 0.00005
Au6 -0.00036 0.00018 0.00030
Au7 -0.00370 -0.00953 0.01320
Au8 -0.00312 0.00017 0.00260
Au9 0.00036 -0.00003 0.00054
Au10 0.00009 -0.00005 -0.00016
Au11 0.00038 -0.00047 -0.00081
Au12 -0.00066 0.00154 -0.00197
Au13 -0.00005 0.00051 -0.00056
Au14 -0.00030 0.00027 0.00041
Au15 0.00013 -0.00031 -0.00023
Au16 -0.00028 -0.00013 -0.00045
Au17 0.00064 -0.00019 0.00037
Au18 0.00003 -0.00015 0.00003
Au19 -0.00120 0.00147 0.00185
Au20 0.00057 0.00039 0.00076
Cl1 -0.00058 -0.00036 -0.00214
Cl2 0.00240 -0.00111 -0.00278
Cl3 0.00017 0.00043 0.00208
Cl4 -0.00120 -0.00035 -0.00173
I1 -0.00059 0.00043 -0.00200
I2 -0.00661 -0.00346 0.00231
I3 -0.00034 -0.00016 0.00215
I4 0.00005 -0.00066 -0.00232
I5 0.00141 -0.00045 -0.00111
I6 0.03003 0.01778 0.00134
I7 -0.00012 0.00011 0.00174
I8 -0.00001 -0.00020 -0.00211
I9 -0.00020 0.00023 -0.00187
I10 -0.00525 -0.00308 0.00155
I11 0.00026 0.00025 0.00185
I12 -0.00053 -0.00056 -0.00130
I13 -0.00060 0.00344 0.00324
I14 -0.00205 0.00092 -0.00404
I15 -0.00081 0.00376 0.00130
I16 0.00015 -0.00088 0.00244

I6 moved by 0.00004 0.01500 0.00001
Au1 0.00032 0.00012 -0.00027
Au2 -0.00007 -0.00007 0.00026
Au3 0.00137 -0.00132 0.00030
Au4 0.00924 0.03141 0.04237
Au5 -0.00065 -0.00015 0.00029
Au6 -0.00029 0.00040 0.00049
Au7 0.00902 0.02463 -0.03627
Au8 0.00120 -0.00082 0.00004
Au9 0.00044 -0.00003 0.00032
Au10 0.00009 -0.00002 -0.00005
Au11 -0.00006 -0.00090 -0.00039
Au12 -0.00261 0.00134 -0.00241
Au13 -0.00001 0.00060 -0.00025
Au14 -0.00021 0.00040 0.00014
Au15 0.00115 0.00199 0.00009
Au16 0.00059 0.00175 -0.00108
Au17 0.00068 -0.00021 0.00031
Au18 -0.00007 -0.00018 0.00008
Au19 -0.00313 0.00126 0.00216
Au20 0.00028 -0.00007 0.00026
Cl1 -0.00039 -0.00033 -0.00194
Cl2 0.00012 -0.00260 0.00058
Cl3 0.00016 0.00043 0.00203
Cl4 -0.00063 -0.00025 -0.00205
I1 0.00025 0.00038 -0.00144
I2 0.00316 0.00124 0.00057
I3 -0.00015 0.00008 0.00193
I4 0.00088 0.00172 0.00033
I5 0.00037 -0.00022 -0.00523
I6 -0.01774 -0.07600 -0.00225
I7 -0.00010 0.00016 0.00166
I8 -0.00012 -0.00031 -0.00212
I9 -0.00015 0.00055 -0.00184
I10 0.00245 0.00041 0.00266
I11 0.00027 0.00017 0.00184
I12 0.00056 0.00250 -0.00504
I13 -0.00271 0.00616 0.00354
I14 -0.00075 0.00058 -0.00301
I15 -0.00284 0.00603 0.00092
I16 0.00008 -0.00083 0.00247

I6 moved by -0.00004 -0.01500 -0.00001
Au1 0.00025 -0.00027 0.00011
Au2 -0.00007 0.00000 0.00014
Au3 -0.00156 0.00044 -0.00113
Au4 -0.00876 -0.03092 -0.04016
Au5 -0.00058 -0.00009 0.00038
Au6 -0.00040 0.00022 0.00010
Au7 -0.00932 -0.02566 0.03655
Au8 -0.00158 0.00074 0.00123
Au9 0.00047 -0.00007 0.00016
Au10 0.00009 0.00002 -0.00027
Au11 0.00007 -0.00026 -0.00082
Au12 0.00296 -0.00061 0.00115
Au13 -0.00014 0.00025 -0.00068
Au14 -0.00039 0.00004 0.00046
Au15 -0.00034 -0.00114 -0.00075
Au16 -0.00060 -0.00070 0.00011
Au17 0.00067 -0.00012 0.00040
Au18 -0.00013 -0.00003 0.00014
Au19 0.00268 -0.00117 -0.00079
Au20 0.00019 0.00065 0.00074
Cl1 -0.00019 -0.00057 -0.00203
Cl2 -0.00045 0.00054 -0.00464
Cl3 0.00020 0.00046 0.00226
Cl4 -0.00039 -0.00027 -0.00281
I1 0.00035 0.00004 -0.00105
I2 -0.00367 -0.00119 0.00183
I3 -0.00023 -0.00035 0.00247
I4 -0.00030 -0.00189 -0.00366
I5 -0.00077 0.00068 0.00088
I6 0.01843 0.07554 0.00312
I7 -0.00017 0.00006 0.00176
I8 -0.00008 -0.00012 -0.00212
I9 0.00016 -0.00042 -0.00190
I10 -0.00287 -0.00132 0.00181
I11 0.00036 0.00025 0.00178
I12 -0.00108 -0.00199 0.00034
I13 0.00353 -0.00563 0.00185
I14 0.00033 0.00006 -0.00216
I15 0.00319 -0.00434 0.00286
I16 0.00014 -0.00085 0.00236

I6 moved by 0.00394 0.00187 0.01435
Au1 0.00051 -0.00057 -0.00020
Au2 -0.00007 -0.00005 -0.00013
Au3 0.00478 -0.00052 0.00164
Au4 0.01973 0.06241 0.07914
Au5 -0.00079 -0.00010 0.00012
Au6 -0.00047 0.00071 0.00026
Au7 -0.01660 -0.04446 0.05360
Au8 -0.00285 -0.00026 0.00117
Au9 0.00057 -0.00013 -0.00017
Au10 0.00006 0.00003 -0.00022
Au11 0.00022 -0.00049 -0.00038
Au12 0.00297 -0.00203 0.00102
Au13 0.00032 0.00074 -0.00053
Au14 -0.00068 -0.00004 0.00013
Au15 0.00107 0.00316 -0.00019
Au16 -0.00027 -0.00081 -0.00044
Au17 0.00067 -0.00016 0.00028
Au18 -0.00022 -0.00007 -0.00069
Au19 -0.00340 0.00217 0.00166
Au20 -0.00011 0.00007 0.00065
Cl1 -0.00104 -0.00015 -0.00084
Cl2 -0.00039 -0.00009 0.00000
Cl3 0.00011 0.00037 0.00244
Cl4 -0.00060 -0.00016 -0.00157
I1 0.00124 -0.00026 0.00006
I2 0.00252 0.00156 -0.00092
I3 -0.00021 -0.00036 0.00304
I4 0.00089 0.00169 0.00114
I5 -0.00150 -0.00263 0.00108
I6 -0.00893 -0.01781 -0.14596
I7 -0.00013 0.00011 0.00186
I8 -0.00014 -0.00025 -0.00242
I9 0.00003 0.00005 -0.00165
I10 0.00069 -0.00026 0.00099
I11 0.00034 0.00013 0.00202
I12 -0.00080 -0.00124 0.00007
I13 0.00090 -0.00084 0.00098
I14 0.00189 -0.00038 -0.00018
I15 -0.00049 0.00161 0.00050
I16 0.00020 -0.00070 0.00266

I6 moved by -0.00394 -0.00187 -0.01435
Au1 0.00007 0.00043 0.00005
Au2 -0.00008 -0.00002 0.00054
Au3 -0.00487 -0.00035 -0.00243
Au4 -0.01863 -0.05878 -0.07406
Au5 -0.00043 -0.00015 0.00054
Au6 -0.00021 -0.00009 0.00034
Au7 0.01578 0.04193 -0.05300
Au8 0.00244 0.00017 0.00010
Au9 0.00033 0.00003 0.00066
Au10 0.00012 -0.00004 -0.00009
Au11 -0.00022 -0.00067 -0.00083
Au12 -0.00262 0.00273 -0.00230
Au13 -0.00048 0.00011 -0.00039
Au14 0.00008 0.00049 0.00048
Au15 -0.00025 -0.00227 -0.00046
Au16 0.00026 0.00188 -0.00053
Au17 0.00068 -0.00017 0.00043
Au18 0.00002 -0.00014 0.00095
Au19 0.00295 -0.00208 -0.00033
Au20 0.00058 0.00051 0.00036
Cl1 0.00049 -0.00077 -0.00317
Cl2 0.00005 -0.00183 -0.00401
Cl3 0.00025 0.00052 0.00184
Cl4 -0.00041 -0.00035 -0.00329
I1 -0.00063 0.00066 -0.00253
I2 -0.00307 -0.00150 0.00327
I3 -0.00018 0.00009 0.00135
I4 -0.00031 -0.00189 -0.00450
I5 0.00109 0.00302 -0.00542
I6 0.00956 0.01562 0.14369
I7 -0.00014 0.00010 0.00156
I8 -0.00005 -0.00017 -0.00181
I9 -0.00001 0.00007 -0.00210
I10 -0.00108 -0.00066 0.00349
I11 0.00029 0.00028 0.00158
I12 0.00027 0.00175 -0.00474
I13 -0.00019 0.00155 0.00440
I14 -0.00240 0.00106 -0.00510
I15 0.00092 -0.00008 0.00329
I16 0.00003 -0.00099 0.00217

I7 moved by 0.01500 -0.00001 -0.00002
Au1 0.00137 0.00271 0.00138
Au2 0.03063 -0.00988 0.04380
Au3 -0.00009 -0.00042 -0.00027
Au4 0.00016 0.00011 0.00038
Au5 0.02684 -0.00991 -0.03631
Au6 0.00076 0.00317 -0.00133
Au7 -0.00001 -0.00033 -0.00058
Au8 -0.00024 -0.00018 0.00049
Au9 0.00249 -0.00107 0.00054
Au10 -0.00021 -0.00008 -0.00031
Au11 -0.00010 -0.00060 -0.00066
Au12 -0.00007 0.00035 -0.00059
Au13 -0.00106 -0.00067 0.00012
Au14 -0.00109 -0.00106 -0.00030
Au15 0.00035 0.00029 -0.00018
Au16 -0.00002 0.00052 -0.00049
Au17 0.00036 -0.00008 0.00056
Au18 0.00146 -0.00084 -0.00044
Au19 -0.00011 0.00013 0.00054
Au20 0.00024 0.00035 0.00041
Cl1 -0.00171 -0.00061 0.00096
Cl2 0.00014 -0.00112 -0.00226
Cl3 0.00090 -0.00096 0.00170
Cl4 0.00012 -0.00039 -0.00273
I1 0.00065 0.00165 0.00009
I2 -0.00007 -0.00007 0.00096
I3 0.00481 0.00275 0.00105
I4 0.00026 0.00000 -0.00182
I5 -0.00026 0.00022 -0.00225
I6 0.00035 -0.00012 0.00217
I7 -0.07336 0.01523 -0.00553
I8 0.00040 -0.00002 -0.00212
I9 0.00017 0.00076 -0.00235
I10 -0.00016 -0.00042 0.00220
I11 0.00515 0.00258 0.00281
I12 -0.00023 0.00049 -0.00185
I13 0.00041 0.00042 0.00278
I14 -0.00031 -0.00023 -0.00547
I15 0.00018 0.00078 0.00189
I16 0.00090 -0.00345 0.00302

I7 moved by -0.01500 0.00001 0.00002
Au1 -0.00079 -0.00285 -0.00152
Au2 -0.03034 0.00951 -0.04166
Au3 -0.00008 -0.00045 -0.00053
Au4 0.00002 -0.00009 0.00007
Au5 -0.02860 0.01006 0.03866
Au6 -0.00146 -0.00256 0.00194
Au7 0.00002 -0.00036 -0.00067
Au8 -0.00016 0.00009 0.00079
Au9 -0.00159 0.00097 -0.00005
Au10 0.00039 0.00007 0.00000
Au11 0.00011 -0.00056 -0.00055
Au12 0.00039 0.00038 -0.00069
Au13 0.00092 0.00156 -0.00107
Au14 0.00049 0.00147 0.00088
Au15 0.00046 0.00057 -0.00049
Au16 0.00001 0.00054 -0.00048
Au17 0.00099 -0.00025 0.00015
Au18 -0.00166 0.00064 0.00067
Au19 -0.00032 -0.00005 0.00082
Au20 0.00023 0.00023 0.00060
Cl1 0.00122 -0.00034 -0.00475
Cl2 -0.00055 -0.00102 -0.00201
Cl3 -0.00055 0.00184 0.00261
Cl4 -0.00111 -0.00013 -0.00218
I1 -0.00004 -0.00122 -0.00256
I2 -0.00048 0.00013 0.00142
I3 -0.00505 -0.00294 0.00335
I4 0.00035 -0.00012 -0.00142
I5 -0.00009 0.00030 -0.00224
I6 0.00037 -0.00020 0.00216
I7 0.07315 -0.01513 0.00519
I8 -0.00059 -0.00041 -0.00212
I9 -0.00017 -0.00066 -0.00136
I10 -0.00023 -0.00050 0.00226
I11 -0.00463 -0.00222 0.00080
I12 -0.00032 -0.00002 -0.00276
I13 0.00032 0.00028 0.00260
I14 -0.00019 0.00091 0.00043
I15 0.00023 0.00077 0.00189
I16 -0.00067 0.00178 0.00182

I7 moved by 0.00004 0.01500 0.00001
Au1 0.00164 0.00118 0.00120
Au2 -0.00921 0.00387 -0.01302
Au3 0.00002 -0.00027 0.00008
Au4 0.00015 -0.00008 0.00015
Au5 -0.01104 0.00310 0.01353
Au6 0.00088 0.00114 -0.00090
Au7 -0.00006 -0.00032 -0.00065
Au8 -0.00029 -0.00005 0.00064
Au9 -0.00057 0.00020 0.00019
Au10 0.00027 -0.00033 0.00003
Au11 -0.00002 -0.00077 -0.00073
Au12 0.00014 0.00003 -0.00039
Au13 0.00062 0.00302 -0.00249
Au14 0.00001 0.00300 0.00221
Au15 0.00032 0.00042 -0.00033
Au16 -0.00006 0.00055 -0.00043
Au17 0.00081 -0.00059 0.00018
Au18 -0.00094 0.00017 0.00013
Au19 -0.00017 -0.00001 0.00078
Au20 0.00027 0.00038 0.00017
Cl1 -0.00067 -0.00280 -0.00304
Cl2 -0.00021 -0.00083 -0.00211
Cl3 -0.00205 0.00362 0.00316
Cl4 -0.00063 0.00004 -0.00222
I1 0.00163 0.00371 0.00212
I2 -0.00037 -0.00002 0.00124
I3 0.00284 0.00089 0.00146
I4 0.00072 0.00104 -0.00287
I5 -0.00021 0.00013 -0.00231
I6 0.00036 -0.00011 0.00216
I7 0.01486 -0.02880 0.00056
I8 0.00008 0.00003 -0.00209
I9 0.00081 0.00256 -0.00403
I10 -0.00016 -0.00036 0.00204
I11 0.00266 0.00088 0.00248
I12 -0.00020 0.00118 -0.00150
I13 0.00047 0.00059 0.00301
I14 -0.00053 -0.00119 -0.00177
I15 0.00022 0.00074 0.00182
I16 -0.00240 0.00407 0.00154

I7 moved by -0.00004 -0.01500 -0.00001
Au1 -0.00104 -0.00133 -0.00133
Au2 0.00878 -0.00367 0.01315
Au3 -0.00019 -0.00060 -0.00089
Au4 0.00003 0.00010 0.00029
Au5 0.00999 -0.00358 -0.01297
Au6 -0.00158 -0.00050 0.00150
Au7 0.00007 -0.00038 -0.00060
Au8 -0.00011 -0.00003 0.00065
Au9 0.00145 -0.00029 0.00030
Au10 -0.00010 0.00032 -0.00035
Au11 0.00003 -0.00039 -0.00049
Au12 0.00017 0.00071 -0.00091
Au13 -0.00078 -0.00219 0.00161
Au14 -0.00061 -0.00252 -0.00156
Au15 0.00048 0.00044 -0.00033
Au16 0.00006 0.00051 -0.00054
Au17 0.00054 0.00027 0.00052
Au18 0.00076 -0.00038 0.00010
Au19 -0.00026 0.00009 0.00058
Au20 0.00019 0.00020 0.00084
Cl1 0.00015 0.00189 -0.00089
Cl2 -0.00018 -0.00132 -0.00215
Cl3 0.00248 -0.00283 0.00110
Cl4 -0.00037 -0.00057 -0.00267
I1 -0.00106 -0.00335 -0.00469
I2 -0.00017 0.00008 0.00114
I3 -0.00318 -0.00116 0.00293
I4 -0.00012 -0.00116 -0.00034
I5 -0.00015 0.00039 -0.00218
I6 0.00036 -0.00021 0.00217
I7 -0.01503 0.02895 0.00326
I8 -0.00027 -0.00046 -0.00215
I9 -0.00078 -0.00239 0.00024
I10 -0.00024 -0.00056 0.00241
I11 -0.00206 -0.00046 0.00113
I12 -0.00035 -0.00071 -0.00309
I13 0.00026 0.00010 0.00237
I14 0.00007 0.00183 -0.00340
I15 0.00020 0.00081 0.00195
I16 0.00254 -0.00563 0.00328

I7 moved by 0.00394 0.00187 0.01435
Au1 0.00303 0.00408 0.00158
Au2 0.06424 -0.02082 0.08442
Au3 -0.00016 -0.00056 -0.00046
Au4 0.00013 -0.00008 0.00013
Au5 -0.04462 0.01518 0.05003
Au6 -0.00213 -0.00177 0.00100
Au7 -0.00009 -0.00031 -0.00067
Au8 -0.00037 -0.00019 0.00051
Au9 0.00371 -0.00106 0.00030
Au10 0.00000 0.00004 0.00003
Au11 0.00013 -0.00057 -0.00163
Au12 -0.00007 0.00015 -0.00179
Au13 -0.00040 -0.00362 0.00081
Au14 -0.00039 0.00392 0.00152
Au15 0.00049 0.00052 -0.00036
Au16 0.00003 0.00049 -0.00054
Au17 0.00078 -0.00042 0.00053
Au18 -0.00136 0.00018 0.00007
Au19 -0.00024 0.00022 0.00047
Au20 0.00030 0.00052 0.00020
Cl1 0.00020 -0.00096 0.00031
Cl2 0.00016 -0.00114 -0.00155
Cl3 0.00063 0.00015 0.00076
Cl4 -0.00092 -0.00013 -0.00149
I1 0.00221 0.00505 0.00398
I2 -0.00045 0.00006 0.00181
I3 0.00204 0.00102 0.00053
I4 -0.00034 -0.00099 -0.00008
I5 -0.00020 0.00026 -0.00255
I6 0.00033 -0.00019 0.00233
I7 -0.02379 -0.00024 -0.14907
I8 0.00005 -0.00010 -0.00188
I9 -0.00077 -0.00206 0.00071
I10 -0.00021 -0.00060 0.00268
I11 0.00103 0.00046 0.00086
I12 -0.00006 0.00144 -0.00066
I13 0.00051 0.00075 0.00346
I14 -0.00317 0.00099 0.00040
I15 0.00020 0.00075 0.00207
I16 -0.00045 -0.00042 0.00121

I7 moved by -0.00394 -0.00187 -0.01435
Au1 -0.00241 -0.00418 -0.00173
Au2 -0.06071 0.01941 -0.07892
Au3 0.00000 -0.00032 -0.00035
Au4 0.00005 0.00011 0.00032
Au5 0.04158 -0.01490 -0.04779
Au6 0.00144 0.00241 -0.00044
Au7 0.00011 -0.00038 -0.00058
Au8 -0.00003 0.00011 0.00079
Au9 -0.00277 0.00094 0.00018
Au10 0.00018 -0.00005 -0.00035
Au11 -0.00012 -0.00058 0.00045
Au12 0.00040 0.00058 0.00055
Au13 0.00026 0.00446 -0.00176
Au14 -0.00023 -0.00346 -0.00092
Au15 0.00031 0.00033 -0.00030
Au16 -0.00004 0.00056 -0.00043
Au17 0.00057 0.00010 0.00017
Au18 0.00118 -0.00038 0.00016
Au19 -0.00019 -0.00014 0.00089
Au20 0.00016 0.00005 0.00081
Cl1 -0.00055 -0.00004 -0.00405
Cl2 -0.00058 -0.00101 -0.00274
Cl3 -0.00028 0.00074 0.00354
Cl4 -0.00007 -0.00039 -0.00341
I1 -0.00167 -0.00480 -0.00663
I2 -0.00009 0.00000 0.00057
I3 -0.00242 -0.00130 0.00385
I4 0.00093 0.00087 -0.00314
I5 -0.00016 0.00026 -0.00193
I6 0.00039 -0.00013 0.00200
I7 0.02154 0.00141 0.14567
I8 -0.00024 -0.00033 -0.00236
I9 0.00081 0.00222 -0.00450
I10 -0.00018 -0.00032 0.00176
I11 -0.00039 -0.00004 0.00278
I12 -0.00048 -0.00095 -0.00392
I13 0.00022 -0.00006 0.00190
I14 0.00261 -0.00031 -0.00546
I15 0.00022 0.00080 0.00170
I16 0.00068 -0.00128 0.00362

I8 moved by 0.01500 -0.00001 -0.00002
Au1 0.00122 0.00255 0.00134
Au2 -0.00042 -0.00008 0.00000
Au3 -0.00013 -0.00044 -0.00041
Au4 0.00005 0.00002 0.00018
Au5 -0.00094 -0.00004 0.00053
Au6 0.00075 0.00313 -0.00144
Au7 -0.00002 -0.00034 -0.00056
Au8 -0.00032 -0.00007 0.00069
Au9 -0.00058 -0.00133 0.00096
Au10 0.03112 -0.00890 0.04115
Au11 -0.00001 -0.00058 -0.00053
Au12 0.00027 0.00032 -0.00081
Au13 0.00181 -0.00044 -0.00013
Au14 0.00103 -0.00040 -0.00023
Au15 0.00063 0.00032 -0.00050
Au16 0.00012 0.00050 -0.00034
Au17 0.02740 -0.01013 -0.03656
Au18 -0.00084 -0.00132 -0.00047
Au19 -0.00010 0.00002 0.00084
Au20 0.00023 0.00032 0.00044
Cl1 0.00063 -0.00199 -0.00244
Cl2 -0.00023 -0.00103 -0.00210
Cl3 -0.00139 0.00037 0.00488
Cl4 -0.00050 -0.00024 -0.00237
I1 0.00030 0.00022 -0.00125
I2 -0.00005 0.00057 0.00079
I3 -0.00007 0.00004 0.00259
I4 0.00555 0.00257 -0.00074
I5 -0.00019 0.00031 -0.00226
I6 0.00028 -0.00018 0.00214
I7 0.00036 0.00028 0.00171
I8 -0.07517 0.01606 -0.00554
I9 0.00029 -0.00004 -0.00211
I10 0.00010 0.00023 0.00284
I11 0.00030 0.00022 0.00164
I12 0.00433 0.00302 -0.00326
I13 0.00210 -0.00015 0.00058
I14 0.00051 -0.00203 -0.00210
I15 0.00175 0.00017 0.00353
I16 -0.00016 -0.00147 -0.00068

I8 moved by -0.01500 0.00001 0.00002
Au1 -0.00063 -0.00271 -0.00151
Au2 0.00028 0.00001 0.00040
Au3 -0.00004 -0.00043 -0.00039
Au4 0.00013 0.00001 0.00026
Au5 -0.00028 -0.00020 0.00013
Au6 -0.00144 -0.00247 0.00202
Au7 0.00003 -0.00035 -0.00069
Au8 -0.00008 -0.00002 0.00060
Au9 0.00149 0.00120 -0.00047
Au10 -0.03140 0.00918 -0.04325
Au11 0.00002 -0.00058 -0.00068
Au12 0.00004 0.00042 -0.00046
Au13 -0.00194 0.00131 -0.00080
Au14 -0.00163 0.00083 0.00083
Au15 0.00017 0.00055 -0.00017
Au16 -0.00012 0.00055 -0.00064
Au17 -0.02562 0.00943 0.03567
Au18 0.00064 0.00113 0.00071
Au19 -0.00032 0.00007 0.00052
Au20 0.00023 0.00026 0.00057
Cl1 -0.00120 0.00110 -0.00156
Cl2 -0.00016 -0.00113 -0.00213
Cl3 0.00165 0.00057 -0.00078
Cl4 -0.00052 -0.00028 -0.00248
I1 0.00029 0.00020 -0.00124
I2 -0.00049 -0.00050 0.00158
I3 -0.00031 -0.00031 0.00182
I4 -0.00481 -0.00262 -0.00250
I5 -0.00017 0.00021 -0.00223
I6 0.00045 -0.00014 0.00219
I7 -0.00063 -0.00007 0.00172
I8 0.07502 -0.01639 0.00489
I9 -0.00027 0.00016 -0.00164
I10 -0.00050 -0.00116 0.00161
I11 0.00032 0.00019 0.00198
I12 -0.00500 -0.00263 -0.00135
I13 -0.00140 0.00086 0.00489
I14 -0.00095 0.00267 -0.00310
I15 -0.00129 0.00136 0.00032
I16 0.00045 -0.00025 0.00537

I8 moved by 0.00004 0.01500 0.00001
Au1 0.00147 0.00105 0.00108
Au2 0.00013 -0.00036 0.00045
Au3 -0.00009 -0.00056 -0.00043
Au4 0.00004 0.00002 0.00027
Au5 -0.00051 -0.00055 0.00016
Au6 0.00091 0.00110 -0.00102
Au7 -0.00003 -0.00033 -0.00064
Au8 -0.00021 -0.00028 0.00090
Au9 0.00116 0.00262 -0.00192
Au10 -0.00806 0.00403 -0.01197
Au11 0.00006 -0.00051 -0.00028
Au12 0.00002 0.00036 -0.00068
Au13 -0.00093 0.00068 -0.00046
Au14 -0.00106 0.00051 0.00029
Au15 0.00044 0.00046 -0.00023
Au16 0.00009 0.00048 -0.00061
Au17 -0.00978 0.00416 0.01396
Au18 0.00022 0.00238 0.00186
Au19 -0.00032 0.00004 0.00069
Au20 0.00024 0.00032 0.00023
Cl1 -0.00281 0.00302 -0.00095
Cl2 -0.00020 -0.00110 -0.00216
Cl3 -0.00020 -0.00209 0.00118
Cl4 -0.00045 -0.00007 -0.00228
I1 0.00034 0.00026 -0.00137
I2 0.00030 0.00180 -0.00029
I3 -0.00014 0.00075 0.00287
I4 0.00290 0.00073 -0.00104
I5 -0.00018 0.00032 -0.00222
I6 0.00035 -0.00026 0.00214
I7 0.00006 0.00035 0.00175
I8 0.01583 -0.02747 -0.00391
I9 -0.00008 0.00007 -0.00179
I10 0.00045 0.00144 0.00377
I11 0.00068 0.00130 0.00058
I12 0.00256 0.00135 -0.00284
I13 -0.00021 0.00053 0.00355
I14 -0.00242 0.00484 -0.00338
I15 -0.00030 0.00103 0.00138
I16 -0.00027 -0.00242 0.00336

I8 moved by -0.00004 -0.01500 -0.00001
Au1 -0.00090 -0.00120 -0.00126
Au2 -0.00026 0.00029 -0.00005
Au3 -0.00008 -0.00031 -0.00037
Au4 0.00014 0.00000 0.00018
Au5 -0.00071 0.00031 0.00051
Au6 -0.00160 -0.00047 0.00159
Au7 0.00004 -0.00037 -0.00060
Au8 -0.00019 0.00019 0.00040
Au9 -0.00024 -0.00269 0.00234
Au10 0.00854 -0.00430 0.01193
Au11 -0.00005 -0.00065 -0.00092
Au12 0.00030 0.00037 -0.00060
Au13 0.00081 0.00018 -0.00047
Au14 0.00044 -0.00007 0.00031
Au15 0.00036 0.00041 -0.00044
Au16 -0.00009 0.00057 -0.00037
Au17 0.01096 -0.00425 -0.01317
Au18 -0.00041 -0.00263 -0.00167
Au19 -0.00010 0.00005 0.00066
Au20 0.00023 0.00026 0.00079
Cl1 0.00214 -0.00382 -0.00300
Cl2 -0.00018 -0.00106 -0.00208
Cl3 0.00050 0.00298 0.00308
Cl4 -0.00057 -0.00044 -0.00257
I1 0.00025 0.00015 -0.00112
I2 -0.00086 -0.00178 0.00271
I3 -0.00024 -0.00101 0.00152
I4 -0.00226 -0.00087 -0.00219
I5 -0.00017 0.00020 -0.00227
I6 0.00038 -0.00006 0.00219
I7 -0.00033 -0.00014 0.00168
I8 -0.01614 0.02711 -0.00068
I9 0.00009 0.00005 -0.00195
I10 -0.00083 -0.00233 0.00072
I11 -0.00004 -0.00089 0.00302
I12 -0.00316 -0.00088 -0.00176
I13 0.00095 0.00017 0.00186
I14 0.00206 -0.00431 -0.00179
I15 0.00072 0.00052 0.00243
I16 0.00052 0.00075 0.00146

I8 moved by 0.00394 0.00187 0.01435
Au1 0.00272 0.00377 0.00157
Au2 -0.00017 0.00007 0.00040
Au3 -0.00006 -0.00050 -0.00126
Au4 0.00006 -0.00004 0.00013
Au5 -0.00053 -0.00038 0.00051
Au6 -0.00214 -0.00179 0.00113
Au7 -0.00004 -0.00034 -0.00068
Au8 -0.00029 -0.00023 -0.00016
Au9 0.00018 -0.00411 0.00160
Au10 0.06075 -0.01792 0.07717
Au11 -0.00005 -0.00066 -0.00080
Au12 -0.00021 0.00019 -0.00076
Au13 0.00297 -0.00042 -0.00034
Au14 -0.00161 0.00051 0.00024
Au15 0.00016 0.00085 -0.00051
Au16 0.00025 0.00022 -0.00057
Au17 -0.04087 0.01539 0.04939
Au18 -0.00014 0.00324 0.00126
Au19 0.00026 0.00021 0.00068
Au20 0.00024 0.00049 0.00018
Cl1 0.00018 -0.00075 -0.00346
Cl2 -0.00015 -0.00118 -0.00176
Cl3 0.00051 0.00002 0.00415
Cl4 -0.00048 -0.00001 -0.00181
I1 0.00037 0.00015 -0.00083
I2 -0.00074 -0.00138 0.00313
I3 -0.00002 0.00082 0.00353
I4 0.00106 0.00022 -0.00273
I5 -0.00028 0.00030 -0.00199
I6 0.00033 -0.00018 0.00185
I7 0.00002 0.00021 0.00195
I8 -0.02200 -0.00120 -0.14517
I9 -0.00020 0.00013 -0.00128
I10 0.00075 0.00205 0.00517
I11 -0.00024 -0.00067 0.00327
I12 0.00205 0.00152 -0.00378
I13 -0.00072 0.00061 0.00474
I14 -0.00076 0.00085 -0.00372
I15 0.00160 0.00015 0.00430
I16 -0.00275 -0.00021 0.00529

I8 moved by -0.00394 -0.00187 -0.01435
Au1 -0.00218 -0.00398 -0.00174
Au2 0.00003 -0.00014 0.00000
Au3 -0.00011 -0.00038 0.00043
Au4 0.00012 0.00006 0.00031
Au5 -0.00070 0.00014 0.00016
Au6 0.00145 0.00242 -0.00051
Au7 0.00004 -0.00036 -0.00057
Au8 -0.00011 0.00014 0.00142
Au9 0.00073 0.00404 -0.00111
Au10 -0.06424 0.01917 -0.08247
Au11 0.00006 -0.00050 -0.00041
Au12 0.00052 0.00054 -0.00052
Au13 -0.00314 0.00130 -0.00059
Au14 0.00099 -0.00008 0.00035
Au15 0.00064 0.00002 -0.00016
Au16 -0.00025 0.00083 -0.00041
Au17 0.04407 -0.01627 -0.05035
Au18 -0.00004 -0.00349 -0.00104
Au19 -0.00067 -0.00012 0.00067
Au20 0.00023 0.00009 0.00082
Cl1 -0.00076 -0.00016 -0.00053
Cl2 -0.00024 -0.00097 -0.00246
Cl3 -0.00038 0.00095 -0.00010
Cl4 -0.00054 -0.00050 -0.00302
I1 0.00023 0.00026 -0.00165
I2 0.00019 0.00141 -0.00071
I3 -0.00037 -0.00110 0.00085
I4 -0.00046 -0.00035 -0.00053
I5 -0.00008 0.00021 -0.00249
I6 0.00039 -0.00014 0.00247
I7 -0.00029 0.00000 0.00148
I8 0.02374 0.00003 0.14773
I9 0.00021 -0.00001 -0.00246
I10 -0.00111 -0.00288 -0.00061
I11 0.00088 0.00109 0.00034
I12 -0.00261 -0.00104 -0.00081
I13 0.00143 0.00010 0.00071
I14 0.00033 -0.00019 -0.00147
I15 -0.00112 0.00137 -0.00042
I16 0.00311 -0.00151 -0.00060

I9 moved by 0.01500 -0.00001 -0.00002
Au1 0.00038 -0.00010 0.00034
Au2 -0.00006 -0.00010 0.00010
Au3 0.00017 0.00052 -0.00034
Au4 -0.00027 -0.00021 0.00000
Au5 -0.00064 0.00004 0.00033
Au6 -0.00034 0.00038 0.00029
Au7 -0.00040 -0.00049 -0.00045
Au8 0.00009 0.00067 0.00064
Au9 0.00052 0.00002 0.00020
Au10 0.00009 0.00008 -0.00017
Au11 0.00289 0.00871 -0.01295
Au12 0.00102 -0.00087 0.00050
Au13 -0.00018 0.00038 -0.00037
Au14 -0.00022 0.00015 -0.00011
Au15 0.00259 -0.00024 0.00152
Au16 0.00279 0.00029 -0.00249
Au17 0.00035 -0.00021 0.00022
Au18 -0.00028 -0.00002 0.00010
Au19 0.00079 -0.00076 -0.00052
Au20 0.00342 0.00907 0.01371
Cl1 -0.00034 -0.00042 -0.00198
Cl2 0.00265 0.00088 -0.00281
Cl3 0.00049 0.00058 0.00224
Cl4 -0.00006 -0.00226 -0.00180
I1 0.00103 -0.00223 -0.00179
I2 -0.00179 0.00055 0.00235
I3 0.00300 -0.00128 0.00512
I4 0.00030 -0.00006 -0.00157
I5 0.00497 0.00316 -0.00134
I6 0.00057 -0.00032 0.00215
I7 0.00003 0.00090 0.00075
I8 0.00018 -0.00030 -0.00240
I9 -0.02769 -0.01615 -0.00199
I10 -0.00174 0.00006 0.00130
I11 0.00021 0.00020 0.00189
I12 -0.00035 0.00024 -0.00237
I13 0.00134 0.00012 0.00365
I14 -0.00004 0.00031 -0.00228
I15 0.00110 0.00070 0.00106
I16 0.00346 -0.00198 -0.00072

I9 moved by -0.01500 0.00001 0.00002
Au1 0.00020 -0.00005 -0.00049
Au2 -0.00008 0.00002 0.00030
Au3 -0.00033 -0.00138 -0.00047
Au4 0.00045 0.00024 0.00045
Au5 -0.00058 -0.00029 0.00033
Au6 -0.00036 0.00025 0.00030
Au7 0.00041 -0.00020 -0.00079
Au8 -0.00050 -0.00077 0.00064
Au9 0.00039 -0.00012 0.00027
Au10 0.00009 -0.00008 -0.00016
Au11 -0.00313 -0.01008 0.01188
Au12 -0.00069 0.00161 -0.00179
Au13 0.00004 0.00048 -0.00056
Au14 -0.00038 0.00028 0.00072
Au15 -0.00181 0.00110 -0.00223
Au16 -0.00275 0.00077 0.00147
Au17 0.00101 -0.00012 0.00050
Au18 0.00008 -0.00019 0.00014
Au19 -0.00123 0.00085 0.00185
Au20 -0.00270 -0.00827 -0.01251
Cl1 -0.00023 -0.00048 -0.00200
Cl2 -0.00312 -0.00310 -0.00141
Cl3 -0.00013 0.00031 0.00207
Cl4 -0.00096 0.00171 -0.00305
I1 -0.00042 0.00267 -0.00070
I2 0.00125 -0.00052 0.00002
I3 -0.00332 0.00099 -0.00065
I4 0.00030 -0.00006 -0.00167
I5 -0.00519 -0.00254 -0.00313
I6 0.00015 0.00000 0.00218
I7 -0.00030 -0.00070 0.00270
I8 -0.00038 -0.00013 -0.00183
I9 0.02761 0.01620 -0.00217
I10 0.00134 -0.00095 0.00315
I11 0.00042 0.00021 0.00172
I12 -0.00020 0.00023 -0.00224
I13 -0.00060 0.00058 0.00172
I14 -0.00039 0.00034 -0.00290
I15 -0.00068 0.00085 0.00270
I16 -0.00329 0.00032 0.00562

I9 moved by 0.00004 0.01500 0.00001
Au1 0.00023 -0.00008 -0.00025
Au2 0.00006 0.00025 -0.00002
Au3 0.00085 0.00143 0.00013
Au4 0.00012 -0.00031 0.00004
Au5 -0.00056 -0.00001 0.00009
Au6 -0.00039 0.00029 0.00033
Au7 -0.00012 -0.00065 -0.00031
Au8 0.00043 0.00118 0.00003
Au9 0.00049 -0.00007 0.00017
Au10 0.00019 -0.00001 0.00000
Au11 0.00955 0.02795 -0.03926
Au12 -0.00267 0.00154 -0.00225
Au13 -0.00013 0.00046 -0.00027
Au14 -0.00031 0.00019 0.00033
Au15 0.00130 -0.00045 0.00028
Au16 0.00133 -0.00030 -0.00108
Au17 0.00072 -0.00032 0.00032
Au18 -0.00005 -0.00027 0.00003
Au19 -0.00259 0.00048 0.00228
Au20 0.00870 0.02577 0.03848
Cl1 -0.00036 -0.00043 -0.00186
Cl2 0.00105 -0.00040 -0.00249
Cl3 0.00033 0.00112 0.00242
Cl4 -0.00172 0.00276 -0.00321
I1 -0.00221 0.00548 -0.00022
I2 0.00028 0.00000 0.00468
I3 -0.00119 0.00010 0.00137
I4 0.00031 -0.00006 -0.00170
I5 0.00282 0.00125 -0.00166
I6 0.00019 0.00033 0.00214
I7 0.00057 0.00255 -0.00099
I8 -0.00020 -0.00020 -0.00202
I9 -0.01633 -0.07057 -0.00023
I10 0.00026 -0.00052 -0.00071
I11 0.00036 0.00008 0.00186
I12 -0.00018 0.00026 -0.00213
I13 0.00033 0.00040 0.00249
I14 -0.00022 0.00048 -0.00277
I15 -0.00003 0.00086 0.00236
I16 -0.00119 -0.00054 0.00359

I9 moved by -0.00004 -0.01500 -0.00001
Au1 0.00035 -0.00007 0.00009
Au2 -0.00021 -0.00033 0.00042
Au3 -0.00102 -0.00231 -0.00094
Au4 0.00006 0.00033 0.00040
Au5 -0.00066 -0.00025 0.00057
Au6 -0.00030 0.00034 0.00026
Au7 0.00014 -0.00004 -0.00094
Au8 -0.00083 -0.00126 0.00125
Au9 0.00042 -0.00003 0.00031
Au10 -0.00001 0.00001 -0.00032
Au11 -0.00919 -0.02859 0.03634
Au12 0.00297 -0.00081 0.00095
Au13 -0.00001 0.00041 -0.00066
Au14 -0.00030 0.00024 0.00027
Au15 -0.00048 0.00131 -0.00092
Au16 -0.00136 0.00134 0.00012
Au17 0.00063 -0.00001 0.00039
Au18 -0.00014 0.00007 0.00020
Au19 0.00218 -0.00038 -0.00095
Au20 -0.00853 -0.02551 -0.03905
Cl1 -0.00021 -0.00047 -0.00211
Cl2 -0.00145 -0.00175 -0.00177
Cl3 0.00003 -0.00020 0.00191
Cl4 0.00074 -0.00336 -0.00166
I1 0.00274 -0.00494 -0.00226
I2 -0.00086 0.00000 -0.00243
I3 0.00079 -0.00035 0.00301
I4 0.00029 -0.00006 -0.00153
I5 -0.00315 -0.00073 -0.00285
I6 0.00053 -0.00064 0.00220
I7 -0.00086 -0.00240 0.00453
I8 0.00000 -0.00022 -0.00222
I9 0.01630 0.07047 -0.00003
I10 -0.00061 -0.00033 0.00503
I11 0.00027 0.00033 0.00175
I12 -0.00036 0.00021 -0.00248
I13 0.00041 0.00029 0.00290
I14 -0.00021 0.00017 -0.00242
I15 0.00045 0.00069 0.00142
I16 0.00144 -0.00116 0.00123

I9 moved by 0.00394 0.00187 0.01435
Au1 0.00006 0.00001 -0.00025
Au2 -0.00051 -0.00034 0.00002
Au3 0.00074 0.00238 -0.00016
Au4 -0.00012 -0.00015 0.00028
Au5 -0.00044 -0.00050 0.00016
Au6 -0.00036 0.00027 0.00014
Au7 0.00016 -0.00031 -0.00035
Au8 -0.00045 -0.00108 0.00056
Au9 0.00054 -0.00003 0.00012
Au10 -0.00008 0.00019 -0.00025
Au11 -0.01401 -0.04272 0.04960
Au12 0.00292 -0.00211 0.00069
Au13 0.00005 0.00052 -0.00059
Au14 -0.00006 0.00010 -0.00002
Au15 0.00459 -0.00001 0.00158
Au16 -0.00286 0.00031 0.00006
Au17 0.00068 -0.00021 -0.00085
Au18 -0.00003 0.00000 -0.00107
Au19 -0.00327 0.00181 0.00199
Au20 0.01882 0.05468 0.07213
Cl1 -0.00022 -0.00034 -0.00158
Cl2 0.00110 0.00009 -0.00353
Cl3 0.00054 0.00112 0.00320
Cl4 -0.00067 0.00035 -0.00341
I1 0.00063 -0.00051 -0.00244
I2 0.00035 0.00301 0.00615
I3 0.00374 -0.00158 0.00650
I4 0.00034 -0.00016 -0.00129
I5 0.00089 0.00071 -0.00321
I6 0.00039 -0.00011 0.00238
I7 -0.00048 -0.00144 0.00414
I8 -0.00026 -0.00016 -0.00153
I9 -0.00923 -0.01216 -0.14531
I10 -0.00144 -0.00320 0.00513
I11 0.00024 0.00017 0.00153
I12 -0.00034 0.00022 -0.00196
I13 0.00139 -0.00013 0.00432
I14 -0.00011 0.00014 -0.00166
I15 -0.00040 0.00096 0.00303
I16 -0.00282 0.00020 0.00573

I9 moved by -0.00394 -0.00187 -0.01435
Au1 0.00052 -0.00016 0.00009
Au2 0.00036 0.00025 0.00037
Au3 -0.00092 -0.00329 -0.00065
Au4 0.00030 0.00017 0.00016
Au5 -0.00078 0.00025 0.00049
Au6 -0.00033 0.00036 0.00045
Au7 -0.00014 -0.00039 -0.00090
Au8 0.00006 0.00098 0.00073
Au9 0.00036 -0.00007 0.00035
Au10 0.00025 -0.00019 -0.00008
Au11 0.01477 0.04337 -0.05247
Au12 -0.00262 0.00287 -0.00196
Au13 -0.00019 0.00035 -0.00034
Au14 -0.00054 0.00033 0.00062
Au15 -0.00386 0.00087 -0.00226
Au16 0.00286 0.00075 -0.00101
Au17 0.00066 -0.00012 0.00152
Au18 -0.00016 -0.00021 0.00126
Au19 0.00287 -0.00174 -0.00062
Au20 -0.01932 -0.05755 -0.07573
Cl1 -0.00036 -0.00057 -0.00240
Cl2 -0.00149 -0.00226 -0.00071
Cl3 -0.00017 -0.00019 0.00115
Cl4 -0.00035 -0.00086 -0.00147
I1 -0.00002 0.00092 -0.00005
I2 -0.00095 -0.00317 -0.00404
I3 -0.00400 0.00127 -0.00197
I4 0.00026 0.00003 -0.00194
I5 -0.00125 -0.00019 -0.00130
I6 0.00033 -0.00021 0.00195
I7 0.00020 0.00161 -0.00066
I8 0.00006 -0.00027 -0.00269
I9 0.00948 0.01408 0.14805
I10 0.00110 0.00241 -0.00082
I11 0.00039 0.00024 0.00207
I12 -0.00021 0.00025 -0.00264
I13 -0.00067 0.00083 0.00104
I14 -0.00032 0.00051 -0.00351
I15 0.00082 0.00059 0.00075
I16 0.00300 -0.00187 -0.00085

I10 moved by 0.01500 -0.00001 -0.00002
Au1 0.00032 -0.00006 -0.00010
Au2 0.00003 -0.00010 0.00048
Au3 0.00089 -0.00179 -0.00179
Au4 -0.00027 -0.00005 0.00003
Au5 -0.00063 0.00004 0.00036
Au6 -0.00037 0.00031 0.00006
Au7 0.00285 -0.00064 0.00136
Au8 0.00517 0.01057 0.01563
Au9 0.00044 -0.00005 0.00055
Au10 0.00010 0.00015 -0.00018
Au11 0.00328 0.00860 -0.01297
Au12 0.00290 0.00007 -0.00272
Au13 -0.00023 0.00047 -0.00058
Au14 -0.00026 0.00027 0.00029
Au15 0.00002 0.00035 -0.00013
Au16 0.00084 -0.00066 0.00073
Au17 0.00063 -0.00022 0.00048
Au18 -0.00012 -0.00016 0.00002
Au19 0.00006 0.00088 0.00064
Au20 0.00050 0.00100 0.00051
Cl1 -0.00002 -0.00053 -0.00213
Cl2 0.00002 -0.00131 -0.00214
Cl3 0.00030 0.00038 0.00202
Cl4 -0.00291 0.00000 -0.00157
I1 0.00131 0.00018 -0.00209
I2 0.00083 -0.00334 0.00195
I3 -0.00023 -0.00008 0.00218
I4 0.00187 -0.00055 -0.00272
I5 0.00077 0.00008 -0.00140
I6 0.00541 0.00253 0.00138
I7 -0.00010 0.00015 0.00168
I8 0.00020 0.00042 -0.00133
I9 -0.00152 0.00049 -0.00283
I10 -0.02887 -0.01916 0.00116
I11 0.00029 0.00021 0.00178
I12 -0.00036 0.00022 -0.00229
I13 0.00565 0.00318 0.00340
I14 -0.00001 0.00103 -0.00348
I15 0.00112 -0.00204 0.00130
I16 0.00008 -0.00085 0.00247

I10 moved by -0.01500 0.00001 0.00002
Au1 0.00026 -0.00009 -0.00006
Au2 -0.00017 0.00002 -0.00009
Au3 -0.00105 0.00093 0.00100
Au4 0.00045 0.00007 0.00041
Au5 -0.00060 -0.00027 0.00031
Au6 -0.00032 0.00032 0.00053
Au7 -0.00281 -0.00006 -0.00255
Au8 -0.00584 -0.01088 -0.01451
Au9 0.00047 -0.00006 -0.00008
Au10 0.00008 -0.00016 -0.00013
Au11 -0.00304 -0.00956 0.01159
Au12 -0.00262 0.00066 0.00150
Au13 0.00008 0.00040 -0.00035
Au14 -0.00034 0.00016 0.00031
Au15 0.00078 0.00050 -0.00054
Au16 -0.00085 0.00170 -0.00169
Au17 0.00072 -0.00011 0.00023
Au18 -0.00007 -0.00004 0.00021
Au19 -0.00050 -0.00081 0.00072
Au20 -0.00003 -0.00041 0.00050
Cl1 -0.00057 -0.00038 -0.00184
Cl2 -0.00041 -0.00085 -0.00210
Cl3 0.00005 0.00051 0.00226
Cl4 0.00189 -0.00047 -0.00325
I1 -0.00071 0.00024 -0.00039
I2 -0.00137 0.00344 0.00042
I3 -0.00016 -0.00019 0.00222
I4 -0.00124 0.00042 -0.00054
I5 -0.00112 0.00044 -0.00309
I6 -0.00455 -0.00276 0.00294
I7 -0.00017 0.00007 0.00174
I8 -0.00040 -0.00085 -0.00294
I9 0.00155 -0.00039 -0.00090
I10 0.02849 0.01823 0.00359
I11 0.00034 0.00021 0.00183
I12 -0.00019 0.00025 -0.00231
I13 -0.00505 -0.00258 0.00197
I14 -0.00043 -0.00037 -0.00174
I15 -0.00071 0.00355 0.00248
I16 0.00015 -0.00084 0.00236

I10 moved by 0.00004 0.01500 0.00001
Au1 0.00030 -0.00011 -0.00012
Au2 -0.00010 -0.00002 0.00012
Au3 -0.00315 0.00083 0.00142
Au4 0.00005 -0.00039 -0.00003
Au5 -0.00058 0.00003 0.00016
Au6 -0.00035 0.00029 0.00031
Au7 0.00139 -0.00121 -0.00002
Au8 0.01064 0.03149 0.04337
Au9 0.00043 -0.00007 0.00015
Au10 0.00013 0.00015 0.00005
Au11 0.00881 0.02738 -0.03819
Au12 0.00156 -0.00045 -0.00133
Au13 -0.00006 0.00035 -0.00043
Au14 -0.00032 0.00018 0.00042
Au15 0.00028 0.00003 -0.00005
Au16 -0.00279 0.00158 -0.00213
Au17 0.00073 -0.00002 0.00057
Au18 -0.00001 0.00010 -0.00002
Au19 0.00067 0.00165 0.00104
Au20 0.00089 0.00172 -0.00004
Cl1 -0.00033 -0.00035 -0.00194
Cl2 -0.00024 -0.00040 -0.00211
Cl3 0.00017 0.00043 0.00220
Cl4 -0.00027 -0.00185 0.00010
I1 0.00008 0.00033 -0.00080
I2 -0.00355 0.00607 0.00001
I3 -0.00024 -0.00011 0.00222
I4 -0.00020 0.00024 -0.00121
I5 -0.00023 0.00040 -0.00247
I6 0.00296 0.00070 0.00157
I7 -0.00009 0.00020 0.00154
I8 0.00059 0.00165 -0.00002
I9 0.00048 -0.00007 -0.00486
I10 -0.01905 -0.08003 -0.00209
I11 0.00037 0.00025 0.00183
I12 -0.00030 0.00015 -0.00235
I13 0.00329 0.00125 0.00325
I14 0.00051 0.00254 -0.00521
I15 -0.00261 0.00597 0.00285
I16 0.00013 -0.00086 0.00228

I10 moved by -0.00004 -0.01500 -0.00001
Au1 0.00028 -0.00004 -0.00004
Au2 -0.00004 -0.00006 0.00028
Au3 0.00297 -0.00170 -0.00220
Au4 0.00013 0.00042 0.00048
Au5 -0.00065 -0.00027 0.00050
Au6 -0.00034 0.00035 0.00028
Au7 -0.00141 0.00051 -0.00124
Au8 -0.01069 -0.03110 -0.04031
Au9 0.00047 -0.00003 0.00033
Au10 0.00005 -0.00017 -0.00036
Au11 -0.00913 -0.02904 0.03870
Au12 -0.00122 0.00119 0.00003
Au13 -0.00009 0.00051 -0.00050
Au14 -0.00028 0.00025 0.00018
Au15 0.00053 0.00083 -0.00062
Au16 0.00280 -0.00052 0.00118
Au17 0.00062 -0.00032 0.00014
Au18 -0.00017 -0.00030 0.00025
Au19 -0.00111 -0.00157 0.00032
Au20 -0.00043 -0.00114 0.00105
Cl1 -0.00024 -0.00056 -0.00203
Cl2 -0.00014 -0.00175 -0.00214
Cl3 0.00018 0.00046 0.00208
Cl4 -0.00069 0.00142 -0.00478
I1 0.00051 0.00008 -0.00169
I2 0.00292 -0.00585 0.00237
I3 -0.00015 -0.00015 0.00218
I4 0.00079 -0.00036 -0.00201
I5 -0.00012 0.00012 -0.00202
I6 -0.00221 -0.00102 0.00278
I7 -0.00017 0.00000 0.00188
I8 -0.00081 -0.00212 -0.00431
I9 -0.00051 0.00012 0.00126
I10 0.01865 0.07909 0.00289
I11 0.00027 0.00017 0.00179
I12 -0.00025 0.00032 -0.00226
I13 -0.00258 -0.00055 0.00215
I14 -0.00093 -0.00184 -0.00007
I15 0.00310 -0.00455 0.00093
I16 0.00011 -0.00082 0.00255

I10 moved by 0.00394 0.00187 0.01435
Au1 0.00030 -0.00012 -0.00014
Au2 -0.00019 0.00000 -0.00009
Au3 -0.00346 0.00180 0.00084
Au4 -0.00029 -0.00022 0.00034
Au5 -0.00045 -0.00047 0.00025
Au6 -0.00019 0.00027 -0.00003
Au7 0.00471 -0.00050 0.00113
Au8 0.02231 0.06230 0.08043
Au9 0.00041 -0.00004 0.00000
Au10 -0.00009 0.00055 -0.00019
Au11 -0.01460 -0.04522 0.05135
Au12 -0.00260 0.00022 0.00008
Au13 -0.00008 0.00037 -0.00119
Au14 -0.00029 0.00020 0.00021
Au15 0.00065 0.00056 -0.00005
Au16 0.00276 -0.00177 0.00097
Au17 0.00100 0.00009 0.00028
Au18 -0.00044 -0.00038 -0.00007
Au19 0.00060 0.00290 0.00077
Au20 -0.00009 -0.00107 0.00057
Cl1 0.00048 -0.00073 -0.00106
Cl2 -0.00019 -0.00107 -0.00191
Cl3 0.00015 0.00040 0.00252
Cl4 -0.00083 0.00038 -0.00074
I1 -0.00044 0.00039 -0.00002
I2 -0.00082 0.00067 -0.00030
I3 -0.00013 0.00004 0.00246
I4 -0.00071 0.00036 -0.00002
I5 0.00094 -0.00022 -0.00075
I6 0.00263 0.00105 0.00040
I7 -0.00015 -0.00005 0.00217
I8 0.00064 0.00161 0.00083
I9 -0.00125 -0.00265 0.00114
I10 -0.01159 -0.01860 -0.14354
I11 0.00026 0.00021 0.00200
I12 -0.00031 0.00026 -0.00260
I13 0.00129 0.00064 0.00137
I14 -0.00067 -0.00108 -0.00045
I15 0.00062 -0.00016 0.00037
I16 0.00009 -0.00091 0.00266

I10 moved by -0.00394 -0.00187 -0.01435
Au1 0.00029 -0.00004 -0.00001
Au2 0.00005 -0.00008 0.00050
Au3 0.00327 -0.00267 -0.00166
Au4 0.00048 0.00025 0.00010
Au5 -0.00078 0.00024 0.00042
Au6 -0.00051 0.00037 0.00063
Au7 -0.00464 -0.00019 -0.00236
Au8 -0.02161 -0.05875 -0.07444
Au9 0.00050 -0.00007 0.00048
Au10 0.00028 -0.00057 -0.00012
Au11 0.01387 0.04225 -0.05084
Au12 0.00291 0.00051 -0.00138
Au13 -0.00005 0.00050 0.00029
Au14 -0.00032 0.00024 0.00039
Au15 0.00014 0.00030 -0.00062
Au16 -0.00274 0.00280 -0.00194
Au17 0.00033 -0.00043 0.00043
Au18 0.00026 0.00018 0.00030
Au19 -0.00102 -0.00278 0.00060
Au20 0.00055 0.00166 0.00043
Cl1 -0.00110 -0.00016 -0.00297
Cl2 -0.00020 -0.00109 -0.00233
Cl3 0.00020 0.00049 0.00175
Cl4 -0.00012 -0.00067 -0.00390
I1 0.00103 0.00002 -0.00246
I2 0.00030 -0.00063 0.00270
I3 -0.00026 -0.00031 0.00193
I4 0.00132 -0.00048 -0.00325
I5 -0.00127 0.00073 -0.00372
I6 -0.00191 -0.00136 0.00392
I7 -0.00012 0.00026 0.00125
I8 -0.00087 -0.00212 -0.00521
I9 0.00121 0.00264 -0.00474
I10 0.01079 0.01579 0.14143
I11 0.00037 0.00020 0.00161
I12 -0.00024 0.00020 -0.00200
I13 -0.00055 0.00006 0.00404
I14 0.00025 0.00177 -0.00481
I15 -0.00022 0.00172 0.00341
I16 0.00014 -0.00077 0.00217

I11 moved by 0.01500 -0.00001 -0.00002
Au1 -0.00003 -0.00022 0.00011
Au2 0.00189 -0.00110 -0.00016
Au3 0.00004 -0.00043 -0.00056
Au4 0.00007 0.00004 0.00012
Au5 0.00045 0.00273 0.00200
Au6 0.02937 -0.00964 0.03856
Au7 -0.00002 -0.00033 -0.00055
Au8 -0.00011 0.00003 0.00083
Au9 0.03025 -0.00861 -0.04169
Au10 0.00064 0.00269 -0.00170
Au11 0.00000 -0.00058 -0.00054
Au12 0.00017 0.00031 -0.00079
Au13 0.00135 -0.00016 0.00007
Au14 -0.00058 0.00038 0.00002
Au15 0.00042 0.00045 -0.00042
Au16 -0.00021 0.00051 -0.00050
Au17 -0.00010 -0.00169 0.00100
Au18 -0.00104 -0.00131 -0.00041
Au19 -0.00022 -0.00008 0.00084
Au20 0.00023 0.00027 0.00050
Cl1 -0.00202 -0.00074 -0.00459
Cl2 -0.00010 -0.00095 -0.00220
Cl3 0.00344 0.00163 0.00302
Cl4 0.00026 -0.00050 -0.00195
I1 0.00267 -0.00050 -0.00321
I2 -0.00030 0.00004 0.00121
I3 0.00083 -0.00321 0.00267
I4 0.00019 -0.00063 0.00135
I5 0.00008 0.00134 -0.00132
I6 0.00042 -0.00021 0.00218
I7 0.00481 0.00248 0.00081
I8 -0.00010 0.00014 -0.00275
I9 -0.00009 0.00010 -0.00192
I10 -0.00022 -0.00041 0.00217
I11 -0.07415 0.01967 0.00568
I12 0.00020 0.00040 -0.00231
I13 0.00046 0.00032 0.00293
I14 -0.00011 0.00037 -0.00237
I15 0.00026 0.00084 0.00202
I16 0.00090 -0.00344 0.00185

I11 moved by -0.01500 0.00001 0.00002
Au1 0.00061 0.00007 -0.00026
Au2 -0.00203 0.00103 0.00057
Au3 -0.00020 -0.00045 -0.00025
Au4 0.00010 -0.00002 0.00033
Au5 -0.00167 -0.00295 -0.00131
Au6 -0.02945 0.00987 -0.03620
Au7 0.00003 -0.00036 -0.00070
Au8 -0.00030 -0.00011 0.00046
Au9 -0.02968 0.00880 0.04383
Au10 -0.00045 -0.00271 0.00140
Au11 0.00001 -0.00058 -0.00067
Au12 0.00016 0.00043 -0.00049
Au13 -0.00148 0.00102 -0.00099
Au14 -0.00003 0.00005 0.00058
Au15 0.00038 0.00041 -0.00024
Au16 0.00020 0.00055 -0.00048
Au17 0.00145 0.00138 -0.00031
Au18 0.00085 0.00107 0.00062
Au19 -0.00022 0.00016 0.00051
Au20 0.00024 0.00031 0.00051
Cl1 0.00135 -0.00012 0.00079
Cl2 -0.00029 -0.00121 -0.00204
Cl3 -0.00318 -0.00078 0.00127
Cl4 -0.00130 0.00000 -0.00296
I1 -0.00200 0.00088 0.00062
I2 -0.00025 0.00002 0.00117
I3 -0.00121 0.00297 0.00174
I4 0.00048 0.00048 -0.00444
I5 -0.00042 -0.00080 -0.00315
I6 0.00031 -0.00011 0.00215
I7 -0.00497 -0.00221 0.00262
I8 -0.00009 -0.00057 -0.00149
I9 0.00011 0.00002 -0.00182
I10 -0.00017 -0.00051 0.00228
I11 0.07440 -0.01918 -0.00574
I12 -0.00075 0.00007 -0.00230
I13 0.00027 0.00038 0.00246
I14 -0.00032 0.00028 -0.00281
I15 0.00016 0.00072 0.00176
I16 -0.00067 0.00174 0.00299

I11 moved by 0.00004 0.01500 0.00001
Au1 0.00036 -0.00041 -0.00032
Au2 -0.00095 0.00022 0.00013
Au3 0.00000 -0.00047 -0.00026
Au4 0.00012 -0.00001 -0.00009
Au5 0.00048 0.00063 0.00144
Au6 -0.01032 0.00356 -0.01288
Au7 0.00002 -0.00033 -0.00023
Au8 -0.00016 -0.00014 0.00056
Au9 -0.00853 0.00421 0.01378
Au10 0.00098 0.00102 -0.00145
Au11 -0.00006 -0.00054 -0.00063
Au12 0.00006 0.00040 -0.00062
Au13 -0.00084 0.00073 -0.00050
Au14 -0.00012 -0.00017 0.00041
Au15 0.00044 0.00052 -0.00062
Au16 -0.00005 0.00026 -0.00037
Au17 0.00088 0.00263 -0.00157
Au18 0.00031 0.00301 0.00235
Au19 -0.00032 0.00001 0.00070
Au20 0.00017 0.00030 0.00055
Cl1 -0.00044 -0.00297 -0.00125
Cl2 -0.00009 -0.00077 -0.00202
Cl3 0.00224 0.00094 0.00297
Cl4 -0.00065 0.00011 -0.00266
I1 -0.00044 0.00052 -0.00064
I2 -0.00028 0.00003 0.00112
I3 -0.00364 0.00634 0.00123
I4 -0.00021 -0.00144 -0.00242
I5 0.00092 0.00362 0.00064
I6 0.00032 -0.00020 0.00211
I7 0.00229 0.00077 0.00123
I8 -0.00008 0.00089 -0.00318
I9 0.00001 -0.00006 -0.00189
I10 -0.00019 -0.00042 0.00223
I11 0.01950 -0.02944 -0.00185
I12 -0.00012 0.00047 -0.00229
I13 0.00034 0.00038 0.00257
I14 0.00004 0.00124 -0.00169
I15 0.00031 0.00099 0.00222
I16 -0.00229 0.00354 0.00321

I11 moved by -0.00004 -0.01500 -0.00001
Au1 0.00022 0.00026 0.00016
Au2 0.00084 -0.00030 0.00028
Au3 -0.00016 -0.00041 -0.00054
Au4 0.00006 0.00003 0.00052
Au5 -0.00169 -0.00088 -0.00076
Au6 0.00943 -0.00268 0.01335
Au7 -0.00001 -0.00037 -0.00103
Au8 -0.00025 0.00006 0.00073
Au9 0.00971 -0.00456 -0.01355
Au10 -0.00080 -0.00102 0.00115
Au11 0.00007 -0.00062 -0.00058
Au12 0.00026 0.00034 -0.00065
Au13 0.00069 0.00014 -0.00041
Au14 -0.00048 0.00060 0.00019
Au15 0.00036 0.00034 -0.00005
Au16 0.00004 0.00080 -0.00062
Au17 0.00048 -0.00301 0.00232
Au18 -0.00050 -0.00317 -0.00207
Au19 -0.00012 0.00008 0.00066
Au20 0.00030 0.00028 0.00045
Cl1 -0.00019 0.00205 -0.00269
Cl2 -0.00029 -0.00138 -0.00221
Cl3 -0.00192 -0.00005 0.00131
Cl4 -0.00037 -0.00063 -0.00223
I1 0.00105 -0.00010 -0.00189
I2 -0.00027 0.00002 0.00126
I3 0.00313 -0.00643 0.00315
I4 0.00083 0.00132 -0.00079
I5 -0.00130 -0.00317 -0.00520
I6 0.00041 -0.00012 0.00223
I7 -0.00254 -0.00057 0.00220
I8 -0.00012 -0.00131 -0.00105
I9 0.00001 0.00018 -0.00185
I10 -0.00020 -0.00050 0.00223
I11 -0.01887 0.02985 0.00584
I12 -0.00043 0.00000 -0.00232
I13 0.00040 0.00032 0.00282
I14 -0.00047 -0.00059 -0.00349
I15 0.00011 0.00055 0.00156
I16 0.00260 -0.00534 0.00160

I11 moved by 0.00394 0.00187 0.01435
Au1 0.00032 -0.00038 0.00023
Au2 -0.00252 0.00049 0.00013
Au3 -0.00028 -0.00014 -0.00060
Au4 0.00010 0.00010 -0.00015
Au5 0.00194 0.00356 0.00216
Au6 0.05663 -0.01935 0.06557
Au7 -0.00009 -0.00055 -0.00079
Au8 -0.00009 -0.00019 0.00054
Au9 -0.04918 0.01620 0.06649
Au10 -0.00187 -0.00252 0.00061
Au11 -0.00005 -0.00061 -0.00064
Au12 -0.00010 0.00019 -0.00081
Au13 0.00156 -0.00013 -0.00030
Au14 -0.00052 0.00048 0.00035
Au15 0.00057 0.00052 -0.00079
Au16 -0.00008 0.00035 -0.00161
Au17 0.00052 -0.00377 0.00140
Au18 -0.00024 0.00423 0.00160
Au19 -0.00004 0.00019 0.00060
Au20 0.00023 0.00027 0.00047
Cl1 -0.00151 -0.00057 -0.00115
Cl2 -0.00055 -0.00186 -0.00107
Cl3 0.00066 0.00071 0.00133
Cl4 0.00040 -0.00060 -0.00109
I1 -0.00095 0.00054 0.00069
I2 -0.00025 -0.00006 0.00141
I3 -0.00070 0.00034 0.00056
I4 0.00315 -0.00128 0.00260
I5 0.00101 0.00432 0.00195
I6 0.00033 -0.00015 0.00239
I7 0.00242 0.00144 0.00010
I8 -0.00026 -0.00115 -0.00075
I9 0.00006 0.00011 -0.00218
I10 -0.00022 -0.00042 0.00241
I11 -0.01199 -0.00163 -0.14546
I12 -0.00009 0.00029 -0.00210
I13 0.00052 0.00029 0.00319
I14 0.00033 0.00136 -0.00103
I15 0.00032 0.00109 0.00261
I16 0.00054 -0.00170 0.00115

I11 moved by -0.00394 -0.00187 -0.01435
Au1 0.00026 0.00023 -0.00039
Au2 0.00237 -0.00056 0.00028
Au3 0.00012 -0.00074 -0.00020
Au4 0.00008 -0.00008 0.00061
Au5 -0.00313 -0.00375 -0.00148
Au6 -0.05413 0.01870 -0.06121
Au7 0.00010 -0.00014 -0.00046
Au8 -0.00031 0.00011 0.00076
Au9 0.04785 -0.01573 -0.06361
Au10 0.00204 0.00252 -0.00095
Au11 0.00006 -0.00055 -0.00057
Au12 0.00043 0.00055 -0.00046
Au13 -0.00168 0.00098 -0.00063
Au14 -0.00009 -0.00005 0.00025
Au15 0.00023 0.00034 0.00014
Au16 0.00008 0.00071 0.00067
Au17 0.00082 0.00342 -0.00071
Au18 0.00004 -0.00440 -0.00138
Au19 -0.00040 -0.00011 0.00076
Au20 0.00024 0.00031 0.00054
Cl1 0.00077 -0.00030 -0.00271
Cl2 0.00018 -0.00027 -0.00320
Cl3 -0.00031 0.00018 0.00299
Cl4 -0.00147 0.00011 -0.00386
I1 0.00159 -0.00013 -0.00324
I2 -0.00030 0.00012 0.00097
I3 0.00032 -0.00063 0.00384
I4 -0.00234 0.00108 -0.00559
I5 -0.00139 -0.00393 -0.00656
I6 0.00040 -0.00017 0.00194
I7 -0.00267 -0.00124 0.00331
I8 0.00007 0.00072 -0.00348
I9 -0.00005 0.00001 -0.00155
I10 -0.00016 -0.00050 0.00204
I11 0.01160 0.00284 0.14276
I12 -0.00045 0.00018 -0.00251
I13 0.00022 0.00041 0.00219
I14 -0.00075 -0.00069 -0.00413
I15 0.00010 0.00045 0.00114
I16 -0.00032 0.00003 0.00369

I12 moved by 0.01500 -0.00001 -0.00002
Au1 0.02588 -0.00762 -0.03803
Au2 -0.00100 -0.00111 -0.00056
Au3 0.00012 -0.00049 -0.00020
Au4 0.00005 0.00006 0.00016
Au5 0.00053 0.00261 0.00207
Au6 -0.00070 0.00038 0.00007
Au7 -0.00010 -0.00037 -0.00063
Au8 -0.00025 -0.00001 0.00061
Au9 0.00010 -0.00003 0.00047
Au10 0.00107 0.00249 -0.00157
Au11 -0.00001 -0.00059 -0.00053
Au12 0.00010 0.00036 -0.00062
Au13 -0.00080 -0.00077 0.00010
Au14 0.02547 -0.00934 0.03612
Au15 0.00037 0.00044 -0.00024
Au16 0.00009 0.00048 -0.00064
Au17 0.00187 -0.00084 0.00093
Au18 0.00156 -0.00084 -0.00041
Au19 -0.00007 -0.00003 0.00054
Au20 0.00051 0.00016 0.00074
Cl1 0.00058 -0.00198 -0.00162
Cl2 -0.00007 -0.00111 -0.00221
Cl3 0.00026 0.00051 0.00187
Cl4 -0.00054 -0.00027 -0.00241
I1 0.00027 0.00019 -0.00111
I2 0.00242 -0.00096 0.00437
I3 -0.00021 -0.00054 -0.00111
I4 0.00111 -0.00256 -0.00206
I5 0.00000 0.00027 -0.00223
I6 0.00062 0.00067 0.00142
I7 -0.00009 0.00018 0.00191
I8 0.00463 0.00267 -0.00134
I9 -0.00007 0.00015 -0.00193
I10 -0.00028 -0.00048 0.00222
I11 0.00079 0.00036 0.00185
I12 -0.07142 0.01539 -0.00090
I13 0.00058 0.00090 0.00313
I14 0.00481 0.00285 -0.00344
I15 0.00198 0.00018 -0.00009
I16 -0.00019 -0.00135 0.00530

I12 moved by -0.01500 0.00001 0.00002
Au1 -0.02495 0.00724 0.03628
Au2 0.00085 0.00106 0.00097
Au3 -0.00028 -0.00038 -0.00061
Au4 0.00013 -0.00003 0.00028
Au5 -0.00175 -0.00287 -0.00142
Au6 0.00001 0.00026 0.00052
Au7 0.00011 -0.00032 -0.00062
Au8 -0.00015 -0.00007 0.00067
Au9 0.00081 -0.00007 0.00000
Au10 -0.00088 -0.00248 0.00124
Au11 0.00002 -0.00057 -0.00068
Au12 0.00022 0.00037 -0.00066
Au13 0.00067 0.00162 -0.00101
Au14 -0.02643 0.01011 -0.03708
Au15 0.00043 0.00042 -0.00042
Au16 -0.00011 0.00057 -0.00033
Au17 -0.00053 0.00051 -0.00023
Au18 -0.00175 0.00063 0.00064
Au19 -0.00037 0.00012 0.00081
Au20 -0.00004 0.00041 0.00027
Cl1 -0.00117 0.00106 -0.00237
Cl2 -0.00031 -0.00104 -0.00203
Cl3 0.00009 0.00038 0.00242
Cl4 -0.00047 -0.00025 -0.00244
I1 0.00032 0.00022 -0.00138
I2 -0.00290 0.00099 -0.00187
I3 -0.00012 0.00024 0.00538
I4 -0.00050 0.00245 -0.00118
I5 -0.00036 0.00025 -0.00226
I6 0.00011 -0.00097 0.00290
I7 -0.00018 0.00003 0.00152
I8 -0.00470 -0.00302 -0.00290
I9 0.00008 -0.00003 -0.00180
I10 -0.00011 -0.00044 0.00224
I11 -0.00016 0.00006 0.00177
I12 0.07085 -0.01505 -0.00044
I13 0.00014 -0.00022 0.00224
I14 -0.00538 -0.00226 -0.00174
I15 -0.00161 0.00139 0.00395
I16 0.00036 -0.00030 -0.00061

I12 moved by 0.00004 0.01500 0.00001
Au1 -0.00659 0.00272 0.01014
Au2 0.00057 0.00238 0.00232
Au3 -0.00028 -0.00047 -0.00041
Au4 0.00015 0.00009 -0.00014
Au5 0.00070 0.00066 0.00162
Au6 -0.00024 -0.00010 0.00052
Au7 -0.00002 -0.00059 -0.00085
Au8 -0.00025 -0.00003 0.00066
Au9 0.00069 -0.00041 -0.00002
Au10 0.00132 0.00104 -0.00123
Au11 -0.00003 -0.00055 -0.00066
Au12 0.00011 0.00020 -0.00066
Au13 0.00015 0.00298 -0.00220
Au14 -0.01038 0.00459 -0.01370
Au15 0.00044 0.00051 -0.00007
Au16 -0.00011 0.00054 -0.00051
Au17 -0.00002 0.00013 0.00038
Au18 -0.00092 0.00015 0.00017
Au19 -0.00013 0.00005 0.00078
Au20 0.00028 0.00030 0.00039
Cl1 -0.00266 0.00287 -0.00292
Cl2 -0.00023 -0.00113 -0.00209
Cl3 0.00014 0.00099 0.00161
Cl4 -0.00054 -0.00030 -0.00244
I1 0.00041 0.00033 -0.00096
I2 -0.00128 0.00030 -0.00004
I3 -0.00058 -0.00186 0.00312
I4 -0.00206 0.00486 -0.00100
I5 -0.00020 0.00040 -0.00239
I6 0.00115 0.00207 0.00012
I7 0.00012 0.00105 0.00276
I8 0.00276 0.00090 -0.00170
I9 0.00001 0.00008 -0.00189
I10 -0.00021 -0.00055 0.00227
I11 0.00049 0.00044 0.00179
I12 0.01478 -0.02649 0.00226
I13 0.00096 0.00217 0.00429
I14 0.00235 0.00120 -0.00313
I15 -0.00036 0.00100 0.00252
I16 -0.00048 -0.00252 0.00130

I12 moved by -0.00004 -0.01500 -0.00001
Au1 0.00692 -0.00265 -0.01005
Au2 -0.00072 -0.00249 -0.00197
Au3 0.00012 -0.00040 -0.00040
Au4 0.00003 -0.00007 0.00058
Au5 -0.00193 -0.00090 -0.00097
Au6 -0.00045 0.00074 0.00007
Au7 0.00003 -0.00010 -0.00039
Au8 -0.00015 -0.00006 0.00062
Au9 0.00022 0.00031 0.00050
Au10 -0.00112 -0.00105 0.00090
Au11 0.00004 -0.00060 -0.00055
Au12 0.00020 0.00053 -0.00061
Au13 -0.00030 -0.00207 0.00123
Au14 0.00994 -0.00440 0.01440
Au15 0.00037 0.00035 -0.00059
Au16 0.00010 0.00051 -0.00047
Au17 0.00138 -0.00047 0.00032
Au18 0.00071 -0.00036 0.00006
Au19 -0.00031 0.00004 0.00057
Au20 0.00019 0.00027 0.00062
Cl1 0.00217 -0.00388 -0.00103
Cl2 -0.00016 -0.00103 -0.00215
Cl3 0.00022 -0.00011 0.00267
Cl4 -0.00048 -0.00022 -0.00242
I1 0.00018 0.00009 -0.00153
I2 0.00075 -0.00024 0.00246
I3 0.00022 0.00161 0.00127
I4 0.00258 -0.00485 -0.00223
I5 -0.00015 0.00011 -0.00210
I6 -0.00044 -0.00242 0.00426
I7 -0.00040 -0.00084 0.00064
I8 -0.00292 -0.00133 -0.00254
I9 0.00001 0.00004 -0.00185
I10 -0.00018 -0.00037 0.00218
I11 0.00014 -0.00003 0.00183
I12 -0.01523 0.02693 -0.00725
I13 -0.00021 -0.00144 0.00113
I14 -0.00282 -0.00054 -0.00205
I15 0.00078 0.00056 0.00129
I16 0.00069 0.00082 0.00353

I12 moved by 0.00394 0.00187 0.01435
Au1 -0.04201 0.01247 0.05310
Au2 -0.00020 0.00368 0.00178
Au3 0.00046 -0.00025 -0.00044
Au4 0.00009 0.00012 -0.00007
Au5 0.00218 0.00356 0.00236
Au6 -0.00055 0.00056 0.00044
Au7 0.00013 -0.00027 -0.00162
Au8 -0.00023 -0.00008 0.00055
Au9 0.00045 -0.00029 0.00041
Au10 -0.00151 -0.00201 0.00049
Au11 -0.00001 -0.00056 -0.00065
Au12 0.00007 0.00028 -0.00153
Au13 -0.00019 -0.00297 0.00047
Au14 0.05210 -0.01957 0.06741
Au15 0.00035 0.00032 -0.00060
Au16 -0.00033 0.00033 -0.00064
Au17 0.00247 -0.00068 0.00059
Au18 -0.00187 0.00025 0.00015
Au19 -0.00044 0.00040 0.00051
Au20 0.00065 -0.00020 0.00044
Cl1 -0.00092 0.00000 -0.00332
Cl2 -0.00022 -0.00105 -0.00166
Cl3 0.00010 0.00041 0.00277
Cl4 -0.00044 -0.00034 -0.00213
I1 0.00029 0.00034 -0.00066
I2 0.00277 -0.00108 0.00544
I3 -0.00328 0.00037 0.00556
I4 0.00067 -0.00082 -0.00293
I5 0.00008 0.00003 -0.00144
I6 -0.00046 -0.00225 0.00475
I7 0.00034 0.00099 0.00329
I8 0.00056 0.00016 -0.00304
I9 -0.00007 0.00026 -0.00155
I10 -0.00021 -0.00052 0.00193
I11 0.00045 0.00029 0.00202
I12 -0.01686 0.00502 -0.14400
I13 0.00117 0.00264 0.00529
I14 0.00233 0.00156 -0.00406
I15 -0.00085 0.00114 0.00378
I16 0.00293 -0.00225 0.00682

I12 moved by -0.00394 -0.00187 -0.01435
Au1 0.04458 -0.01304 -0.05520
Au2 0.00008 -0.00380 -0.00138
Au3 -0.00061 -0.00061 -0.00037
Au4 0.00010 -0.00009 0.00050
Au5 -0.00345 -0.00387 -0.00171
Au6 -0.00014 0.00008 0.00015
Au7 -0.00012 -0.00043 0.00034
Au8 -0.00018 -0.00001 0.00073
Au9 0.00045 0.00018 0.00006
Au10 0.00170 0.00201 -0.00079
Au11 0.00001 -0.00060 -0.00056
Au12 0.00024 0.00045 0.00022
Au13 0.00006 0.00387 -0.00139
Au14 -0.05585 0.02142 -0.07095
Au15 0.00045 0.00054 -0.00007
Au16 0.00031 0.00072 -0.00034
Au17 -0.00114 0.00036 0.00012
Au18 0.00168 -0.00046 0.00007
Au19 0.00000 -0.00031 0.00083
Au20 -0.00017 0.00076 0.00057
Cl1 0.00035 -0.00090 -0.00066
Cl2 -0.00016 -0.00110 -0.00257
Cl3 0.00025 0.00047 0.00153
Cl4 -0.00057 -0.00018 -0.00272
I1 0.00030 0.00007 -0.00181
I2 -0.00320 0.00108 -0.00290
I3 0.00303 -0.00067 -0.00130
I4 -0.00006 0.00068 -0.00031
I5 -0.00043 0.00049 -0.00304
I6 0.00116 0.00190 -0.00037
I7 -0.00062 -0.00080 0.00010
I8 -0.00076 -0.00059 -0.00122
I9 0.00009 -0.00013 -0.00218
I10 -0.00018 -0.00040 0.00252
I11 0.00018 0.00012 0.00160
I12 0.01750 -0.00553 0.14563
I13 -0.00041 -0.00186 0.00019
I14 -0.00278 -0.00090 -0.00110
I15 0.00124 0.00042 0.00005
I16 -0.00291 0.00065 -0.00227

I13 moved by 0.01500 -0.00001 -0.00002
Au1 0.00026 -0.00014 0.00000
Au2 -0.00016 -0.00008 0.00011
Au3 0.00017 0.00031 -0.00034
Au4 0.00034 0.00085 0.00025
Au5 -0.00057 -0.00009 0.00029
Au6 -0.00050 0.00030 0.00052
Au7 0.00091 -0.00159 -0.00192
Au8 -0.00061 -0.00012 0.00047
Au9 0.00043 0.00002 0.00023
Au10 0.00017 -0.00005 -0.00046
Au11 0.00294 -0.00091 0.00154
Au12 0.00314 0.00917 0.01173
Au13 0.00003 0.00039 -0.00013
Au14 -0.00031 0.00033 0.00029
Au15 0.00514 0.01092 -0.01445
Au16 0.00279 0.00023 -0.00250
Au17 0.00053 -0.00012 0.00014
Au18 -0.00005 -0.00004 0.00011
Au19 -0.00057 -0.00002 0.00086
Au20 0.00120 -0.00107 0.00177
Cl1 -0.00001 -0.00044 -0.00203
Cl2 -0.00251 -0.00083 -0.00303
Cl3 0.00016 0.00046 0.00209
Cl4 -0.00029 -0.00050 -0.00242
I1 -0.00129 0.00073 -0.00013
I2 0.00065 -0.00291 0.00044
I3 -0.00019 -0.00013 0.00227
I4 0.00203 -0.00063 -0.00012
I5 0.00079 0.00011 -0.00299
I6 0.00133 -0.00327 0.00288
I7 -0.00009 0.00021 0.00183
I8 0.00167 -0.00080 -0.00367
I9 0.00098 0.00002 -0.00105
I10 0.00523 0.00252 0.00133
I11 0.00041 0.00018 0.00194
I12 -0.00005 0.00081 -0.00163
I13 -0.02951 -0.01684 0.00337
I14 -0.00034 0.00034 -0.00260
I15 0.00549 0.00359 0.00277
I16 0.00028 -0.00091 0.00225

I13 moved by -0.01500 0.00001 0.00002
Au1 0.00031 -0.00002 -0.00015
Au2 0.00002 0.00000 0.00030
Au3 -0.00034 -0.00120 -0.00046
Au4 -0.00016 -0.00080 0.00020
Au5 -0.00066 -0.00015 0.00037
Au6 -0.00019 0.00033 0.00006
Au7 -0.00089 0.00090 0.00069
Au8 0.00021 0.00003 0.00081
Au9 0.00048 -0.00012 0.00026
Au10 0.00001 0.00005 0.00014
Au11 -0.00289 -0.00025 -0.00270
Au12 -0.00306 -0.00864 -0.01317
Au13 -0.00017 0.00048 -0.00079
Au14 -0.00030 0.00009 0.00031
Au15 -0.00408 -0.00982 0.01360
Au16 -0.00284 0.00082 0.00158
Au17 0.00082 -0.00021 0.00056
Au18 -0.00014 -0.00017 0.00012
Au19 0.00013 0.00011 0.00049
Au20 -0.00074 0.00164 -0.00075
Cl1 -0.00056 -0.00047 -0.00198
Cl2 0.00213 -0.00139 -0.00116
Cl3 0.00020 0.00043 0.00220
Cl4 -0.00072 -0.00002 -0.00244
I1 0.00188 -0.00029 -0.00235
I2 -0.00120 0.00293 0.00194
I3 -0.00020 -0.00014 0.00213
I4 -0.00145 0.00052 -0.00315
I5 -0.00114 0.00042 -0.00149
I6 -0.00059 0.00299 0.00145
I7 -0.00018 0.00000 0.00159
I8 -0.00184 0.00036 -0.00061
I9 -0.00097 0.00010 -0.00268
I10 -0.00547 -0.00333 0.00311
I11 0.00022 0.00024 0.00167
I12 -0.00050 -0.00035 -0.00300
I13 0.03023 0.01753 0.00234
I14 -0.00009 0.00031 -0.00259
I15 -0.00522 -0.00214 0.00100
I16 -0.00005 -0.00078 0.00258

I13 moved by 0.00004 0.01500 0.00001
Au1 0.00034 0.00009 0.00010
Au2 -0.00017 0.00004 0.00001
Au3 0.00064 0.00094 0.00017
Au4 0.00097 0.00162 -0.00018
Au5 -0.00059 -0.00014 0.00024
Au6 -0.00030 0.00024 0.00027
Au7 -0.00282 0.00073 0.00111
Au8 -0.00033 -0.00044 0.00036
Au9 0.00056 -0.00009 0.00005
Au10 0.00003 -0.00001 -0.00012
Au11 0.00127 -0.00142 -0.00002
Au12 0.00932 0.02653 0.03696
Au13 -0.00011 0.00042 -0.00056
Au14 -0.00024 0.00032 0.00044
Au15 0.01052 0.03192 -0.04121
Au16 0.00139 -0.00033 -0.00113
Au17 0.00070 -0.00023 0.00047
Au18 -0.00011 -0.00012 0.00018
Au19 -0.00025 -0.00036 0.00093
Au20 -0.00274 0.00158 -0.00114
Cl1 -0.00022 -0.00009 -0.00193
Cl2 0.00000 -0.00252 -0.00469
Cl3 0.00024 0.00045 0.00217
Cl4 -0.00056 0.00041 -0.00246
I1 0.00075 -0.00011 0.00186
I2 -0.00300 0.00511 0.00244
I3 -0.00020 -0.00017 0.00211
I4 -0.00038 0.00019 -0.00223
I5 -0.00022 0.00036 -0.00201
I6 -0.00278 0.00582 0.00100
I7 -0.00007 0.00035 0.00208
I8 -0.00061 -0.00003 -0.00173
I9 -0.00022 0.00011 -0.00231
I10 0.00271 0.00044 0.00163
I11 0.00029 0.00024 0.00175
I12 0.00028 0.00202 -0.00038
I13 -0.01693 -0.07496 0.00334
I14 -0.00021 0.00023 -0.00256
I15 0.00303 0.00169 0.00260
I16 0.00004 -0.00085 0.00238

I13 moved by -0.00004 -0.01500 -0.00001
Au1 0.00023 -0.00025 -0.00025
Au2 0.00003 -0.00012 0.00039
Au3 -0.00080 -0.00181 -0.00097
Au4 -0.00079 -0.00160 0.00062
Au5 -0.00063 -0.00011 0.00043
Au6 -0.00040 0.00040 0.00032
Au7 0.00281 -0.00142 -0.00234
Au8 -0.00007 0.00035 0.00092
Au9 0.00034 -0.00001 0.00043
Au10 0.00015 0.00001 -0.00019
Au11 -0.00128 0.00026 -0.00121
Au12 -0.00870 -0.02538 -0.03666
Au13 -0.00004 0.00045 -0.00036
Au14 -0.00036 0.00011 0.00016
Au15 -0.01006 -0.03160 0.04236
Au16 -0.00137 0.00139 0.00014
Au17 0.00066 -0.00010 0.00024
Au18 -0.00008 -0.00009 0.00004
Au19 -0.00019 0.00045 0.00042
Au20 0.00323 -0.00100 0.00216
Cl1 -0.00035 -0.00080 -0.00208
Cl2 -0.00044 0.00028 0.00063
Cl3 0.00012 0.00043 0.00212
Cl4 -0.00045 -0.00093 -0.00241
I1 -0.00011 0.00058 -0.00422
I2 0.00253 -0.00520 -0.00006
I3 -0.00018 -0.00010 0.00229
I4 0.00100 -0.00032 -0.00099
I5 -0.00013 0.00015 -0.00248
I6 0.00343 -0.00597 0.00333
I7 -0.00021 -0.00014 0.00134
I8 0.00040 -0.00039 -0.00249
I9 0.00024 0.00001 -0.00143
I10 -0.00308 -0.00136 0.00284
I11 0.00034 0.00017 0.00187
I12 -0.00085 -0.00159 -0.00431
I13 0.01774 0.07582 -0.00161
I14 -0.00022 0.00042 -0.00262
I15 -0.00263 -0.00013 0.00119
I16 0.00019 -0.00084 0.00245

I13 moved by 0.00394 0.00187 0.01435
Au1 0.00056 0.00014 -0.00014
Au2 -0.00024 -0.00004 -0.00002
Au3 0.00059 0.00171 -0.00022
Au4 -0.00030 -0.00195 0.00025
Au5 -0.00054 -0.00009 0.00022
Au6 -0.00059 0.00040 -0.00050
Au7 -0.00308 0.00170 0.00067
Au8 -0.00071 -0.00031 0.00077
Au9 0.00058 -0.00017 0.00011
Au10 0.00021 -0.00006 -0.00045
Au11 0.00471 -0.00080 0.00131
Au12 0.01929 0.05626 0.06912
Au13 -0.00015 0.00050 -0.00063
Au14 -0.00042 0.00056 0.00026
Au15 -0.01578 -0.04811 0.05825
Au16 -0.00286 0.00029 0.00009
Au17 0.00076 -0.00033 -0.00052
Au18 -0.00011 -0.00012 0.00002
Au19 -0.00002 0.00016 0.00097
Au20 0.00318 -0.00226 0.00180
Cl1 -0.00035 -0.00068 -0.00134
Cl2 -0.00111 -0.00209 -0.00131
Cl3 0.00014 0.00047 0.00248
Cl4 -0.00040 -0.00020 -0.00220
I1 0.00083 0.00300 0.00313
I2 0.00002 -0.00078 -0.00018
I3 -0.00015 -0.00017 0.00242
I4 0.00277 -0.00094 0.00123
I5 -0.00074 0.00062 -0.00122
I6 -0.00029 0.00056 0.00054
I7 -0.00003 0.00047 0.00251
I8 -0.00174 0.00046 -0.00002
I9 0.00117 -0.00015 -0.00029
I10 0.00225 0.00095 0.00032
I11 0.00056 0.00008 0.00228
I12 0.00027 0.00208 0.00030
I13 -0.00934 -0.01184 -0.14057
I14 -0.00020 0.00030 -0.00291
I15 0.00123 0.00118 0.00065
I16 0.00003 -0.00079 0.00280

I13 moved by -0.00394 -0.00187 -0.01435
Au1 0.00001 -0.00031 -0.00001
Au2 0.00010 -0.00003 0.00043
Au3 -0.00074 -0.00256 -0.00058
Au4 0.00048 0.00198 0.00020
Au5 -0.00068 -0.00015 0.00044
Au6 -0.00010 0.00024 0.00112
Au7 0.00306 -0.00239 -0.00193
Au8 0.00031 0.00022 0.00052
Au9 0.00032 0.00007 0.00038
Au10 -0.00003 0.00006 0.00014
Au11 -0.00463 -0.00036 -0.00249
Au12 -0.01806 -0.05225 -0.06627
Au13 0.00001 0.00037 -0.00029
Au14 -0.00018 -0.00014 0.00034
Au15 0.01578 0.04699 -0.05689
Au16 0.00285 0.00076 -0.00109
Au17 0.00060 0.00001 0.00125
Au18 -0.00008 -0.00009 0.00021
Au19 -0.00042 -0.00007 0.00038
Au20 -0.00270 0.00281 -0.00080
Cl1 -0.00022 -0.00021 -0.00267
Cl2 0.00065 -0.00021 -0.00282
Cl3 0.00021 0.00042 0.00180
Cl4 -0.00061 -0.00032 -0.00267
I1 -0.00017 -0.00237 -0.00536
I2 -0.00058 0.00085 0.00257
I3 -0.00023 -0.00010 0.00197
I4 -0.00225 0.00085 -0.00457
I5 0.00039 -0.00010 -0.00327
I6 0.00103 -0.00090 0.00380
I7 -0.00024 -0.00026 0.00091
I8 0.00158 -0.00091 -0.00427
I9 -0.00113 0.00026 -0.00343
I10 -0.00264 -0.00186 0.00412
I11 0.00006 0.00033 0.00132
I12 -0.00084 -0.00170 -0.00502
I13 0.00996 0.01122 0.13966
I14 -0.00024 0.00035 -0.00227
I15 -0.00080 0.00037 0.00315
I16 0.00020 -0.00089 0.00202

I14 moved by 0.01500 -0.00001 -0.00002
Au1 0.00184 -0.00100 0.00057
Au2 0.00125 -0.00070 -0.00035
Au3 0.00016 -0.00053 -0.00061
Au4 0.00022 -0.00008 0.00037
Au5 0.02792 -0.00889 -0.03829
Au6 -0.00118 -0.00103 -0.00031
Au7 0.00008 -0.00039 -0.00056
Au8 -0.00024 0.00001 0.00053
Au9 0.00109 0.00250 0.00198
Au10 -0.00031 0.00008 -0.00039
Au11 -0.00011 -0.00059 -0.00067
Au12 0.00013 0.00035 -0.00066
Au13 -0.00044 0.00064 -0.00009
Au14 0.00078 0.00288 -0.00125
Au15 0.00038 0.00045 -0.00030
Au16 -0.00009 0.00050 -0.00055
Au17 -0.00009 -0.00122 0.00091
Au18 0.02457 -0.00853 0.03672
Au19 -0.00025 0.00007 0.00072
Au20 0.00045 0.00022 0.00027
Cl1 0.00306 0.00072 -0.00284
Cl2 -0.00022 -0.00105 -0.00216
Cl3 0.00081 0.00044 0.00214
Cl4 -0.00041 -0.00030 -0.00242
I1 0.00022 0.00018 -0.00131
I2 0.00246 -0.00093 -0.00198
I3 -0.00059 -0.00066 0.00527
I4 0.00128 -0.00306 -0.00108
I5 -0.00022 0.00026 -0.00207
I6 0.00220 -0.00071 0.00401
I7 -0.00016 -0.00022 -0.00133
I8 0.00063 -0.00245 -0.00260
I9 0.00018 0.00006 -0.00180
I10 0.00002 0.00027 0.00159
I11 0.00042 0.00046 0.00231
I12 0.00489 0.00284 -0.00137
I13 0.00024 0.00035 0.00275
I14 -0.07178 0.01833 0.00003
I15 0.00051 0.00156 0.00262
I16 0.00029 -0.00083 0.00221

I14 moved by -0.01500 0.00001 0.00002
Au1 -0.00126 0.00085 -0.00073
Au2 -0.00138 0.00062 0.00074
Au3 -0.00034 -0.00034 -0.00019
Au4 -0.00003 0.00009 0.00007
Au5 -0.02865 0.00834 0.03723
Au6 0.00048 0.00168 0.00092
Au7 -0.00006 -0.00031 -0.00069
Au8 -0.00016 -0.00010 0.00076
Au9 -0.00018 -0.00262 -0.00152
Au10 0.00049 -0.00008 0.00007
Au11 0.00012 -0.00057 -0.00054
Au12 0.00019 0.00039 -0.00062
Au13 0.00030 0.00022 -0.00083
Au14 -0.00139 -0.00242 0.00183
Au15 0.00043 0.00040 -0.00036
Au16 0.00008 0.00055 -0.00041
Au17 0.00145 0.00087 -0.00019
Au18 -0.02504 0.00862 -0.03801
Au19 -0.00018 0.00002 0.00063
Au20 0.00000 0.00035 0.00074
Cl1 -0.00373 -0.00167 -0.00114
Cl2 -0.00017 -0.00110 -0.00208
Cl3 -0.00045 0.00045 0.00215
Cl4 -0.00061 -0.00022 -0.00245
I1 0.00037 0.00023 -0.00118
I2 -0.00308 0.00101 0.00449
I3 0.00015 0.00043 -0.00100
I4 -0.00068 0.00291 -0.00216
I5 -0.00013 0.00026 -0.00242
I6 -0.00143 0.00037 0.00040
I7 -0.00004 0.00039 0.00461
I8 -0.00082 0.00204 -0.00165
I9 -0.00016 0.00007 -0.00194
I10 -0.00040 -0.00117 0.00285
I11 0.00021 -0.00004 0.00130
I12 -0.00531 -0.00230 -0.00324
I13 0.00049 0.00034 0.00263
I14 0.07108 -0.01770 -0.00186
I15 -0.00010 -0.00002 0.00114
I16 -0.00007 -0.00086 0.00262

I14 moved by 0.00004 0.01500 0.00001
Au1 -0.00052 0.00020 -0.00009
Au2 -0.00077 0.00025 0.00022
Au3 -0.00002 -0.00042 -0.00024
Au4 0.00017 0.00002 0.00013
Au5 -0.00884 0.00285 0.01170
Au6 -0.00017 0.00301 0.00238
Au7 -0.00012 -0.00036 -0.00062
Au8 -0.00016 0.00002 0.00033
Au9 0.00131 0.00080 0.00143
Au10 0.00019 -0.00044 -0.00001
Au11 -0.00004 -0.00080 -0.00076
Au12 0.00011 0.00039 -0.00060
Au13 0.00007 0.00007 -0.00064
Au14 0.00081 0.00100 -0.00079
Au15 0.00035 0.00046 -0.00038
Au16 -0.00002 0.00034 -0.00046
Au17 0.00100 0.00224 -0.00149
Au18 -0.00917 0.00346 -0.01372
Au19 -0.00016 0.00014 0.00099
Au20 0.00008 0.00031 0.00050
Cl1 0.00173 0.00002 -0.00271
Cl2 -0.00021 -0.00111 -0.00211
Cl3 0.00037 0.00066 0.00215
Cl4 -0.00055 -0.00032 -0.00241
I1 0.00028 0.00017 -0.00132
I2 -0.00115 0.00024 0.00223
I3 -0.00066 -0.00176 0.00111
I4 -0.00260 0.00500 -0.00231
I5 -0.00011 0.00038 -0.00196
I6 -0.00022 0.00010 0.00156
I7 -0.00070 -0.00140 0.00274
I8 -0.00248 0.00442 -0.00153
I9 -0.00001 0.00022 -0.00208
I10 0.00050 0.00171 0.00028
I11 0.00036 0.00113 0.00274
I12 0.00231 0.00110 -0.00182
I13 0.00038 0.00026 0.00267
I14 0.01758 -0.02722 -0.00072
I15 0.00096 0.00287 0.00381
I16 0.00015 0.00000 0.00180

I14 moved by -0.00004 -0.01500 -0.00001
Au1 0.00112 -0.00035 -0.00007
Au2 0.00062 -0.00032 0.00018
Au3 -0.00015 -0.00044 -0.00057
Au4 0.00002 0.00000 0.00031
Au5 0.00738 -0.00286 -0.01084
Au6 -0.00052 -0.00242 -0.00183
Au7 0.00013 -0.00033 -0.00063
Au8 -0.00024 -0.00011 0.00096
Au9 -0.00040 -0.00090 -0.00097
Au10 0.00000 0.00044 -0.00030
Au11 0.00005 -0.00036 -0.00043
Au12 0.00021 0.00035 -0.00068
Au13 -0.00021 0.00080 -0.00028
Au14 -0.00141 -0.00057 0.00137
Au15 0.00046 0.00040 -0.00029
Au16 0.00001 0.00071 -0.00050
Au17 0.00035 -0.00253 0.00215
Au18 0.00917 -0.00391 0.01410
Au19 -0.00027 -0.00005 0.00036
Au20 0.00038 0.00026 0.00051
Cl1 -0.00234 -0.00092 -0.00126
Cl2 -0.00017 -0.00104 -0.00213
Cl3 -0.00002 0.00023 0.00214
Cl4 -0.00047 -0.00020 -0.00245
I1 0.00032 0.00024 -0.00117
I2 0.00060 -0.00019 0.00018
I3 0.00025 0.00148 0.00328
I4 0.00330 -0.00525 -0.00092
I5 -0.00024 0.00014 -0.00253
I6 0.00095 -0.00042 0.00280
I7 0.00045 0.00161 0.00068
I8 0.00220 -0.00473 -0.00270
I9 0.00003 -0.00010 -0.00166
I10 -0.00091 -0.00267 0.00422
I11 0.00026 -0.00071 0.00086
I12 -0.00283 -0.00064 -0.00278
I13 0.00036 0.00044 0.00271
I14 -0.01800 0.02789 -0.00486
I15 -0.00052 -0.00129 0.00001
I16 0.00008 -0.00169 0.00302

I14 moved by 0.00394 0.00187 0.01435
Au1 0.00266 -0.00086 0.00026
Au2 -0.00140 0.00028 0.00007
Au3 -0.00036 -0.00003 -0.00059
Au4 0.00039 -0.00037 0.00013
Au5 -0.04237 0.01304 0.05041
Au6 -0.00066 0.00401 0.00172
Au7 0.00032 -0.00020 -0.00072
Au8 -0.00016 0.00008 0.00032
Au9 0.00282 0.00370 0.00234
Au10 -0.00017 0.00026 -0.00005
Au11 0.00011 -0.00044 -0.00154
Au12 0.00018 0.00037 -0.00073
Au13 0.00002 0.00005 -0.00020
Au14 -0.00199 -0.00171 0.00097
Au15 0.00041 0.00046 -0.00042
Au16 -0.00007 0.00042 -0.00147
Au17 0.00051 -0.00342 0.00137
Au18 0.05297 -0.01898 0.07000
Au19 -0.00026 -0.00007 0.00046
Au20 -0.00024 0.00002 0.00032
Cl1 0.00158 0.00002 -0.00346
Cl2 -0.00027 -0.00102 -0.00183
Cl3 0.00038 0.00047 0.00238
Cl4 -0.00054 -0.00026 -0.00200
I1 0.00036 0.00004 -0.00098
I2 -0.00212 0.00064 0.00405
I3 0.00213 -0.00145 0.00674
I4 -0.00033 0.00066 -0.00299
I5 -0.00016 0.00047 -0.00165
I6 0.00218 -0.00070 0.00475
I7 -0.00297 0.00061 0.00460
I8 0.00028 -0.00100 -0.00333
I9 0.00034 -0.00009 -0.00101
I10 -0.00089 -0.00247 0.00457
I11 0.00056 0.00124 0.00342
I12 0.00057 0.00050 -0.00320
I13 0.00033 0.00036 0.00238
I14 -0.01528 0.00316 -0.14342
I15 0.00124 0.00354 0.00499
I16 -0.00008 -0.00133 0.00331

I14 moved by -0.00394 -0.00187 -0.01435
Au1 -0.00211 0.00073 -0.00042
Au2 0.00125 -0.00036 0.00032
Au3 0.00019 -0.00083 -0.00023
Au4 -0.00020 0.00038 0.00030
Au5 0.04302 -0.01372 -0.05142
Au6 -0.00002 -0.00342 -0.00113
Au7 -0.00030 -0.00049 -0.00053
Au8 -0.00024 -0.00017 0.00096
Au9 -0.00195 -0.00386 -0.00188
Au10 0.00035 -0.00026 -0.00027
Au11 -0.00010 -0.00072 0.00030
Au12 0.00014 0.00036 -0.00055
Au13 -0.00016 0.00081 -0.00072
Au14 0.00138 0.00214 -0.00036
Au15 0.00040 0.00040 -0.00025
Au16 0.00006 0.00064 0.00046
Au17 0.00085 0.00313 -0.00065
Au18 -0.05638 0.02017 -0.07425
Au19 -0.00017 0.00016 0.00089
Au20 0.00069 0.00055 0.00068
Cl1 -0.00217 -0.00093 -0.00051
Cl2 -0.00012 -0.00113 -0.00239
Cl3 -0.00003 0.00042 0.00192
Cl4 -0.00048 -0.00026 -0.00286
I1 0.00024 0.00037 -0.00150
I2 0.00152 -0.00057 -0.00160
I3 -0.00271 0.00128 -0.00262
I4 0.00093 -0.00077 -0.00025
I5 -0.00019 0.00005 -0.00282
I6 -0.00137 0.00035 -0.00031
I7 0.00284 -0.00043 -0.00131
I8 -0.00047 0.00056 -0.00091
I9 -0.00033 0.00021 -0.00272
I10 0.00049 0.00152 -0.00007
I11 0.00007 -0.00084 0.00016
I12 -0.00112 -0.00003 -0.00143
I13 0.00041 0.00033 0.00300
I14 0.01629 -0.00351 0.14455
I15 -0.00079 -0.00189 -0.00110
I16 0.00030 -0.00036 0.00152

I15 moved by 0.01500 -0.00001 -0.00002
Au1 0.00014 -0.00008 -0.00020
Au2 -0.00004 -0.00003 0.00022
Au3 -0.00047 -0.00055 -0.00018
Au4 0.00111 -0.00145 0.00145
Au5 -0.00064 -0.00020 0.00043
Au6 -0.00040 0.00023 0.00019
Au7 0.00027 0.00032 -0.00059
Au8 0.00008 0.00079 0.00071
Au9 0.00049 -0.00005 0.00021
Au10 -0.00005 0.00000 0.00001
Au11 0.00094 -0.00182 -0.00191
Au12 -0.00021 0.00024 -0.00087
Au13 -0.00006 0.00054 -0.00046
Au14 -0.00030 0.00021 0.00001
Au15 0.00343 0.00022 0.00173
Au16 0.00298 0.00893 0.01186
Au17 0.00071 -0.00018 0.00068
Au18 -0.00009 0.00003 0.00010
Au19 0.00476 0.00991 -0.01281
Au20 0.00320 0.00008 -0.00153
Cl1 -0.00034 -0.00038 -0.00198
Cl2 0.00049 -0.00103 -0.00138
Cl3 0.00025 0.00040 0.00228
Cl4 -0.00305 -0.00016 -0.00315
I1 0.00052 0.00006 -0.00124
I2 0.00500 0.00293 0.00223
I3 -0.00004 -0.00020 0.00207
I4 0.00059 0.00043 -0.00220
I5 -0.00182 0.00080 -0.00131
I6 0.00138 -0.00320 0.00154
I7 -0.00016 0.00011 0.00171
I8 0.00140 -0.00072 -0.00106
I9 0.00090 -0.00018 -0.00272
I10 0.00073 -0.00330 0.00279
I11 0.00036 0.00031 0.00190
I12 0.00154 -0.00035 -0.00383
I13 0.00579 0.00321 0.00191
I14 0.00009 0.00105 -0.00174
I15 -0.02957 -0.01606 0.00285
I16 0.00011 -0.00087 0.00231

I15 moved by -0.01500 0.00001 0.00002
Au1 0.00043 -0.00008 0.00003
Au2 -0.00010 -0.00005 0.00018
Au3 0.00030 -0.00032 -0.00063
Au4 -0.00094 0.00146 -0.00098
Au5 -0.00059 -0.00005 0.00024
Au6 -0.00029 0.00041 0.00041
Au7 -0.00027 -0.00103 -0.00065
Au8 -0.00047 -0.00086 0.00059
Au9 0.00042 -0.00005 0.00027
Au10 0.00024 0.00000 -0.00034
Au11 -0.00093 0.00067 0.00072
Au12 0.00054 0.00049 -0.00042
Au13 -0.00008 0.00033 -0.00046
Au14 -0.00031 0.00023 0.00058
Au15 -0.00258 0.00064 -0.00234
Au16 -0.00322 -0.00808 -0.01299
Au17 0.00064 -0.00015 0.00003
Au18 -0.00010 -0.00024 0.00013
Au19 -0.00495 -0.00957 0.01394
Au20 -0.00277 0.00049 0.00259
Cl1 -0.00024 -0.00053 -0.00200
Cl2 -0.00087 -0.00113 -0.00285
Cl3 0.00010 0.00048 0.00201
Cl4 0.00205 -0.00041 -0.00168
I1 0.00007 0.00035 -0.00125
I2 -0.00569 -0.00298 0.00013
I3 -0.00034 -0.00007 0.00233
I4 0.00001 -0.00054 -0.00107
I5 0.00146 -0.00027 -0.00317
I6 -0.00066 0.00284 0.00279
I7 -0.00011 0.00010 0.00172
I8 -0.00163 0.00031 -0.00320
I9 -0.00088 0.00030 -0.00101
I10 -0.00111 0.00242 0.00167
I11 0.00027 0.00010 0.00172
I12 -0.00205 0.00080 -0.00081
I13 -0.00492 -0.00242 0.00346
I14 -0.00052 -0.00041 -0.00348
I15 0.02996 0.01761 0.00130
I16 0.00012 -0.00082 0.00252

I15 moved by 0.00004 0.01500 0.00001
Au1 0.00033 -0.00012 -0.00005
Au2 -0.00008 -0.00006 0.00023
Au3 -0.00006 -0.00078 -0.00019
Au4 -0.00285 0.00131 -0.00130
Au5 -0.00056 0.00002 0.00052
Au6 -0.00035 0.00043 0.00013
Au7 0.00062 0.00093 -0.00002
Au8 0.00062 0.00157 0.00026
Au9 0.00048 -0.00006 0.00018
Au10 0.00014 -0.00005 -0.00020
Au11 -0.00286 0.00044 0.00111
Au12 0.00007 0.00006 -0.00086
Au13 -0.00003 0.00051 -0.00064
Au14 -0.00033 0.00019 0.00031
Au15 0.00183 -0.00039 0.00030
Au16 0.00851 0.02659 0.03686
Au17 0.00065 -0.00017 0.00028
Au18 -0.00005 0.00003 0.00028
Au19 0.00911 0.03112 -0.04016
Au20 0.00168 -0.00054 -0.00018
Cl1 -0.00036 -0.00050 -0.00196
Cl2 -0.00033 -0.00109 -0.00254
Cl3 0.00012 0.00046 0.00213
Cl4 -0.00022 -0.00172 -0.00507
I1 0.00013 0.00067 -0.00126
I2 0.00251 0.00108 0.00184
I3 -0.00026 -0.00017 0.00219
I4 0.00088 0.00144 -0.00318
I5 0.00035 -0.00010 0.00089
I6 -0.00256 0.00496 0.00319
I7 -0.00013 0.00008 0.00169
I8 -0.00068 0.00004 -0.00262
I9 -0.00006 0.00014 -0.00167
I10 -0.00302 0.00487 0.00133
I11 0.00037 0.00042 0.00210
I12 -0.00088 0.00046 -0.00178
I13 0.00326 0.00125 0.00222
I14 0.00057 0.00238 -0.00029
I15 -0.01675 -0.07491 0.00348
I16 0.00018 -0.00079 0.00247

I15 moved by -0.00004 -0.01500 -0.00001
Au1 0.00025 -0.00003 -0.00011
Au2 -0.00006 -0.00002 0.00016
Au3 -0.00011 -0.00010 -0.00061
Au4 0.00305 -0.00129 0.00176
Au5 -0.00067 -0.00027 0.00015
Au6 -0.00034 0.00021 0.00047
Au7 -0.00061 -0.00162 -0.00122
Au8 -0.00103 -0.00166 0.00104
Au9 0.00043 -0.00004 0.00030
Au10 0.00004 0.00005 -0.00012
Au11 0.00284 -0.00160 -0.00230
Au12 0.00025 0.00068 -0.00042
Au13 -0.00012 0.00037 -0.00029
Au14 -0.00028 0.00024 0.00029
Au15 -0.00104 0.00124 -0.00098
Au16 -0.00822 -0.02516 -0.03627
Au17 0.00070 -0.00015 0.00042
Au18 -0.00014 -0.00025 -0.00006
Au19 -0.00987 -0.03151 0.04330
Au20 -0.00120 0.00112 0.00117
Cl1 -0.00022 -0.00041 -0.00201
Cl2 -0.00005 -0.00106 -0.00171
Cl3 0.00023 0.00043 0.00216
Cl4 -0.00084 0.00111 0.00039
I1 0.00046 -0.00026 -0.00123
I2 -0.00308 -0.00102 0.00056
I3 -0.00013 -0.00010 0.00221
I4 -0.00026 -0.00152 -0.00013
I5 -0.00066 0.00067 -0.00524
I6 0.00336 -0.00542 0.00115
I7 -0.00013 0.00014 0.00173
I8 0.00050 -0.00048 -0.00161
I9 0.00008 -0.00003 -0.00207
I10 0.00256 -0.00565 0.00313
I11 0.00025 -0.00001 0.00152
I12 0.00032 0.00002 -0.00280
I13 -0.00250 -0.00056 0.00318
I14 -0.00103 -0.00178 -0.00499
I15 0.01721 0.07659 -0.00326
I16 0.00005 -0.00089 0.00236

I15 moved by 0.00394 0.00187 0.01435
Au1 0.00031 -0.00003 -0.00092
Au2 -0.00004 -0.00007 0.00015
Au3 0.00003 -0.00036 -0.00015
Au4 0.00309 -0.00263 0.00148
Au5 -0.00031 0.00009 0.00031
Au6 -0.00062 0.00019 0.00013
Au7 0.00062 0.00167 -0.00044
Au8 -0.00059 -0.00198 0.00069
Au9 0.00046 0.00000 0.00013
Au10 0.00002 -0.00005 -0.00091
Au11 -0.00308 0.00140 0.00064
Au12 -0.00029 0.00011 -0.00059
Au13 0.00009 0.00007 -0.00056
Au14 -0.00013 0.00014 -0.00001
Au15 0.00518 0.00036 0.00146
Au16 0.01904 0.05625 0.06960
Au17 0.00053 -0.00010 0.00012
Au18 -0.00023 0.00034 0.00006
Au19 -0.01542 -0.04900 0.06121
Au20 -0.00262 0.00001 0.00103
Cl1 -0.00031 -0.00045 -0.00229
Cl2 0.00026 -0.00114 -0.00087
Cl3 0.00030 0.00047 0.00265
Cl4 -0.00166 -0.00171 -0.00128
I1 0.00036 0.00023 -0.00103
I2 0.00091 0.00048 0.00012
I3 -0.00030 -0.00014 0.00261
I4 -0.00002 -0.00079 -0.00012
I5 0.00029 0.00342 0.00232
I6 0.00081 -0.00123 0.00070
I7 -0.00014 0.00004 0.00190
I8 0.00173 -0.00081 0.00006
I9 -0.00055 0.00046 -0.00077
I10 -0.00086 0.00036 0.00078
I11 0.00046 0.00057 0.00253
I12 -0.00179 0.00070 -0.00034
I13 0.00298 0.00188 0.00085
I14 0.00066 0.00254 0.00048
I15 -0.00918 -0.01047 -0.14439
I16 0.00005 -0.00083 0.00267

I15 moved by -0.00394 -0.00187 -0.01435
Au1 0.00028 -0.00012 0.00078
Au2 -0.00010 -0.00001 0.00025
Au3 -0.00021 -0.00051 -0.00066
Au4 -0.00288 0.00262 -0.00104
Au5 -0.00093 -0.00034 0.00036
Au6 -0.00006 0.00045 0.00047
Au7 -0.00060 -0.00234 -0.00080
Au8 0.00019 0.00190 0.00061
Au9 0.00045 -0.00010 0.00034
Au10 0.00016 0.00006 0.00062
Au11 0.00306 -0.00255 -0.00186
Au12 0.00061 0.00062 -0.00068
Au13 -0.00023 0.00081 -0.00035
Au14 -0.00049 0.00029 0.00061
Au15 -0.00429 0.00049 -0.00210
Au16 -0.01811 -0.05192 -0.06643
Au17 0.00083 -0.00023 0.00059
Au18 0.00005 -0.00056 0.00018
Au19 0.01418 0.04703 -0.05774
Au20 0.00308 0.00056 -0.00005
Cl1 -0.00027 -0.00046 -0.00167
Cl2 -0.00064 -0.00101 -0.00336
Cl3 0.00005 0.00041 0.00162
Cl4 0.00058 0.00104 -0.00347
I1 0.00024 0.00018 -0.00147
I2 -0.00145 -0.00042 0.00228
I3 -0.00008 -0.00012 0.00178
I4 0.00064 0.00069 -0.00317
I5 -0.00059 -0.00268 -0.00654
I6 -0.00011 0.00092 0.00363
I7 -0.00013 0.00017 0.00152
I8 -0.00199 0.00040 -0.00438
I9 0.00056 -0.00033 -0.00297
I10 0.00048 -0.00130 0.00368
I11 0.00017 -0.00016 0.00108
I12 0.00127 -0.00024 -0.00430
I13 -0.00224 -0.00117 0.00451
I14 -0.00113 -0.00199 -0.00579
I15 0.00948 0.01078 0.14176
I16 0.00018 -0.00086 0.00216

I16 moved by 0.01500 -0.00001 -0.00002
Au1 0.00178 -0.00096 0.00055
Au2 -0.00045 0.00006 -0.00003
Au3 -0.00022 -0.00044 -0.00041
Au4 0.00008 0.00004 0.00022
Au5 -0.00144 -0.00128 0.00095
Au6 -0.00117 -0.00106 -0.00034
Au7 0.00005 -0.00039 -0.00054
Au8 -0.00023 -0.00008 0.00061
Au9 0.00010 0.00018 0.00056
Au10 0.00145 -0.00068 -0.00072
Au11 0.00023 -0.00065 -0.00080
Au12 0.00014 0.00038 -0.00072
Au13 0.00052 0.00302 0.00130
Au14 0.02725 -0.00880 0.04045
Au15 0.00038 0.00042 -0.00029
Au16 0.00013 0.00050 -0.00033
Au17 0.02916 -0.00941 -0.03774
Au18 0.00103 0.00266 -0.00159
Au19 -0.00023 0.00006 0.00069
Au20 0.00048 0.00021 0.00024
Cl1 0.00032 -0.00047 -0.00199
Cl2 -0.00006 -0.00086 -0.00196
Cl3 0.00356 0.00165 0.00133
Cl4 -0.00056 -0.00020 -0.00233
I1 0.00059 0.00118 -0.00207
I2 -0.00010 0.00000 0.00126
I3 0.00525 0.00268 0.00323
I4 0.00043 0.00017 -0.00113
I5 0.00259 -0.00074 0.00028
I6 0.00033 -0.00019 0.00227
I7 0.00064 -0.00238 0.00124
I8 -0.00043 -0.00059 -0.00498
I9 0.00342 -0.00128 -0.00574
I10 -0.00023 -0.00045 0.00221
I11 0.00110 -0.00224 0.00237
I12 -0.00052 -0.00037 0.00097
I13 0.00053 0.00027 0.00257
I14 -0.00004 0.00036 -0.00285
I15 0.00021 0.00084 0.00181
I16 -0.07608 0.01883 0.00144

I16 moved by -0.01500 0.00001 0.00002
Au1 -0.00120 0.00080 -0.00070
Au2 0.00031 -0.00014 0.00043
Au3 0.00005 -0.00043 -0.00040
Au4 0.00009 -0.00001 0.00022
Au5 0.00021 0.00105 -0.00030
Au6 0.00049 0.00168 0.00091
Au7 -0.00005 -0.00031 -0.00071
Au8 -0.00017 -0.00001 0.00067
Au9 0.00080 -0.00028 -0.00008
Au10 -0.00128 0.00068 0.00041
Au11 -0.00021 -0.00052 -0.00041
Au12 0.00018 0.00036 -0.00056
Au13 -0.00067 -0.00213 -0.00221
Au14 -0.02748 0.00891 -0.03821
Au15 0.00043 0.00044 -0.00038
Au16 -0.00014 0.00057 -0.00065
Au17 -0.02830 0.00941 0.04018
Au18 -0.00123 -0.00289 0.00184
Au19 -0.00021 0.00003 0.00066
Au20 0.00000 0.00037 0.00076
Cl1 -0.00090 -0.00044 -0.00199
Cl2 -0.00033 -0.00129 -0.00228
Cl3 -0.00311 -0.00073 0.00297
Cl4 -0.00046 -0.00032 -0.00252
I1 -0.00001 -0.00078 -0.00040
I2 -0.00045 0.00006 0.00111
I3 -0.00578 -0.00302 0.00117
I4 0.00017 -0.00029 -0.00210
I5 -0.00302 0.00130 -0.00489
I6 0.00040 -0.00013 0.00206
I7 -0.00092 0.00257 0.00220
I8 0.00017 0.00020 0.00088
I9 -0.00333 0.00136 0.00186
I10 -0.00016 -0.00047 0.00224
I11 -0.00047 0.00267 0.00126
I12 0.00003 0.00080 -0.00544
I13 0.00020 0.00042 0.00282
I14 -0.00039 0.00029 -0.00234
I15 0.00021 0.00071 0.00196
I16 0.07651 -0.02048 -0.00004

I16 moved by 0.00004 0.01500 0.00001
Au1 -0.00046 0.00019 -0.00006
Au2 0.00003 -0.00047 0.00040
Au3 -0.00012 -0.00063 -0.00040
Au4 0.00013 0.00007 0.00043
Au5 -0.00025 0.00232 -0.00160
Au6 -0.00012 0.00294 0.00230
Au7 -0.00012 -0.00034 -0.00064
Au8 -0.00023 -0.00003 0.00067
Au9 0.00062 -0.00048 0.00012
Au10 -0.00064 0.00029 -0.00012
Au11 0.00007 -0.00061 -0.00045
Au12 0.00013 0.00030 -0.00093
Au13 0.00075 0.00124 0.00076
Au14 -0.00971 0.00411 -0.01327
Au15 0.00043 0.00043 -0.00002
Au16 0.00008 0.00049 -0.00060
Au17 -0.00829 0.00326 0.01317
Au18 0.00107 0.00074 -0.00111
Au19 -0.00022 0.00005 0.00064
Au20 0.00007 0.00033 0.00048
Cl1 -0.00009 -0.00025 -0.00201
Cl2 -0.00003 -0.00056 -0.00197
Cl3 0.00217 0.00089 0.00143
Cl4 -0.00055 -0.00028 -0.00241
I1 0.00124 0.00307 -0.00363
I2 -0.00027 0.00022 0.00090
I3 0.00275 0.00085 0.00280
I4 0.00035 0.00089 -0.00070
I5 -0.00116 0.00063 -0.00313
I6 0.00040 -0.00015 0.00230
I7 -0.00270 0.00489 0.00224
I8 -0.00072 -0.00180 -0.00107
I9 -0.00112 0.00037 -0.00054
I10 -0.00020 -0.00048 0.00216
I11 -0.00231 0.00470 0.00103
I12 -0.00079 -0.00143 -0.00344
I13 0.00030 0.00034 0.00276
I14 -0.00020 0.00117 -0.00321
I15 0.00018 0.00083 0.00191
I16 0.01953 -0.02809 0.00482

I16 moved by -0.00004 -0.01500 -0.00001
Au1 0.00103 -0.00034 -0.00009
Au2 -0.00017 0.00039 0.00000
Au3 -0.00005 -0.00025 -0.00042
Au4 0.00005 -0.00005 0.00000
Au5 -0.00097 -0.00260 0.00231
Au6 -0.00058 -0.00227 -0.00166
Au7 0.00012 -0.00036 -0.00060
Au8 -0.00017 -0.00006 0.00062
Au9 0.00029 0.00038 0.00035
Au10 0.00084 -0.00030 -0.00019
Au11 -0.00006 -0.00056 -0.00075
Au12 0.00019 0.00044 -0.00035
Au13 -0.00089 -0.00038 -0.00167
Au14 0.00889 -0.00343 0.01370
Au15 0.00038 0.00043 -0.00065
Au16 -0.00009 0.00057 -0.00037
Au17 0.00985 -0.00385 -0.01263
Au18 -0.00127 -0.00094 0.00136
Au19 -0.00022 0.00004 0.00071
Au20 0.00040 0.00025 0.00053
Cl1 -0.00048 -0.00066 -0.00197
Cl2 -0.00036 -0.00160 -0.00227
Cl3 -0.00179 0.00000 0.00285
Cl4 -0.00046 -0.00024 -0.00245
I1 -0.00062 -0.00259 0.00108
I2 -0.00028 -0.00016 0.00148
I3 -0.00317 -0.00110 0.00159
I4 0.00026 -0.00101 -0.00252
I5 0.00079 -0.00011 -0.00139
I6 0.00032 -0.00017 0.00203
I7 0.00252 -0.00481 0.00117
I8 0.00051 0.00137 -0.00316
I9 0.00115 -0.00025 -0.00323
I10 -0.00019 -0.00044 0.00229
I11 0.00286 -0.00417 0.00258
I12 0.00026 0.00191 -0.00116
I13 0.00043 0.00035 0.00262
I14 -0.00023 -0.00052 -0.00197
I15 0.00024 0.00072 0.00187
I16 -0.01932 0.02637 0.00038

I16 moved by 0.00394 0.00187 0.01435
Au1 0.00256 -0.00080 0.00026
Au2 -0.00034 0.00025 0.00034
Au3 -0.00011 -0.00046 -0.00140
Au4 0.00007 -0.00006 -0.00022
Au5 -0.00079 -0.00358 0.00143
Au6 -0.00065 0.00383 0.00152
Au7 0.00033 -0.00021 -0.00075
Au8 -0.00016 0.00001 0.00058
Au9 0.00053 -0.00037 0.00045
Au10 -0.00124 0.00032 -0.00029
Au11 -0.00022 -0.00022 -0.00078
Au12 0.00018 0.00057 -0.00098
Au13 0.00225 0.00418 0.00163
Au14 0.05775 -0.01950 0.07531
Au15 0.00037 0.00040 -0.00061
Au16 0.00031 0.00023 -0.00059
Au17 -0.04346 0.01466 0.05406
Au18 -0.00185 -0.00210 0.00082
Au19 -0.00017 0.00001 0.00060
Au20 -0.00029 0.00002 0.00028
Cl1 -0.00008 -0.00043 -0.00179
Cl2 0.00023 0.00003 -0.00084
Cl3 0.00210 0.00094 0.00074
Cl4 -0.00060 -0.00028 -0.00265
I1 -0.00030 -0.00172 0.00108
I2 0.00005 -0.00008 0.00210
I3 0.00079 0.00025 0.00124
I4 0.00056 0.00092 -0.00006
I5 0.00263 -0.00080 0.00096
I6 0.00033 -0.00011 0.00245
I7 0.00031 -0.00077 0.00040
I8 -0.00321 0.00042 0.00093
I9 -0.00225 0.00088 0.00124
I10 -0.00016 -0.00059 0.00246
I11 -0.00034 0.00088 0.00063
I12 0.00252 -0.00125 0.00244
I13 0.00025 0.00030 0.00311
I14 -0.00036 -0.00014 -0.00171
I15 0.00011 0.00085 0.00214
I16 -0.01768 0.00354 -0.14652

I16 moved by -0.00394 -0.00187 -0.01435
Au1 -0.00196 0.00063 -0.00041
Au2 0.00019 -0.00033 0.00006
Au3 -0.00005 -0.00040 0.00062
Au4 0.00011 0.00008 0.00067
Au5 -0.00045 0.00331 -0.00078
Au6 -0.00006 -0.00316 -0.00093
Au7 -0.00033 -0.00049 -0.00049
Au8 -0.00024 -0.00010 0.00071
Au9 0.00038 0.00028 0.00003
Au10 0.00143 -0.00032 -0.00003
Au11 0.00024 -0.00095 -0.00041
Au12 0.00014 0.00016 -0.00029
Au13 -0.00235 -0.00326 -0.00254
Au14 -0.05503 0.01857 -0.07028
Au15 0.00044 0.00046 -0.00005
Au16 -0.00033 0.00084 -0.00038
Au17 0.04288 -0.01451 -0.05162
Au18 0.00165 0.00189 -0.00061
Au19 -0.00026 0.00008 0.00076
Au20 0.00077 0.00056 0.00073
Cl1 -0.00050 -0.00048 -0.00219
Cl2 -0.00064 -0.00225 -0.00346
Cl3 -0.00173 -0.00005 0.00354
Cl4 -0.00041 -0.00024 -0.00220
I1 0.00090 0.00216 -0.00360
I2 -0.00060 0.00013 0.00027
I3 -0.00118 -0.00051 0.00319
I4 0.00004 -0.00103 -0.00315
I5 -0.00310 0.00137 -0.00558
I6 0.00039 -0.00021 0.00187
I7 -0.00059 0.00099 0.00302
I8 0.00288 -0.00081 -0.00503
I9 0.00232 -0.00078 -0.00506
I10 -0.00024 -0.00033 0.00199
I11 0.00098 -0.00048 0.00298
I12 -0.00287 0.00163 -0.00677
I13 0.00049 0.00040 0.00228
I14 -0.00007 0.00079 -0.00347
I15 0.00031 0.00070 0.00163
I16 0.01643 -0.00436 0.14499
```

### The stretched cell

Its vectors, as rows in Å, are:

```
 9.4526  -0.0084  -0.0106
 0.0254   9.4562   0.0030
 3.8018   1.8037  13.9093
```

It returned this stress in GPa, positive in tension:

```
0.1934  0.0004  0.0010
0.0004  0.1932  0.0006
0.0010  0.0006  0.1935
```

So its pressure is -0.1945 GPa from the relaxed cell's 0.0011, at a volume +1.20% from it. The largest force left on an atom is 2.4 meV/Å. Its displaced cells returned these forces in eV/Å, with the shifts in Å:

```
at rest
Au1 0.00022 -0.00008 -0.00013
Au2 -0.00016 -0.00001 0.00018
Au3 -0.00010 -0.00054 -0.00042
Au4 0.00004 0.00004 0.00025
Au5 -0.00058 -0.00016 0.00032
Au6 -0.00030 0.00029 0.00029
Au7 0.00000 -0.00042 -0.00062
Au8 -0.00021 -0.00010 0.00073
Au9 0.00055 -0.00008 0.00027
Au10 0.00016 0.00000 -0.00015
Au11 0.00002 -0.00052 -0.00058
Au12 0.00017 0.00028 -0.00059
Au13 -0.00015 0.00047 -0.00051
Au14 -0.00038 0.00022 0.00031
Au15 0.00043 0.00050 -0.00023
Au16 0.00002 0.00056 -0.00053
Au17 0.00068 -0.00013 0.00035
Au18 -0.00006 -0.00011 0.00008
Au19 -0.00023 0.00005 0.00079
Au20 0.00025 0.00043 0.00046
Cl1 -0.00033 -0.00044 -0.00188
Cl2 -0.00020 -0.00109 -0.00202
Cl3 0.00021 0.00041 0.00208
Cl4 -0.00052 -0.00030 -0.00235
I1 0.00032 0.00015 -0.00093
I2 -0.00027 0.00007 0.00098
I3 -0.00022 -0.00014 0.00190
I4 0.00031 -0.00003 -0.00136
I5 -0.00018 0.00026 -0.00193
I6 0.00039 -0.00009 0.00202
I7 -0.00004 0.00002 0.00157
I8 -0.00018 -0.00014 -0.00194
I9 -0.00001 0.00000 -0.00157
I10 -0.00018 -0.00035 0.00201
I11 0.00030 0.00019 0.00158
I12 -0.00027 0.00022 -0.00212
I13 0.00038 0.00033 0.00239
I14 -0.00025 0.00032 -0.00240
I15 0.00021 0.00075 0.00168
I16 0.00014 -0.00083 0.00205

Au1 moved by 0.01500 -0.00001 -0.00002
Au1 -0.09166 0.01740 0.08174
Au2 0.00097 0.00350 0.00004
Au3 -0.00016 -0.00053 -0.00044
Au4 0.00004 0.00000 0.00009
Au5 -0.00032 0.00124 0.00009
Au6 -0.00009 0.00038 0.00052
Au7 0.00004 -0.00038 -0.00089
Au8 -0.00025 -0.00017 0.00059
Au9 0.00046 -0.00122 0.00014
Au10 0.00128 0.00350 -0.00027
Au11 -0.00005 -0.00052 -0.00060
Au12 0.00016 0.00025 -0.00075
Au13 -0.00024 -0.00074 -0.00067
Au14 0.01488 -0.00536 0.00667
Au15 0.00045 0.00052 -0.00040
Au16 0.00001 0.00053 -0.00064
Au17 0.00102 0.00123 0.00010
Au18 0.01925 -0.00698 0.00691
Au19 -0.00024 0.00007 0.00062
Au20 0.00013 0.00051 0.00040
Cl1 -0.00086 -0.00025 -0.00192
Cl2 -0.00034 -0.00108 -0.00179
Cl3 -0.00032 0.00050 0.00219
Cl4 -0.00047 -0.00018 -0.00204
I1 0.00033 0.00014 -0.00093
I2 -0.00018 0.00001 0.00078
I3 0.02588 -0.00760 -0.05064
I4 0.00001 0.00006 -0.00126
I5 -0.00020 0.00027 -0.00170
I6 0.00037 -0.00005 0.00224
I7 0.00102 0.00125 0.00376
I8 0.00071 0.00097 0.00009
I9 0.00008 -0.00006 -0.00179
I10 -0.00015 -0.00033 0.00200
I11 -0.00002 0.00026 0.00167
I12 0.02510 -0.00625 -0.05214
I13 0.00035 0.00037 0.00265
I14 0.00133 -0.00049 -0.00026
I15 0.00009 0.00078 0.00176
I16 0.00157 -0.00157 0.00402

Au1 moved by -0.01500 0.00001 0.00002
Au1 0.09192 -0.01745 -0.08201
Au2 -0.00130 -0.00366 0.00033
Au3 -0.00004 -0.00054 -0.00041
Au4 0.00004 0.00009 0.00042
Au5 -0.00088 -0.00157 0.00055
Au6 -0.00051 0.00020 0.00006
Au7 -0.00004 -0.00045 -0.00035
Au8 -0.00018 -0.00004 0.00088
Au9 0.00064 0.00107 0.00040
Au10 -0.00096 -0.00336 -0.00004
Au11 0.00009 -0.00052 -0.00055
Au12 0.00018 0.00030 -0.00044
Au13 -0.00007 0.00167 -0.00036
Au14 -0.01704 0.00632 -0.00613
Au15 0.00042 0.00048 -0.00005
Au16 0.00001 0.00059 -0.00042
Au17 0.00040 -0.00148 0.00058
Au18 -0.01778 0.00617 -0.00665
Au19 -0.00022 0.00003 0.00095
Au20 0.00037 0.00035 0.00051
Cl1 0.00020 -0.00061 -0.00187
Cl2 -0.00006 -0.00111 -0.00227
Cl3 0.00076 0.00029 0.00200
Cl4 -0.00057 -0.00042 -0.00265
I1 0.00030 0.00016 -0.00093
I2 -0.00037 0.00014 0.00117
I3 -0.02585 0.00700 0.05250
I4 0.00062 -0.00013 -0.00147
I5 -0.00016 0.00024 -0.00215
I6 0.00040 -0.00012 0.00180
I7 -0.00106 -0.00121 -0.00064
I8 -0.00109 -0.00125 -0.00397
I9 -0.00009 0.00005 -0.00135
I10 -0.00022 -0.00036 0.00200
I11 0.00062 0.00012 0.00149
I12 -0.02610 0.00697 0.04981
I13 0.00041 0.00029 0.00213
I14 -0.00176 0.00112 -0.00449
I15 0.00033 0.00072 0.00161
I16 -0.00137 -0.00008 0.00002

Au1 moved by 0.00004 0.01500 0.00000
Au1 0.01733 -0.03901 -0.02391
Au2 0.00338 0.01078 -0.00014
Au3 -0.00007 -0.00053 -0.00038
Au4 0.00004 0.00002 0.00033
Au5 0.00086 -0.00035 0.00025
Au6 -0.00012 0.00046 0.00038
Au7 -0.00009 -0.00040 -0.00017
Au8 -0.00021 -0.00013 0.00069
Au9 -0.00068 0.00026 0.00041
Au10 0.00402 0.01194 -0.00026
Au11 0.00005 -0.00053 -0.00053
Au12 0.00017 0.00028 -0.00066
Au13 -0.00144 0.00087 -0.00036
Au14 -0.00545 0.00133 -0.00173
Au15 0.00041 0.00047 -0.00026
Au16 -0.00001 0.00052 -0.00045
Au17 0.00205 -0.00032 0.00029
Au18 -0.00605 0.00122 -0.00211
Au19 -0.00027 0.00004 0.00074
Au20 0.00026 0.00039 0.00044
Cl1 -0.00145 0.00180 -0.00511
Cl2 -0.00021 -0.00115 -0.00204
Cl3 -0.00101 0.00287 -0.00132
Cl4 -0.00049 -0.00015 -0.00218
I1 0.00032 0.00011 -0.00095
I2 -0.00033 0.00007 0.00102
I3 -0.00799 0.00317 0.01757
I4 0.00024 -0.00041 -0.00154
I5 0.00000 0.00044 -0.00250
I6 0.00054 0.00008 0.00149
I7 0.00263 0.00118 0.00476
I8 0.00239 0.00092 0.00113
I9 -0.00003 -0.00001 -0.00148
I10 -0.00017 -0.00037 0.00197
I11 0.00017 -0.00015 0.00136
I12 -0.00744 0.00307 0.01239
I13 0.00032 0.00048 0.00258
I14 -0.00115 0.00060 -0.00298
I15 0.00021 0.00071 0.00173
I16 -0.00073 -0.00057 0.00154

Au1 moved by -0.00004 -0.01500 0.00000
Au1 -0.01689 0.03884 0.02363
Au2 -0.00415 -0.01199 0.00055
Au3 -0.00013 -0.00054 -0.00047
Au4 0.00004 0.00007 0.00017
Au5 -0.00201 0.00004 0.00039
Au6 -0.00047 0.00013 0.00020
Au7 0.00010 -0.00044 -0.00107
Au8 -0.00021 -0.00007 0.00078
Au9 0.00179 -0.00044 0.00012
Au10 -0.00328 -0.01072 -0.00005
Au11 0.00000 -0.00051 -0.00062
Au12 0.00016 0.00028 -0.00053
Au13 0.00112 0.00008 -0.00066
Au14 0.00461 -0.00091 0.00241
Au15 0.00046 0.00053 -0.00020
Au16 0.00003 0.00060 -0.00061
Au17 -0.00068 0.00005 0.00040
Au18 0.00601 -0.00141 0.00222
Au19 -0.00018 0.00006 0.00083
Au20 0.00024 0.00046 0.00047
Cl1 0.00082 -0.00273 0.00141
Cl2 -0.00019 -0.00103 -0.00202
Cl3 0.00142 -0.00200 0.00542
Cl4 -0.00055 -0.00046 -0.00251
I1 0.00031 0.00019 -0.00091
I2 -0.00022 0.00008 0.00093
I3 0.00758 -0.00326 -0.01369
I4 0.00039 0.00035 -0.00118
I5 -0.00037 0.00006 -0.00134
I6 0.00023 -0.00025 0.00255
I7 -0.00273 -0.00114 -0.00167
I8 -0.00271 -0.00121 -0.00498
I9 0.00002 0.00000 -0.00165
I10 -0.00020 -0.00033 0.00204
I11 0.00044 0.00053 0.00179
I12 0.00689 -0.00283 -0.01674
I13 0.00044 0.00019 0.00219
I14 0.00064 0.00005 -0.00183
I15 0.00021 0.00079 0.00164
I16 0.00100 -0.00110 0.00257

Au1 moved by 0.00392 0.00186 0.01436
Au1 0.05663 -0.02329 -0.10214
Au2 0.00054 0.00223 -0.00036
Au3 -0.00018 -0.00062 -0.00026
Au4 0.00017 0.00022 0.00056
Au5 -0.00053 0.00008 -0.00012
Au6 -0.00044 0.00025 -0.00002
Au7 -0.00011 -0.00049 -0.00024
Au8 -0.00018 -0.00002 0.00090
Au9 0.00028 -0.00018 -0.00013
Au10 0.00091 0.00252 -0.00059
Au11 -0.00006 -0.00059 -0.00043
Au12 0.00017 0.00034 -0.00042
Au13 -0.00041 0.00039 -0.00092
Au14 -0.00342 0.00115 -0.00102
Au15 0.00043 0.00029 0.00007
Au16 0.00019 0.00067 -0.00026
Au17 0.00071 0.00012 -0.00005
Au18 -0.00252 0.00063 -0.00175
Au19 -0.00014 -0.00015 0.00106
Au20 0.00018 0.00062 0.00068
Cl1 -0.00009 -0.00150 -0.00105
Cl2 -0.00014 -0.00115 -0.00281
Cl3 0.00047 -0.00071 0.00288
Cl4 -0.00055 -0.00026 -0.00260
I1 0.00031 0.00013 -0.00104
I2 0.00009 -0.00004 0.00069
I3 -0.02862 0.00847 0.05144
I4 0.00039 -0.00023 -0.00113
I5 -0.00014 0.00007 -0.00208
I6 0.00044 -0.00021 0.00188
I7 0.00186 0.00159 0.00360
I8 0.00168 0.00134 0.00006
I9 0.00037 -0.00017 -0.00189
I10 -0.00019 -0.00038 0.00195
I11 0.00039 -0.00004 0.00186
I12 -0.03063 0.00852 0.04939
I13 0.00043 0.00050 0.00237
I14 0.00065 0.00013 -0.00172
I15 0.00004 0.00079 0.00096
I16 0.00101 -0.00099 0.00270

Au1 moved by -0.00392 -0.00186 -0.01436
Au1 -0.05619 0.02316 0.10187
Au2 -0.00087 -0.00228 0.00076
Au3 -0.00002 -0.00045 -0.00059
Au4 -0.00009 -0.00013 -0.00006
Au5 -0.00061 -0.00040 0.00077
Au6 -0.00015 0.00033 0.00060
Au7 0.00012 -0.00034 -0.00100
Au8 -0.00024 -0.00018 0.00057
Au9 0.00082 0.00003 0.00068
Au10 -0.00058 -0.00247 0.00026
Au11 0.00011 -0.00045 -0.00073
Au12 0.00016 0.00022 -0.00077
Au13 0.00011 0.00053 -0.00011
Au14 0.00279 -0.00077 0.00178
Au15 0.00044 0.00071 -0.00053
Au16 -0.00017 0.00046 -0.00080
Au17 0.00064 -0.00038 0.00074
Au18 0.00227 -0.00081 0.00176
Au19 -0.00032 0.00025 0.00052
Au20 0.00031 0.00023 0.00024
Cl1 -0.00057 0.00062 -0.00273
Cl2 -0.00026 -0.00103 -0.00125
Cl3 -0.00004 0.00153 0.00131
Cl4 -0.00049 -0.00035 -0.00210
I1 0.00032 0.00017 -0.00081
I2 -0.00063 0.00019 0.00125
I3 0.03026 -0.00921 -0.04970
I4 0.00024 0.00017 -0.00159
I5 -0.00023 0.00044 -0.00177
I6 0.00033 0.00005 0.00216
I7 -0.00196 -0.00158 -0.00047
I8 -0.00200 -0.00160 -0.00393
I9 -0.00037 0.00015 -0.00124
I10 -0.00018 -0.00032 0.00206
I11 0.00022 0.00043 0.00130
I12 0.02802 -0.00766 -0.05156
I13 0.00033 0.00016 0.00241
I14 -0.00116 0.00052 -0.00307
I15 0.00038 0.00072 0.00241
I16 -0.00074 -0.00068 0.00139

Au2 moved by 0.01500 -0.00001 -0.00002
Au1 0.00137 0.00374 -0.00019
Au2 -0.10360 0.02099 -0.08567
Au3 -0.00008 -0.00055 -0.00023
Au4 0.00005 0.00008 0.00031
Au5 0.00883 -0.00367 -0.00570
Au6 0.00023 0.00169 0.00069
Au7 -0.00002 -0.00043 -0.00058
Au8 -0.00026 -0.00003 0.00082
Au9 0.02923 -0.01003 -0.00839
Au10 0.00001 -0.00118 -0.00008
Au11 -0.00003 -0.00059 -0.00029
Au12 0.00018 0.00028 -0.00038
Au13 0.00103 0.00438 -0.00037
Au14 -0.00030 -0.00114 0.00055
Au15 0.00043 0.00044 -0.00005
Au16 0.00001 0.00058 -0.00050
Au17 0.00093 -0.00004 0.00007
Au18 0.00020 0.00113 0.00023
Au19 -0.00026 0.00006 0.00080
Au20 0.00026 0.00042 0.00071
Cl1 0.02731 -0.00830 0.04955
Cl2 -0.00027 -0.00107 -0.00216
Cl3 -0.00028 0.00057 0.00204
Cl4 -0.00049 -0.00032 -0.00231
I1 0.00031 0.00018 -0.00117
I2 -0.00028 0.00018 0.00080
I3 0.00067 0.00087 -0.00001
I4 0.00102 0.00092 -0.00364
I5 -0.00017 0.00025 -0.00194
I6 0.00034 -0.00008 0.00203
I7 0.03188 -0.00916 0.05869
I8 -0.00053 0.00004 -0.00197
I9 -0.00001 0.00009 -0.00200
I10 -0.00008 -0.00037 0.00185
I11 0.00229 -0.00070 -0.00131
I12 -0.00114 0.00083 -0.00209
I13 0.00030 0.00024 0.00226
I14 0.00092 -0.00031 -0.00393
I15 0.00023 0.00075 0.00169
I16 -0.00024 -0.00075 0.00190

Au2 moved by -0.01500 0.00001 0.00002
Au1 -0.00091 -0.00375 -0.00007
Au2 0.10185 -0.02052 0.08619
Au3 -0.00012 -0.00052 -0.00061
Au4 0.00002 0.00001 0.00019
Au5 -0.01087 0.00368 0.00643
Au6 -0.00089 -0.00111 -0.00012
Au7 0.00002 -0.00040 -0.00065
Au8 -0.00016 -0.00017 0.00065
Au9 -0.02611 0.00912 0.00882
Au10 0.00031 0.00120 -0.00022
Au11 0.00008 -0.00045 -0.00086
Au12 0.00015 0.00028 -0.00080
Au13 -0.00134 -0.00360 -0.00067
Au14 -0.00046 0.00157 0.00007
Au15 0.00043 0.00056 -0.00040
Au16 0.00002 0.00055 -0.00055
Au17 0.00044 -0.00022 0.00063
Au18 -0.00028 -0.00136 -0.00006
Au19 -0.00019 0.00004 0.00078
Au20 0.00023 0.00043 0.00020
Cl1 -0.02713 0.00695 -0.05108
Cl2 -0.00014 -0.00110 -0.00190
Cl3 0.00070 0.00027 0.00216
Cl4 -0.00055 -0.00029 -0.00239
I1 0.00032 0.00012 -0.00070
I2 -0.00026 -0.00004 0.00115
I3 -0.00113 -0.00115 0.00380
I4 -0.00034 -0.00097 0.00093
I5 -0.00019 0.00026 -0.00191
I6 0.00043 -0.00009 0.00201
I7 -0.03251 0.00962 -0.05787
I8 0.00017 -0.00032 -0.00192
I9 -0.00001 -0.00011 -0.00114
I10 -0.00030 -0.00032 0.00216
I11 -0.00158 0.00106 0.00438
I12 0.00060 -0.00043 -0.00218
I13 0.00047 0.00043 0.00252
I14 -0.00148 0.00098 -0.00083
I15 0.00018 0.00075 0.00166
I16 0.00052 -0.00092 0.00222

Au2 moved by 0.00004 0.01500 0.00000
Au1 0.00404 0.01190 -0.00025
Au2 0.02018 -0.04428 0.02735
Au3 -0.00015 -0.00063 -0.00052
Au4 0.00002 0.00005 0.00023
Au5 -0.00393 0.00027 0.00228
Au6 0.00112 0.00014 0.00033
Au7 -0.00002 -0.00042 -0.00062
Au8 -0.00020 -0.00011 0.00070
Au9 -0.00879 0.00170 0.00316
Au10 -0.00100 0.00028 -0.00030
Au11 0.00007 -0.00052 -0.00047
Au12 0.00009 0.00025 -0.00087
Au13 0.00400 0.01266 -0.00031
Au14 -0.00177 0.00090 0.00008
Au15 0.00046 0.00054 -0.00024
Au16 0.00003 0.00055 -0.00055
Au17 0.00075 0.00000 0.00030
Au18 0.00110 -0.00030 0.00012
Au19 -0.00023 0.00004 0.00077
Au20 0.00023 0.00036 0.00038
Cl1 -0.00755 0.00570 -0.01780
Cl2 -0.00022 -0.00113 -0.00202
Cl3 -0.00106 0.00278 0.00540
Cl4 -0.00053 -0.00028 -0.00237
I1 0.00055 0.00044 -0.00026
I2 -0.00018 0.00007 0.00115
I3 0.00217 0.00077 -0.00086
I4 0.00311 0.00095 -0.00477
I5 -0.00013 0.00024 -0.00190
I6 0.00041 -0.00012 0.00201
I7 -0.00996 0.00425 -0.01701
I8 -0.00021 -0.00046 -0.00177
I9 -0.00007 0.00023 -0.00184
I10 -0.00024 -0.00033 0.00206
I11 -0.00073 0.00045 0.00232
I12 -0.00132 0.00254 0.00164
I13 0.00035 0.00041 0.00240
I14 -0.00086 0.00060 -0.00198
I15 0.00022 0.00074 0.00165
I16 0.00023 -0.00124 0.00238

Au2 moved by -0.00004 -0.01500 0.00000
Au1 -0.00316 -0.01086 -0.00005
Au2 -0.02065 0.04448 -0.02703
Au3 -0.00005 -0.00045 -0.00032
Au4 0.00006 0.00004 0.00027
Au5 0.00273 -0.00061 -0.00170
Au6 -0.00172 0.00046 0.00025
Au7 0.00002 -0.00041 -0.00061
Au8 -0.00022 -0.00009 0.00076
Au9 0.00994 -0.00179 -0.00253
Au10 0.00133 -0.00030 0.00000
Au11 -0.00003 -0.00052 -0.00068
Au12 0.00024 0.00031 -0.00031
Au13 -0.00479 -0.01302 -0.00077
Au14 0.00098 -0.00043 0.00053
Au15 0.00041 0.00046 -0.00021
Au16 0.00000 0.00057 -0.00051
Au17 0.00062 -0.00025 0.00039
Au18 -0.00123 0.00006 0.00004
Au19 -0.00023 0.00006 0.00081
Au20 0.00027 0.00049 0.00054
Cl1 0.00713 -0.00647 0.01414
Cl2 -0.00019 -0.00105 -0.00204
Cl3 0.00151 -0.00202 -0.00130
Cl4 -0.00051 -0.00032 -0.00233
I1 0.00008 -0.00013 -0.00160
I2 -0.00035 0.00007 0.00080
I3 -0.00257 -0.00106 0.00462
I4 -0.00250 -0.00100 0.00208
I5 -0.00023 0.00027 -0.00195
I6 0.00037 -0.00006 0.00203
I7 0.00983 -0.00447 0.02013
I8 -0.00014 0.00017 -0.00211
I9 0.00005 -0.00025 -0.00129
I10 -0.00013 -0.00037 0.00196
I11 0.00133 -0.00007 0.00084
I12 0.00077 -0.00209 -0.00582
I13 0.00042 0.00026 0.00237
I14 0.00036 0.00005 -0.00283
I15 0.00020 0.00076 0.00170
I16 0.00005 -0.00043 0.00172

Au2 moved by 0.00392 0.00186 0.01436
Au1 0.00084 0.00203 -0.00065
Au2 -0.10665 0.02616 -0.14414
Au3 -0.00014 -0.00059 -0.00014
Au4 0.00014 0.00027 0.00057
Au5 0.00774 -0.00324 -0.00288
Au6 0.00012 0.00078 0.00004
Au7 0.00001 -0.00054 -0.00045
Au8 -0.00024 0.00012 0.00101
Au9 0.01451 -0.00502 -0.00869
Au10 0.00006 -0.00032 -0.00050
Au11 -0.00008 -0.00068 -0.00017
Au12 0.00024 0.00034 -0.00026
Au13 0.00067 0.00321 -0.00097
Au14 -0.00037 -0.00023 -0.00017
Au15 0.00036 0.00031 0.00019
Au16 0.00002 0.00059 -0.00045
Au17 0.00100 -0.00003 -0.00012
Au18 0.00036 0.00017 -0.00013
Au19 -0.00027 -0.00005 0.00095
Au20 0.00028 0.00049 0.00085
Cl1 0.03903 -0.01245 0.07155
Cl2 -0.00031 -0.00107 -0.00271
Cl3 -0.00052 0.00201 0.00355
Cl4 -0.00052 -0.00033 -0.00275
I1 0.00033 0.00045 -0.00098
I2 -0.00026 0.00026 0.00084
I3 -0.00097 -0.00066 0.00225
I4 -0.00071 -0.00085 -0.00101
I5 -0.00016 0.00033 -0.00202
I6 0.00011 -0.00004 0.00175
I7 0.04708 -0.01403 0.08334
I8 -0.00046 0.00010 -0.00170
I9 -0.00010 -0.00012 -0.00185
I10 0.00010 -0.00042 0.00166
I11 0.00032 -0.00007 0.00100
I12 -0.00133 0.00264 -0.00014
I13 0.00028 0.00016 0.00219
I14 -0.00056 0.00021 -0.00270
I15 0.00023 0.00077 0.00162
I16 -0.00018 -0.00067 0.00225

Au2 moved by -0.00392 -0.00186 -0.01436
Au1 -0.00037 -0.00210 0.00036
Au2 0.10683 -0.02630 0.14565
Au3 -0.00006 -0.00049 -0.00071
Au4 -0.00006 -0.00018 -0.00006
Au5 -0.00888 0.00292 0.00349
Au6 -0.00070 -0.00019 0.00053
Au7 0.00000 -0.00029 -0.00079
Au8 -0.00018 -0.00032 0.00046
Au9 -0.01346 0.00486 0.00920
Au10 0.00027 0.00035 0.00020
Au11 0.00012 -0.00036 -0.00098
Au12 0.00009 0.00021 -0.00092
Au13 -0.00100 -0.00238 -0.00005
Au14 -0.00039 0.00064 0.00079
Au15 0.00050 0.00070 -0.00064
Au16 0.00001 0.00054 -0.00061
Au17 0.00038 -0.00023 0.00082
Au18 -0.00050 -0.00039 0.00030
Au19 -0.00019 0.00015 0.00063
Au20 0.00022 0.00036 0.00007
Cl1 -0.03625 0.01025 -0.07119
Cl2 -0.00010 -0.00111 -0.00135
Cl3 0.00095 -0.00121 0.00063
Cl4 -0.00051 -0.00028 -0.00194
I1 0.00031 -0.00015 -0.00089
I2 -0.00028 -0.00011 0.00111
I3 0.00054 0.00038 0.00157
I4 0.00134 0.00078 -0.00172
I5 -0.00020 0.00019 -0.00183
I6 0.00066 -0.00014 0.00228
I7 -0.05104 0.01550 -0.08542
I8 0.00011 -0.00038 -0.00219
I9 0.00009 0.00011 -0.00129
I10 -0.00047 -0.00028 0.00235
I11 0.00030 0.00045 0.00214
I12 0.00077 -0.00215 -0.00409
I13 0.00049 0.00050 0.00259
I14 0.00004 0.00044 -0.00209
I15 0.00018 0.00073 0.00173
I16 0.00045 -0.00099 0.00186

Au3 moved by 0.01500 -0.00001 -0.00002
Au1 0.00017 -0.00005 -0.00020
Au2 -0.00014 -0.00005 0.00014
Au3 -0.04186 -0.01727 0.02460
Au4 0.01178 -0.00349 0.00021
Au5 -0.00061 -0.00020 0.00044
Au6 -0.00034 0.00029 0.00031
Au7 0.00051 0.00083 -0.00083
Au8 0.01351 -0.00481 0.00092
Au9 0.00056 -0.00011 0.00037
Au10 0.00009 0.00005 -0.00028
Au11 -0.00021 -0.00189 -0.00052
Au12 0.00100 0.00472 0.00147
Au13 -0.00015 0.00047 -0.00062
Au14 -0.00036 0.00029 0.00011
Au15 0.00027 -0.00082 -0.00023
Au16 0.00013 0.00050 -0.00061
Au17 0.00071 -0.00015 0.00027
Au18 -0.00012 -0.00011 0.00010
Au19 0.00019 0.00141 0.00061
Au20 0.00191 0.00800 0.00261
Cl1 -0.00031 -0.00042 -0.00194
Cl2 0.00062 -0.00335 -0.00473
Cl3 0.00037 0.00035 0.00241
Cl4 0.00183 0.00084 0.00104
I1 0.00378 0.00738 -0.01679
I2 0.00251 0.00718 -0.01481
I3 -0.00022 -0.00017 0.00191
I4 0.00031 -0.00009 -0.00139
I5 -0.00061 0.00019 -0.00170
I6 0.00317 0.00131 0.00583
I7 -0.00003 0.00010 0.00148
I8 -0.00022 -0.00015 -0.00190
I9 0.00024 0.00091 -0.00093
I10 0.00075 -0.00333 -0.00125
I11 0.00041 0.00027 0.00136
I12 -0.00010 0.00003 -0.00165
I13 0.00064 0.00104 0.00290
I14 -0.00004 0.00039 -0.00271
I15 -0.00016 0.00077 0.00191
I16 0.00002 -0.00087 0.00210

Au3 moved by -0.01500 0.00001 0.00002
Au1 0.00028 -0.00011 -0.00006
Au2 -0.00018 0.00004 0.00022
Au3 0.04159 0.01614 -0.02542
Au4 -0.01297 0.00404 0.00030
Au5 -0.00054 -0.00013 0.00019
Au6 -0.00025 0.00029 0.00027
Au7 -0.00053 -0.00168 -0.00040
Au8 -0.01262 0.00411 0.00056
Au9 0.00053 -0.00005 0.00017
Au10 0.00023 -0.00004 -0.00003
Au11 0.00024 0.00084 -0.00063
Au12 -0.00065 -0.00425 -0.00261
Au13 -0.00015 0.00046 -0.00042
Au14 -0.00040 0.00014 0.00051
Au15 0.00061 0.00183 -0.00023
Au16 -0.00010 0.00062 -0.00045
Au17 0.00067 -0.00010 0.00042
Au18 0.00000 -0.00011 0.00006
Au19 -0.00062 -0.00129 0.00096
Au20 -0.00145 -0.00705 -0.00176
Cl1 -0.00035 -0.00046 -0.00182
Cl2 -0.00102 0.00120 0.00073
Cl3 0.00005 0.00047 0.00176
Cl4 -0.00282 -0.00143 -0.00567
I1 -0.00294 -0.00707 0.01483
I2 -0.00320 -0.00696 0.01681
I3 -0.00022 -0.00011 0.00188
I4 0.00032 0.00002 -0.00132
I5 0.00024 0.00033 -0.00215
I6 -0.00244 -0.00150 -0.00185
I7 -0.00004 -0.00007 0.00165
I8 -0.00013 -0.00013 -0.00200
I9 -0.00026 -0.00092 -0.00221
I10 -0.00113 0.00260 0.00523
I11 0.00020 0.00012 0.00180
I12 -0.00043 0.00040 -0.00259
I13 0.00013 -0.00037 0.00189
I14 -0.00047 0.00026 -0.00208
I15 0.00058 0.00073 0.00145
I16 0.00025 -0.00080 0.00202

Au3 moved by 0.00004 0.01500 0.00000
Au1 0.00023 -0.00007 -0.00022
Au2 -0.00017 -0.00010 0.00014
Au3 -0.01706 -0.09191 0.08029
Au4 -0.00402 0.00127 0.00019
Au5 -0.00058 -0.00021 0.00005
Au6 -0.00028 0.00028 0.00020
Au7 0.00136 -0.00045 -0.00075
Au8 -0.00422 0.00129 0.00057
Au9 0.00053 -0.00010 0.00008
Au10 0.00010 0.00003 -0.00030
Au11 -0.00139 -0.00042 -0.00080
Au12 0.00476 0.01282 0.00535
Au13 -0.00012 0.00045 -0.00063
Au14 -0.00041 0.00025 0.00013
Au15 -0.00073 0.00081 -0.00054
Au16 0.00000 0.00076 -0.00030
Au17 0.00071 -0.00010 0.00028
Au18 -0.00003 -0.00013 -0.00004
Au19 0.00088 -0.00004 0.00065
Au20 0.00814 0.02379 0.00709
Cl1 -0.00034 -0.00039 -0.00193
Cl2 -0.00116 -0.00016 -0.00010
Cl3 0.00022 0.00040 0.00231
Cl4 -0.00073 -0.00085 -0.00242
I1 0.00720 0.02619 -0.05207
I2 0.00695 0.02322 -0.04890
I3 -0.00024 -0.00012 0.00194
I4 0.00031 0.00000 -0.00138
I5 -0.00036 -0.00003 -0.00181
I6 0.00015 -0.00089 0.00211
I7 -0.00003 0.00016 0.00146
I8 -0.00018 -0.00025 -0.00194
I9 0.00093 0.00189 0.00087
I10 -0.00147 0.00089 0.00439
I11 0.00033 0.00016 0.00186
I12 -0.00031 0.00018 -0.00193
I13 0.00112 0.00167 0.00415
I14 -0.00033 0.00032 -0.00199
I15 0.00010 0.00041 0.00182
I16 0.00013 -0.00100 0.00212

Au3 moved by -0.00004 -0.01500 0.00000
Au1 0.00022 -0.00008 -0.00004
Au2 -0.00014 0.00008 0.00021
Au3 0.01660 0.09014 -0.08133
Au4 0.00395 -0.00117 0.00032
Au5 -0.00057 -0.00011 0.00058
Au6 -0.00031 0.00030 0.00038
Au7 -0.00135 -0.00039 -0.00047
Au8 0.00394 -0.00149 0.00090
Au9 0.00057 -0.00006 0.00046
Au10 0.00021 -0.00002 -0.00001
Au11 0.00143 -0.00067 -0.00034
Au12 -0.00487 -0.01341 -0.00661
Au13 -0.00017 0.00048 -0.00041
Au14 -0.00035 0.00018 0.00050
Au15 0.00159 0.00025 0.00007
Au16 0.00003 0.00036 -0.00076
Au17 0.00066 -0.00016 0.00041
Au18 -0.00010 -0.00009 0.00019
Au19 -0.00134 0.00014 0.00093
Au20 -0.00695 -0.02103 -0.00612
Cl1 -0.00031 -0.00049 -0.00183
Cl2 0.00074 -0.00204 -0.00394
Cl3 0.00021 0.00042 0.00187
Cl4 -0.00033 0.00023 -0.00231
I1 -0.00688 -0.02631 0.05214
I2 -0.00719 -0.02270 0.04911
I3 -0.00020 -0.00016 0.00186
I4 0.00032 -0.00006 -0.00134
I5 -0.00001 0.00055 -0.00205
I6 0.00065 0.00072 0.00195
I7 -0.00005 -0.00013 0.00167
I8 -0.00017 -0.00003 -0.00195
I9 -0.00093 -0.00183 -0.00394
I10 0.00110 -0.00156 -0.00039
I11 0.00029 0.00022 0.00129
I12 -0.00022 0.00025 -0.00232
I13 -0.00037 -0.00107 0.00057
I14 -0.00018 0.00033 -0.00280
I15 0.00032 0.00109 0.00154
I16 0.00014 -0.00067 0.00200

Au3 moved by 0.00392 0.00186 0.01436
Au1 0.00019 -0.00002 0.00000
Au2 0.00003 -0.00013 0.00041
Au3 0.01082 0.06124 -0.10651
Au4 0.00277 -0.00087 -0.00015
Au5 -0.00075 -0.00021 0.00065
Au6 -0.00029 0.00029 0.00043
Au7 0.00017 -0.00024 -0.00113
Au8 0.00262 -0.00110 0.00030
Au9 0.00043 -0.00009 0.00059
Au10 0.00039 0.00007 0.00014
Au11 -0.00011 -0.00101 -0.00093
Au12 -0.00130 -0.00328 -0.00160
Au13 -0.00017 0.00050 -0.00037
Au14 -0.00015 0.00027 0.00063
Au15 0.00028 0.00005 -0.00054
Au16 0.00012 0.00036 -0.00087
Au17 0.00048 0.00017 0.00067
Au18 -0.00005 -0.00011 0.00022
Au19 -0.00013 0.00031 0.00034
Au20 -0.00077 -0.00195 -0.00217
Cl1 -0.00036 -0.00035 -0.00231
Cl2 -0.00082 -0.00049 -0.00137
Cl3 0.00013 0.00043 0.00186
Cl4 0.00137 0.00036 -0.00043
I1 -0.00897 -0.03256 0.05466
I2 -0.00851 -0.02673 0.05118
I3 -0.00016 -0.00019 0.00187
I4 0.00037 -0.00006 -0.00142
I5 -0.00018 0.00045 -0.00170
I6 0.00304 0.00081 0.00432
I7 0.00008 0.00046 0.00135
I8 -0.00020 -0.00022 -0.00270
I9 0.00023 0.00098 -0.00091
I10 -0.00135 0.00066 0.00278
I11 0.00020 0.00033 0.00138
I12 -0.00006 0.00017 -0.00208
I13 0.00060 0.00122 0.00286
I14 -0.00037 0.00049 -0.00258
I15 0.00031 0.00092 0.00194
I16 0.00009 -0.00091 0.00117

Au3 moved by -0.00392 -0.00186 -0.01436
Au1 0.00025 -0.00013 -0.00026
Au2 -0.00035 0.00011 -0.00006
Au3 -0.01100 -0.06212 0.10560
Au4 -0.00275 0.00099 0.00069
Au5 -0.00040 -0.00012 -0.00002
Au6 -0.00030 0.00029 0.00015
Au7 -0.00015 -0.00059 -0.00010
Au8 -0.00299 0.00088 0.00115
Au9 0.00066 -0.00007 -0.00005
Au10 -0.00007 -0.00006 -0.00045
Au11 0.00016 0.00000 -0.00021
Au12 0.00167 0.00396 0.00052
Au13 -0.00013 0.00043 -0.00066
Au14 -0.00061 0.00017 -0.00001
Au15 0.00059 0.00095 0.00008
Au16 -0.00009 0.00077 -0.00019
Au17 0.00089 -0.00043 0.00003
Au18 -0.00008 -0.00011 -0.00007
Au19 -0.00033 -0.00021 0.00124
Au20 0.00122 0.00266 0.00291
Cl1 -0.00029 -0.00053 -0.00144
Cl2 0.00042 -0.00170 -0.00269
Cl3 0.00030 0.00038 0.00231
Cl4 -0.00238 -0.00096 -0.00426
I1 0.00882 0.03073 -0.05421
I2 0.00876 0.02887 -0.05144
I3 -0.00028 -0.00009 0.00193
I4 0.00026 0.00000 -0.00130
I5 -0.00019 0.00007 -0.00216
I6 -0.00232 -0.00100 -0.00029
I7 -0.00015 -0.00044 0.00177
I8 -0.00015 -0.00006 -0.00120
I9 -0.00025 -0.00100 -0.00223
I10 0.00099 -0.00136 0.00125
I11 0.00041 0.00006 0.00178
I12 -0.00047 0.00027 -0.00216
I13 0.00017 -0.00057 0.00191
I14 -0.00013 0.00017 -0.00221
I15 0.00011 0.00058 0.00141
I16 0.00018 -0.00076 0.00294

Au4 moved by 0.01500 -0.00001 -0.00002
Au1 0.00022 -0.00008 0.00001
Au2 -0.00014 -0.00003 0.00028
Au3 0.01291 -0.00480 -0.00040
Au4 -0.04568 -0.01948 -0.02617
Au5 -0.00063 -0.00017 0.00030
Au6 -0.00030 0.00027 0.00035
Au7 0.00092 0.00433 -0.00306
Au8 0.00024 0.00135 0.00100
Au9 0.00049 -0.00006 0.00043
Au10 0.00016 0.00002 -0.00013
Au11 0.00015 -0.00061 -0.00054
Au12 -0.00002 -0.00106 -0.00065
Au13 -0.00015 0.00050 -0.00051
Au14 -0.00038 0.00022 0.00034
Au15 0.00158 0.00737 -0.00268
Au16 -0.00015 -0.00066 -0.00060
Au17 0.00067 -0.00012 0.00036
Au18 -0.00007 -0.00012 0.00002
Au19 0.01169 -0.00381 0.00058
Au20 0.00066 0.00155 0.00057
Cl1 -0.00018 -0.00049 -0.00221
Cl2 0.00604 0.00706 0.01414
Cl3 0.00020 0.00039 0.00207
Cl4 0.00165 0.00075 -0.00575
I1 0.00118 -0.00202 0.00198
I2 0.00249 0.00126 -0.00279
I3 -0.00023 -0.00020 0.00174
I4 0.00020 -0.00007 -0.00145
I5 0.00012 0.00103 -0.00246
I6 0.00562 0.00901 0.01962
I7 0.00002 0.00008 0.00157
I8 -0.00021 -0.00018 -0.00195
I9 -0.00035 0.00002 -0.00171
I10 -0.00054 -0.00038 0.00172
I11 0.00029 0.00022 0.00159
I12 -0.00030 0.00026 -0.00213
I13 0.00063 0.00118 0.00185
I14 -0.00014 0.00040 -0.00217
I15 0.00121 -0.00209 0.00477
I16 0.00013 -0.00081 0.00202

Au4 moved by -0.01500 0.00001 0.00002
Au1 0.00022 -0.00007 -0.00027
Au2 -0.00018 0.00001 0.00008
Au3 -0.01184 0.00326 -0.00046
Au4 0.04576 0.01948 0.02660
Au5 -0.00052 -0.00016 0.00033
Au6 -0.00029 0.00031 0.00024
Au7 -0.00089 -0.00522 0.00177
Au8 -0.00070 -0.00158 0.00045
Au9 0.00060 -0.00010 0.00012
Au10 0.00015 -0.00001 -0.00018
Au11 -0.00011 -0.00043 -0.00061
Au12 0.00035 0.00161 -0.00054
Au13 -0.00016 0.00043 -0.00052
Au14 -0.00038 0.00022 0.00028
Au15 -0.00076 -0.00632 0.00230
Au16 0.00020 0.00179 -0.00046
Au17 0.00070 -0.00014 0.00033
Au18 -0.00005 -0.00011 0.00013
Au19 -0.01343 0.00437 0.00101
Au20 -0.00014 -0.00067 0.00034
Cl1 -0.00048 -0.00039 -0.00155
Cl2 -0.00660 -0.00904 -0.01812
Cl3 0.00023 0.00042 0.00210
Cl4 -0.00272 -0.00136 0.00113
I1 -0.00055 0.00229 -0.00380
I2 -0.00298 -0.00109 0.00467
I3 -0.00020 -0.00008 0.00205
I4 0.00042 0.00000 -0.00130
I5 -0.00048 -0.00051 -0.00140
I6 -0.00466 -0.00928 -0.01560
I7 -0.00010 -0.00004 0.00156
I8 -0.00014 -0.00010 -0.00192
I9 0.00035 -0.00003 -0.00143
I10 0.00017 -0.00031 0.00229
I11 0.00031 0.00017 0.00156
I12 -0.00024 0.00017 -0.00211
I13 0.00014 -0.00052 0.00294
I14 -0.00035 0.00025 -0.00263
I15 -0.00077 0.00363 -0.00145
I16 0.00014 -0.00086 0.00208

Au4 moved by 0.00004 0.01500 0.00000
Au1 0.00018 -0.00010 0.00006
Au2 -0.00012 -0.00001 0.00040
Au3 -0.00375 0.00068 -0.00053
Au4 -0.01984 -0.10193 -0.08603
Au5 -0.00054 -0.00018 0.00048
Au6 -0.00028 0.00028 0.00035
Au7 0.00482 0.01298 -0.00760
Au8 0.00098 -0.00008 0.00096
Au9 0.00049 -0.00007 0.00037
Au10 0.00016 0.00000 -0.00013
Au11 -0.00006 -0.00026 -0.00085
Au12 -0.00113 0.00087 -0.00029
Au13 -0.00017 0.00046 -0.00045
Au14 -0.00037 0.00013 0.00042
Au15 0.00799 0.02198 -0.00832
Au16 -0.00135 0.00079 -0.00034
Au17 0.00062 -0.00015 0.00044
Au18 -0.00004 -0.00012 0.00037
Au19 -0.00437 0.00130 0.00088
Au20 0.00160 0.00035 0.00054
Cl1 -0.00031 -0.00044 -0.00210
Cl2 0.00742 0.02846 0.05104
Cl3 0.00021 0.00039 0.00210
Cl4 -0.00085 -0.00097 -0.00227
I1 -0.00036 0.00054 -0.00271
I2 -0.00050 -0.00066 0.00086
I3 -0.00033 -0.00013 0.00169
I4 0.00028 -0.00021 -0.00152
I5 0.00064 0.00168 -0.00363
I6 0.00962 0.03174 0.05801
I7 0.00005 -0.00007 0.00146
I8 -0.00017 -0.00013 -0.00199
I9 -0.00023 -0.00032 -0.00161
I10 -0.00024 -0.00075 0.00185
I11 0.00033 0.00017 0.00164
I12 -0.00023 0.00028 -0.00206
I13 0.00119 0.00195 -0.00002
I14 -0.00032 0.00033 -0.00274
I15 -0.00118 0.00201 -0.00071
I16 0.00016 -0.00077 0.00195

Au4 moved by -0.00004 -0.01500 0.00000
Au1 0.00027 -0.00006 -0.00032
Au2 -0.00019 -0.00001 -0.00005
Au3 0.00370 -0.00176 -0.00032
Au4 0.01983 0.10142 0.08647
Au5 -0.00061 -0.00014 0.00015
Au6 -0.00031 0.00030 0.00023
Au7 -0.00528 -0.01507 0.00648
Au8 -0.00140 -0.00012 0.00050
Au9 0.00060 -0.00009 0.00018
Au10 0.00015 0.00001 -0.00017
Au11 0.00010 -0.00078 -0.00030
Au12 0.00147 -0.00037 -0.00091
Au13 -0.00013 0.00046 -0.00058
Au14 -0.00038 0.00031 0.00020
Au15 -0.00657 -0.01947 0.00776
Au16 0.00137 0.00039 -0.00070
Au17 0.00075 -0.00011 0.00025
Au18 -0.00009 -0.00010 -0.00021
Au19 0.00377 -0.00119 0.00070
Au20 -0.00111 0.00052 0.00038
Cl1 -0.00034 -0.00044 -0.00167
Cl2 -0.00737 -0.02973 -0.05272
Cl3 0.00022 0.00043 0.00207
Cl4 -0.00016 0.00037 -0.00245
I1 0.00098 -0.00020 0.00086
I2 -0.00006 0.00080 0.00112
I3 -0.00010 -0.00016 0.00210
I4 0.00034 0.00015 -0.00122
I5 -0.00103 -0.00123 -0.00017
I6 -0.00927 -0.03249 -0.05625
I7 -0.00013 0.00011 0.00167
I8 -0.00018 -0.00015 -0.00188
I9 0.00022 0.00031 -0.00153
I10 -0.00013 0.00006 0.00217
I11 0.00028 0.00022 0.00151
I12 -0.00031 0.00014 -0.00219
I13 -0.00040 -0.00119 0.00472
I14 -0.00018 0.00032 -0.00206
I15 0.00159 -0.00053 0.00406
I16 0.00011 -0.00091 0.00215

Au4 moved by 0.00392 0.00186 0.01436
Au1 0.00006 -0.00001 0.00028
Au2 -0.00009 -0.00003 0.00054
Au3 0.00267 -0.00152 -0.00085
Au4 -0.03983 -0.10014 -0.14054
Au5 -0.00061 -0.00018 0.00054
Au6 -0.00008 0.00014 0.00060
Au7 0.00309 0.00913 -0.00451
Au8 0.00015 0.00036 0.00038
Au9 0.00039 0.00005 0.00059
Au10 0.00018 -0.00001 -0.00007
Au11 -0.00001 -0.00027 -0.00098
Au12 -0.00012 0.00010 -0.00083
Au13 -0.00035 0.00038 -0.00029
Au14 -0.00020 0.00011 0.00059
Au15 0.00441 0.01282 -0.00777
Au16 -0.00024 0.00059 -0.00082
Au17 0.00055 -0.00016 0.00054
Au18 0.00000 -0.00012 0.00040
Au19 0.00269 -0.00092 0.00030
Au20 0.00071 0.00085 0.00009
Cl1 -0.00022 -0.00050 -0.00229
Cl2 0.01249 0.03956 0.07171
Cl3 0.00026 0.00041 0.00201
Cl4 -0.00144 -0.00067 -0.00186
I1 0.00142 -0.00172 0.00090
I2 -0.00145 -0.00027 0.00126
I3 -0.00038 -0.00018 0.00166
I4 0.00035 0.00014 -0.00216
I5 -0.00003 0.00005 -0.00220
I6 0.01470 0.04432 0.07934
I7 0.00012 -0.00004 0.00143
I8 -0.00021 -0.00011 -0.00203
I9 -0.00034 -0.00021 -0.00145
I10 -0.00046 -0.00066 0.00213
I11 0.00021 -0.00005 0.00126
I12 -0.00033 -0.00007 -0.00235
I13 0.00056 0.00035 0.00207
I14 -0.00011 0.00027 -0.00250
I15 0.00138 -0.00120 0.00327
I16 0.00014 -0.00061 0.00162

Au4 moved by -0.00392 -0.00186 -0.01436
Au1 0.00038 -0.00015 -0.00053
Au2 -0.00023 0.00002 -0.00018
Au3 -0.00278 0.00041 -0.00004
Au4 0.03995 0.10038 0.14183
Au5 -0.00054 -0.00015 0.00009
Au6 -0.00051 0.00044 -0.00001
Au7 -0.00305 -0.00992 0.00326
Au8 -0.00056 -0.00058 0.00107
Au9 0.00071 -0.00021 -0.00004
Au10 0.00014 0.00002 -0.00024
Au11 0.00005 -0.00077 -0.00017
Au12 0.00045 0.00048 -0.00036
Au13 0.00005 0.00055 -0.00074
Au14 -0.00055 0.00033 0.00003
Au15 -0.00356 -0.01182 0.00731
Au16 0.00027 0.00051 -0.00023
Au17 0.00082 -0.00009 0.00016
Au18 -0.00013 -0.00010 -0.00024
Au19 -0.00323 0.00105 0.00132
Au20 -0.00023 0.00002 0.00083
Cl1 -0.00043 -0.00038 -0.00148
Cl2 -0.01202 -0.03811 -0.07166
Cl3 0.00017 0.00041 0.00216
Cl4 0.00041 0.00007 -0.00286
I1 -0.00077 0.00198 -0.00275
I2 0.00092 0.00041 0.00070
I3 -0.00006 -0.00011 0.00213
I4 0.00028 -0.00021 -0.00058
I5 -0.00034 0.00046 -0.00164
I6 -0.01488 -0.04832 -0.08014
I7 -0.00020 0.00008 0.00170
I8 -0.00014 -0.00017 -0.00185
I9 0.00033 0.00020 -0.00169
I10 0.00009 -0.00004 0.00188
I11 0.00039 0.00044 0.00189
I12 -0.00022 0.00049 -0.00189
I13 0.00021 0.00032 0.00269
I14 -0.00038 0.00038 -0.00230
I15 -0.00098 0.00274 0.00009
I16 0.00013 -0.00106 0.00248

Au5 moved by 0.01500 -0.00001 -0.00002
Au1 0.00053 0.00136 -0.00036
Au2 0.01016 -0.00354 0.00668
Au3 -0.00014 -0.00054 -0.00059
Au4 -0.00001 0.00008 0.00022
Au5 -0.08579 0.01592 0.08145
Au6 0.00121 0.00448 0.00023
Au7 -0.00003 -0.00041 -0.00062
Au8 -0.00022 -0.00013 0.00059
Au9 0.00100 0.00127 0.00022
Au10 0.00040 0.00009 0.00009
Au11 0.00008 -0.00047 -0.00080
Au12 0.00016 0.00023 -0.00085
Au13 -0.00006 -0.00101 -0.00069
Au14 0.00124 0.00456 0.00024
Au15 0.00041 0.00052 -0.00024
Au16 0.00001 0.00053 -0.00071
Au17 0.00066 -0.00146 0.00021
Au18 0.01223 -0.00460 0.00669
Au19 -0.00023 0.00007 0.00063
Au20 0.00024 0.00039 0.00033
Cl1 0.00102 -0.00113 -0.00042
Cl2 -0.00018 -0.00110 -0.00210
Cl3 -0.00024 0.00064 0.00214
Cl4 -0.00062 -0.00031 -0.00214
I1 0.00030 0.00027 -0.00048
I2 -0.00050 0.00013 0.00116
I3 0.00107 -0.00078 0.00357
I4 -0.00047 0.00016 -0.00131
I5 -0.00013 0.00027 -0.00194
I6 0.00037 -0.00012 0.00188
I7 0.02831 -0.01079 -0.05006
I8 -0.00050 -0.00004 -0.00179
I9 -0.00004 0.00005 -0.00140
I10 -0.00020 -0.00031 0.00217
I11 0.00132 0.00123 0.00367
I12 0.00081 0.00142 0.00020
I13 0.00043 0.00036 0.00245
I14 0.02788 -0.00760 -0.05230
I15 0.00017 0.00079 0.00197
I16 -0.00065 -0.00046 0.00202

Au5 moved by -0.01500 0.00001 0.00002
Au1 -0.00003 -0.00151 0.00008
Au2 -0.00957 0.00319 -0.00618
Au3 -0.00007 -0.00053 -0.00026
Au4 0.00009 0.00000 0.00028
Au5 0.08487 -0.01626 -0.08081
Au6 -0.00181 -0.00405 0.00035
Au7 0.00003 -0.00042 -0.00062
Au8 -0.00021 -0.00007 0.00087
Au9 0.00004 -0.00144 0.00035
Au10 -0.00009 -0.00008 -0.00039
Au11 -0.00003 -0.00057 -0.00035
Au12 0.00018 0.00033 -0.00033
Au13 -0.00023 0.00195 -0.00036
Au14 -0.00198 -0.00394 0.00038
Au15 0.00045 0.00049 -0.00022
Au16 0.00002 0.00059 -0.00035
Au17 0.00071 0.00119 0.00050
Au18 -0.01353 0.00482 -0.00665
Au19 -0.00022 0.00003 0.00095
Au20 0.00025 0.00046 0.00058
Cl1 -0.00159 0.00023 -0.00331
Cl2 -0.00023 -0.00108 -0.00195
Cl3 0.00066 0.00017 0.00204
Cl4 -0.00042 -0.00030 -0.00257
I1 0.00034 0.00004 -0.00137
I2 -0.00004 0.00002 0.00081
I3 -0.00157 0.00052 0.00018
I4 0.00109 -0.00020 -0.00144
I5 -0.00024 0.00024 -0.00191
I6 0.00040 -0.00005 0.00216
I7 -0.02775 0.01034 0.05112
I8 0.00015 -0.00023 -0.00210
I9 0.00002 -0.00006 -0.00174
I10 -0.00017 -0.00038 0.00184
I11 -0.00068 -0.00084 -0.00053
I12 -0.00138 -0.00099 -0.00443
I13 0.00034 0.00031 0.00233
I14 -0.02900 0.00862 0.04955
I15 0.00024 0.00071 0.00138
I16 0.00093 -0.00123 0.00211

Au5 moved by 0.00004 0.01500 0.00000
Au1 0.00163 -0.00028 -0.00024
Au2 -0.00377 0.00044 -0.00210
Au3 -0.00014 -0.00059 -0.00046
Au4 0.00003 0.00002 0.00024
Au5 0.01518 -0.04159 -0.02621
Au6 0.00374 0.01289 0.00052
Au7 0.00002 -0.00042 -0.00058
Au8 -0.00021 -0.00009 0.00084
Au9 0.00190 -0.00025 0.00018
Au10 0.00026 0.00013 -0.00009
Au11 -0.00003 -0.00054 -0.00025
Au12 0.00020 0.00027 -0.00068
Au13 -0.00147 0.00111 -0.00043
Au14 0.00392 0.01312 0.00028
Au15 0.00046 0.00049 -0.00021
Au16 0.00003 0.00056 -0.00060
Au17 -0.00063 0.00026 0.00051
Au18 -0.00423 0.00066 -0.00208
Au19 -0.00024 -0.00002 0.00080
Au20 0.00024 0.00039 0.00056
Cl1 -0.00105 -0.00010 -0.00216
Cl2 -0.00020 -0.00105 -0.00199
Cl3 0.00030 0.00011 0.00175
Cl4 -0.00048 -0.00034 -0.00251
I1 0.00030 0.00039 -0.00061
I2 -0.00026 -0.00002 0.00093
I3 -0.00093 0.00017 0.00156
I4 -0.00120 0.00288 -0.00518
I5 -0.00014 0.00023 -0.00189
I6 0.00037 -0.00011 0.00204
I7 -0.00986 0.00391 0.01921
I8 -0.00010 -0.00055 -0.00218
I9 0.00014 0.00009 -0.00198
I10 -0.00005 -0.00023 0.00162
I11 0.00306 0.00097 0.00445
I12 0.00236 0.00092 0.00078
I13 0.00041 0.00033 0.00241
I14 -0.00873 0.00342 0.01329
I15 0.00013 0.00088 0.00187
I16 -0.00098 0.00156 -0.00145

Au5 moved by -0.00004 -0.01500 0.00000
Au1 -0.00118 0.00011 -0.00002
Au2 0.00352 -0.00044 0.00241
Au3 -0.00007 -0.00048 -0.00039
Au4 0.00004 0.00007 0.00026
Au5 -0.01639 0.04141 0.02696
Au6 -0.00482 -0.01363 0.00003
Au7 -0.00002 -0.00041 -0.00066
Au8 -0.00022 -0.00011 0.00063
Au9 -0.00081 0.00010 0.00037
Au10 0.00006 -0.00012 -0.00022
Au11 0.00008 -0.00050 -0.00091
Au12 0.00014 0.00029 -0.00050
Au13 0.00120 -0.00021 -0.00061
Au14 -0.00419 -0.01144 0.00033
Au15 0.00041 0.00051 -0.00025
Au16 0.00000 0.00056 -0.00047
Au17 0.00199 -0.00050 0.00019
Au18 0.00404 -0.00090 0.00228
Au19 -0.00021 0.00012 0.00078
Au20 0.00025 0.00047 0.00034
Cl1 0.00039 -0.00078 -0.00161
Cl2 -0.00021 -0.00112 -0.00205
Cl3 0.00012 0.00070 0.00242
Cl4 -0.00055 -0.00026 -0.00220
I1 0.00035 -0.00009 -0.00124
I2 -0.00028 0.00017 0.00104
I3 0.00050 -0.00045 0.00224
I4 0.00185 -0.00299 0.00254
I5 -0.00023 0.00028 -0.00195
I6 0.00040 -0.00006 0.00199
I7 0.00991 -0.00371 -0.01615
I8 -0.00025 0.00027 -0.00170
I9 -0.00016 -0.00011 -0.00115
I10 -0.00032 -0.00046 0.00238
I11 -0.00250 -0.00057 -0.00133
I12 -0.00287 -0.00050 -0.00499
I13 0.00036 0.00034 0.00236
I14 0.00817 -0.00297 -0.01813
I15 0.00028 0.00062 0.00148
I16 0.00123 -0.00320 0.00549

Au5 moved by 0.00392 0.00186 0.01436
Au1 0.00024 0.00020 -0.00058
Au2 -0.00390 0.00111 -0.00032
Au3 0.00000 -0.00080 -0.00014
Au4 0.00001 0.00021 0.00045
Au5 0.05665 -0.02670 -0.09531
Au6 0.00076 0.00315 0.00004
Au7 -0.00006 -0.00049 -0.00048
Au8 -0.00011 0.00005 0.00101
Au9 0.00053 0.00023 -0.00005
Au10 -0.00004 0.00000 -0.00046
Au11 -0.00008 -0.00060 -0.00025
Au12 0.00017 0.00036 -0.00042
Au13 -0.00049 0.00042 -0.00108
Au14 0.00061 0.00283 0.00005
Au15 0.00038 0.00041 -0.00008
Au16 0.00001 0.00063 -0.00038
Au17 0.00038 -0.00035 -0.00008
Au18 -0.00330 0.00085 -0.00079
Au19 -0.00023 -0.00015 0.00106
Au20 0.00048 0.00054 0.00074
Cl1 0.00062 -0.00061 -0.00147
Cl2 -0.00016 -0.00110 -0.00249
Cl3 0.00044 0.00016 0.00231
Cl4 -0.00046 -0.00030 -0.00303
I1 0.00043 0.00048 -0.00092
I2 -0.00051 0.00010 0.00003
I3 0.00062 -0.00022 0.00242
I4 0.00051 -0.00159 -0.00063
I5 -0.00019 0.00021 -0.00202
I6 0.00061 -0.00014 0.00171
I7 -0.02855 0.01018 0.04616
I8 -0.00006 -0.00034 -0.00177
I9 0.00001 -0.00018 -0.00172
I10 -0.00014 -0.00046 0.00191
I11 0.00240 0.00156 0.00369
I12 0.00192 0.00176 0.00020
I13 0.00036 0.00026 0.00232
I14 -0.03050 0.00956 0.04593
I15 0.00027 0.00093 0.00169
I16 0.00034 -0.00220 0.00276

Au5 moved by -0.00392 -0.00186 -0.01436
Au1 0.00019 -0.00036 0.00031
Au2 0.00347 -0.00109 0.00058
Au3 -0.00021 -0.00027 -0.00071
Au4 0.00006 -0.00013 0.00006
Au5 -0.05777 0.02649 0.09584
Au6 -0.00136 -0.00262 0.00057
Au7 0.00006 -0.00034 -0.00075
Au8 -0.00031 -0.00025 0.00046
Au9 0.00058 -0.00039 0.00061
Au10 0.00035 0.00001 0.00015
Au11 0.00012 -0.00044 -0.00090
Au12 0.00016 0.00019 -0.00077
Au13 0.00020 0.00053 0.00004
Au14 -0.00136 -0.00234 0.00054
Au15 0.00048 0.00059 -0.00037
Au16 0.00002 0.00050 -0.00068
Au17 0.00099 0.00007 0.00078
Au18 0.00329 -0.00112 0.00107
Au19 -0.00022 0.00024 0.00052
Au20 0.00001 0.00031 0.00017
Cl1 -0.00127 -0.00027 -0.00229
Cl2 -0.00024 -0.00107 -0.00155
Cl3 -0.00002 0.00065 0.00186
Cl4 -0.00058 -0.00030 -0.00168
I1 0.00021 -0.00018 -0.00093
I2 -0.00003 0.00005 0.00194
I3 -0.00106 -0.00006 0.00137
I4 0.00011 0.00152 -0.00212
I5 -0.00017 0.00030 -0.00182
I6 0.00015 -0.00004 0.00232
I7 0.03043 -0.01072 -0.04478
I8 -0.00030 0.00006 -0.00211
I9 -0.00002 0.00017 -0.00141
I10 -0.00023 -0.00023 0.00209
I11 -0.00183 -0.00120 -0.00055
I12 -0.00242 -0.00131 -0.00444
I13 0.00040 0.00041 0.00245
I14 0.02801 -0.00845 -0.04891
I15 0.00014 0.00057 0.00166
I16 -0.00007 0.00054 0.00136

Au6 moved by 0.01500 -0.00001 -0.00002
Au1 0.00043 0.00010 -0.00036
Au2 0.00043 0.00142 0.00028
Au3 -0.00014 -0.00052 -0.00041
Au4 0.00003 0.00006 0.00047
Au5 0.00094 0.00417 0.00046
Au6 -0.08358 0.01484 -0.07930
Au7 -0.00001 -0.00041 -0.00047
Au8 -0.00022 -0.00003 0.00084
Au9 0.01021 -0.00355 -0.00630
Au10 0.00072 0.00143 -0.00010
Au11 0.00000 -0.00050 -0.00056
Au12 0.00011 0.00032 -0.00052
Au13 0.00972 -0.00321 -0.00699
Au14 -0.00040 -0.00112 0.00046
Au15 0.00038 0.00042 -0.00006
Au16 0.00001 0.00056 -0.00030
Au17 0.00219 0.00394 0.00048
Au18 -0.00009 -0.00148 0.00020
Au19 -0.00024 -0.00003 0.00104
Au20 0.00025 0.00044 0.00047
Cl1 0.00088 -0.00107 -0.00330
Cl2 -0.00016 -0.00100 -0.00230
Cl3 0.00153 -0.00028 0.00065
Cl4 -0.00065 -0.00026 -0.00270
I1 0.00028 0.00014 -0.00076
I2 -0.00025 0.00006 0.00098
I3 -0.00058 -0.00006 0.00182
I4 0.02874 -0.00861 0.04902
I5 -0.00017 0.00028 -0.00212
I6 0.00040 -0.00003 0.00188
I7 0.00101 0.00119 -0.00067
I8 0.00088 0.00104 -0.00415
I9 0.00000 -0.00004 -0.00158
I10 -0.00021 -0.00036 0.00214
I11 0.02942 -0.00917 0.05096
I12 -0.00062 0.00031 -0.00224
I13 0.00027 0.00037 0.00217
I14 -0.00102 0.00050 -0.00251
I15 0.00015 0.00074 0.00142
I16 -0.00064 -0.00059 0.00197

Au6 moved by -0.01500 0.00001 0.00002
Au1 0.00001 -0.00025 0.00010
Au2 -0.00069 -0.00143 0.00011
Au3 -0.00006 -0.00056 -0.00044
Au4 0.00004 0.00003 0.00003
Au5 -0.00208 -0.00433 0.00017
Au6 0.08307 -0.01434 0.07993
Au7 0.00001 -0.00042 -0.00077
Au8 -0.00021 -0.00017 0.00063
Au9 -0.01005 0.00373 0.00700
Au10 -0.00046 -0.00143 -0.00024
Au11 0.00004 -0.00054 -0.00059
Au12 0.00023 0.00023 -0.00067
Au13 -0.00912 0.00381 0.00583
Au14 -0.00035 0.00156 0.00017
Au15 0.00050 0.00059 -0.00040
Au16 0.00003 0.00057 -0.00075
Au17 -0.00083 -0.00435 0.00022
Au18 -0.00004 0.00125 -0.00006
Au19 -0.00021 0.00013 0.00054
Au20 0.00024 0.00042 0.00044
Cl1 -0.00162 0.00022 -0.00044
Cl2 -0.00024 -0.00118 -0.00174
Cl3 -0.00103 0.00107 0.00350
Cl4 -0.00039 -0.00034 -0.00201
I1 0.00035 0.00016 -0.00111
I2 -0.00029 0.00009 0.00097
I3 0.00015 -0.00022 0.00199
I4 -0.02746 0.00814 -0.04969
I5 -0.00020 0.00024 -0.00174
I6 0.00038 -0.00015 0.00216
I7 -0.00111 -0.00115 0.00378
I8 -0.00120 -0.00132 0.00028
I9 -0.00001 0.00004 -0.00155
I10 -0.00016 -0.00034 0.00187
I11 -0.02953 0.01001 -0.04993
I12 0.00008 0.00011 -0.00202
I13 0.00049 0.00029 0.00263
I14 0.00052 0.00012 -0.00231
I15 0.00027 0.00077 0.00193
I16 0.00090 -0.00105 0.00216

Au6 moved by 0.00004 0.01500 0.00000
Au1 0.00032 0.00009 -0.00022
Au2 0.00125 -0.00018 0.00032
Au3 -0.00010 -0.00055 -0.00042
Au4 0.00002 0.00003 0.00010
Au5 0.00396 0.01376 0.00046
Au6 0.01401 -0.04080 0.02589
Au7 -0.00003 -0.00050 -0.00071
Au8 -0.00022 -0.00011 0.00070
Au9 -0.00299 0.00030 0.00246
Au10 0.00156 -0.00016 -0.00003
Au11 0.00000 -0.00053 -0.00058
Au12 0.00015 0.00027 -0.00062
Au13 -0.00323 0.00085 0.00163
Au14 -0.00176 0.00069 0.00020
Au15 0.00048 0.00050 -0.00023
Au16 -0.00002 0.00055 -0.00072
Au17 0.00455 0.01220 0.00041
Au18 -0.00145 0.00044 -0.00007
Au19 -0.00017 0.00010 0.00081
Au20 0.00029 0.00042 0.00045
Cl1 -0.00106 -0.00009 -0.00161
Cl2 -0.00020 -0.00098 -0.00207
Cl3 -0.00057 0.00077 0.00236
Cl4 -0.00053 -0.00037 -0.00226
I1 0.00033 0.00013 -0.00098
I2 -0.00022 0.00006 0.00094
I3 -0.00021 -0.00049 0.00223
I4 -0.00812 0.00318 -0.01706
I5 -0.00003 0.00039 -0.00150
I6 0.00051 -0.00002 0.00235
I7 0.00278 0.00081 -0.00146
I8 0.00254 0.00064 -0.00492
I9 0.00005 -0.00003 -0.00162
I10 -0.00018 -0.00037 0.00197
I11 -0.00916 0.00345 -0.01536
I12 -0.00022 -0.00020 -0.00184
I13 0.00037 0.00027 0.00249
I14 -0.00159 0.00295 0.00137
I15 0.00013 0.00085 0.00157
I16 -0.00120 0.00168 0.00558

Au6 moved by -0.00004 -0.01500 0.00000
Au1 0.00013 -0.00024 -0.00004
Au2 -0.00156 0.00015 0.00004
Au3 -0.00010 -0.00052 -0.00043
Au4 0.00006 0.00005 0.00040
Au5 -0.00462 -0.01276 0.00020
Au6 -0.01459 0.04136 -0.02531
Au7 0.00004 -0.00033 -0.00053
Au8 -0.00021 -0.00009 0.00078
Au9 0.00403 -0.00048 -0.00195
Au10 -0.00125 0.00018 -0.00029
Au11 0.00004 -0.00050 -0.00057
Au12 0.00019 0.00029 -0.00057
Au13 0.00299 0.00010 -0.00262
Au14 0.00102 -0.00028 0.00044
Au15 0.00040 0.00051 -0.00023
Au16 0.00005 0.00057 -0.00033
Au17 -0.00366 -0.01376 0.00028
Au18 0.00130 -0.00064 0.00021
Au19 -0.00028 0.00000 0.00078
Au20 0.00021 0.00044 0.00047
Cl1 0.00041 -0.00079 -0.00216
Cl2 -0.00020 -0.00120 -0.00197
Cl3 0.00099 0.00004 0.00182
Cl4 -0.00051 -0.00023 -0.00245
I1 0.00030 0.00017 -0.00088
I2 -0.00031 0.00009 0.00100
I3 -0.00023 0.00021 0.00157
I4 0.00883 -0.00307 0.01435
I5 -0.00033 0.00013 -0.00234
I6 0.00026 -0.00016 0.00168
I7 -0.00282 -0.00079 0.00455
I8 -0.00292 -0.00091 0.00107
I9 -0.00006 0.00002 -0.00152
I10 -0.00018 -0.00032 0.00204
I11 0.00966 -0.00324 0.01848
I12 -0.00033 0.00062 -0.00241
I13 0.00040 0.00040 0.00230
I14 0.00107 -0.00227 -0.00610
I15 0.00029 0.00065 0.00178
I16 0.00149 -0.00338 -0.00155

Au6 moved by 0.00392 0.00186 0.01436
Au1 0.00051 0.00007 -0.00058
Au2 0.00054 0.00038 -0.00013
Au3 -0.00009 -0.00062 -0.00027
Au4 0.00009 0.00010 0.00058
Au5 0.00031 0.00288 0.00007
Au6 -0.09665 0.02372 -0.12604
Au7 -0.00006 -0.00046 -0.00038
Au8 -0.00014 0.00015 0.00107
Au9 0.00856 -0.00297 -0.00308
Au10 0.00084 0.00040 -0.00046
Au11 0.00002 -0.00059 -0.00044
Au12 0.00013 0.00052 -0.00030
Au13 0.00810 -0.00254 -0.00367
Au14 -0.00045 -0.00023 -0.00011
Au15 0.00020 0.00030 0.00012
Au16 0.00006 0.00063 -0.00020
Au17 0.00144 0.00251 0.00019
Au18 -0.00013 -0.00059 -0.00042
Au19 -0.00031 -0.00018 0.00125
Au20 0.00027 0.00044 0.00054
Cl1 -0.00087 -0.00051 -0.00213
Cl2 -0.00015 -0.00099 -0.00243
Cl3 -0.00029 0.00032 0.00178
Cl4 -0.00062 -0.00023 -0.00324
I1 0.00014 0.00018 -0.00123
I2 -0.00024 0.00013 0.00089
I3 -0.00055 0.00011 0.00217
I4 0.04267 -0.01333 0.06645
I5 -0.00016 0.00045 -0.00203
I6 0.00040 0.00010 0.00195
I7 -0.00092 -0.00069 0.00189
I8 -0.00114 -0.00092 -0.00152
I9 0.00000 0.00001 -0.00172
I10 -0.00038 -0.00034 0.00177
I11 0.04075 -0.01350 0.06562
I12 -0.00057 0.00040 -0.00193
I13 0.00058 0.00030 0.00159
I14 -0.00119 0.00262 -0.00069
I15 0.00009 0.00062 0.00147
I16 -0.00080 0.00134 0.00360

Au6 moved by -0.00392 -0.00186 -0.01436
Au1 -0.00006 -0.00023 0.00032
Au2 -0.00087 -0.00040 0.00050
Au3 -0.00011 -0.00045 -0.00058
Au4 -0.00001 -0.00002 -0.00007
Au5 -0.00143 -0.00311 0.00053
Au6 0.09607 -0.02325 0.12654
Au7 0.00006 -0.00037 -0.00086
Au8 -0.00029 -0.00035 0.00040
Au9 -0.00747 0.00282 0.00361
Au10 -0.00052 -0.00039 0.00014
Au11 0.00002 -0.00045 -0.00071
Au12 0.00020 0.00004 -0.00088
Au13 -0.00839 0.00345 0.00264
Au14 -0.00030 0.00069 0.00074
Au15 0.00067 0.00071 -0.00058
Au16 -0.00003 0.00049 -0.00086
Au17 -0.00009 -0.00286 0.00053
Au18 0.00000 0.00034 0.00057
Au19 -0.00014 0.00028 0.00033
Au20 0.00022 0.00041 0.00038
Cl1 0.00021 -0.00036 -0.00162
Cl2 -0.00026 -0.00119 -0.00161
Cl3 0.00072 0.00049 0.00238
Cl4 -0.00042 -0.00037 -0.00146
I1 0.00050 0.00012 -0.00063
I2 -0.00030 0.00001 0.00105
I3 0.00012 -0.00039 0.00163
I4 -0.03882 0.01207 -0.06518
I5 -0.00021 0.00007 -0.00182
I6 0.00038 -0.00028 0.00209
I7 0.00084 0.00072 0.00126
I8 0.00079 0.00064 -0.00238
I9 -0.00001 -0.00002 -0.00141
I10 0.00002 -0.00036 0.00224
I11 -0.04341 0.01517 -0.06637
I12 0.00003 0.00003 -0.00232
I13 0.00019 0.00037 0.00320
I14 0.00067 -0.00194 -0.00412
I15 0.00033 0.00089 0.00188
I16 0.00108 -0.00304 0.00051

Au7 moved by 0.01500 -0.00001 -0.00002
Au1 0.00026 -0.00017 -0.00025
Au2 -0.00018 -0.00003 0.00019
Au3 0.00044 0.00083 -0.00058
Au4 0.00094 0.00511 0.00253
Au5 -0.00061 -0.00014 0.00026
Au6 -0.00030 0.00026 0.00024
Au7 -0.04422 -0.01780 0.02982
Au8 0.01305 -0.00420 0.00085
Au9 0.00051 -0.00009 0.00033
Au10 0.00014 -0.00001 -0.00014
Au11 0.00049 0.00084 -0.00067
Au12 0.01360 -0.00419 -0.00034
Au13 -0.00019 0.00046 -0.00044
Au14 -0.00037 0.00026 0.00016
Au15 0.00021 -0.00078 -0.00014
Au16 0.00067 0.00472 0.00168
Au17 0.00065 -0.00011 0.00027
Au18 -0.00007 -0.00007 -0.00006
Au19 -0.00040 -0.00131 0.00080
Au20 0.00039 0.00040 0.00036
Cl1 -0.00022 -0.00044 -0.00201
Cl2 0.00015 -0.00021 -0.00162
Cl3 0.00035 0.00040 0.00191
Cl4 0.00023 -0.00292 -0.00533
I1 0.00267 0.00137 0.00248
I2 -0.00061 0.00001 0.00140
I3 -0.00038 -0.00017 0.00209
I4 0.00030 0.00001 -0.00140
I5 0.00469 0.00977 -0.02097
I6 0.00430 0.00895 -0.01668
I7 -0.00005 -0.00004 0.00149
I8 -0.00020 -0.00017 -0.00196
I9 -0.00040 -0.00012 -0.00129
I10 0.00255 0.00100 0.00575
I11 0.00029 0.00021 0.00150
I12 -0.00036 0.00020 -0.00197
I13 0.00126 -0.00245 -0.00063
I14 -0.00019 0.00021 -0.00210
I15 0.00047 0.00136 0.00214
I16 0.00017 -0.00095 0.00236

Au7 moved by -0.01500 0.00001 0.00002
Au1 0.00019 0.00002 -0.00001
Au2 -0.00014 0.00001 0.00016
Au3 -0.00061 -0.00188 -0.00027
Au4 -0.00088 -0.00495 -0.00207
Au5 -0.00054 -0.00018 0.00037
Au6 -0.00029 0.00033 0.00035
Au7 0.04431 0.01691 -0.03106
Au8 -0.01484 0.00451 0.00062
Au9 0.00059 -0.00007 0.00022
Au10 0.00018 0.00002 -0.00017
Au11 -0.00048 -0.00190 -0.00047
Au12 -0.01196 0.00427 -0.00083
Au13 -0.00011 0.00048 -0.00059
Au14 -0.00038 0.00018 0.00047
Au15 0.00065 0.00178 -0.00031
Au16 -0.00063 -0.00366 -0.00269
Au17 0.00072 -0.00015 0.00043
Au18 -0.00006 -0.00016 0.00021
Au19 -0.00003 0.00142 0.00076
Au20 0.00011 0.00046 0.00055
Cl1 -0.00043 -0.00044 -0.00175
Cl2 -0.00055 -0.00198 -0.00243
Cl3 0.00008 0.00042 0.00225
Cl4 -0.00127 0.00235 0.00067
I1 -0.00200 -0.00105 -0.00428
I2 0.00008 0.00013 0.00055
I3 -0.00006 -0.00011 0.00173
I4 0.00033 -0.00008 -0.00132
I5 -0.00485 -0.00934 0.01715
I6 -0.00373 -0.00902 0.02069
I7 -0.00002 0.00007 0.00164
I8 -0.00015 -0.00011 -0.00191
I9 0.00039 0.00011 -0.00185
I10 -0.00295 -0.00172 -0.00180
I11 0.00032 0.00017 0.00165
I12 -0.00018 0.00023 -0.00229
I13 -0.00051 0.00307 0.00537
I14 -0.00030 0.00044 -0.00269
I15 -0.00006 0.00014 0.00122
I16 0.00009 -0.00072 0.00173

Au7 moved by 0.00004 0.01500 0.00000
Au1 0.00026 -0.00006 -0.00022
Au2 -0.00017 -0.00001 0.00005
Au3 0.00115 -0.00056 -0.00059
Au4 0.00508 0.01469 0.00714
Au5 -0.00057 -0.00017 0.00023
Au6 -0.00029 0.00021 0.00025
Au7 -0.01748 -0.08590 0.08139
Au8 -0.00495 0.00137 0.00056
Au9 0.00058 -0.00014 0.00011
Au10 0.00015 0.00000 -0.00029
Au11 0.00134 -0.00054 -0.00070
Au12 -0.00374 0.00184 -0.00076
Au13 -0.00011 0.00040 -0.00069
Au14 -0.00043 0.00023 0.00014
Au15 -0.00088 0.00092 -0.00024
Au16 0.00375 0.01156 0.00567
Au17 0.00069 -0.00013 0.00027
Au18 -0.00009 -0.00010 -0.00011
Au19 -0.00143 0.00032 0.00043
Au20 0.00019 0.00063 0.00070
Cl1 -0.00041 -0.00040 -0.00160
Cl2 0.00068 0.00077 -0.00039
Cl3 0.00011 0.00046 0.00240
Cl4 -0.00167 0.00088 -0.00002
I1 0.00003 -0.00059 -0.00095
I2 -0.00039 -0.00028 0.00112
I3 -0.00023 -0.00039 0.00201
I4 0.00035 0.00003 -0.00148
I5 0.00978 0.02804 -0.05276
I6 0.00962 0.02542 -0.04927
I7 -0.00002 0.00004 0.00159
I8 -0.00017 -0.00012 -0.00193
I9 -0.00014 -0.00031 -0.00147
I10 -0.00046 -0.00116 0.00202
I11 0.00032 0.00021 0.00140
I12 -0.00029 0.00001 -0.00198
I13 -0.00081 0.00137 0.00459
I14 -0.00028 0.00031 -0.00225
I15 0.00085 0.00197 0.00336
I16 0.00009 -0.00083 0.00219

Au7 moved by -0.00004 -0.01500 0.00000
Au1 0.00019 -0.00010 -0.00004
Au2 -0.00015 0.00000 0.00030
Au3 -0.00136 -0.00051 -0.00027
Au4 -0.00453 -0.01335 -0.00653
Au5 -0.00058 -0.00016 0.00040
Au6 -0.00030 0.00038 0.00033
Au7 0.01748 0.08485 -0.08274
Au8 0.00435 -0.00156 0.00091
Au9 0.00052 -0.00002 0.00044
Au10 0.00017 0.00001 -0.00002
Au11 -0.00129 -0.00051 -0.00044
Au12 0.00422 -0.00129 -0.00043
Au13 -0.00019 0.00053 -0.00034
Au14 -0.00033 0.00022 0.00048
Au15 0.00175 0.00003 -0.00020
Au16 -0.00410 -0.01145 -0.00684
Au17 0.00068 -0.00013 0.00042
Au18 -0.00004 -0.00013 0.00027
Au19 0.00098 -0.00016 0.00112
Au20 0.00031 0.00023 0.00021
Cl1 -0.00025 -0.00048 -0.00216
Cl2 -0.00106 -0.00286 -0.00362
Cl3 0.00032 0.00036 0.00176
Cl4 0.00062 -0.00151 -0.00466
I1 0.00058 0.00088 -0.00094
I2 -0.00014 0.00042 0.00084
I3 -0.00020 0.00011 0.00181
I4 0.00028 -0.00010 -0.00124
I5 -0.01058 -0.02802 0.05089
I6 -0.00847 -0.02515 0.05143
I7 -0.00005 -0.00001 0.00154
I8 -0.00018 -0.00016 -0.00195
I9 0.00013 0.00030 -0.00168
I10 0.00012 0.00047 0.00202
I11 0.00029 0.00017 0.00176
I12 -0.00025 0.00042 -0.00229
I13 0.00157 -0.00068 0.00018
I14 -0.00021 0.00034 -0.00256
I15 -0.00045 -0.00054 -0.00006
I16 0.00017 -0.00084 0.00191

Au7 moved by 0.00392 0.00186 0.01436
Au1 -0.00002 0.00033 0.00022
Au2 -0.00013 -0.00002 0.00033
Au3 -0.00002 -0.00032 -0.00093
Au4 -0.00146 -0.00370 -0.00074
Au5 -0.00059 -0.00012 0.00042
Au6 -0.00015 0.00018 0.00049
Au7 0.01540 0.06302 -0.10324
Au8 0.00300 -0.00115 0.00037
Au9 0.00038 -0.00010 0.00054
Au10 0.00019 -0.00001 0.00001
Au11 0.00016 -0.00028 -0.00107
Au12 0.00304 -0.00058 -0.00077
Au13 -0.00034 0.00047 -0.00025
Au14 -0.00013 0.00027 0.00062
Au15 0.00024 -0.00008 -0.00044
Au16 -0.00137 -0.00282 -0.00121
Au17 0.00066 -0.00009 0.00045
Au18 0.00019 -0.00003 0.00040
Au19 -0.00035 -0.00047 0.00043
Au20 0.00037 0.00022 0.00007
Cl1 -0.00022 -0.00043 -0.00222
Cl2 0.00009 0.00002 -0.00174
Cl3 0.00033 0.00041 0.00174
Cl4 -0.00137 0.00044 -0.00153
I1 0.00250 0.00089 0.00094
I2 -0.00012 0.00027 0.00130
I3 -0.00025 -0.00034 0.00089
I4 0.00037 0.00026 -0.00160
I5 -0.01240 -0.03162 0.05047
I6 -0.00991 -0.02801 0.05043
I7 0.00000 -0.00001 0.00150
I8 -0.00013 -0.00016 -0.00201
I9 0.00004 0.00022 -0.00127
I10 0.00226 0.00044 0.00411
I11 0.00037 0.00054 0.00129
I12 -0.00031 -0.00005 -0.00294
I13 -0.00073 0.00133 0.00327
I14 -0.00019 0.00030 -0.00243
I15 0.00039 0.00164 0.00212
I16 0.00020 -0.00087 0.00200

Au7 moved by -0.00392 -0.00186 -0.01436
Au1 0.00046 -0.00049 -0.00048
Au2 -0.00019 0.00000 0.00003
Au3 -0.00020 -0.00075 0.00007
Au4 0.00150 0.00365 0.00112
Au5 -0.00056 -0.00021 0.00021
Au6 -0.00044 0.00040 0.00010
Au7 -0.01533 -0.06378 0.10205
Au8 -0.00348 0.00097 0.00114
Au9 0.00072 -0.00006 0.00001
Au10 0.00012 0.00001 -0.00032
Au11 -0.00010 -0.00076 -0.00008
Au12 -0.00264 0.00112 -0.00044
Au13 0.00004 0.00047 -0.00078
Au14 -0.00062 0.00017 0.00000
Au15 0.00062 0.00111 -0.00001
Au16 0.00143 0.00406 0.00025
Au17 0.00071 -0.00017 0.00024
Au18 -0.00032 -0.00020 -0.00024
Au19 -0.00011 0.00056 0.00114
Au20 0.00013 0.00064 0.00085
Cl1 -0.00043 -0.00045 -0.00155
Cl2 -0.00050 -0.00220 -0.00231
Cl3 0.00009 0.00041 0.00243
Cl4 0.00032 -0.00105 -0.00319
I1 -0.00183 -0.00059 -0.00280
I2 -0.00042 -0.00013 0.00065
I3 -0.00019 0.00005 0.00293
I4 0.00026 -0.00033 -0.00111
I5 0.01114 0.03016 -0.05233
I6 0.01154 0.02978 -0.04841
I7 -0.00007 0.00005 0.00163
I8 -0.00022 -0.00012 -0.00187
I9 -0.00005 -0.00023 -0.00187
I10 -0.00268 -0.00115 -0.00011
I11 0.00024 -0.00016 0.00186
I12 -0.00023 0.00048 -0.00132
I13 0.00150 -0.00067 0.00153
I14 -0.00031 0.00035 -0.00237
I15 0.00002 -0.00014 0.00123
I16 0.00006 -0.00080 0.00210

Au8 moved by 0.01500 -0.00001 -0.00002
Au1 0.00019 -0.00008 -0.00009
Au2 -0.00021 0.00000 0.00016
Au3 0.01231 -0.00443 -0.00053
Au4 0.00052 0.00125 0.00034
Au5 -0.00058 -0.00016 0.00042
Au6 -0.00030 0.00028 0.00037
Au7 0.01463 -0.00537 -0.00042
Au8 -0.04884 -0.02007 -0.02963
Au9 0.00052 -0.00009 0.00026
Au10 0.00016 -0.00003 -0.00010
Au11 0.00027 0.00245 -0.00269
Au12 0.00071 0.00169 -0.00041
Au13 -0.00015 0.00050 -0.00034
Au14 -0.00038 0.00022 0.00035
Au15 0.00057 0.00047 -0.00020
Au16 -0.00020 -0.00080 -0.00058
Au17 0.00069 -0.00012 0.00033
Au18 -0.00005 -0.00013 0.00012
Au19 0.00102 0.00768 -0.00210
Au20 0.00008 -0.00073 0.00042
Cl1 -0.00021 -0.00044 -0.00175
Cl2 -0.00052 -0.00121 -0.00225
Cl3 0.00027 0.00039 0.00204
Cl4 0.00635 0.00869 0.01555
I1 0.00234 0.00114 -0.00452
I2 0.00067 -0.00249 0.00394
I3 -0.00021 -0.00012 0.00177
I4 0.00033 -0.00014 -0.00167
I5 0.00051 -0.00226 0.00115
I6 0.00327 0.00127 -0.00168
I7 -0.00007 -0.00006 0.00144
I8 -0.00028 -0.00014 -0.00203
I9 0.00028 0.00057 -0.00196
I10 0.00593 0.01059 0.02193
I11 0.00038 0.00024 0.00163
I12 -0.00031 0.00017 -0.00212
I13 0.00000 0.00021 0.00199
I14 -0.00028 0.00035 -0.00237
I15 0.00048 0.00154 0.00115
I16 0.00011 -0.00085 0.00210

Au8 moved by -0.01500 0.00001 0.00002
Au1 0.00026 -0.00008 -0.00017
Au2 -0.00011 -0.00002 0.00020
Au3 -0.01382 0.00383 -0.00033
Au4 -0.00041 -0.00114 0.00017
Au5 -0.00057 -0.00017 0.00021
Au6 -0.00029 0.00030 0.00021
Au7 -0.01326 0.00402 -0.00080
Au8 0.04826 0.01973 0.03100
Au9 0.00058 -0.00007 0.00029
Au10 0.00016 0.00003 -0.00020
Au11 -0.00022 -0.00353 0.00149
Au12 -0.00041 -0.00116 -0.00079
Au13 -0.00015 0.00043 -0.00069
Au14 -0.00038 0.00022 0.00028
Au15 0.00029 0.00054 -0.00026
Au16 0.00022 0.00191 -0.00049
Au17 0.00068 -0.00014 0.00037
Au18 -0.00008 -0.00009 0.00004
Au19 -0.00152 -0.00753 0.00376
Au20 0.00043 0.00159 0.00049
Cl1 -0.00044 -0.00044 -0.00201
Cl2 0.00012 -0.00098 -0.00179
Cl3 0.00016 0.00042 0.00212
Cl4 -0.00751 -0.00900 -0.02006
I1 -0.00171 -0.00085 0.00272
I2 -0.00120 0.00268 -0.00202
I3 -0.00023 -0.00017 0.00203
I4 0.00029 0.00007 -0.00104
I5 -0.00089 0.00274 -0.00496
I6 -0.00245 -0.00141 0.00566
I7 0.00000 0.00010 0.00169
I8 -0.00007 -0.00013 -0.00188
I9 -0.00029 -0.00058 -0.00119
I10 -0.00606 -0.01142 -0.01803
I11 0.00022 0.00015 0.00152
I12 -0.00023 0.00026 -0.00211
I13 0.00077 0.00046 0.00279
I14 -0.00022 0.00029 -0.00243
I15 -0.00006 -0.00004 0.00222
I16 0.00016 -0.00081 0.00200

Au8 moved by 0.00004 0.01500 0.00000
Au1 0.00016 -0.00011 -0.00003
Au2 -0.00009 -0.00002 0.00039
Au3 -0.00460 0.00086 -0.00043
Au4 0.00150 0.00007 0.00034
Au5 -0.00061 -0.00015 0.00048
Au6 -0.00023 0.00028 0.00054
Au7 -0.00423 0.00104 -0.00072
Au8 -0.02063 -0.09642 -0.08349
Au9 0.00055 -0.00009 0.00047
Au10 0.00018 -0.00002 -0.00009
Au11 0.00279 0.00729 -0.00668
Au12 0.00149 0.00037 -0.00041
Au13 -0.00017 0.00047 -0.00040
Au14 -0.00038 0.00021 0.00031
Au15 0.00039 0.00083 -0.00054
Au16 -0.00126 0.00099 -0.00021
Au17 0.00065 -0.00013 0.00043
Au18 -0.00005 -0.00020 0.00018
Au19 0.00725 0.02216 -0.00754
Au20 -0.00102 0.00080 0.00061
Cl1 -0.00042 -0.00041 -0.00218
Cl2 -0.00052 -0.00158 -0.00199
Cl3 0.00022 0.00041 0.00209
Cl4 0.00905 0.02802 0.04839
I1 -0.00031 -0.00071 -0.00082
I2 -0.00149 0.00106 -0.00122
I3 -0.00017 -0.00008 0.00182
I4 0.00027 -0.00002 -0.00153
I5 -0.00091 0.00077 -0.00405
I6 0.00014 -0.00084 0.00199
I7 -0.00015 0.00000 0.00146
I8 -0.00020 -0.00033 -0.00216
I9 0.00065 0.00105 -0.00289
I10 0.01083 0.03224 0.05737
I11 0.00037 0.00010 0.00142
I12 -0.00025 0.00022 -0.00217
I13 0.00032 -0.00005 0.00221
I14 -0.00021 0.00036 -0.00232
I15 0.00100 0.00238 -0.00072
I16 0.00011 -0.00082 0.00209

Au8 moved by -0.00004 -0.01500 0.00000
Au1 0.00029 -0.00005 -0.00023
Au2 -0.00023 0.00000 -0.00004
Au3 0.00423 -0.00192 -0.00043
Au4 -0.00143 0.00003 0.00017
Au5 -0.00054 -0.00017 0.00015
Au6 -0.00037 0.00030 0.00005
Au7 0.00439 -0.00188 -0.00051
Au8 0.01987 0.09514 0.08507
Au9 0.00055 -0.00007 0.00008
Au10 0.00014 0.00002 -0.00021
Au11 -0.00303 -0.00909 0.00564
Au12 -0.00115 0.00018 -0.00079
Au13 -0.00012 0.00047 -0.00063
Au14 -0.00037 0.00023 0.00031
Au15 0.00048 0.00018 0.00008
Au16 0.00129 0.00007 -0.00087
Au17 0.00072 -0.00013 0.00027
Au18 -0.00007 -0.00002 -0.00003
Au19 -0.00713 -0.02051 0.00901
Au20 0.00152 0.00011 0.00031
Cl1 -0.00024 -0.00047 -0.00158
Cl2 0.00012 -0.00061 -0.00206
Cl3 0.00021 0.00040 0.00207
Cl4 -0.00953 -0.02774 -0.05082
I1 0.00098 0.00101 -0.00107
I2 0.00095 -0.00093 0.00316
I3 -0.00027 -0.00021 0.00198
I4 0.00036 -0.00006 -0.00119
I5 0.00053 -0.00021 0.00021
I6 0.00061 0.00066 0.00208
I7 0.00008 0.00004 0.00167
I8 -0.00015 0.00006 -0.00174
I9 -0.00069 -0.00113 -0.00021
I10 -0.01170 -0.03355 -0.05568
I11 0.00024 0.00029 0.00173
I12 -0.00030 0.00021 -0.00208
I13 0.00044 0.00072 0.00258
I14 -0.00029 0.00028 -0.00248
I15 -0.00056 -0.00078 0.00400
I16 0.00017 -0.00085 0.00200

Au8 moved by 0.00392 0.00186 0.01436
Au1 0.00007 -0.00013 0.00010
Au2 -0.00008 -0.00004 0.00045
Au3 0.00288 -0.00158 -0.00089
Au4 0.00060 0.00058 -0.00016
Au5 -0.00072 -0.00006 0.00066
Au6 -0.00019 0.00025 0.00065
Au7 0.00327 -0.00164 -0.00100
Au8 -0.04463 -0.09764 -0.13901
Au9 0.00049 -0.00009 0.00054
Au10 0.00035 -0.00021 0.00015
Au11 0.00247 0.00721 -0.00339
Au12 0.00054 0.00081 -0.00103
Au13 -0.00027 0.00056 -0.00019
Au14 -0.00035 0.00020 0.00039
Au15 0.00044 0.00083 -0.00069
Au16 -0.00029 0.00027 -0.00077
Au17 0.00049 -0.00019 0.00057
Au18 0.00011 -0.00021 0.00036
Au19 0.00344 0.01246 -0.00710
Au20 0.00004 0.00047 0.00018
Cl1 -0.00035 -0.00042 -0.00216
Cl2 -0.00058 -0.00152 -0.00183
Cl3 0.00023 0.00041 0.00162
Cl4 0.01448 0.03857 0.06912
I1 -0.00101 -0.00034 -0.00038
I2 0.00091 -0.00187 0.00280
I3 -0.00014 0.00006 0.00138
I4 0.00018 -0.00007 -0.00154
I5 0.00098 -0.00193 0.00012
I6 -0.00067 -0.00036 0.00215
I7 -0.00018 -0.00001 0.00141
I8 -0.00015 0.00008 -0.00271
I9 0.00015 -0.00030 -0.00182
I10 0.01701 0.04553 0.07959
I11 0.00047 0.00012 0.00142
I12 -0.00030 0.00022 -0.00221
I13 0.00011 -0.00001 0.00249
I14 -0.00035 0.00008 -0.00265
I15 0.00043 0.00075 0.00134
I16 0.00011 -0.00082 0.00201

Au8 moved by -0.00392 -0.00186 -0.01436
Au1 0.00038 -0.00003 -0.00036
Au2 -0.00024 0.00002 -0.00009
Au3 -0.00318 0.00054 0.00007
Au4 -0.00054 -0.00048 0.00067
Au5 -0.00044 -0.00027 -0.00003
Au6 -0.00041 0.00033 -0.00007
Au7 -0.00316 0.00077 -0.00028
Au8 0.04427 0.09784 0.14143
Au9 0.00061 -0.00007 0.00001
Au10 -0.00003 0.00022 -0.00045
Au11 -0.00241 -0.00823 0.00220
Au12 -0.00019 -0.00026 -0.00016
Au13 -0.00003 0.00038 -0.00084
Au14 -0.00041 0.00023 0.00023
Au15 0.00043 0.00018 0.00023
Au16 0.00032 0.00087 -0.00030
Au17 0.00087 -0.00007 0.00013
Au18 -0.00023 -0.00001 -0.00020
Au19 -0.00392 -0.01237 0.00867
Au20 0.00046 0.00038 0.00074
Cl1 -0.00031 -0.00046 -0.00161
Cl2 0.00018 -0.00067 -0.00221
Cl3 0.00020 0.00041 0.00254
Cl4 -0.01443 -0.03566 -0.06986
I1 0.00164 0.00063 -0.00150
I2 -0.00147 0.00206 -0.00085
I3 -0.00030 -0.00035 0.00241
I4 0.00044 0.00000 -0.00118
I5 -0.00133 0.00239 -0.00396
I6 0.00145 0.00019 0.00191
I7 0.00011 0.00005 0.00171
I8 -0.00020 -0.00036 -0.00119
I9 -0.00017 0.00028 -0.00130
I10 -0.01852 -0.05013 -0.08042
I11 0.00013 0.00027 0.00173
I12 -0.00025 0.00021 -0.00203
I13 0.00066 0.00067 0.00230
I14 -0.00015 0.00057 -0.00215
I15 -0.00001 0.00076 0.00199
I16 0.00016 -0.00085 0.00209

Au9 moved by 0.01500 -0.00001 -0.00002
Au1 0.00013 -0.00132 -0.00022
Au2 0.02652 -0.00909 0.00843
Au3 -0.00009 -0.00056 -0.00054
Au4 -0.00002 -0.00001 0.00011
Au5 -0.00006 0.00120 -0.00003
Au6 0.01031 -0.00342 0.00641
Au7 -0.00004 -0.00039 -0.00079
Au8 -0.00024 -0.00010 0.00068
Au9 -0.09959 0.01996 0.08577
Au10 0.00131 0.00433 -0.00020
Au11 0.00001 -0.00050 -0.00060
Au12 0.00021 0.00026 -0.00071
Au13 -0.00002 0.00162 -0.00070
Au14 -0.00013 0.00025 0.00060
Au15 0.00049 0.00056 -0.00043
Au16 0.00002 0.00055 -0.00076
Au17 0.00078 -0.00149 0.00011
Au18 0.00130 0.00386 0.00009
Au19 -0.00024 0.00008 0.00075
Au20 0.00023 0.00038 0.00026
Cl1 0.02520 -0.00760 -0.05032
Cl2 -0.00022 -0.00109 -0.00182
Cl3 0.00139 0.00139 0.00414
Cl4 -0.00048 -0.00031 -0.00234
I1 0.00018 0.00015 -0.00099
I2 -0.00036 0.00001 0.00114
I3 -0.00095 0.00020 0.00187
I4 0.00166 -0.00073 0.00019
I5 -0.00020 0.00039 -0.00147
I6 0.00049 -0.00011 0.00213
I7 0.00193 -0.00095 0.00435
I8 -0.00114 0.00053 -0.00206
I9 0.00005 0.00003 -0.00150
I10 -0.00021 -0.00036 0.00198
I11 0.03168 -0.00978 -0.05755
I12 -0.00061 0.00044 -0.00208
I13 0.00036 0.00043 0.00251
I14 0.00032 0.00112 -0.00029
I15 0.00024 0.00078 0.00168
I16 -0.00022 -0.00068 0.00219

Au9 moved by -0.01500 0.00001 0.00002
Au1 0.00031 0.00115 -0.00003
Au2 -0.02886 0.00983 -0.00815
Au3 -0.00011 -0.00052 -0.00030
Au4 0.00009 0.00010 0.00040
Au5 -0.00103 -0.00152 0.00064
Au6 -0.00998 0.00367 -0.00574
Au7 0.00004 -0.00044 -0.00045
Au8 -0.00018 -0.00010 0.00079
Au9 0.10215 -0.02056 -0.08509
Au10 -0.00100 -0.00448 -0.00012
Au11 0.00003 -0.00054 -0.00055
Au12 0.00013 0.00030 -0.00047
Au13 -0.00033 -0.00068 -0.00032
Au14 -0.00063 0.00019 0.00002
Au15 0.00038 0.00044 -0.00003
Au16 0.00001 0.00058 -0.00030
Au17 0.00060 0.00124 0.00057
Au18 -0.00141 -0.00392 0.00006
Au19 -0.00021 0.00002 0.00083
Au20 0.00027 0.00047 0.00065
Cl1 -0.02663 0.00717 0.04871
Cl2 -0.00019 -0.00109 -0.00222
Cl3 -0.00093 -0.00059 0.00003
Cl4 -0.00056 -0.00029 -0.00235
I1 0.00046 0.00014 -0.00089
I2 -0.00019 0.00014 0.00081
I3 0.00051 -0.00050 0.00195
I4 -0.00096 0.00065 -0.00286
I5 -0.00016 0.00013 -0.00238
I6 0.00029 -0.00007 0.00191
I7 -0.00211 0.00101 -0.00130
I8 0.00078 -0.00077 -0.00185
I9 -0.00006 -0.00004 -0.00164
I10 -0.00016 -0.00033 0.00203
I11 -0.03064 0.00974 0.05848
I12 0.00008 -0.00001 -0.00218
I13 0.00041 0.00024 0.00227
I14 -0.00086 -0.00049 -0.00450
I15 0.00018 0.00073 0.00167
I16 0.00048 -0.00098 0.00192

Au9 moved by 0.00004 0.01500 0.00000
Au1 -0.00093 0.00028 0.00003
Au2 -0.00968 0.00170 -0.00253
Au3 -0.00013 -0.00056 -0.00042
Au4 0.00006 0.00005 0.00038
Au5 0.00079 -0.00035 0.00029
Au6 -0.00389 0.00069 -0.00180
Au7 -0.00001 -0.00048 -0.00063
Au8 -0.00023 -0.00011 0.00073
Au9 0.02055 -0.04587 -0.02750
Au10 0.00388 0.01241 0.00002
Au11 0.00002 -0.00054 -0.00054
Au12 0.00018 0.00028 -0.00051
Au13 0.00100 0.00030 -0.00050
Au14 -0.00039 0.00032 0.00034
Au15 0.00040 0.00044 -0.00003
Au16 0.00006 0.00054 -0.00064
Au17 -0.00073 0.00050 0.00056
Au18 0.00442 0.01274 -0.00006
Au19 -0.00020 0.00005 0.00081
Au20 0.00027 0.00044 0.00046
Cl1 -0.00768 0.00567 0.01472
Cl2 -0.00014 -0.00094 -0.00235
Cl3 0.00265 0.00114 0.00483
Cl4 -0.00054 -0.00029 -0.00235
I1 0.00040 0.00002 -0.00101
I2 -0.00031 0.00013 0.00105
I3 -0.00133 0.00238 -0.00172
I4 -0.00024 0.00024 -0.00181
I5 -0.00025 0.00046 -0.00155
I6 0.00036 -0.00007 0.00195
I7 -0.00102 0.00026 0.00084
I8 -0.00141 0.00238 -0.00594
I9 0.00005 -0.00002 -0.00157
I10 -0.00017 -0.00037 0.00201
I11 -0.00878 0.00534 0.02042
I12 -0.00024 -0.00013 -0.00233
I13 0.00045 0.00029 0.00227
I14 0.00224 0.00113 0.00066
I15 0.00021 0.00074 0.00173
I16 0.00035 -0.00123 0.00170

Au9 moved by -0.00004 -0.01500 0.00000
Au1 0.00136 -0.00042 -0.00028
Au2 0.00931 -0.00179 0.00298
Au3 -0.00007 -0.00052 -0.00042
Au4 0.00001 0.00003 0.00012
Au5 -0.00193 0.00001 0.00034
Au6 0.00334 -0.00009 0.00233
Au7 0.00001 -0.00035 -0.00061
Au8 -0.00020 -0.00009 0.00074
Au9 -0.01926 0.04572 0.02801
Au10 -0.00403 -0.01372 -0.00037
Au11 0.00002 -0.00050 -0.00061
Au12 0.00015 0.00028 -0.00067
Au13 -0.00130 0.00064 -0.00052
Au14 -0.00036 0.00012 0.00028
Au15 0.00047 0.00057 -0.00042
Au16 -0.00003 0.00058 -0.00041
Au17 0.00213 -0.00079 0.00012
Au18 -0.00405 -0.01173 0.00018
Au19 -0.00025 0.00005 0.00077
Au20 0.00023 0.00041 0.00045
Cl1 0.00678 -0.00667 -0.01837
Cl2 -0.00026 -0.00124 -0.00169
Cl3 -0.00226 -0.00032 -0.00070
Cl4 -0.00050 -0.00032 -0.00235
I1 0.00024 0.00027 -0.00087
I2 -0.00023 0.00002 0.00090
I3 0.00086 -0.00262 0.00545
I4 0.00086 -0.00031 -0.00091
I5 -0.00011 0.00006 -0.00230
I6 0.00042 -0.00011 0.00210
I7 0.00095 -0.00022 0.00230
I8 0.00107 -0.00268 0.00213
I9 -0.00006 0.00001 -0.00157
I10 -0.00020 -0.00033 0.00199
I11 0.00945 -0.00473 -0.01729
I12 -0.00030 0.00057 -0.00191
I13 0.00032 0.00038 0.00251
I14 -0.00271 -0.00050 -0.00542
I15 0.00021 0.00076 0.00162
I16 -0.00009 -0.00044 0.00240

Au9 moved by 0.00392 0.00186 0.01436
Au1 -0.00007 -0.00023 -0.00052
Au2 -0.00227 0.00047 -0.00495
Au3 0.00000 -0.00073 -0.00013
Au4 0.00018 0.00012 0.00049
Au5 -0.00036 0.00009 -0.00008
Au6 -0.00456 0.00158 -0.00031
Au7 0.00005 -0.00057 -0.00039
Au8 -0.00024 0.00008 0.00096
Au9 0.05813 -0.02719 -0.10875
Au10 0.00102 0.00290 -0.00068
Au11 -0.00006 -0.00060 -0.00043
Au12 0.00033 0.00038 -0.00034
Au13 -0.00009 0.00074 -0.00082
Au14 -0.00057 0.00018 0.00000
Au15 0.00037 0.00040 0.00006
Au16 0.00002 0.00065 -0.00037
Au17 0.00037 -0.00026 -0.00019
Au18 0.00076 0.00211 -0.00043
Au19 -0.00027 -0.00007 0.00095
Au20 0.00026 0.00050 0.00067
Cl1 -0.02613 0.00896 0.04890
Cl2 -0.00018 -0.00104 -0.00231
Cl3 0.00185 0.00146 0.00416
Cl4 -0.00043 -0.00029 -0.00276
I1 0.00030 0.00020 -0.00175
I2 -0.00023 0.00025 0.00085
I3 -0.00006 -0.00140 0.00259
I4 0.00113 -0.00019 -0.00096
I5 -0.00007 0.00054 -0.00186
I6 0.00013 -0.00001 0.00173
I7 0.00068 -0.00026 0.00227
I8 0.00006 -0.00155 -0.00109
I9 -0.00002 -0.00006 -0.00165
I10 0.00007 -0.00043 0.00169
I11 -0.03274 0.01165 0.06126
I12 -0.00013 -0.00002 -0.00197
I13 0.00037 0.00019 0.00230
I14 0.00183 0.00173 0.00001
I15 0.00019 0.00071 0.00160
I16 0.00038 -0.00097 0.00223

Au9 moved by -0.00392 -0.00186 -0.01436
Au1 0.00051 0.00006 0.00027
Au2 0.00212 -0.00053 0.00551
Au3 -0.00020 -0.00035 -0.00071
Au4 -0.00010 -0.00004 0.00002
Au5 -0.00082 -0.00040 0.00070
Au6 0.00379 -0.00093 0.00079
Au7 -0.00004 -0.00026 -0.00085
Au8 -0.00019 -0.00028 0.00051
Au9 -0.05741 0.02714 0.11005
Au10 -0.00072 -0.00295 0.00039
Au11 0.00010 -0.00044 -0.00072
Au12 0.00001 0.00018 -0.00084
Au13 -0.00019 0.00018 -0.00020
Au14 -0.00019 0.00026 0.00063
Au15 0.00050 0.00061 -0.00052
Au16 0.00001 0.00048 -0.00069
Au17 0.00100 0.00002 0.00087
Au18 -0.00088 -0.00228 0.00055
Au19 -0.00018 0.00017 0.00063
Au20 0.00023 0.00035 0.00024
Cl1 0.02336 -0.00928 -0.05089
Cl2 -0.00022 -0.00114 -0.00173
Cl3 -0.00146 -0.00067 0.00001
Cl4 -0.00061 -0.00032 -0.00193
I1 0.00034 0.00010 -0.00014
I2 -0.00031 -0.00011 0.00110
I3 -0.00038 0.00113 0.00122
I4 -0.00049 0.00012 -0.00175
I5 -0.00029 -0.00003 -0.00199
I6 0.00065 -0.00016 0.00231
I7 -0.00074 0.00029 0.00086
I8 -0.00042 0.00127 -0.00281
I9 0.00000 0.00005 -0.00149
I10 -0.00044 -0.00027 0.00231
I11 0.03583 -0.01193 -0.06072
I12 -0.00041 0.00045 -0.00228
I13 0.00039 0.00047 0.00248
I14 -0.00229 -0.00106 -0.00480
I15 0.00023 0.00079 0.00175
I16 -0.00011 -0.00070 0.00188

Au10 moved by 0.01500 -0.00001 -0.00002
Au1 0.00134 0.00348 -0.00013
Au2 -0.00032 -0.00118 0.00026
Au3 -0.00017 -0.00059 -0.00016
Au4 0.00004 0.00005 0.00027
Au5 -0.00033 -0.00006 0.00004
Au6 0.00033 0.00170 0.00067
Au7 -0.00002 -0.00043 -0.00058
Au8 -0.00021 -0.00008 0.00093
Au9 0.00170 0.00393 0.00036
Au10 -0.10198 0.01951 -0.08704
Au11 0.00003 -0.00054 -0.00039
Au12 0.00011 0.00035 -0.00049
Au13 0.02409 -0.00795 -0.00892
Au14 -0.00015 0.00148 0.00046
Au15 0.00040 0.00055 -0.00020
Au16 0.00001 0.00058 -0.00047
Au17 0.01224 -0.00448 -0.00614
Au18 0.00002 -0.00142 0.00032
Au19 -0.00024 -0.00001 0.00091
Au20 0.00026 0.00042 0.00071
Cl1 -0.00082 -0.00033 -0.00199
Cl2 -0.00022 -0.00111 -0.00199
Cl3 0.02812 -0.00690 0.05243
Cl4 -0.00051 -0.00027 -0.00249
I1 0.00040 0.00014 -0.00108
I2 -0.00027 0.00013 0.00062
I3 -0.00100 0.00048 0.00200
I4 0.00206 -0.00092 -0.00402
I5 -0.00023 0.00026 -0.00192
I6 0.00039 -0.00009 0.00199
I7 -0.00034 0.00019 0.00154
I8 0.03261 -0.00901 0.05720
I9 -0.00001 0.00009 -0.00174
I10 -0.00017 -0.00031 0.00183
I11 0.00079 0.00102 -0.00062
I12 0.00069 0.00138 -0.00413
I13 0.00044 0.00028 0.00248
I14 -0.00065 0.00041 -0.00256
I15 0.00008 0.00080 0.00160
I16 0.00146 -0.00154 0.00045

Au10 moved by -0.01500 0.00001 0.00002
Au1 -0.00090 -0.00378 -0.00012
Au2 -0.00001 0.00115 0.00009
Au3 -0.00004 -0.00048 -0.00069
Au4 0.00003 0.00004 0.00023
Au5 -0.00082 -0.00026 0.00060
Au6 -0.00085 -0.00111 -0.00006
Au7 0.00002 -0.00041 -0.00066
Au8 -0.00021 -0.00012 0.00054
Au9 -0.00060 -0.00394 0.00020
Au10 0.10344 -0.01989 0.08667
Au11 0.00002 -0.00050 -0.00076
Au12 0.00022 0.00021 -0.00070
Au13 -0.02622 0.00956 0.00800
Au14 -0.00066 -0.00104 0.00015
Au15 0.00047 0.00046 -0.00026
Au16 0.00002 0.00054 -0.00060
Au17 -0.00985 0.00385 0.00673
Au18 -0.00014 0.00120 -0.00015
Au19 -0.00021 0.00011 0.00067
Au20 0.00024 0.00043 0.00020
Cl1 0.00017 -0.00057 -0.00181
Cl2 -0.00019 -0.00107 -0.00204
Cl3 -0.02857 0.00818 -0.05057
Cl4 -0.00053 -0.00033 -0.00220
I1 0.00024 0.00015 -0.00078
I2 -0.00026 0.00002 0.00132
I3 0.00056 -0.00073 0.00182
I4 -0.00153 0.00088 0.00138
I5 -0.00014 0.00026 -0.00194
I6 0.00038 -0.00009 0.00205
I7 0.00027 -0.00016 0.00160
I8 -0.03239 0.00834 -0.05877
I9 0.00000 -0.00010 -0.00140
I10 -0.00019 -0.00039 0.00219
I11 -0.00023 -0.00065 0.00376
I12 -0.00120 -0.00095 -0.00011
I13 0.00033 0.00038 0.00230
I14 0.00014 0.00024 -0.00225
I15 0.00034 0.00071 0.00177
I16 -0.00112 -0.00015 0.00361

Au10 moved by 0.00004 0.01500 0.00000
Au1 0.00346 0.01065 0.00007
Au2 -0.00135 0.00029 0.00011
Au3 -0.00006 -0.00051 -0.00037
Au4 0.00005 0.00004 0.00023
Au5 -0.00049 -0.00004 0.00027
Au6 0.00114 0.00012 0.00034
Au7 -0.00001 -0.00042 -0.00062
Au8 -0.00025 -0.00012 0.00052
Au9 0.00522 0.01364 0.00045
Au10 0.01957 -0.04407 0.02578
Au11 -0.00001 -0.00057 -0.00068
Au12 0.00017 0.00027 -0.00063
Au13 -0.00857 0.00197 0.00217
Au14 0.00081 0.00005 0.00036
Au15 0.00042 0.00049 -0.00023
Au16 -0.00003 0.00056 -0.00054
Au17 -0.00291 0.00042 0.00247
Au18 -0.00140 0.00046 -0.00010
Au19 -0.00021 0.00007 0.00075
Au20 0.00023 0.00038 0.00039
Cl1 -0.00159 0.00200 0.00153
Cl2 -0.00019 -0.00110 -0.00203
Cl3 -0.00722 0.00631 -0.01356
Cl4 -0.00053 -0.00028 -0.00229
I1 0.00025 0.00014 -0.00089
I2 -0.00034 0.00022 0.00076
I3 -0.00123 0.00189 0.00518
I4 -0.00067 0.00023 -0.00068
I5 -0.00017 0.00021 -0.00195
I6 0.00043 -0.00010 0.00204
I7 -0.00010 -0.00030 0.00168
I8 -0.00934 0.00461 -0.01924
I9 0.00006 -0.00002 -0.00142
I10 -0.00005 -0.00023 0.00244
I11 0.00293 0.00115 -0.00181
I12 0.00212 0.00124 -0.00494
I13 0.00035 0.00032 0.00235
I14 -0.00018 -0.00009 -0.00209
I15 0.00021 0.00070 0.00166
I16 -0.00051 -0.00055 0.00249

Au10 moved by -0.00004 -0.01500 0.00000
Au1 -0.00343 -0.01201 -0.00033
Au2 0.00102 -0.00028 0.00024
Au3 -0.00015 -0.00057 -0.00048
Au4 0.00002 0.00005 0.00027
Au5 -0.00066 -0.00029 0.00036
Au6 -0.00173 0.00045 0.00025
Au7 0.00002 -0.00041 -0.00061
Au8 -0.00018 -0.00008 0.00095
Au9 -0.00363 -0.01249 0.00014
Au10 -0.01913 0.04385 -0.02602
Au11 0.00005 -0.00047 -0.00047
Au12 0.00017 0.00028 -0.00055
Au13 0.00822 -0.00110 -0.00329
Au14 -0.00157 0.00040 0.00026
Au15 0.00044 0.00052 -0.00023
Au16 0.00006 0.00056 -0.00052
Au17 0.00433 -0.00065 -0.00173
Au18 0.00130 -0.00071 0.00027
Au19 -0.00023 0.00003 0.00082
Au20 0.00027 0.00047 0.00052
Cl1 0.00091 -0.00283 -0.00523
Cl2 -0.00022 -0.00108 -0.00200
Cl3 0.00742 -0.00560 0.01766
Cl4 -0.00051 -0.00032 -0.00240
I1 0.00039 0.00016 -0.00097
I2 -0.00019 -0.00007 0.00118
I3 0.00081 -0.00219 -0.00144
I4 0.00130 -0.00030 -0.00205
I5 -0.00020 0.00031 -0.00190
I6 0.00035 -0.00007 0.00200
I7 0.00003 0.00034 0.00145
I8 0.00904 -0.00464 0.01534
I9 -0.00008 0.00002 -0.00172
I10 -0.00032 -0.00047 0.00156
I11 -0.00230 -0.00078 0.00493
I12 -0.00270 -0.00080 0.00073
I13 0.00042 0.00034 0.00242
I14 -0.00033 0.00074 -0.00271
I15 0.00020 0.00080 0.00171
I16 0.00078 -0.00112 0.00162

Au10 moved by 0.00392 0.00186 0.01436
Au1 0.00082 0.00213 -0.00047
Au2 -0.00029 -0.00043 -0.00016
Au3 -0.00023 -0.00068 0.00000
Au4 0.00007 0.00006 0.00033
Au5 -0.00027 -0.00006 -0.00014
Au6 0.00010 0.00076 0.00007
Au7 0.00001 -0.00055 -0.00043
Au8 -0.00017 -0.00004 0.00104
Au9 0.00137 0.00281 -0.00024
Au10 -0.10776 0.02480 -0.14548
Au11 -0.00003 -0.00054 -0.00033
Au12 0.00016 0.00050 -0.00031
Au13 0.01337 -0.00436 -0.00894
Au14 0.00014 0.00053 0.00010
Au15 0.00043 0.00041 -0.00009
Au16 0.00002 0.00083 -0.00021
Au17 0.00943 -0.00336 -0.00302
Au18 -0.00005 -0.00049 -0.00033
Au19 -0.00044 -0.00014 0.00111
Au20 0.00026 0.00049 0.00082
Cl1 -0.00105 0.00121 -0.00039
Cl2 -0.00023 -0.00106 -0.00214
Cl3 0.03775 -0.01023 0.07268
Cl4 -0.00047 -0.00021 -0.00270
I1 0.00060 0.00008 -0.00137
I2 -0.00034 -0.00001 0.00071
I3 -0.00124 0.00201 0.00377
I4 0.00025 -0.00028 -0.00187
I5 -0.00049 0.00030 -0.00221
I6 0.00039 0.00000 0.00194
I7 -0.00027 0.00021 0.00179
I8 0.05022 -0.01429 0.08358
I9 0.00000 0.00015 -0.00170
I10 -0.00019 -0.00016 0.00196
I11 -0.00067 -0.00063 0.00193
I12 -0.00098 -0.00031 -0.00193
I13 0.00015 0.00034 0.00218
I14 -0.00057 0.00044 -0.00223
I15 0.00036 0.00071 0.00094
I16 -0.00016 -0.00094 0.00172

Au10 moved by -0.00392 -0.00186 -0.01436
Au1 -0.00040 -0.00238 0.00024
Au2 -0.00004 0.00040 0.00051
Au3 0.00003 -0.00039 -0.00085
Au4 0.00001 0.00002 0.00017
Au5 -0.00088 -0.00026 0.00077
Au6 -0.00070 -0.00018 0.00053
Au7 0.00000 -0.00028 -0.00080
Au8 -0.00026 -0.00016 0.00043
Au9 -0.00025 -0.00287 0.00077
Au10 0.10773 -0.02474 0.14416
Au11 0.00007 -0.00050 -0.00082
Au12 0.00017 0.00006 -0.00088
Au13 -0.01365 0.00530 0.00793
Au14 -0.00089 -0.00009 0.00052
Au15 0.00044 0.00059 -0.00037
Au16 0.00001 0.00030 -0.00086
Au17 -0.00808 0.00309 0.00373
Au18 -0.00008 0.00029 0.00050
Au19 -0.00001 0.00024 0.00046
Au20 0.00024 0.00037 0.00009
Cl1 0.00039 -0.00207 -0.00338
Cl2 -0.00017 -0.00112 -0.00190
Cl3 -0.04088 0.01234 -0.07271
Cl4 -0.00057 -0.00039 -0.00199
I1 0.00004 0.00021 -0.00049
I2 -0.00020 0.00016 0.00123
I3 0.00082 -0.00234 0.00001
I4 0.00037 0.00022 -0.00083
I5 0.00012 0.00022 -0.00164
I6 0.00038 -0.00018 0.00210
I7 0.00021 -0.00017 0.00135
I8 -0.04671 0.01267 -0.08232
I9 -0.00001 -0.00016 -0.00144
I10 -0.00018 -0.00055 0.00205
I11 0.00128 0.00102 0.00124
I12 0.00044 0.00074 -0.00234
I13 0.00062 0.00032 0.00260
I14 0.00007 0.00020 -0.00258
I15 0.00006 0.00079 0.00244
I16 0.00044 -0.00073 0.00237

Au11 moved by 0.01500 -0.00001 -0.00002
Au1 0.00015 -0.00005 -0.00021
Au2 -0.00022 0.00004 0.00008
Au3 -0.00032 -0.00195 -0.00032
Au4 0.00017 -0.00004 0.00019
Au5 -0.00052 -0.00022 0.00020
Au6 -0.00032 0.00027 0.00030
Au7 0.00050 0.00091 -0.00079
Au8 0.00003 0.00283 0.00282
Au9 0.00054 -0.00008 0.00019
Au10 0.00016 -0.00003 -0.00020
Au11 -0.04201 -0.01569 0.02643
Au12 0.01263 -0.00392 -0.00084
Au13 -0.00015 0.00046 -0.00046
Au14 -0.00043 0.00021 0.00033
Au15 0.00100 0.00186 -0.00029
Au16 0.01381 -0.00371 -0.00051
Au17 0.00066 -0.00017 0.00045
Au18 -0.00004 -0.00006 -0.00009
Au19 -0.00038 -0.00127 0.00086
Au20 0.00100 0.00470 0.00278
Cl1 -0.00022 -0.00049 -0.00166
Cl2 -0.00053 -0.00121 -0.00174
Cl3 0.00024 0.00040 0.00204
Cl4 -0.00016 0.00043 -0.00209
I1 0.00094 -0.00248 -0.00379
I2 0.00000 0.00071 0.00130
I3 -0.00012 -0.00030 0.00226
I4 0.00039 0.00003 -0.00152
I5 0.00235 0.00161 0.00178
I6 0.00003 -0.00015 0.00236
I7 -0.00013 0.00000 0.00174
I8 -0.00019 -0.00009 -0.00199
I9 0.00359 0.00935 -0.01864
I10 0.00323 0.00872 -0.01470
I11 0.00030 0.00014 0.00153
I12 -0.00028 0.00019 -0.00212
I13 0.00320 0.00156 0.00614
I14 -0.00034 0.00028 -0.00225
I15 0.00112 -0.00203 -0.00136
I16 0.00033 -0.00077 0.00178

Au11 moved by -0.01500 0.00001 0.00002
Au1 0.00029 -0.00010 -0.00006
Au2 -0.00010 -0.00006 0.00027
Au3 0.00013 0.00087 -0.00053
Au4 -0.00009 0.00012 0.00031
Au5 -0.00063 -0.00011 0.00043
Au6 -0.00027 0.00031 0.00028
Au7 -0.00047 -0.00172 -0.00045
Au8 -0.00047 -0.00298 -0.00139
Au9 0.00056 -0.00008 0.00035
Au10 0.00015 0.00003 -0.00011
Au11 0.04201 0.01465 -0.02760
Au12 -0.01358 0.00499 -0.00031
Au13 -0.00015 0.00047 -0.00057
Au14 -0.00033 0.00023 0.00029
Au15 -0.00017 -0.00088 -0.00016
Au16 -0.01245 0.00436 -0.00054
Au17 0.00071 -0.00009 0.00024
Au18 -0.00008 -0.00016 0.00025
Au19 -0.00008 0.00136 0.00072
Au20 -0.00048 -0.00391 -0.00182
Cl1 -0.00043 -0.00039 -0.00210
Cl2 0.00013 -0.00096 -0.00231
Cl3 0.00018 0.00041 0.00212
Cl4 -0.00088 -0.00104 -0.00261
I1 -0.00028 0.00281 0.00196
I2 -0.00054 -0.00056 0.00065
I3 -0.00033 0.00002 0.00152
I4 0.00024 -0.00009 -0.00120
I5 -0.00268 -0.00107 -0.00556
I6 0.00075 -0.00003 0.00168
I7 0.00006 0.00004 0.00141
I8 -0.00017 -0.00018 -0.00189
I9 -0.00343 -0.00945 0.01551
I10 -0.00377 -0.00934 0.01870
I11 0.00031 0.00024 0.00162
I12 -0.00026 0.00024 -0.00212
I13 -0.00247 -0.00092 -0.00143
I14 -0.00016 0.00036 -0.00257
I15 -0.00071 0.00349 0.00468
I16 -0.00006 -0.00090 0.00232

Au11 moved by 0.00004 0.01500 0.00000
Au1 0.00022 -0.00009 -0.00021
Au2 -0.00023 -0.00001 0.00003
Au3 -0.00147 -0.00039 -0.00060
Au4 -0.00005 0.00030 0.00050
Au5 -0.00053 -0.00019 0.00023
Au6 -0.00027 0.00028 0.00021
Au7 0.00137 -0.00043 -0.00075
Au8 0.00294 0.00847 0.00698
Au9 0.00056 -0.00010 0.00018
Au10 0.00014 -0.00005 -0.00017
Au11 -0.01518 -0.08397 0.08120
Au12 -0.00428 0.00192 -0.00060
Au13 -0.00016 0.00045 -0.00069
Au14 -0.00036 0.00020 0.00020
Au15 0.00187 0.00059 -0.00040
Au16 -0.00413 0.00205 -0.00064
Au17 0.00071 -0.00014 0.00010
Au18 -0.00012 -0.00010 -0.00011
Au19 -0.00158 0.00074 0.00070
Au20 0.00438 0.01229 0.00708
Cl1 -0.00031 -0.00045 -0.00169
Cl2 -0.00043 -0.00157 -0.00197
Cl3 0.00020 0.00042 0.00201
Cl4 0.00018 0.00088 -0.00102
I1 -0.00077 0.00122 0.00138
I2 0.00034 0.00132 0.00270
I3 -0.00028 -0.00015 0.00207
I4 0.00032 -0.00007 -0.00108
I5 -0.00041 -0.00053 -0.00182
I6 0.00028 -0.00040 0.00217
I7 -0.00005 -0.00014 0.00166
I8 -0.00018 -0.00008 -0.00200
I9 0.00920 0.02818 -0.05135
I10 0.00911 0.02858 -0.05009
I11 0.00030 0.00023 0.00154
I12 -0.00028 0.00024 -0.00210
I13 0.00004 -0.00047 0.00233
I14 -0.00026 0.00015 -0.00220
I15 -0.00095 0.00170 0.00382
I16 0.00009 -0.00087 0.00242

Au11 moved by -0.00004 -0.01500 0.00000
Au1 0.00022 -0.00007 -0.00006
Au2 -0.00009 -0.00001 0.00033
Au3 0.00126 -0.00063 -0.00026
Au4 0.00013 -0.00021 0.00000
Au5 -0.00062 -0.00014 0.00040
Au6 -0.00032 0.00031 0.00037
Au7 -0.00137 -0.00040 -0.00050
Au8 -0.00308 -0.00790 -0.00538
Au9 0.00053 -0.00006 0.00037
Au10 0.00018 0.00006 -0.00014
Au11 0.01539 0.08329 -0.08230
Au12 0.00443 -0.00134 -0.00058
Au13 -0.00014 0.00049 -0.00034
Au14 -0.00040 0.00024 0.00042
Au15 -0.00099 0.00041 -0.00004
Au16 0.00431 -0.00092 -0.00042
Au17 0.00066 -0.00012 0.00059
Au18 0.00000 -0.00012 0.00027
Au19 0.00113 -0.00069 0.00091
Au20 -0.00430 -0.01256 -0.00630
Cl1 -0.00034 -0.00043 -0.00208
Cl2 0.00002 -0.00060 -0.00209
Cl3 0.00022 0.00039 0.00216
Cl4 -0.00119 -0.00141 -0.00365
I1 0.00140 -0.00095 -0.00322
I2 -0.00089 -0.00125 -0.00079
I3 -0.00017 -0.00013 0.00173
I4 0.00030 0.00000 -0.00163
I5 0.00002 0.00103 -0.00205
I6 0.00049 0.00022 0.00188
I7 -0.00002 0.00017 0.00149
I8 -0.00017 -0.00019 -0.00188
I9 -0.00965 -0.02883 0.05026
I10 -0.00907 -0.02866 0.05201
I11 0.00030 0.00016 0.00161
I12 -0.00026 0.00019 -0.00214
I13 0.00075 0.00114 0.00248
I14 -0.00024 0.00050 -0.00262
I15 0.00137 -0.00017 -0.00047
I16 0.00019 -0.00080 0.00167

Au11 moved by 0.00392 0.00186 0.01436
Au1 0.00018 -0.00003 -0.00001
Au2 0.00009 0.00010 0.00046
Au3 -0.00028 -0.00112 -0.00077
Au4 0.00010 -0.00021 -0.00011
Au5 -0.00077 0.00014 0.00061
Au6 -0.00029 0.00028 0.00042
Au7 0.00020 -0.00020 -0.00114
Au8 -0.00180 -0.00428 0.00053
Au9 0.00052 -0.00005 0.00039
Au10 0.00033 -0.00011 0.00004
Au11 0.01298 0.06335 -0.09833
Au12 0.00296 -0.00056 -0.00094
Au13 -0.00027 0.00045 -0.00024
Au14 -0.00035 0.00021 0.00045
Au15 0.00054 0.00067 -0.00077
Au16 0.00291 -0.00024 -0.00084
Au17 0.00051 -0.00017 0.00064
Au18 0.00016 -0.00006 0.00039
Au19 -0.00038 -0.00054 0.00051
Au20 -0.00099 -0.00269 -0.00046
Cl1 -0.00041 -0.00042 -0.00207
Cl2 -0.00007 -0.00084 -0.00168
Cl3 0.00016 0.00047 0.00165
Cl4 -0.00033 0.00070 -0.00211
I1 -0.00069 0.00115 -0.00008
I2 -0.00011 0.00102 0.00143
I3 -0.00006 -0.00020 0.00188
I4 0.00023 0.00010 -0.00153
I5 0.00234 0.00115 0.00029
I6 0.00048 0.00006 0.00230
I7 -0.00012 -0.00015 0.00073
I8 -0.00011 0.00014 -0.00223
I9 -0.01015 -0.03062 0.04686
I10 -0.00946 -0.03003 0.04851
I11 0.00035 0.00017 0.00151
I12 -0.00022 0.00017 -0.00218
I13 0.00301 0.00108 0.00461
I14 -0.00034 0.00012 -0.00312
I15 -0.00090 0.00171 0.00251
I16 0.00003 -0.00069 0.00187

Au11 moved by -0.00392 -0.00186 -0.01436
Au1 0.00026 -0.00013 -0.00025
Au2 -0.00041 -0.00012 -0.00010
Au3 0.00008 0.00003 -0.00009
Au4 -0.00002 0.00029 0.00061
Au5 -0.00038 -0.00046 0.00002
Au6 -0.00031 0.00031 0.00017
Au7 -0.00021 -0.00063 -0.00011
Au8 0.00134 0.00395 0.00086
Au9 0.00057 -0.00011 0.00016
Au10 -0.00002 0.00012 -0.00035
Au11 -0.01294 -0.06441 0.09722
Au12 -0.00267 0.00113 -0.00021
Au13 -0.00003 0.00049 -0.00079
Au14 -0.00041 0.00023 0.00017
Au15 0.00034 0.00033 0.00032
Au16 -0.00282 0.00134 -0.00025
Au17 0.00086 -0.00008 0.00005
Au18 -0.00028 -0.00016 -0.00023
Au19 -0.00008 0.00065 0.00108
Au20 0.00152 0.00366 0.00149
Cl1 -0.00024 -0.00045 -0.00169
Cl2 -0.00034 -0.00134 -0.00237
Cl3 0.00026 0.00034 0.00251
Cl4 -0.00071 -0.00130 -0.00258
I1 0.00132 -0.00085 -0.00180
I2 -0.00043 -0.00087 0.00052
I3 -0.00039 -0.00008 0.00191
I4 0.00039 -0.00017 -0.00119
I5 -0.00267 -0.00062 -0.00414
I6 0.00029 -0.00024 0.00174
I7 0.00004 0.00019 0.00242
I8 -0.00024 -0.00042 -0.00165
I9 0.00935 0.02869 -0.04819
I10 0.00988 0.03128 -0.04638
I11 0.00025 0.00022 0.00164
I12 -0.00032 0.00027 -0.00206
I13 -0.00229 -0.00043 0.00016
I14 -0.00016 0.00053 -0.00170
I15 0.00132 -0.00021 0.00086
I16 0.00025 -0.00098 0.00222

Au12 moved by 0.01500 -0.00001 -0.00002
Au1 0.00021 -0.00008 -0.00012
Au2 -0.00014 -0.00008 0.00026
Au3 0.00071 0.00429 -0.00279
Au4 -0.00014 -0.00126 0.00017
Au5 -0.00058 -0.00013 0.00031
Au6 -0.00035 0.00028 0.00027
Au7 0.01213 -0.00420 -0.00062
Au8 0.00036 0.00123 0.00079
Au9 0.00059 -0.00006 0.00042
Au10 0.00010 0.00001 -0.00014
Au11 0.01377 -0.00517 -0.00065
Au12 -0.04295 -0.01657 -0.02966
Au13 -0.00019 0.00045 -0.00054
Au14 -0.00037 0.00020 0.00034
Au15 0.00083 0.00365 -0.00236
Au16 0.00045 0.00188 -0.00040
Au17 0.00067 -0.00010 0.00054
Au18 -0.00007 -0.00010 0.00011
Au19 -0.00009 -0.00005 0.00085
Au20 0.00004 -0.00100 0.00039
Cl1 -0.00031 -0.00043 -0.00192
Cl2 0.00017 -0.00029 -0.00233
Cl3 0.00031 0.00041 0.00220
Cl4 -0.00085 -0.00039 -0.00264
I1 0.00544 0.01062 0.01810
I2 0.00000 0.00073 0.00060
I3 -0.00027 -0.00019 0.00194
I4 0.00048 0.00003 -0.00116
I5 0.00219 0.00141 -0.00530
I6 0.00122 -0.00277 0.00499
I7 -0.00023 0.00001 0.00139
I8 -0.00009 -0.00027 -0.00229
I9 0.00077 -0.00271 0.00132
I10 0.00256 0.00100 -0.00174
I11 0.00030 0.00009 0.00134
I12 -0.00032 0.00018 -0.00221
I13 0.00397 0.00927 0.01952
I14 -0.00028 0.00028 -0.00237
I15 -0.00015 0.00068 0.00132
I16 0.00012 -0.00085 0.00206

Au12 moved by -0.01500 0.00001 0.00002
Au1 0.00023 -0.00008 -0.00013
Au2 -0.00017 0.00007 0.00009
Au3 -0.00093 -0.00529 0.00199
Au4 0.00023 0.00134 0.00033
Au5 -0.00056 -0.00019 0.00031
Au6 -0.00024 0.00031 0.00031
Au7 -0.01343 0.00384 -0.00063
Au8 -0.00076 -0.00141 0.00068
Au9 0.00050 -0.00010 0.00012
Au10 0.00021 0.00000 -0.00017
Au11 -0.01244 0.00362 -0.00052
Au12 0.04327 0.01709 0.02847
Au13 -0.00011 0.00048 -0.00050
Au14 -0.00038 0.00023 0.00029
Au15 0.00005 -0.00270 0.00186
Au16 -0.00044 -0.00078 -0.00066
Au17 0.00071 -0.00015 0.00016
Au18 -0.00006 -0.00012 0.00005
Au19 -0.00036 0.00015 0.00072
Au20 0.00045 0.00185 0.00052
Cl1 -0.00034 -0.00045 -0.00184
Cl2 -0.00057 -0.00189 -0.00172
Cl3 0.00011 0.00040 0.00196
Cl4 -0.00019 -0.00023 -0.00206
I1 -0.00499 -0.01020 -0.01990
I2 -0.00054 -0.00058 0.00136
I3 -0.00017 -0.00009 0.00185
I4 0.00015 -0.00010 -0.00156
I5 -0.00258 -0.00092 0.00151
I6 -0.00043 0.00264 -0.00098
I7 0.00016 0.00003 0.00176
I8 -0.00027 -0.00001 -0.00159
I9 -0.00079 0.00267 -0.00442
I10 -0.00288 -0.00168 0.00569
I11 0.00031 0.00029 0.00181
I12 -0.00022 0.00025 -0.00206
I13 -0.00301 -0.00869 -0.01476
I14 -0.00023 0.00037 -0.00243
I15 0.00057 0.00083 0.00203
I16 0.00015 -0.00081 0.00203

Au12 moved by 0.00004 0.01500 0.00000
Au1 0.00020 -0.00008 -0.00006
Au2 -0.00015 -0.00003 0.00025
Au3 0.00461 0.01316 -0.00720
Au4 -0.00130 0.00069 0.00035
Au5 -0.00062 -0.00017 0.00042
Au6 -0.00025 0.00028 0.00053
Au7 -0.00426 0.00115 -0.00056
Au8 0.00121 -0.00001 0.00090
Au9 0.00053 -0.00008 0.00038
Au10 0.00023 0.00000 0.00006
Au11 -0.00430 0.00110 -0.00046
Au12 -0.01710 -0.08332 -0.08146
Au13 -0.00013 0.00043 -0.00032
Au14 -0.00038 0.00018 0.00037
Au15 0.00356 0.00929 -0.00649
Au16 0.00137 0.00053 -0.00039
Au17 0.00067 -0.00014 0.00047
Au18 -0.00006 -0.00012 0.00008
Au19 -0.00031 0.00031 0.00054
Au20 -0.00110 0.00055 0.00067
Cl1 -0.00032 -0.00043 -0.00184
Cl2 0.00053 0.00023 -0.00339
Cl3 0.00010 0.00045 0.00178
Cl4 -0.00074 -0.00080 -0.00241
I1 0.01154 0.02893 0.05083
I2 0.00035 0.00135 -0.00082
I3 -0.00021 -0.00013 0.00189
I4 0.00025 -0.00006 -0.00167
I5 -0.00044 -0.00049 -0.00199
I6 -0.00072 0.00081 -0.00014
I7 -0.00004 -0.00026 0.00135
I8 -0.00023 -0.00015 -0.00210
I9 -0.00116 0.00114 -0.00384
I10 -0.00052 -0.00114 0.00210
I11 0.00025 0.00022 0.00141
I12 -0.00027 0.00008 -0.00224
I13 0.00925 0.02664 0.05164
I14 -0.00027 0.00034 -0.00239
I15 0.00009 0.00045 0.00152
I16 0.00015 -0.00089 0.00224

Au12 moved by -0.00004 -0.01500 0.00000
Au1 0.00025 -0.00008 -0.00020
Au2 -0.00016 0.00002 0.00011
Au3 -0.00438 -0.01308 0.00622
Au4 0.00137 -0.00056 0.00018
Au5 -0.00052 -0.00015 0.00021
Au6 -0.00034 0.00030 0.00005
Au7 0.00411 -0.00198 -0.00068
Au8 -0.00165 -0.00019 0.00058
Au9 0.00057 -0.00008 0.00016
Au10 0.00009 0.00001 -0.00037
Au11 0.00452 -0.00216 -0.00070
Au12 0.01721 0.08356 0.08028
Au13 -0.00017 0.00050 -0.00071
Au14 -0.00038 0.00026 0.00026
Au15 -0.00301 -0.00915 0.00615
Au16 -0.00133 0.00058 -0.00068
Au17 0.00070 -0.00012 0.00023
Au18 -0.00007 -0.00010 0.00007
Au19 -0.00014 -0.00021 0.00104
Au20 0.00160 0.00025 0.00022
Cl1 -0.00034 -0.00045 -0.00192
Cl2 -0.00096 -0.00249 -0.00062
Cl3 0.00032 0.00037 0.00239
Cl4 -0.00030 0.00019 -0.00230
I1 -0.01042 -0.02804 -0.05069
I2 -0.00087 -0.00113 0.00272
I3 -0.00023 -0.00015 0.00190
I4 0.00038 -0.00001 -0.00105
I5 0.00010 0.00101 -0.00188
I6 0.00150 -0.00101 0.00417
I7 -0.00003 0.00029 0.00180
I8 -0.00013 -0.00013 -0.00178
I9 0.00114 -0.00112 0.00071
I10 0.00013 0.00044 0.00194
I11 0.00037 0.00017 0.00174
I12 -0.00027 0.00036 -0.00202
I13 -0.00888 -0.02651 -0.04885
I14 -0.00024 0.00031 -0.00240
I15 0.00033 0.00105 0.00185
I16 0.00012 -0.00078 0.00187

Au12 moved by 0.00392 0.00186 0.01436
Au1 0.00007 -0.00014 0.00010
Au2 0.00004 -0.00029 0.00051
Au3 0.00262 0.00807 -0.00421
Au4 -0.00022 0.00007 -0.00001
Au5 -0.00083 -0.00024 0.00058
Au6 -0.00024 0.00026 0.00059
Au7 0.00300 -0.00141 -0.00081
Au8 0.00028 0.00044 0.00026
Au9 0.00044 0.00000 0.00060
Au10 0.00025 -0.00003 0.00013
Au11 0.00268 -0.00149 -0.00089
Au12 -0.04134 -0.09189 -0.13438
Au13 -0.00021 0.00044 -0.00026
Au14 -0.00022 0.00010 0.00059
Au15 0.00307 0.00874 -0.00330
Au16 0.00051 0.00103 -0.00091
Au17 0.00058 -0.00002 0.00067
Au18 -0.00004 -0.00012 0.00015
Au19 -0.00024 0.00033 0.00038
Au20 -0.00003 0.00037 0.00011
Cl1 -0.00033 -0.00044 -0.00231
Cl2 -0.00003 -0.00137 -0.00226
Cl3 0.00017 0.00044 0.00180
Cl4 -0.00087 -0.00074 -0.00214
I1 0.01752 0.04377 0.07164
I2 -0.00015 -0.00024 0.00076
I3 -0.00025 -0.00014 0.00184
I4 0.00049 -0.00011 -0.00145
I5 -0.00123 -0.00003 -0.00183
I6 0.00168 -0.00228 0.00400
I7 -0.00002 0.00026 0.00043
I8 -0.00030 -0.00021 -0.00214
I9 0.00106 -0.00202 0.00007
I10 -0.00147 -0.00070 0.00239
I11 0.00017 0.00018 0.00136
I12 -0.00026 0.00020 -0.00294
I13 0.01397 0.03948 0.06984
I14 -0.00027 0.00035 -0.00248
I15 -0.00012 0.00049 0.00172
I16 0.00006 -0.00109 0.00178

Au12 moved by -0.00392 -0.00186 -0.01436
Au1 0.00038 -0.00002 -0.00036
Au2 -0.00036 0.00028 -0.00016
Au3 -0.00284 -0.00914 0.00338
Au4 0.00030 0.00000 0.00053
Au5 -0.00031 -0.00008 0.00004
Au6 -0.00035 0.00032 -0.00001
Au7 -0.00310 0.00061 -0.00040
Au8 -0.00073 -0.00063 0.00121
Au9 0.00065 -0.00016 -0.00005
Au10 0.00006 0.00004 -0.00044
Au11 -0.00256 0.00042 -0.00029
Au12 0.04153 0.09239 0.13325
Au13 -0.00009 0.00049 -0.00077
Au14 -0.00054 0.00033 0.00003
Au15 -0.00220 -0.00776 0.00284
Au16 -0.00045 0.00008 -0.00016
Au17 0.00079 -0.00024 0.00003
Au18 -0.00008 -0.00010 0.00001
Au19 -0.00021 -0.00023 0.00120
Au20 0.00052 0.00051 0.00079
Cl1 -0.00032 -0.00044 -0.00145
Cl2 -0.00038 -0.00081 -0.00177
Cl3 0.00026 0.00038 0.00237
Cl4 -0.00016 0.00014 -0.00257
I1 -0.01578 -0.04007 -0.06934
I2 -0.00039 0.00039 0.00118
I3 -0.00019 -0.00014 0.00195
I4 0.00014 0.00004 -0.00127
I5 0.00087 0.00055 -0.00204
I6 -0.00093 0.00215 0.00004
I7 -0.00005 -0.00022 0.00272
I8 -0.00006 -0.00007 -0.00174
I9 -0.00107 0.00198 -0.00321
I10 0.00111 0.00001 0.00164
I11 0.00045 0.00021 0.00179
I12 -0.00028 0.00023 -0.00132
I13 -0.01414 -0.04217 -0.06929
I14 -0.00024 0.00030 -0.00232
I15 0.00053 0.00102 0.00164
I16 0.00021 -0.00057 0.00232

Au13 moved by 0.01500 -0.00001 -0.00002
Au1 0.00014 -0.00136 -0.00021
Au2 0.00103 0.00444 0.00017
Au3 -0.00010 -0.00051 -0.00045
Au4 0.00004 0.00002 0.00004
Au5 -0.00050 -0.00150 0.00011
Au6 0.00870 -0.00270 0.00669
Au7 -0.00004 -0.00038 -0.00081
Au8 -0.00021 -0.00013 0.00061
Au9 0.00073 0.00107 0.00012
Au10 0.02625 -0.00882 0.00825
Au11 0.00002 -0.00053 -0.00070
Au12 0.00013 0.00030 -0.00065
Au13 -0.10052 0.02224 0.08590
Au14 0.00099 0.00397 0.00032
Au15 0.00038 0.00050 -0.00026
Au16 -0.00003 0.00051 -0.00069
Au17 0.00110 0.00120 -0.00001
Au18 0.00019 -0.00009 0.00037
Au19 -0.00019 0.00012 0.00060
Au20 0.00024 0.00039 0.00027
Cl1 0.00082 0.00055 0.00018
Cl2 -0.00019 -0.00105 -0.00199
Cl3 0.02827 -0.00829 -0.05001
Cl4 -0.00054 -0.00033 -0.00214
I1 0.00029 0.00012 -0.00096
I2 -0.00023 0.00009 0.00104
I3 -0.00058 0.00008 0.00197
I4 0.03185 -0.01084 -0.05802
I5 -0.00012 0.00024 -0.00182
I6 0.00035 -0.00005 0.00240
I7 -0.00096 0.00064 0.00142
I8 0.00173 -0.00100 0.00079
I9 -0.00010 -0.00006 -0.00141
I10 -0.00031 -0.00034 0.00209
I11 0.00158 -0.00051 0.00291
I12 -0.00096 0.00046 -0.00211
I13 0.00045 0.00031 0.00231
I14 -0.00061 0.00045 -0.00225
I15 0.00021 0.00080 0.00183
I16 0.00072 -0.00005 0.00410

Au13 moved by -0.01500 0.00001 0.00002
Au1 0.00031 0.00121 -0.00005
Au2 -0.00134 -0.00429 0.00020
Au3 -0.00010 -0.00056 -0.00040
Au4 0.00004 0.00006 0.00046
Au5 -0.00066 0.00117 0.00053
Au6 -0.01017 0.00360 -0.00622
Au7 0.00005 -0.00046 -0.00042
Au8 -0.00022 -0.00008 0.00086
Au9 0.00042 -0.00123 0.00041
Au10 -0.02411 0.00815 -0.00846
Au11 0.00002 -0.00051 -0.00046
Au12 0.00021 0.00026 -0.00054
Au13 0.09892 -0.02096 -0.08700
Au14 -0.00176 -0.00369 0.00031
Au15 0.00048 0.00051 -0.00020
Au16 0.00006 0.00061 -0.00037
Au17 0.00021 -0.00146 0.00072
Au18 -0.00031 -0.00014 -0.00021
Au19 -0.00026 -0.00002 0.00098
Au20 0.00026 0.00047 0.00064
Cl1 -0.00150 -0.00142 -0.00394
Cl2 -0.00022 -0.00112 -0.00204
Cl3 -0.02702 0.00859 0.05193
Cl4 -0.00050 -0.00028 -0.00255
I1 0.00035 0.00017 -0.00090
I2 -0.00031 0.00006 0.00090
I3 0.00014 -0.00036 0.00184
I4 -0.03171 0.01126 0.05756
I5 -0.00025 0.00027 -0.00204
I6 0.00042 -0.00013 0.00164
I7 0.00089 -0.00065 0.00174
I8 -0.00199 0.00070 -0.00459
I9 0.00009 0.00006 -0.00173
I10 -0.00005 -0.00036 0.00194
I11 -0.00104 0.00092 0.00020
I12 0.00042 -0.00001 -0.00216
I13 0.00031 0.00036 0.00247
I14 0.00012 0.00020 -0.00256
I15 0.00020 0.00071 0.00153
I16 -0.00040 -0.00161 -0.00001

Au13 moved by 0.00004 0.01500 0.00000
Au1 -0.00097 0.00031 0.00007
Au2 0.00408 0.01348 0.00037
Au3 -0.00010 -0.00055 -0.00039
Au4 0.00007 0.00004 0.00015
Au5 -0.00207 0.00051 0.00058
Au6 -0.00381 0.00066 -0.00189
Au7 -0.00001 -0.00048 -0.00061
Au8 -0.00018 -0.00010 0.00082
Au9 0.00170 -0.00025 0.00027
Au10 -0.00850 0.00158 -0.00303
Au11 0.00001 -0.00054 -0.00059
Au12 0.00015 0.00024 -0.00061
Au13 0.02102 -0.04614 -0.03103
Au14 0.00364 0.01207 0.00019
Au15 0.00046 0.00052 -0.00020
Au16 0.00003 0.00055 -0.00041
Au17 0.00200 -0.00032 0.00032
Au18 -0.00009 0.00000 0.00012
Au19 -0.00025 0.00003 0.00100
Au20 0.00026 0.00045 0.00047
Cl1 0.00210 0.00025 0.00086
Cl2 -0.00021 -0.00111 -0.00200
Cl3 -0.00804 0.00707 0.01993
Cl4 -0.00050 -0.00027 -0.00246
I1 0.00032 0.00012 -0.00093
I2 -0.00021 0.00005 0.00099
I3 -0.00017 -0.00048 0.00166
I4 -0.01000 0.00559 0.01912
I5 -0.00021 0.00025 -0.00204
I6 0.00031 0.00007 0.00230
I7 -0.00116 0.00251 -0.00249
I8 -0.00103 0.00011 -0.00259
I9 -0.00005 0.00002 -0.00149
I10 -0.00015 -0.00042 0.00193
I11 -0.00025 0.00048 0.00115
I12 -0.00142 0.00265 -0.00553
I13 0.00035 0.00032 0.00246
I14 -0.00005 -0.00002 -0.00281
I15 0.00031 0.00080 0.00130
I16 0.00263 -0.00005 0.00503

Au13 moved by -0.00004 -0.01500 0.00000
Au1 0.00143 -0.00049 -0.00033
Au2 -0.00394 -0.01221 0.00004
Au3 -0.00010 -0.00052 -0.00046
Au4 0.00001 0.00004 0.00035
Au5 0.00089 -0.00080 0.00006
Au6 0.00317 -0.00009 0.00252
Au7 0.00001 -0.00036 -0.00063
Au8 -0.00025 -0.00011 0.00065
Au9 -0.00060 0.00008 0.00027
Au10 0.00887 -0.00150 0.00264
Au11 0.00003 -0.00050 -0.00056
Au12 0.00018 0.00031 -0.00057
Au13 -0.02148 0.04710 0.03001
Au14 -0.00488 -0.01290 0.00045
Au15 0.00041 0.00049 -0.00026
Au16 0.00001 0.00058 -0.00065
Au17 -0.00064 0.00007 0.00039
Au18 -0.00004 -0.00022 0.00003
Au19 -0.00021 0.00007 0.00057
Au20 0.00023 0.00041 0.00044
Cl1 -0.00271 -0.00113 -0.00459
Cl2 -0.00019 -0.00107 -0.00204
Cl3 0.00872 -0.00612 -0.01589
Cl4 -0.00053 -0.00034 -0.00223
I1 0.00032 0.00017 -0.00092
I2 -0.00033 0.00009 0.00096
I3 -0.00027 0.00020 0.00213
I4 0.01052 -0.00589 -0.02176
I5 -0.00015 0.00026 -0.00182
I6 0.00046 -0.00024 0.00173
I7 0.00109 -0.00246 0.00556
I8 0.00068 -0.00039 -0.00130
I9 0.00004 -0.00003 -0.00164
I10 -0.00021 -0.00028 0.00210
I11 0.00086 -0.00009 0.00201
I12 0.00090 -0.00226 0.00134
I13 0.00041 0.00034 0.00232
I14 -0.00044 0.00067 -0.00199
I15 0.00011 0.00071 0.00205
I16 -0.00239 -0.00160 -0.00097

Au13 moved by 0.00392 0.00186 0.01436
Au1 -0.00010 -0.00021 -0.00051
Au2 0.00080 0.00298 -0.00034
Au3 -0.00020 -0.00064 -0.00024
Au4 0.00005 0.00010 0.00040
Au5 -0.00090 -0.00035 -0.00023
Au6 -0.00432 0.00154 0.00001
Au7 0.00006 -0.00058 -0.00040
Au8 -0.00004 0.00000 0.00097
Au9 0.00054 0.00021 -0.00003
Au10 -0.00254 0.00064 -0.00498
Au11 0.00008 -0.00069 -0.00033
Au12 0.00014 0.00047 -0.00037
Au13 0.05921 -0.02917 -0.10889
Au14 0.00055 0.00263 -0.00003
Au15 0.00036 0.00043 -0.00011
Au16 0.00014 0.00064 -0.00031
Au17 0.00094 0.00011 0.00000
Au18 -0.00026 -0.00014 -0.00024
Au19 -0.00029 -0.00004 0.00106
Au20 0.00026 0.00049 0.00067
Cl1 0.00133 0.00062 0.00020
Cl2 -0.00021 -0.00110 -0.00213
Cl3 -0.02491 0.01003 0.05179
Cl4 -0.00050 -0.00027 -0.00260
I1 0.00063 0.00006 -0.00126
I2 -0.00028 0.00005 0.00089
I3 -0.00008 -0.00036 0.00203
I4 -0.03493 0.01332 0.05815
I5 -0.00045 0.00033 -0.00228
I6 0.00045 0.00012 0.00202
I7 0.00014 -0.00134 0.00238
I8 0.00054 -0.00032 -0.00124
I9 0.00004 0.00015 -0.00169
I10 -0.00035 -0.00031 0.00141
I11 0.00109 0.00000 0.00192
I12 -0.00010 -0.00096 -0.00160
I13 0.00066 0.00024 0.00212
I14 0.00003 0.00014 -0.00220
I15 0.00023 0.00062 0.00158
I16 0.00218 0.00055 0.00440

Au13 moved by -0.00392 -0.00186 -0.01436
Au1 0.00054 0.00007 0.00025
Au2 -0.00111 -0.00293 0.00068
Au3 0.00000 -0.00044 -0.00061
Au4 0.00003 -0.00002 0.00010
Au5 -0.00026 0.00001 0.00087
Au6 0.00390 -0.00102 0.00068
Au7 -0.00006 -0.00025 -0.00084
Au8 -0.00039 -0.00021 0.00049
Au9 0.00054 -0.00037 0.00057
Au10 0.00269 -0.00059 0.00449
Au11 -0.00003 -0.00035 -0.00083
Au12 0.00020 0.00009 -0.00081
Au13 -0.05922 0.02997 0.10719
Au14 -0.00131 -0.00224 0.00070
Au15 0.00050 0.00058 -0.00035
Au16 -0.00011 0.00049 -0.00075
Au17 0.00046 -0.00038 0.00071
Au18 0.00013 -0.00008 0.00040
Au19 -0.00016 0.00014 0.00051
Au20 0.00024 0.00036 0.00024
Cl1 -0.00195 -0.00147 -0.00396
Cl2 -0.00019 -0.00107 -0.00191
Cl3 0.02749 -0.00981 -0.04937
Cl4 -0.00054 -0.00034 -0.00209
I1 0.00001 0.00024 -0.00059
I2 -0.00026 0.00010 0.00106
I3 -0.00036 0.00007 0.00176
I4 0.03312 -0.01268 -0.05840
I5 0.00008 0.00018 -0.00158
I6 0.00032 -0.00030 0.00201
I7 -0.00021 0.00137 0.00077
I8 -0.00090 0.00005 -0.00264
I9 -0.00006 -0.00015 -0.00145
I10 -0.00002 -0.00039 0.00262
I11 -0.00049 0.00039 0.00123
I12 -0.00044 0.00139 -0.00266
I13 0.00010 0.00042 0.00265
I14 -0.00053 0.00051 -0.00261
I15 0.00019 0.00088 0.00177
I16 -0.00195 -0.00224 -0.00032

Au14 moved by 0.01500 -0.00001 -0.00002
Au1 0.01687 -0.00541 -0.00713
Au2 -0.00008 -0.00138 0.00035
Au3 -0.00008 -0.00056 -0.00019
Au4 0.00004 0.00005 0.00044
Au5 0.00102 0.00378 0.00038
Au6 -0.00033 -0.00110 0.00039
Au7 0.00000 -0.00047 -0.00035
Au8 -0.00021 -0.00011 0.00077
Au9 0.00080 -0.00009 0.00001
Au10 0.00044 0.00119 0.00017
Au11 -0.00003 -0.00050 -0.00053
Au12 0.00017 0.00028 -0.00043
Au13 0.00123 0.00479 -0.00048
Au14 -0.08654 0.01899 -0.08135
Au15 0.00044 0.00048 -0.00007
Au16 -0.00001 0.00059 -0.00047
Au17 0.01119 -0.00361 -0.00586
Au18 -0.00010 0.00118 0.00024
Au19 -0.00027 0.00007 0.00083
Au20 0.00020 0.00047 0.00053
Cl1 -0.00080 -0.00019 -0.00195
Cl2 -0.00021 -0.00111 -0.00223
Cl3 0.00121 0.00144 -0.00004
Cl4 -0.00050 -0.00031 -0.00238
I1 0.00027 0.00020 -0.00127
I2 -0.00046 0.00013 0.00090
I3 0.00134 -0.00091 -0.00007
I4 -0.00047 0.00027 -0.00134
I5 -0.00033 0.00030 -0.00203
I6 0.00038 -0.00001 0.00164
I7 -0.00080 0.00037 0.00170
I8 0.00109 -0.00086 -0.00349
I9 0.00006 -0.00001 -0.00139
I10 -0.00015 -0.00036 0.00200
I11 0.00004 0.00036 0.00143
I12 0.02602 -0.01026 0.04884
I13 0.00038 0.00039 0.00227
I14 0.00081 0.00137 -0.00449
I15 0.00022 0.00073 0.00184
I16 0.02714 -0.01014 0.05280

Au14 moved by -0.01500 0.00001 0.00002
Au1 -0.01502 0.00475 0.00675
Au2 -0.00024 0.00137 0.00002
Au3 -0.00012 -0.00051 -0.00066
Au4 0.00004 0.00004 0.00007
Au5 -0.00219 -0.00428 0.00025
Au6 -0.00027 0.00168 0.00018
Au7 0.00000 -0.00037 -0.00088
Au8 -0.00021 -0.00010 0.00070
Au9 0.00030 -0.00006 0.00053
Au10 -0.00007 -0.00118 -0.00046
Au11 0.00007 -0.00055 -0.00062
Au12 0.00016 0.00028 -0.00076
Au13 -0.00152 -0.00369 -0.00056
Au14 0.08537 -0.01837 0.08209
Au15 0.00043 0.00052 -0.00039
Au16 0.00004 0.00054 -0.00059
Au17 -0.01081 0.00372 0.00665
Au18 -0.00008 -0.00141 -0.00010
Au19 -0.00018 0.00003 0.00075
Au20 0.00031 0.00039 0.00037
Cl1 0.00014 -0.00069 -0.00183
Cl2 -0.00020 -0.00107 -0.00182
Cl3 -0.00082 -0.00062 0.00420
Cl4 -0.00054 -0.00030 -0.00231
I1 0.00036 0.00009 -0.00059
I2 -0.00008 0.00002 0.00107
I3 -0.00171 0.00062 0.00381
I4 0.00111 -0.00037 -0.00141
I5 -0.00003 0.00021 -0.00184
I6 0.00040 -0.00016 0.00239
I7 0.00072 -0.00031 0.00146
I8 -0.00150 0.00060 -0.00034
I9 -0.00009 0.00001 -0.00175
I10 -0.00022 -0.00034 0.00200
I11 0.00058 0.00003 0.00174
I12 -0.02610 0.01025 -0.05121
I13 0.00039 0.00028 0.00251
I14 -0.00129 -0.00072 -0.00031
I15 0.00021 0.00077 0.00152
I16 -0.02733 0.00888 -0.05067

Au14 moved by 0.00004 0.01500 0.00000
Au1 -0.00552 0.00105 0.00232
Au2 -0.00150 0.00064 0.00001
Au3 -0.00002 -0.00050 -0.00040
Au4 0.00004 -0.00005 0.00015
Au5 0.00345 0.01149 0.00027
Au6 -0.00165 0.00079 0.00011
Au7 0.00004 -0.00041 -0.00057
Au8 -0.00021 -0.00011 0.00072
Au9 0.00058 0.00002 0.00021
Au10 0.00143 -0.00018 -0.00015
Au11 0.00001 -0.00054 -0.00058
Au12 0.00015 0.00024 -0.00070
Au13 0.00393 0.01359 -0.00064
Au14 0.01798 -0.04285 0.03017
Au15 0.00043 0.00045 -0.00037
Au16 -0.00001 0.00057 -0.00056
Au17 -0.00328 0.00044 0.00248
Au18 0.00125 -0.00034 0.00012
Au19 -0.00024 0.00004 0.00080
Au20 0.00025 0.00042 0.00043
Cl1 -0.00021 -0.00074 -0.00154
Cl2 -0.00016 -0.00094 -0.00174
Cl3 0.00270 0.00112 -0.00074
Cl4 -0.00048 -0.00031 -0.00234
I1 0.00024 0.00026 -0.00118
I2 -0.00020 -0.00005 0.00112
I3 -0.00087 0.00012 0.00232
I4 -0.00092 0.00263 0.00240
I5 -0.00014 0.00013 -0.00190
I6 0.00033 0.00008 0.00177
I7 -0.00123 0.00265 0.00522
I8 -0.00078 0.00014 -0.00152
I9 -0.00006 -0.00002 -0.00165
I10 -0.00014 -0.00038 0.00198
I11 0.00046 -0.00018 0.00186
I12 -0.00987 0.00521 -0.02118
I13 0.00049 0.00041 0.00266
I14 0.00228 0.00107 -0.00510
I15 0.00020 0.00073 0.00161
I16 -0.00875 0.00330 -0.01588

Au14 moved by -0.00004 -0.01500 0.00000
Au1 0.00604 -0.00118 -0.00253
Au2 0.00121 -0.00069 0.00035
Au3 -0.00017 -0.00057 -0.00045
Au4 0.00004 0.00013 0.00035
Au5 -0.00510 -0.01306 0.00037
Au6 0.00103 -0.00018 0.00046
Au7 -0.00004 -0.00042 -0.00066
Au8 -0.00021 -0.00009 0.00075
Au9 0.00052 -0.00018 0.00033
Au10 -0.00110 0.00018 -0.00015
Au11 0.00003 -0.00050 -0.00057
Au12 0.00018 0.00032 -0.00048
Au13 -0.00377 -0.01139 -0.00041
Au14 -0.01880 0.04327 -0.02958
Au15 0.00044 0.00055 -0.00008
Au16 0.00003 0.00056 -0.00050
Au17 0.00458 -0.00071 -0.00183
Au18 -0.00137 0.00013 0.00004
Au19 -0.00021 0.00007 0.00078
Au20 0.00025 0.00044 0.00048
Cl1 -0.00045 -0.00014 -0.00223
Cl2 -0.00024 -0.00124 -0.00230
Cl3 -0.00223 -0.00030 0.00487
Cl4 -0.00056 -0.00030 -0.00235
I1 0.00040 0.00003 -0.00068
I2 -0.00033 0.00020 0.00084
I3 0.00043 -0.00040 0.00148
I4 0.00153 -0.00267 -0.00506
I5 -0.00023 0.00038 -0.00197
I6 0.00045 -0.00025 0.00227
I7 0.00118 -0.00266 -0.00216
I8 0.00043 -0.00042 -0.00236
I9 0.00004 0.00002 -0.00148
I10 -0.00023 -0.00032 0.00203
I11 0.00015 0.00056 0.00129
I12 0.00944 -0.00459 0.01699
I13 0.00028 0.00025 0.00211
I14 -0.00282 -0.00041 0.00034
I15 0.00022 0.00077 0.00174
I16 0.00896 -0.00517 0.01998

Au14 moved by 0.00392 0.00186 0.01436
Au1 0.00978 -0.00327 -0.00445
Au2 -0.00007 -0.00049 -0.00031
Au3 -0.00027 -0.00071 0.00003
Au4 0.00007 0.00014 0.00055
Au5 0.00030 0.00235 0.00011
Au6 -0.00033 -0.00014 -0.00016
Au7 -0.00014 -0.00059 -0.00017
Au8 -0.00018 -0.00011 0.00081
Au9 0.00090 -0.00004 -0.00020
Au10 0.00053 0.00034 -0.00032
Au11 0.00003 -0.00062 -0.00041
Au12 0.00019 0.00033 -0.00030
Au13 0.00070 0.00304 -0.00089
Au14 -0.09884 0.02866 -0.13795
Au15 0.00038 0.00048 0.00001
Au16 -0.00003 0.00081 -0.00023
Au17 0.00920 -0.00304 -0.00307
Au18 0.00033 0.00022 -0.00014
Au19 -0.00023 -0.00005 0.00094
Au20 0.00018 0.00075 0.00081
Cl1 -0.00082 -0.00013 -0.00160
Cl2 -0.00024 -0.00114 -0.00232
Cl3 -0.00048 -0.00007 0.00249
Cl4 -0.00051 -0.00022 -0.00248
I1 0.00021 0.00006 -0.00125
I2 -0.00017 0.00000 -0.00007
I3 -0.00044 -0.00023 0.00162
I4 -0.00053 0.00208 0.00015
I5 -0.00020 0.00026 -0.00281
I6 0.00028 -0.00017 0.00175
I7 -0.00091 0.00216 0.00318
I8 -0.00042 -0.00030 -0.00219
I9 -0.00035 0.00001 -0.00178
I10 -0.00018 -0.00026 0.00190
I11 -0.00001 0.00032 0.00171
I12 0.04153 -0.01612 0.07117
I13 0.00039 0.00047 0.00232
I14 -0.00104 -0.00026 -0.00215
I15 -0.00004 0.00075 0.00147
I16 0.04145 -0.01526 0.07422

Au14 moved by -0.00392 -0.00186 -0.01436
Au1 -0.00934 0.00310 0.00420
Au2 -0.00024 0.00050 0.00067
Au3 0.00007 -0.00036 -0.00088
Au4 0.00001 -0.00005 -0.00004
Au5 -0.00147 -0.00276 0.00055
Au6 -0.00027 0.00070 0.00073
Au7 0.00014 -0.00024 -0.00106
Au8 -0.00025 -0.00010 0.00066
Au9 0.00020 -0.00012 0.00074
Au10 -0.00022 -0.00033 0.00003
Au11 0.00001 -0.00042 -0.00074
Au12 0.00014 0.00023 -0.00089
Au13 -0.00098 -0.00203 -0.00018
Au14 0.09829 -0.02817 0.13884
Au15 0.00049 0.00053 -0.00046
Au16 0.00005 0.00031 -0.00082
Au17 -0.00784 0.00281 0.00376
Au18 -0.00044 -0.00045 0.00029
Au19 -0.00022 0.00015 0.00064
Au20 0.00032 0.00010 0.00010
Cl1 0.00016 -0.00075 -0.00217
Cl2 -0.00017 -0.00104 -0.00173
Cl3 0.00088 0.00088 0.00171
Cl4 -0.00053 -0.00039 -0.00222
I1 0.00042 0.00023 -0.00061
I2 -0.00037 0.00015 0.00203
I3 0.00001 -0.00005 0.00217
I4 0.00115 -0.00211 -0.00288
I5 -0.00016 0.00025 -0.00106
I6 0.00049 0.00001 0.00228
I7 0.00085 -0.00216 -0.00004
I8 0.00007 0.00002 -0.00168
I9 0.00033 -0.00002 -0.00136
I10 -0.00019 -0.00044 0.00210
I11 0.00062 0.00007 0.00144
I12 -0.03891 0.01509 -0.07118
I13 0.00038 0.00019 0.00246
I14 0.00054 0.00092 -0.00267
I15 0.00046 0.00076 0.00188
I16 -0.04451 0.01500 -0.07462

Au15 moved by 0.01500 -0.00001 -0.00002
Au1 0.00024 -0.00010 -0.00014
Au2 -0.00016 0.00002 0.00010
Au3 -0.00028 -0.00170 -0.00038
Au4 0.00124 0.00728 0.00319
Au5 -0.00060 -0.00014 0.00026
Au6 -0.00036 0.00033 0.00005
Au7 -0.00021 -0.00173 -0.00059
Au8 -0.00007 -0.00015 0.00071
Au9 0.00060 -0.00011 0.00019
Au10 0.00012 0.00000 -0.00015
Au11 0.00062 0.00092 -0.00082
Au12 0.00055 0.00358 0.00160
Au13 -0.00020 0.00049 -0.00058
Au14 -0.00038 0.00021 0.00026
Au15 -0.04567 -0.01969 0.02898
Au16 0.01261 -0.00363 -0.00081
Au17 0.00065 -0.00014 0.00048
Au18 -0.00010 -0.00013 0.00008
Au19 0.00024 0.00119 0.00067
Au20 0.01280 -0.00362 0.00033
Cl1 -0.00038 -0.00045 -0.00180
Cl2 0.00676 0.00761 -0.01947
Cl3 0.00020 0.00040 0.00208
Cl4 -0.00083 -0.00039 -0.00213
I1 0.00064 0.00073 -0.00055
I2 0.00053 -0.00247 -0.00182
I3 -0.00017 -0.00009 0.00182
I4 0.00048 -0.00017 -0.00092
I5 0.00050 -0.00206 -0.00471
I6 0.00065 0.00064 0.00250
I7 -0.00010 -0.00005 0.00166
I8 0.00002 -0.00010 -0.00221
I9 0.00210 0.00086 0.00201
I10 -0.00055 -0.00047 0.00239
I11 0.00033 0.00023 0.00174
I12 -0.00029 0.00024 -0.00216
I13 0.00547 0.01111 -0.01697
I14 -0.00027 0.00028 -0.00238
I15 0.00313 0.00211 0.00547
I16 0.00012 -0.00082 0.00202

Au15 moved by -0.01500 0.00001 0.00002
Au1 0.00021 -0.00005 -0.00012
Au2 -0.00016 -0.00003 0.00026
Au3 0.00007 0.00062 -0.00046
Au4 -0.00112 -0.00724 -0.00260
Au5 -0.00056 -0.00019 0.00036
Au6 -0.00024 0.00025 0.00053
Au7 0.00022 0.00090 -0.00065
Au8 -0.00035 -0.00005 0.00076
Au9 0.00049 -0.00005 0.00035
Au10 0.00019 0.00001 -0.00016
Au11 -0.00055 -0.00194 -0.00034
Au12 -0.00023 -0.00298 -0.00283
Au13 -0.00010 0.00044 -0.00045
Au14 -0.00038 0.00023 0.00037
Au15 0.04673 0.02081 -0.02951
Au16 -0.01391 0.00526 -0.00023
Au17 0.00072 -0.00012 0.00022
Au18 -0.00003 -0.00009 0.00008
Au19 -0.00071 -0.00111 0.00091
Au20 -0.01107 0.00402 0.00055
Cl1 -0.00027 -0.00042 -0.00198
Cl2 -0.00704 -0.01006 0.01559
Cl3 0.00023 0.00041 0.00208
Cl4 -0.00021 -0.00021 -0.00257
I1 0.00000 -0.00043 -0.00132
I2 -0.00108 0.00258 0.00374
I3 -0.00027 -0.00019 0.00198
I4 0.00015 0.00011 -0.00180
I5 -0.00085 0.00260 0.00090
I6 0.00013 -0.00081 0.00154
I7 0.00002 0.00009 0.00147
I8 -0.00037 -0.00018 -0.00167
I9 -0.00210 -0.00086 -0.00509
I10 0.00018 -0.00023 0.00162
I11 0.00028 0.00016 0.00142
I12 -0.00025 0.00019 -0.00208
I13 -0.00493 -0.01031 0.02166
I14 -0.00023 0.00037 -0.00242
I15 -0.00276 -0.00064 -0.00219
I16 0.00015 -0.00085 0.00208

Au15 moved by 0.00004 0.01500 0.00000
Au1 0.00024 -0.00011 -0.00035
Au2 -0.00022 0.00003 -0.00001
Au3 -0.00142 -0.00028 -0.00056
Au4 0.00665 0.02001 0.00851
Au5 -0.00056 -0.00017 0.00022
Au6 -0.00038 0.00028 0.00010
Au7 -0.00128 0.00006 -0.00095
Au8 -0.00025 0.00023 0.00104
Au9 0.00061 -0.00014 0.00015
Au10 0.00020 -0.00001 -0.00025
Au11 0.00139 -0.00043 -0.00079
Au12 0.00352 0.00993 0.00603
Au13 -0.00015 0.00048 -0.00060
Au14 -0.00040 0.00017 0.00030
Au15 -0.01981 -0.09661 0.08497
Au16 -0.00420 0.00202 -0.00037
Au17 0.00072 -0.00017 0.00011
Au18 -0.00005 -0.00012 -0.00001
Au19 0.00128 0.00008 0.00071
Au20 -0.00379 0.00176 0.00052
Cl1 -0.00033 -0.00053 -0.00169
Cl2 0.00883 0.02735 -0.05125
Cl3 0.00020 0.00041 0.00206
Cl4 -0.00086 -0.00078 -0.00239
I1 0.00109 0.00137 0.00045
I2 -0.00141 0.00112 0.00307
I3 -0.00012 -0.00022 0.00208
I4 0.00030 -0.00005 -0.00119
I5 -0.00089 0.00070 -0.00002
I6 0.00108 0.00141 0.00432
I7 -0.00016 0.00001 0.00168
I8 -0.00027 -0.00012 -0.00153
I9 -0.00067 -0.00083 -0.00175
I10 -0.00025 -0.00075 0.00220
I11 0.00033 0.00029 0.00167
I12 -0.00026 0.00028 -0.00223
I13 0.01140 0.03386 -0.05570
I14 -0.00023 0.00035 -0.00237
I15 0.00000 -0.00003 0.00177
I16 0.00012 -0.00084 0.00204

Au15 moved by -0.00004 -0.01500 0.00000
Au1 0.00021 -0.00005 0.00009
Au2 -0.00010 -0.00004 0.00037
Au3 0.00122 -0.00084 -0.00027
Au4 -0.00712 -0.02143 -0.00812
Au5 -0.00059 -0.00015 0.00041
Au6 -0.00021 0.00029 0.00048
Au7 0.00128 -0.00083 -0.00030
Au8 -0.00018 -0.00043 0.00043
Au9 0.00049 -0.00002 0.00039
Au10 0.00012 0.00002 -0.00005
Au11 -0.00136 -0.00061 -0.00037
Au12 -0.00287 -0.00851 -0.00709
Au13 -0.00015 0.00046 -0.00043
Au14 -0.00036 0.00027 0.00033
Au15 0.02097 0.09854 -0.08535
Au16 0.00407 -0.00089 -0.00068
Au17 0.00065 -0.00009 0.00059
Au18 -0.00007 -0.00010 0.00017
Au19 -0.00172 0.00002 0.00088
Au20 0.00445 -0.00092 0.00038
Cl1 -0.00032 -0.00035 -0.00209
Cl2 -0.00980 -0.03045 0.04952
Cl3 0.00022 0.00041 0.00210
Cl4 -0.00019 0.00018 -0.00232
I1 -0.00043 -0.00101 -0.00228
I2 0.00087 -0.00095 -0.00113
I3 -0.00031 -0.00006 0.00171
I4 0.00033 -0.00002 -0.00154
I5 0.00053 -0.00023 -0.00382
I6 -0.00032 -0.00167 -0.00035
I7 0.00009 0.00003 0.00145
I8 -0.00009 -0.00015 -0.00235
I9 0.00063 0.00082 -0.00142
I10 -0.00012 0.00004 0.00182
I11 0.00028 0.00010 0.00148
I12 -0.00028 0.00015 -0.00202
I13 -0.01014 -0.03254 0.05812
I14 -0.00027 0.00030 -0.00242
I15 0.00044 0.00154 0.00162
I16 0.00015 -0.00083 0.00206

Au15 moved by 0.00392 0.00186 0.01436
Au1 0.00006 -0.00012 0.00019
Au2 0.00000 -0.00001 0.00051
Au3 -0.00031 -0.00109 -0.00070
Au4 -0.00117 -0.00310 -0.00377
Au5 -0.00059 -0.00014 0.00043
Au6 -0.00016 0.00030 0.00051
Au7 -0.00013 -0.00073 -0.00089
Au8 -0.00015 -0.00037 0.00034
Au9 0.00038 0.00009 0.00056
Au10 0.00018 0.00000 -0.00003
Au11 0.00027 -0.00031 -0.00118
Au12 -0.00139 -0.00386 -0.00099
Au13 -0.00019 0.00050 -0.00042
Au14 -0.00023 0.00007 0.00051
Au15 0.01375 0.06445 -0.10208
Au16 0.00297 -0.00028 -0.00085
Au17 0.00053 -0.00015 0.00065
Au18 -0.00004 -0.00012 0.00023
Au19 -0.00013 0.00013 0.00030
Au20 0.00260 -0.00021 0.00007
Cl1 -0.00030 -0.00041 -0.00248
Cl2 -0.00906 -0.02827 0.04637
Cl3 0.00023 0.00039 0.00203
Cl4 -0.00039 -0.00005 -0.00204
I1 0.00047 0.00100 -0.00062
I2 -0.00120 0.00093 0.00178
I3 -0.00031 -0.00004 0.00167
I4 0.00049 -0.00006 -0.00129
I5 -0.00102 0.00106 -0.00119
I6 0.00046 0.00072 0.00257
I7 0.00006 -0.00001 0.00154
I8 -0.00026 -0.00004 -0.00211
I9 0.00217 0.00066 0.00067
I10 -0.00009 -0.00016 0.00235
I11 0.00023 -0.00004 0.00128
I12 -0.00020 0.00044 -0.00247
I13 -0.01024 -0.03244 0.05552
I14 -0.00023 0.00028 -0.00248
I15 0.00279 0.00157 0.00381
I16 0.00017 -0.00058 0.00169

Au15 moved by -0.00392 -0.00186 -0.01436
Au1 0.00038 -0.00004 -0.00045
Au2 -0.00032 0.00000 -0.00015
Au3 0.00011 0.00003 -0.00014
Au4 0.00130 0.00334 0.00443
Au5 -0.00056 -0.00019 0.00020
Au6 -0.00044 0.00028 0.00007
Au7 0.00013 -0.00012 -0.00035
Au8 -0.00027 0.00017 0.00113
Au9 0.00072 -0.00025 -0.00001
Au10 0.00013 0.00001 -0.00027
Au11 -0.00025 -0.00073 0.00002
Au12 0.00167 0.00423 -0.00031
Au13 -0.00011 0.00043 -0.00061
Au14 -0.00053 0.00037 0.00012
Au15 -0.01297 -0.06371 0.10222
Au16 -0.00298 0.00141 -0.00018
Au17 0.00084 -0.00011 0.00005
Au18 -0.00008 -0.00010 -0.00007
Au19 -0.00031 -0.00003 0.00128
Au20 -0.00206 0.00104 0.00080
Cl1 -0.00035 -0.00046 -0.00129
Cl2 0.00782 0.02412 -0.04882
Cl3 0.00019 0.00042 0.00213
Cl4 -0.00065 -0.00055 -0.00266
I1 0.00016 -0.00070 -0.00123
I2 0.00066 -0.00079 0.00019
I3 -0.00012 -0.00024 0.00212
I4 0.00015 -0.00001 -0.00143
I5 0.00065 -0.00054 -0.00267
I6 0.00031 -0.00089 0.00146
I7 -0.00013 0.00005 0.00159
I8 -0.00009 -0.00024 -0.00177
I9 -0.00214 -0.00066 -0.00380
I10 -0.00027 -0.00054 0.00167
I11 0.00038 0.00043 0.00188
I12 -0.00034 -0.00001 -0.00177
I13 0.01194 0.03536 -0.05299
I14 -0.00027 0.00037 -0.00232
I15 -0.00242 -0.00009 -0.00046
I16 0.00011 -0.00110 0.00240

Au16 moved by 0.01500 -0.00001 -0.00002
Au1 0.00022 -0.00010 0.00006
Au2 -0.00016 0.00001 0.00018
Au3 0.00002 -0.00056 -0.00034
Au4 -0.00014 -0.00132 0.00020
Au5 -0.00059 -0.00015 0.00031
Au6 -0.00031 0.00026 0.00034
Au7 0.00064 0.00352 -0.00273
Au8 -0.00042 -0.00138 0.00064
Au9 0.00056 -0.00004 0.00027
Au10 0.00016 -0.00004 -0.00015
Au11 0.01249 -0.00454 -0.00062
Au12 0.00062 0.00164 -0.00038
Au13 -0.00020 0.00048 -0.00037
Au14 -0.00041 0.00020 0.00028
Au15 0.01435 -0.00392 -0.00021
Au16 -0.04198 -0.01401 -0.02649
Au17 0.00062 -0.00013 0.00029
Au18 -0.00007 -0.00013 0.00011
Au19 0.00058 0.00461 -0.00144
Au20 0.00083 0.00179 0.00064
Cl1 -0.00034 -0.00048 -0.00188
Cl2 0.00047 -0.00361 0.00079
Cl3 0.00037 0.00035 0.00180
Cl4 -0.00018 0.00051 -0.00270
I1 -0.00009 0.00003 -0.00116
I2 -0.00063 0.00002 0.00063
I3 -0.00024 -0.00011 0.00192
I4 0.00030 0.00000 -0.00132
I5 0.00308 0.00809 0.01389
I6 0.00066 0.00051 0.00160
I7 -0.00005 -0.00003 0.00160
I8 -0.00007 -0.00006 -0.00175
I9 0.00256 0.00127 -0.00523
I10 0.00067 -0.00308 0.00492
I11 0.00012 0.00015 0.00153
I12 -0.00019 0.00012 -0.00244
I13 0.00312 0.00169 -0.00141
I14 -0.00033 0.00031 -0.00245
I15 0.00368 0.00890 0.01876
I16 0.00025 -0.00075 0.00230

Au16 moved by -0.01500 0.00001 0.00002
Au1 0.00022 -0.00006 -0.00032
Au2 -0.00016 -0.00003 0.00018
Au3 -0.00022 -0.00052 -0.00050
Au4 0.00021 0.00140 0.00029
Au5 -0.00057 -0.00018 0.00032
Au6 -0.00029 0.00033 0.00024
Au7 -0.00065 -0.00429 0.00154
Au8 0.00000 0.00118 0.00083
Au9 0.00054 -0.00012 0.00027
Au10 0.00016 0.00005 -0.00016
Au11 -0.01377 0.00398 -0.00054
Au12 -0.00026 -0.00106 -0.00079
Au13 -0.00010 0.00046 -0.00066
Au14 -0.00035 0.00024 0.00034
Au15 -0.01217 0.00443 -0.00026
Au16 0.04202 0.01522 0.02551
Au17 0.00075 -0.00013 0.00040
Au18 -0.00006 -0.00010 0.00005
Au19 -0.00101 -0.00458 0.00297
Au20 -0.00035 -0.00095 0.00027
Cl1 -0.00031 -0.00040 -0.00188
Cl2 -0.00087 0.00140 -0.00480
Cl3 0.00005 0.00046 0.00236
Cl4 -0.00086 -0.00111 -0.00200
I1 0.00073 0.00027 -0.00070
I2 0.00009 0.00013 0.00133
I3 -0.00020 -0.00016 0.00187
I4 0.00033 -0.00007 -0.00140
I5 -0.00363 -0.00756 -0.01781
I6 0.00012 -0.00068 0.00244
I7 -0.00002 0.00007 0.00152
I8 -0.00028 -0.00023 -0.00213
I9 -0.00261 -0.00131 0.00215
I10 -0.00102 0.00243 -0.00095
I11 0.00048 0.00023 0.00164
I12 -0.00036 0.00031 -0.00180
I13 -0.00232 -0.00101 0.00613
I14 -0.00018 0.00034 -0.00236
I15 -0.00309 -0.00748 -0.01541
I16 0.00001 -0.00091 0.00180

Au16 moved by 0.00004 0.01500 0.00000
Au1 0.00020 -0.00012 0.00000
Au2 -0.00014 -0.00002 0.00020
Au3 -0.00016 -0.00034 -0.00065
Au4 -0.00118 0.00021 0.00059
Au5 -0.00061 -0.00016 0.00039
Au6 -0.00030 0.00028 0.00037
Au7 0.00439 0.01160 -0.00691
Au8 -0.00157 0.00039 0.00074
Au9 0.00054 -0.00010 0.00036
Au10 0.00018 0.00001 0.00012
Au11 -0.00404 0.00097 -0.00050
Au12 0.00150 0.00026 -0.00045
Au13 -0.00020 0.00045 -0.00042
Au14 -0.00036 0.00023 0.00057
Au15 -0.00389 0.00195 -0.00009
Au16 -0.01491 -0.08524 -0.08317
Au17 0.00073 -0.00017 0.00051
Au18 -0.00007 -0.00016 0.00015
Au19 0.00386 0.01241 -0.00585
Au20 0.00154 0.00042 0.00060
Cl1 -0.00035 -0.00044 -0.00190
Cl2 -0.00129 0.00008 -0.00422
Cl3 0.00022 0.00040 0.00187
Cl4 0.00030 0.00139 -0.00395
I1 0.00017 -0.00015 -0.00103
I2 -0.00041 -0.00027 0.00083
I3 -0.00020 -0.00015 0.00209
I4 0.00035 -0.00001 -0.00121
I5 0.00811 0.03003 0.05152
I6 0.00104 0.00116 0.00029
I7 -0.00004 0.00004 0.00153
I8 -0.00019 -0.00019 -0.00222
I9 -0.00023 -0.00075 -0.00163
I10 -0.00133 0.00065 -0.00009
I11 0.00029 -0.00003 0.00140
I12 -0.00032 0.00023 -0.00231
I13 0.00007 -0.00049 0.00238
I14 -0.00027 0.00017 -0.00252
I15 0.00848 0.02633 0.05085
I16 0.00011 -0.00087 0.00177

Au16 moved by -0.00004 -0.01500 0.00000
Au1 0.00025 -0.00004 -0.00025
Au2 -0.00017 0.00000 0.00015
Au3 -0.00004 -0.00074 -0.00020
Au4 0.00126 -0.00018 -0.00011
Au5 -0.00055 -0.00017 0.00024
Au6 -0.00029 0.00031 0.00021
Au7 -0.00400 -0.01141 0.00556
Au8 0.00114 -0.00054 0.00075
Au9 0.00057 -0.00006 0.00018
Au10 0.00014 0.00000 -0.00043
Au11 0.00394 -0.00200 -0.00066
Au12 -0.00117 0.00031 -0.00072
Au13 -0.00010 0.00048 -0.00061
Au14 -0.00040 0.00021 0.00006
Au15 0.00492 -0.00096 -0.00037
Au16 0.01496 0.08645 0.08194
Au17 0.00064 -0.00009 0.00018
Au18 -0.00005 -0.00007 0.00001
Au19 -0.00475 -0.01351 0.00753
Au20 -0.00103 0.00044 0.00030
Cl1 -0.00031 -0.00044 -0.00186
Cl2 0.00090 -0.00223 0.00019
Cl3 0.00021 0.00041 0.00230
Cl4 -0.00137 -0.00208 -0.00071
I1 0.00046 0.00044 -0.00084
I2 -0.00013 0.00043 0.00113
I3 -0.00024 -0.00012 0.00171
I4 0.00028 -0.00006 -0.00151
I5 -0.00809 -0.02893 -0.05330
I6 -0.00025 -0.00127 0.00370
I7 -0.00003 0.00000 0.00160
I8 -0.00015 -0.00010 -0.00166
I9 0.00024 0.00074 -0.00153
I10 0.00096 -0.00137 0.00409
I11 0.00032 0.00041 0.00178
I12 -0.00022 0.00020 -0.00194
I13 0.00066 0.00114 0.00243
I14 -0.00023 0.00048 -0.00230
I15 -0.00843 -0.02530 -0.04941
I16 0.00016 -0.00080 0.00233

Au16 moved by 0.00392 0.00186 0.01436
Au1 0.00012 -0.00001 0.00023
Au2 -0.00013 -0.00002 0.00025
Au3 -0.00015 -0.00030 -0.00078
Au4 -0.00023 -0.00011 -0.00003
Au5 -0.00075 -0.00022 0.00053
Au6 -0.00008 0.00010 0.00061
Au7 0.00278 0.00803 -0.00403
Au8 -0.00048 -0.00007 0.00045
Au9 0.00033 -0.00018 0.00052
Au10 0.00022 -0.00001 0.00019
Au11 0.00291 -0.00154 -0.00084
Au12 0.00056 0.00077 -0.00095
Au13 -0.00032 0.00059 -0.00022
Au14 -0.00032 0.00018 0.00062
Au15 0.00311 -0.00027 -0.00050
Au16 -0.03787 -0.09302 -0.13666
Au17 0.00064 -0.00015 0.00056
Au18 0.00010 -0.00026 0.00041
Au19 0.00279 0.00953 -0.00289
Au20 0.00077 0.00092 0.00005
Cl1 -0.00031 -0.00043 -0.00199
Cl2 0.00068 -0.00284 -0.00036
Cl3 0.00033 0.00034 0.00166
Cl4 -0.00041 -0.00056 -0.00259
I1 0.00003 -0.00019 -0.00084
I2 -0.00061 -0.00022 0.00102
I3 -0.00029 -0.00044 0.00162
I4 0.00025 -0.00024 -0.00159
I5 0.01349 0.04507 0.07290
I6 0.00050 -0.00034 0.00183
I7 -0.00004 0.00005 0.00151
I8 -0.00002 -0.00023 -0.00203
I9 -0.00112 -0.00029 -0.00147
I10 0.00102 -0.00246 0.00382
I11 0.00026 0.00032 0.00053
I12 -0.00039 0.00018 -0.00235
I13 -0.00079 0.00001 0.00257
I14 -0.00033 0.00036 -0.00329
I15 0.01346 0.03887 0.06960
I16 0.00029 -0.00091 0.00194

Au16 moved by -0.00392 -0.00186 -0.01436
Au1 0.00033 -0.00015 -0.00048
Au2 -0.00018 0.00001 0.00010
Au3 -0.00005 -0.00078 -0.00007
Au4 0.00030 0.00020 0.00051
Au5 -0.00040 -0.00011 0.00010
Au6 -0.00051 0.00049 -0.00003
Au7 -0.00279 -0.00884 0.00280
Au8 0.00006 -0.00015 0.00103
Au9 0.00077 0.00003 0.00002
Au10 0.00009 0.00002 -0.00050
Au11 -0.00297 0.00053 -0.00028
Au12 -0.00025 -0.00020 -0.00023
Au13 0.00002 0.00035 -0.00081
Au14 -0.00044 0.00025 0.00000
Au15 -0.00216 0.00124 0.00002
Au16 0.03800 0.09395 0.13555
Au17 0.00073 -0.00010 0.00014
Au18 -0.00023 0.00003 -0.00025
Au19 -0.00323 -0.00945 0.00448
Au20 -0.00025 -0.00007 0.00085
Cl1 -0.00035 -0.00045 -0.00177
Cl2 -0.00107 0.00066 -0.00369
Cl3 0.00010 0.00048 0.00251
Cl4 -0.00064 -0.00004 -0.00209
I1 0.00061 0.00048 -0.00102
I2 0.00007 0.00037 0.00093
I3 -0.00015 0.00017 0.00218
I4 0.00038 0.00016 -0.00112
I5 -0.01301 -0.04110 -0.07245
I6 0.00027 0.00018 0.00219
I7 -0.00003 -0.00002 0.00162
I8 -0.00033 -0.00005 -0.00185
I9 0.00111 0.00029 -0.00170
I10 -0.00140 0.00180 0.00020
I11 0.00035 0.00007 0.00264
I12 -0.00016 0.00025 -0.00189
I13 0.00156 0.00065 0.00223
I14 -0.00018 0.00029 -0.00153
I15 -0.01396 -0.04066 -0.07051
I16 -0.00003 -0.00076 0.00216

Au17 moved by 0.01500 -0.00001 -0.00002
Au1 0.00050 0.00129 -0.00034
Au2 0.00009 0.00006 0.00043
Au3 -0.00008 -0.00051 -0.00064
Au4 0.00002 -0.00002 0.00012
Au5 -0.00060 -0.00147 0.00017
Au6 0.00122 0.00445 0.00015
Au7 -0.00003 -0.00041 -0.00063
Au8 -0.00021 -0.00014 0.00054
Au9 0.00063 -0.00151 0.00011
Au10 0.01071 -0.00347 0.00639
Au11 0.00000 -0.00050 -0.00076
Au12 0.00014 0.00026 -0.00070
Au13 0.00032 0.00179 -0.00057
Au14 0.01114 -0.00394 0.00679
Au15 0.00040 0.00054 -0.00039
Au16 -0.00005 0.00060 -0.00057
Au17 -0.08290 0.01681 0.08166
Au18 0.00143 0.00371 0.00005
Au19 -0.00026 0.00005 0.00078
Au20 0.00024 0.00040 0.00033
Cl1 -0.00079 -0.00020 -0.00183
Cl2 -0.00017 -0.00099 -0.00175
Cl3 0.00161 -0.00031 0.00353
Cl4 -0.00051 -0.00027 -0.00231
I1 0.00033 0.00016 -0.00076
I2 -0.00029 0.00012 0.00114
I3 0.00071 0.00093 0.00408
I4 0.00131 0.00107 0.00076
I5 -0.00020 0.00023 -0.00211
I6 0.00042 -0.00007 0.00200
I7 -0.00035 0.00014 0.00173
I8 0.02638 -0.01024 -0.05072
I9 -0.00028 0.00004 -0.00141
I10 -0.00023 -0.00032 0.00232
I11 -0.00042 0.00039 0.00161
I12 0.00094 -0.00048 -0.00051
I13 0.00028 0.00034 0.00254
I14 -0.00099 0.00069 -0.00246
I15 0.00023 0.00073 0.00154
I16 0.02933 -0.00995 -0.05031

Au17 moved by -0.01500 0.00001 0.00002
Au1 -0.00011 -0.00145 0.00010
Au2 -0.00040 -0.00007 -0.00007
Au3 -0.00012 -0.00057 -0.00020
Au4 0.00006 0.00011 0.00038
Au5 -0.00055 0.00115 0.00045
Au6 -0.00180 -0.00371 0.00044
Au7 0.00004 -0.00042 -0.00060
Au8 -0.00022 -0.00007 0.00093
Au9 0.00045 0.00135 0.00045
Au10 -0.01141 0.00385 -0.00683
Au11 0.00005 -0.00055 -0.00039
Au12 0.00019 0.00029 -0.00049
Au13 -0.00057 -0.00085 -0.00048
Au14 -0.01089 0.00400 -0.00604
Au15 0.00047 0.00047 -0.00007
Au16 0.00008 0.00052 -0.00049
Au17 0.08424 -0.01712 -0.08086
Au18 -0.00157 -0.00410 0.00010
Au19 -0.00019 0.00005 0.00080
Au20 0.00026 0.00046 0.00058
Cl1 0.00014 -0.00068 -0.00195
Cl2 -0.00024 -0.00119 -0.00229
Cl3 -0.00127 0.00115 0.00061
Cl4 -0.00053 -0.00034 -0.00238
I1 0.00031 0.00013 -0.00110
I2 -0.00025 0.00003 0.00081
I3 -0.00112 -0.00121 -0.00029
I4 -0.00070 -0.00114 -0.00347
I5 -0.00015 0.00028 -0.00175
I6 0.00035 -0.00010 0.00203
I7 0.00027 -0.00010 0.00141
I8 -0.02727 0.01042 0.04881
I9 0.00027 -0.00005 -0.00175
I10 -0.00014 -0.00039 0.00168
I11 0.00104 -0.00003 0.00157
I12 -0.00141 0.00089 -0.00369
I13 0.00049 0.00032 0.00225
I14 0.00048 -0.00002 -0.00237
I15 0.00018 0.00078 0.00181
I16 -0.02845 0.00788 0.05235

Au17 moved by 0.00004 0.01500 0.00000
Au1 0.00158 -0.00025 -0.00021
Au2 -0.00007 0.00012 0.00024
Au3 -0.00013 -0.00051 -0.00011
Au4 0.00005 0.00002 0.00022
Au5 -0.00189 0.00021 0.00041
Au6 0.00411 0.01393 0.00028
Au7 0.00002 -0.00042 -0.00058
Au8 -0.00020 -0.00010 0.00067
Au9 -0.00083 0.00058 0.00042
Au10 -0.00401 0.00053 -0.00242
Au11 -0.00002 -0.00054 -0.00061
Au12 0.00019 0.00027 -0.00048
Au13 0.00118 0.00026 -0.00060
Au14 -0.00398 0.00081 -0.00183
Au15 0.00042 0.00046 -0.00024
Au16 0.00001 0.00052 -0.00055
Au17 0.01738 -0.04160 -0.02796
Au18 0.00353 0.01103 0.00003
Au19 -0.00021 0.00005 0.00083
Au20 0.00027 0.00040 0.00057
Cl1 -0.00023 -0.00071 -0.00226
Cl2 -0.00020 -0.00099 -0.00191
Cl3 -0.00054 0.00076 0.00179
Cl4 -0.00051 -0.00032 -0.00234
I1 0.00042 0.00023 -0.00132
I2 -0.00017 0.00013 0.00061
I3 0.00228 0.00060 0.00477
I4 0.00311 0.00081 0.00158
I5 -0.00018 0.00023 -0.00187
I6 0.00041 -0.00012 0.00202
I7 0.00004 -0.00040 0.00133
I8 -0.00984 0.00426 0.01628
I9 -0.00004 -0.00014 -0.00161
I10 -0.00024 -0.00022 0.00223
I11 -0.00121 0.00293 -0.00205
I12 -0.00094 0.00051 -0.00249
I13 0.00042 0.00028 0.00223
I14 -0.00124 0.00262 -0.00571
I15 0.00020 0.00074 0.00174
I16 -0.00894 0.00302 0.01890

Au17 moved by -0.00004 -0.01500 0.00000
Au1 -0.00114 0.00011 -0.00004
Au2 -0.00025 -0.00013 0.00011
Au3 -0.00008 -0.00057 -0.00074
Au4 0.00003 0.00006 0.00029
Au5 0.00076 -0.00055 0.00022
Au6 -0.00423 -0.01203 0.00031
Au7 -0.00002 -0.00041 -0.00066
Au8 -0.00023 -0.00010 0.00080
Au9 0.00190 -0.00071 0.00014
Au10 0.00426 -0.00054 0.00215
Au11 0.00006 -0.00051 -0.00054
Au12 0.00014 0.00029 -0.00070
Au13 -0.00148 0.00066 -0.00043
Au14 0.00328 -0.00035 0.00240
Au15 0.00044 0.00055 -0.00022
Au16 0.00002 0.00060 -0.00051
Au17 -0.01596 0.04119 0.02857
Au18 -0.00411 -0.01247 0.00013
Au19 -0.00025 0.00005 0.00075
Au20 0.00023 0.00046 0.00034
Cl1 -0.00042 -0.00016 -0.00151
Cl2 -0.00020 -0.00119 -0.00213
Cl3 0.00097 0.00006 0.00239
Cl4 -0.00053 -0.00028 -0.00235
I1 0.00021 0.00006 -0.00053
I2 -0.00037 0.00002 0.00133
I3 -0.00275 -0.00087 -0.00102
I4 -0.00244 -0.00089 -0.00426
I5 -0.00018 0.00028 -0.00197
I6 0.00036 -0.00005 0.00201
I7 -0.00011 0.00043 0.00180
I8 0.00937 -0.00470 -0.02008
I9 0.00003 0.00013 -0.00155
I10 -0.00013 -0.00048 0.00178
I11 0.00180 -0.00251 0.00514
I12 0.00039 -0.00008 -0.00176
I13 0.00035 0.00039 0.00256
I14 0.00076 -0.00201 0.00096
I15 0.00022 0.00076 0.00161
I16 0.00928 -0.00448 -0.01478

Au17 moved by 0.00392 0.00186 0.01436
Au1 0.00025 0.00020 -0.00052
Au2 -0.00035 -0.00002 -0.00014
Au3 -0.00017 -0.00059 -0.00010
Au4 0.00005 0.00011 0.00039
Au5 -0.00089 -0.00029 -0.00012
Au6 0.00074 0.00306 0.00003
Au7 -0.00008 -0.00049 -0.00049
Au8 -0.00023 -0.00004 0.00088
Au9 0.00018 -0.00017 -0.00025
Au10 -0.00358 0.00112 -0.00061
Au11 0.00011 -0.00075 -0.00033
Au12 0.00034 0.00038 -0.00035
Au13 -0.00023 0.00076 -0.00080
Au14 -0.00400 0.00136 -0.00038
Au15 0.00055 0.00028 0.00002
Au16 -0.00005 0.00072 -0.00034
Au17 0.05855 -0.02813 -0.09724
Au18 0.00090 0.00238 -0.00013
Au19 -0.00032 0.00000 0.00091
Au20 0.00052 0.00053 0.00075
Cl1 -0.00008 -0.00070 -0.00165
Cl2 -0.00022 -0.00105 -0.00221
Cl3 0.00120 0.00021 0.00245
Cl4 -0.00049 -0.00034 -0.00243
I1 0.00032 0.00001 -0.00107
I2 -0.00027 -0.00005 0.00082
I3 0.00181 0.00133 0.00423
I4 0.00238 0.00142 0.00074
I5 0.00008 0.00016 -0.00229
I6 0.00038 -0.00012 0.00195
I7 0.00009 -0.00017 0.00175
I8 -0.02959 0.01088 0.04505
I9 -0.00026 -0.00002 -0.00255
I10 -0.00010 -0.00014 0.00198
I11 0.00053 -0.00121 0.00226
I12 0.00052 0.00010 -0.00165
I13 0.00015 0.00043 0.00168
I14 -0.00009 -0.00096 -0.00177
I15 0.00049 0.00068 0.00134
I16 -0.02914 0.00911 0.05020

Au17 moved by -0.00392 -0.00186 -0.01436
Au1 0.00021 -0.00036 0.00027
Au2 0.00004 0.00000 0.00050
Au3 -0.00003 -0.00049 -0.00075
Au4 0.00002 -0.00003 0.00012
Au5 -0.00026 -0.00001 0.00075
Au6 -0.00133 -0.00242 0.00053
Au7 0.00009 -0.00035 -0.00075
Au8 -0.00020 -0.00017 0.00058
Au9 0.00091 -0.00001 0.00080
Au10 0.00401 -0.00116 0.00041
Au11 -0.00007 -0.00029 -0.00082
Au12 -0.00001 0.00017 -0.00084
Au13 -0.00009 0.00018 -0.00024
Au14 0.00313 -0.00088 0.00090
Au15 0.00032 0.00073 -0.00048
Au16 0.00008 0.00040 -0.00072
Au17 -0.05726 0.02779 0.09798
Au18 -0.00104 -0.00267 0.00031
Au19 -0.00013 0.00010 0.00067
Au20 -0.00001 0.00033 0.00017
Cl1 -0.00058 -0.00018 -0.00212
Cl2 -0.00018 -0.00113 -0.00183
Cl3 -0.00077 0.00060 0.00172
Cl4 -0.00054 -0.00026 -0.00226
I1 0.00031 0.00028 -0.00079
I2 -0.00027 0.00020 0.00113
I3 -0.00228 -0.00164 -0.00044
I4 -0.00172 -0.00147 -0.00346
I5 -0.00044 0.00035 -0.00155
I6 0.00039 -0.00005 0.00208
I7 -0.00016 0.00020 0.00139
I8 0.02728 -0.01056 -0.04709
I9 0.00025 0.00001 -0.00061
I10 -0.00027 -0.00056 0.00203
I11 0.00008 0.00160 0.00091
I12 -0.00105 0.00033 -0.00259
I13 0.00062 0.00023 0.00312
I14 -0.00042 0.00160 -0.00305
I15 -0.00008 0.00082 0.00201
I16 0.03144 -0.01128 -0.04796

Au18 moved by 0.01500 -0.00001 -0.00002
Au1 0.01793 -0.00587 -0.00685
Au2 0.00006 0.00116 0.00040
Au3 -0.00016 -0.00050 -0.00039
Au4 0.00003 0.00007 0.00031
Au5 0.01288 -0.00454 -0.00615
Au6 -0.00032 -0.00108 0.00041
Au7 0.00000 -0.00044 -0.00035
Au8 -0.00019 -0.00009 0.00091
Au9 0.00190 0.00405 0.00022
Au10 0.00024 -0.00135 0.00001
Au11 0.00004 -0.00058 -0.00034
Au12 0.00016 0.00028 -0.00057
Au13 0.00010 0.00044 -0.00078
Au14 -0.00036 0.00153 0.00055
Au15 0.00040 0.00051 -0.00020
Au16 0.00001 0.00055 -0.00036
Au17 0.00219 0.00375 0.00045
Au18 -0.08698 0.01909 -0.08037
Au19 -0.00022 0.00003 0.00095
Au20 0.00019 0.00044 0.00052
Cl1 0.00062 0.00046 -0.00384
Cl2 -0.00019 -0.00109 -0.00195
Cl3 -0.00027 0.00067 0.00202
Cl4 -0.00055 -0.00031 -0.00254
I1 0.00036 0.00014 -0.00091
I2 -0.00017 0.00004 0.00115
I3 0.02443 -0.00915 0.05095
I4 0.00005 0.00012 -0.00153
I5 -0.00019 0.00034 -0.00235
I6 0.00028 -0.00006 0.00190
I7 0.00151 -0.00082 -0.00006
I8 -0.00089 0.00018 -0.00183
I9 -0.00017 0.00004 -0.00155
I10 -0.00021 -0.00029 0.00167
I11 -0.00056 0.00060 0.00166
I12 0.00133 -0.00057 -0.00423
I13 0.00043 0.00032 0.00236
I14 0.02487 -0.00913 0.04924
I15 0.00021 0.00079 0.00153
I16 0.00120 0.00026 -0.00011

Au18 moved by -0.01500 0.00001 0.00002
Au1 -0.01907 0.00630 0.00668
Au2 -0.00043 -0.00117 -0.00006
Au3 -0.00004 -0.00057 -0.00046
Au4 0.00005 0.00002 0.00019
Au5 -0.01286 0.00380 0.00669
Au6 -0.00027 0.00167 0.00018
Au7 0.00001 -0.00039 -0.00089
Au8 -0.00023 -0.00011 0.00056
Au9 -0.00082 -0.00438 0.00034
Au10 0.00007 0.00135 -0.00033
Au11 0.00000 -0.00046 -0.00081
Au12 0.00017 0.00028 -0.00061
Au13 -0.00040 0.00049 -0.00025
Au14 -0.00034 -0.00109 0.00008
Au15 0.00047 0.00049 -0.00026
Au16 0.00002 0.00057 -0.00071
Au17 -0.00080 -0.00385 0.00024
Au18 0.08732 -0.01945 0.08047
Au19 -0.00024 0.00007 0.00063
Au20 0.00030 0.00041 0.00039
Cl1 -0.00125 -0.00135 0.00008
Cl2 -0.00022 -0.00109 -0.00209
Cl3 0.00070 0.00014 0.00216
Cl4 -0.00049 -0.00030 -0.00216
I1 0.00027 0.00016 -0.00095
I2 -0.00036 0.00010 0.00079
I3 -0.02528 0.00925 -0.04897
I4 0.00057 -0.00019 -0.00120
I5 -0.00018 0.00017 -0.00150
I6 0.00049 -0.00012 0.00216
I7 -0.00151 0.00083 0.00314
I8 0.00054 -0.00048 -0.00208
I9 0.00015 -0.00005 -0.00161
I10 -0.00015 -0.00041 0.00233
I11 0.00116 -0.00018 0.00152
I12 -0.00194 0.00101 0.00005
I13 0.00034 0.00034 0.00242
I14 -0.02500 0.00938 -0.05220
I15 0.00021 0.00071 0.00183
I16 -0.00096 -0.00193 0.00420

Au18 moved by 0.00004 0.01500 0.00000
Au1 -0.00633 0.00122 0.00220
Au2 0.00108 -0.00018 0.00015
Au3 -0.00010 -0.00056 -0.00042
Au4 0.00003 0.00003 0.00024
Au5 -0.00520 0.00063 0.00253
Au6 -0.00165 0.00082 0.00011
Au7 0.00005 -0.00040 -0.00055
Au8 -0.00023 -0.00019 0.00064
Au9 0.00423 0.01154 -0.00006
Au10 -0.00116 0.00060 -0.00028
Au11 0.00007 -0.00051 -0.00054
Au12 0.00018 0.00027 -0.00060
Au13 -0.00012 0.00057 -0.00057
Au14 0.00092 -0.00002 0.00034
Au15 0.00041 0.00049 -0.00023
Au16 0.00000 0.00052 -0.00067
Au17 0.00484 0.01223 0.00039
Au18 0.01894 -0.04214 0.02925
Au19 -0.00024 -0.00002 0.00064
Au20 0.00023 0.00043 0.00042
Cl1 0.00195 0.00022 -0.00451
Cl2 -0.00020 -0.00106 -0.00204
Cl3 0.00035 0.00009 0.00242
Cl4 -0.00046 -0.00013 -0.00208
I1 0.00037 0.00012 -0.00095
I2 -0.00031 0.00006 0.00087
I3 -0.00904 0.00400 -0.01630
I4 0.00045 -0.00040 -0.00105
I5 -0.00023 0.00042 -0.00220
I6 0.00042 -0.00014 0.00207
I7 -0.00075 0.00029 0.00201
I8 -0.00136 0.00232 0.00151
I9 0.00007 -0.00015 -0.00145
I10 -0.00024 -0.00017 0.00175
I11 -0.00085 0.00306 0.00568
I12 -0.00098 0.00046 -0.00162
I13 0.00044 0.00032 0.00236
I14 -0.00873 0.00454 -0.02074
I15 0.00033 0.00086 0.00205
I16 0.00281 -0.00005 -0.00079

Au18 moved by -0.00004 -0.01500 0.00000
Au1 0.00669 -0.00141 -0.00251
Au2 -0.00141 0.00018 0.00020
Au3 -0.00010 -0.00051 -0.00043
Au4 0.00005 0.00005 0.00026
Au5 0.00412 -0.00094 -0.00185
Au6 0.00108 -0.00026 0.00048
Au7 -0.00004 -0.00043 -0.00069
Au8 -0.00020 -0.00002 0.00083
Au9 -0.00360 -0.01294 0.00065
Au10 0.00145 -0.00057 -0.00003
Au11 -0.00003 -0.00053 -0.00061
Au12 0.00016 0.00029 -0.00058
Au13 -0.00018 0.00036 -0.00046
Au14 -0.00168 0.00045 0.00028
Au15 0.00045 0.00051 -0.00022
Au16 0.00003 0.00060 -0.00039
Au17 -0.00301 -0.01127 0.00030
Au18 -0.01901 0.04196 -0.02912
Au19 -0.00021 0.00012 0.00094
Au20 0.00026 0.00043 0.00049
Cl1 -0.00264 -0.00110 0.00078
Cl2 -0.00021 -0.00112 -0.00200
Cl3 0.00008 0.00073 0.00175
Cl4 -0.00058 -0.00047 -0.00261
I1 0.00026 0.00018 -0.00090
I2 -0.00023 0.00009 0.00107
I3 0.00851 -0.00446 0.02008
I4 0.00017 0.00033 -0.00168
I5 -0.00014 0.00009 -0.00165
I6 0.00035 -0.00003 0.00198
I7 0.00068 -0.00026 0.00112
I8 0.00098 -0.00257 -0.00533
I9 -0.00009 0.00014 -0.00171
I10 -0.00012 -0.00052 0.00225
I11 0.00147 -0.00271 -0.00260
I12 0.00045 -0.00003 -0.00263
I13 0.00033 0.00034 0.00241
I14 0.00829 -0.00370 0.01594
I15 0.00009 0.00063 0.00130
I16 -0.00250 -0.00164 0.00485

Au18 moved by 0.00392 0.00186 0.01436
Au1 0.01073 -0.00358 -0.00485
Au2 0.00021 0.00031 -0.00003
Au3 -0.00010 -0.00064 -0.00026
Au4 -0.00001 0.00033 0.00057
Au5 0.00860 -0.00327 -0.00349
Au6 -0.00034 -0.00012 -0.00020
Au7 -0.00012 -0.00060 -0.00016
Au8 -0.00017 -0.00001 0.00102
Au9 0.00139 0.00239 -0.00025
Au10 0.00024 -0.00046 -0.00058
Au11 -0.00013 -0.00072 -0.00013
Au12 0.00019 0.00028 -0.00052
Au13 0.00020 0.00052 -0.00100
Au14 -0.00007 0.00057 0.00011
Au15 0.00042 0.00042 -0.00006
Au16 0.00004 0.00062 -0.00019
Au17 0.00155 0.00233 0.00016
Au18 -0.09767 0.02794 -0.13934
Au19 -0.00029 0.00002 0.00105
Au20 0.00015 0.00073 0.00080
Cl1 -0.00093 -0.00086 -0.00146
Cl2 -0.00027 -0.00118 -0.00241
Cl3 -0.00026 0.00069 0.00235
Cl4 -0.00055 -0.00033 -0.00266
I1 0.00034 0.00026 -0.00103
I2 -0.00057 0.00009 0.00077
I3 0.03794 -0.01383 0.07290
I4 -0.00003 0.00013 -0.00118
I5 -0.00030 0.00010 -0.00223
I6 0.00047 -0.00012 0.00125
I7 -0.00025 -0.00014 0.00132
I8 -0.00104 0.00190 -0.00042
I9 0.00000 -0.00010 -0.00259
I10 -0.00028 -0.00041 0.00174
I11 -0.00052 0.00256 0.00336
I12 -0.00045 0.00010 -0.00242
I13 0.00040 0.00039 0.00228
I14 0.04205 -0.01568 0.07378
I15 0.00021 0.00091 0.00160
I16 -0.00077 -0.00153 0.00238

Au18 moved by -0.00392 -0.00186 -0.01436
Au1 -0.01028 0.00344 0.00461
Au2 -0.00052 -0.00033 0.00037
Au3 -0.00010 -0.00043 -0.00059
Au4 0.00009 -0.00024 -0.00006
Au5 -0.00972 0.00292 0.00412
Au6 -0.00024 0.00073 0.00080
Au7 0.00013 -0.00023 -0.00108
Au8 -0.00025 -0.00019 0.00045
Au9 -0.00031 -0.00263 0.00083
Au10 0.00007 0.00044 0.00027
Au11 0.00017 -0.00032 -0.00102
Au12 0.00014 0.00027 -0.00066
Au13 -0.00049 0.00042 -0.00003
Au14 -0.00071 -0.00013 0.00052
Au15 0.00045 0.00059 -0.00040
Au16 -0.00001 0.00051 -0.00087
Au17 -0.00016 -0.00249 0.00051
Au18 0.09745 -0.02812 0.13934
Au19 -0.00016 0.00008 0.00053
Au20 0.00035 0.00013 0.00011
Cl1 0.00029 -0.00002 -0.00233
Cl2 -0.00014 -0.00100 -0.00163
Cl3 0.00069 0.00013 0.00182
Cl4 -0.00049 -0.00028 -0.00204
I1 0.00030 0.00004 -0.00083
I2 0.00004 0.00005 0.00118
I3 -0.04153 0.01494 -0.07350
I4 0.00066 -0.00020 -0.00155
I5 -0.00007 0.00041 -0.00162
I6 0.00030 -0.00006 0.00280
I7 0.00019 0.00018 0.00180
I8 0.00068 -0.00215 -0.00347
I9 -0.00002 0.00009 -0.00057
I10 -0.00009 -0.00028 0.00227
I11 0.00114 -0.00221 -0.00020
I12 -0.00009 0.00033 -0.00181
I13 0.00037 0.00028 0.00249
I14 -0.03935 0.01489 -0.07406
I15 0.00021 0.00058 0.00176
I16 0.00104 -0.00014 0.00173

Au19 moved by 0.01500 -0.00001 -0.00002
Au1 0.00021 -0.00012 -0.00002
Au2 -0.00019 -0.00001 0.00015
Au3 0.00029 0.00056 -0.00057
Au4 0.01324 -0.00430 0.00046
Au5 -0.00058 -0.00017 0.00031
Au6 -0.00031 0.00035 0.00020
Au7 -0.00019 -0.00163 -0.00053
Au8 0.00108 0.00704 0.00334
Au9 0.00053 -0.00005 0.00023
Au10 0.00014 0.00001 -0.00038
Au11 -0.00012 -0.00187 -0.00052
Au12 0.00030 0.00020 -0.00063
Au13 -0.00011 0.00045 -0.00059
Au14 -0.00043 0.00021 0.00032
Au15 0.00093 0.00202 -0.00047
Au16 0.00080 0.00488 0.00181
Au17 0.00065 -0.00011 0.00025
Au18 -0.00005 -0.00013 0.00001
Au19 -0.04547 -0.02028 0.02835
Au20 0.01135 -0.00311 0.00060
Cl1 -0.00033 -0.00047 -0.00185
Cl2 0.00204 -0.00005 0.00149
Cl3 0.00022 0.00040 0.00220
Cl4 0.00590 0.00805 -0.01896
I1 -0.00004 0.00017 -0.00076
I2 0.00228 0.00128 0.00437
I3 -0.00022 -0.00011 0.00186
I4 0.00025 -0.00004 -0.00131
I5 0.00008 0.00100 -0.00144
I6 0.00133 -0.00294 -0.00110
I7 0.00005 0.00006 0.00152
I8 -0.00009 -0.00024 -0.00153
I9 0.00097 -0.00228 -0.00461
I10 0.00009 0.00051 0.00260
I11 0.00029 0.00011 0.00174
I12 -0.00014 0.00030 -0.00237
I13 0.00005 0.00030 0.00269
I14 -0.00028 0.00037 -0.00244
I15 0.00535 0.01048 -0.01651
I16 0.00013 -0.00083 0.00209

Au19 moved by -0.01500 0.00001 0.00002
Au1 0.00024 -0.00004 -0.00023
Au2 -0.00012 -0.00001 0.00021
Au3 -0.00052 -0.00166 -0.00027
Au4 -0.01188 0.00393 0.00005
Au5 -0.00057 -0.00015 0.00031
Au6 -0.00028 0.00024 0.00038
Au7 0.00018 0.00079 -0.00070
Au8 -0.00146 -0.00729 -0.00179
Au9 0.00056 -0.00011 0.00032
Au10 0.00017 -0.00001 0.00007
Au11 0.00017 0.00084 -0.00064
Au12 0.00003 0.00036 -0.00055
Au13 -0.00019 0.00049 -0.00044
Au14 -0.00033 0.00023 0.00030
Au15 -0.00003 -0.00098 -0.00001
Au16 -0.00079 -0.00371 -0.00292
Au17 0.00072 -0.00015 0.00044
Au18 -0.00007 -0.00010 0.00014
Au19 0.04497 0.02051 -0.02683
Au20 -0.01208 0.00441 0.00029
Cl1 -0.00032 -0.00040 -0.00191
Cl2 -0.00241 -0.00213 -0.00545
Cl3 0.00021 0.00041 0.00197
Cl4 -0.00677 -0.00886 0.01434
I1 0.00067 0.00014 -0.00110
I2 -0.00286 -0.00116 -0.00248
I3 -0.00021 -0.00017 0.00194
I4 0.00038 -0.00003 -0.00143
I5 -0.00044 -0.00050 -0.00242
I6 -0.00057 0.00273 0.00510
I7 -0.00012 -0.00002 0.00161
I8 -0.00025 -0.00004 -0.00235
I9 -0.00097 0.00230 0.00151
I10 -0.00046 -0.00121 0.00141
I11 0.00031 0.00028 0.00141
I12 -0.00040 0.00013 -0.00187
I13 0.00072 0.00036 0.00209
I14 -0.00023 0.00029 -0.00236
I15 -0.00514 -0.00888 0.01983
I16 0.00014 -0.00084 0.00201

Au19 moved by 0.00004 0.01500 0.00000
Au1 0.00024 -0.00009 -0.00034
Au2 -0.00015 -0.00001 0.00007
Au3 0.00126 -0.00063 -0.00051
Au4 -0.00394 0.00129 0.00018
Au5 -0.00056 -0.00023 0.00011
Au6 -0.00037 0.00034 0.00006
Au7 -0.00136 -0.00020 -0.00081
Au8 0.00714 0.02046 0.00881
Au9 0.00058 -0.00008 0.00014
Au10 0.00010 0.00002 -0.00034
Au11 -0.00130 0.00023 -0.00094
Au12 0.00007 0.00054 -0.00031
Au13 -0.00008 0.00045 -0.00062
Au14 -0.00036 0.00020 0.00020
Au15 0.00159 0.00054 -0.00047
Au16 0.00485 0.01411 0.00652
Au17 0.00068 -0.00013 0.00030
Au18 -0.00008 -0.00018 0.00006
Au19 -0.02069 -0.10129 0.08767
Au20 -0.00329 0.00154 0.00047
Cl1 -0.00035 -0.00043 -0.00181
Cl2 -0.00054 -0.00177 -0.00210
Cl3 0.00020 0.00038 0.00228
Cl4 0.00684 0.02868 -0.05362
I1 0.00011 -0.00017 -0.00090
I2 -0.00043 -0.00057 0.00114
I3 -0.00022 -0.00011 0.00186
I4 0.00029 -0.00019 -0.00126
I5 0.00054 0.00173 -0.00020
I6 -0.00097 0.00114 0.00436
I7 0.00005 -0.00003 0.00172
I8 -0.00020 -0.00014 -0.00178
I9 -0.00074 0.00035 0.00033
I10 0.00063 0.00118 0.00437
I11 0.00020 0.00016 0.00176
I12 -0.00034 0.00021 -0.00176
I13 0.00033 -0.00008 0.00256
I14 -0.00023 0.00040 -0.00252
I15 0.01034 0.03322 -0.05669
I16 0.00015 -0.00083 0.00202

Au19 moved by -0.00004 -0.01500 0.00000
Au1 0.00020 -0.00007 0.00009
Au2 -0.00017 0.00000 0.00028
Au3 -0.00145 -0.00045 -0.00033
Au4 0.00416 -0.00120 0.00033
Au5 -0.00059 -0.00009 0.00052
Au6 -0.00022 0.00024 0.00052
Au7 0.00137 -0.00068 -0.00042
Au8 -0.00815 -0.02220 -0.00744
Au9 0.00052 -0.00008 0.00041
Au10 0.00022 -0.00001 0.00004
Au11 0.00133 -0.00121 -0.00023
Au12 0.00026 0.00002 -0.00088
Au13 -0.00022 0.00049 -0.00041
Au14 -0.00040 0.00023 0.00042
Au15 -0.00072 0.00047 0.00001
Au16 -0.00439 -0.01180 -0.00746
Au17 0.00069 -0.00013 0.00040
Au18 -0.00004 -0.00004 0.00010
Au19 0.02038 0.10210 -0.08614
Au20 0.00365 -0.00068 0.00044
Cl1 -0.00030 -0.00045 -0.00195
Cl2 0.00011 -0.00042 -0.00197
Cl3 0.00022 0.00044 0.00189
Cl4 -0.00835 -0.03020 0.05131
I1 0.00052 0.00047 -0.00097
I2 -0.00009 0.00072 0.00084
I3 -0.00022 -0.00017 0.00193
I4 0.00034 0.00012 -0.00147
I5 -0.00088 -0.00115 -0.00360
I6 0.00175 -0.00128 -0.00033
I7 -0.00012 0.00007 0.00141
I8 -0.00015 -0.00014 -0.00211
I9 0.00074 -0.00040 -0.00346
I10 -0.00102 -0.00197 -0.00043
I11 0.00041 0.00022 0.00140
I12 -0.00021 0.00022 -0.00248
I13 0.00044 0.00073 0.00223
I14 -0.00027 0.00025 -0.00228
I15 -0.00948 -0.03113 0.05775
I16 0.00012 -0.00084 0.00208

Au19 moved by 0.00392 0.00186 0.01436
Au1 0.00007 -0.00013 0.00019
Au2 -0.00015 -0.00003 0.00032
Au3 0.00001 -0.00039 -0.00086
Au4 0.00263 -0.00080 -0.00019
Au5 -0.00073 -0.00016 0.00060
Au6 -0.00007 0.00033 0.00063
Au7 -0.00020 -0.00103 -0.00094
Au8 -0.00172 -0.00341 -0.00360
Au9 0.00051 -0.00005 0.00041
Au10 0.00026 -0.00003 0.00006
Au11 -0.00011 -0.00090 -0.00090
Au12 0.00025 0.00005 -0.00096
Au13 -0.00031 0.00067 -0.00025
Au14 -0.00035 0.00023 0.00044
Au15 0.00058 0.00082 -0.00077
Au16 -0.00136 -0.00320 -0.00139
Au17 0.00067 -0.00008 0.00044
Au18 0.00009 -0.00027 0.00030
Au19 0.01172 0.06518 -0.10520
Au20 0.00284 -0.00034 0.00014
Cl1 -0.00028 -0.00046 -0.00195
Cl2 0.00184 -0.00035 0.00026
Cl3 0.00025 0.00037 0.00173
Cl4 -0.00817 -0.02923 0.04932
I1 0.00043 0.00029 -0.00069
I2 0.00206 0.00088 0.00301
I3 -0.00013 0.00015 0.00150
I4 0.00027 -0.00018 -0.00204
I5 -0.00003 0.00125 -0.00147
I6 -0.00058 0.00065 0.00257
I7 -0.00011 0.00010 0.00139
I8 -0.00002 -0.00016 -0.00186
I9 -0.00092 0.00091 -0.00075
I10 -0.00004 0.00044 0.00256
I11 0.00041 0.00018 0.00151
I12 -0.00035 0.00033 -0.00228
I13 0.00047 0.00052 0.00272
I14 -0.00022 0.00061 -0.00270
I15 -0.00964 -0.03188 0.05670
I16 0.00014 -0.00087 0.00198

Au19 moved by -0.00392 -0.00186 -0.01436
Au1 0.00038 -0.00002 -0.00044
Au2 -0.00016 0.00001 0.00004
Au3 -0.00020 -0.00068 0.00001
Au4 -0.00251 0.00086 0.00066
Au5 -0.00042 -0.00016 0.00003
Au6 -0.00052 0.00026 -0.00005
Au7 0.00020 0.00021 -0.00029
Au8 0.00135 0.00337 0.00523
Au9 0.00058 -0.00011 0.00013
Au10 0.00005 0.00004 -0.00037
Au11 0.00016 -0.00017 -0.00026
Au12 0.00008 0.00051 -0.00022
Au13 0.00002 0.00027 -0.00078
Au14 -0.00041 0.00021 0.00018
Au15 0.00028 0.00019 0.00031
Au16 0.00133 0.00414 0.00019
Au17 0.00070 -0.00017 0.00026
Au18 -0.00022 0.00004 -0.00014
Au19 -0.01229 -0.06524 0.10734
Au20 -0.00240 0.00122 0.00080
Cl1 -0.00038 -0.00042 -0.00181
Cl2 -0.00220 -0.00182 -0.00429
Cl3 0.00017 0.00045 0.00244
Cl4 0.00633 0.02649 -0.05223
I1 0.00020 0.00001 -0.00117
I2 -0.00264 -0.00074 -0.00107
I3 -0.00030 -0.00043 0.00229
I4 0.00036 0.00012 -0.00070
I5 -0.00034 -0.00073 -0.00238
I6 0.00136 -0.00083 0.00149
I7 0.00004 -0.00007 0.00174
I8 -0.00033 -0.00012 -0.00202
I9 0.00090 -0.00091 -0.00240
I10 -0.00033 -0.00114 0.00144
I11 0.00019 0.00021 0.00164
I12 -0.00019 0.00011 -0.00196
I13 0.00030 0.00014 0.00206
I14 -0.00028 0.00005 -0.00210
I15 0.01098 0.03569 -0.05572
I16 0.00013 -0.00080 0.00212

Au20 moved by 0.01500 -0.00001 -0.00002
Au1 0.00010 -0.00007 -0.00017
Au2 -0.00014 -0.00003 0.00021
Au3 0.00160 0.00692 -0.00292
Au4 0.00043 0.00139 0.00046
Au5 -0.00058 -0.00017 0.00056
Au6 -0.00029 0.00033 0.00031
Au7 0.00014 -0.00048 -0.00053
Au8 -0.00039 -0.00137 0.00072
Au9 0.00052 -0.00006 0.00029
Au10 0.00017 -0.00002 -0.00014
Au11 0.00075 0.00383 -0.00262
Au12 -0.00004 -0.00107 -0.00064
Au13 -0.00016 0.00048 -0.00051
Au14 -0.00044 0.00022 0.00025
Au15 0.01175 -0.00342 -0.00050
Au16 0.00062 0.00186 -0.00032
Au17 0.00067 -0.00011 0.00062
Au18 -0.00012 -0.00012 -0.00001
Au19 0.01210 -0.00367 0.00079
Au20 -0.04042 -0.01863 -0.02679
Cl1 -0.00038 -0.00047 -0.00196
Cl2 0.00203 0.00000 -0.00530
Cl3 0.00017 0.00039 0.00206
Cl4 0.00033 -0.00263 0.00045
I1 0.00056 0.00105 -0.00155
I2 0.00307 0.00810 0.01796
I3 0.00004 -0.00009 0.00224
I4 0.00028 -0.00009 -0.00135
I5 -0.00056 0.00017 -0.00222
I6 0.00005 -0.00004 0.00175
I7 -0.00003 0.00005 0.00161
I8 -0.00017 -0.00014 -0.00194
I9 0.00332 0.00837 0.01592
I10 0.00007 0.00030 0.00153
I11 0.00030 0.00014 0.00158
I12 -0.00003 0.00026 -0.00182
I13 0.00132 -0.00254 0.00544
I14 -0.00007 0.00019 -0.00287
I15 0.00303 0.00215 -0.00213
I16 0.00035 -0.00098 0.00152

Au20 moved by -0.01500 0.00001 0.00002
Au1 0.00034 -0.00009 -0.00009
Au2 -0.00017 0.00001 0.00015
Au3 -0.00175 -0.00809 0.00202
Au4 -0.00037 -0.00132 0.00004
Au5 -0.00057 -0.00016 0.00007
Au6 -0.00030 0.00026 0.00027
Au7 -0.00014 -0.00036 -0.00071
Au8 -0.00005 0.00116 0.00074
Au9 0.00057 -0.00010 0.00026
Au10 0.00014 0.00003 -0.00017
Au11 -0.00072 -0.00480 0.00152
Au12 0.00038 0.00163 -0.00053
Au13 -0.00014 0.00045 -0.00053
Au14 -0.00032 0.00022 0.00037
Au15 -0.01211 0.00490 0.00007
Au16 -0.00056 -0.00071 -0.00073
Au17 0.00069 -0.00015 0.00007
Au18 -0.00001 -0.00010 0.00017
Au19 -0.01133 0.00334 0.00080
Au20 0.04093 0.01953 0.02766
Cl1 -0.00028 -0.00042 -0.00182
Cl2 -0.00249 -0.00220 0.00133
Cl3 0.00026 0.00043 0.00212
Cl4 -0.00137 0.00199 -0.00510
I1 0.00007 -0.00075 -0.00032
I2 -0.00343 -0.00803 -0.01599
I3 -0.00048 -0.00019 0.00156
I4 0.00034 0.00002 -0.00137
I5 0.00020 0.00034 -0.00164
I6 0.00072 -0.00013 0.00229
I7 -0.00005 -0.00001 0.00152
I8 -0.00018 -0.00015 -0.00194
I9 -0.00355 -0.00835 -0.01911
I10 -0.00044 -0.00101 0.00248
I11 0.00031 0.00025 0.00157
I12 -0.00050 0.00016 -0.00243
I13 -0.00054 0.00323 -0.00069
I14 -0.00044 0.00046 -0.00192
I15 -0.00257 -0.00063 0.00542
I16 -0.00006 -0.00069 0.00258

Au20 moved by 0.00004 0.01500 0.00000
Au1 0.00030 -0.00011 0.00006
Au2 -0.00016 -0.00007 0.00026
Au3 0.00710 0.02093 -0.00774
Au4 0.00115 -0.00004 0.00039
Au5 -0.00061 -0.00020 0.00046
Au6 -0.00028 0.00028 0.00030
Au7 -0.00003 -0.00021 -0.00085
Au8 -0.00137 0.00022 0.00104
Au9 0.00050 -0.00006 0.00036
Au10 0.00015 -0.00004 -0.00009
Au11 0.00454 0.01246 -0.00672
Au12 -0.00126 0.00046 -0.00029
Au13 -0.00019 0.00049 -0.00044
Au14 -0.00034 0.00021 0.00064
Au15 -0.00342 0.00185 -0.00001
Au16 0.00138 0.00055 -0.00038
Au17 0.00066 -0.00016 0.00046
Au18 -0.00005 -0.00011 0.00039
Au19 -0.00388 0.00116 0.00086
Au20 -0.01901 -0.09069 -0.08138
Cl1 -0.00031 -0.00054 -0.00208
Cl2 -0.00040 -0.00164 -0.00196
Cl3 0.00023 0.00032 0.00192
Cl4 -0.00146 0.00059 -0.00422
I1 0.00115 0.00199 -0.00326
I2 0.00778 0.02445 0.05061
I3 -0.00031 -0.00014 0.00148
I4 0.00031 -0.00002 -0.00135
I5 -0.00035 -0.00003 -0.00207
I6 0.00029 -0.00044 0.00188
I7 0.00001 0.00010 0.00175
I8 -0.00015 -0.00012 -0.00178
I9 0.00873 0.02596 0.05171
I10 0.00052 0.00109 0.00023
I11 0.00029 0.00020 0.00156
I12 -0.00037 0.00022 -0.00255
I13 -0.00089 0.00156 0.00008
I14 -0.00031 0.00034 -0.00265
I15 -0.00001 -0.00001 0.00158
I16 0.00006 -0.00080 0.00180

Au20 moved by -0.00004 -0.01500 0.00000
Au1 0.00015 -0.00004 -0.00032
Au2 -0.00016 0.00006 0.00010
Au3 -0.00800 -0.02390 0.00701
Au4 -0.00107 0.00013 0.00011
Au5 -0.00054 -0.00012 0.00018
Au6 -0.00031 0.00030 0.00028
Au7 0.00003 -0.00062 -0.00038
Au8 0.00095 -0.00047 0.00041
Au9 0.00059 -0.00009 0.00019
Au10 0.00016 0.00005 -0.00022
Au11 -0.00409 -0.01239 0.00549
Au12 0.00159 0.00016 -0.00088
Au13 -0.00011 0.00044 -0.00059
Au14 -0.00042 0.00023 -0.00002
Au15 0.00414 -0.00083 -0.00044
Au16 -0.00136 0.00058 -0.00067
Au17 0.00071 -0.00010 0.00023
Au18 -0.00008 -0.00011 -0.00023
Au19 0.00357 -0.00107 0.00073
Au20 0.01980 0.09237 0.08215
Cl1 -0.00034 -0.00034 -0.00170
Cl2 0.00002 -0.00053 -0.00211
Cl3 0.00020 0.00049 0.00226
Cl4 0.00043 -0.00116 -0.00047
I1 -0.00052 -0.00177 0.00146
I2 -0.00867 -0.02475 -0.05051
I3 -0.00014 -0.00014 0.00231
I4 0.00032 -0.00004 -0.00137
I5 -0.00001 0.00053 -0.00179
I6 0.00048 0.00027 0.00216
I7 -0.00008 -0.00006 0.00138
I8 -0.00021 -0.00017 -0.00210
I9 -0.00839 -0.02557 -0.05292
I10 -0.00087 -0.00172 0.00372
I11 0.00032 0.00018 0.00159
I12 -0.00017 0.00020 -0.00169
I13 0.00165 -0.00093 0.00469
I14 -0.00019 0.00030 -0.00215
I15 0.00039 0.00151 0.00180
I16 0.00022 -0.00087 0.00231

Au20 moved by 0.00392 0.00186 0.01436
Au1 0.00015 -0.00010 0.00012
Au2 0.00009 -0.00010 0.00053
Au3 0.00338 0.01054 -0.00591
Au4 0.00040 0.00045 -0.00009
Au5 -0.00069 -0.00006 0.00071
Au6 -0.00028 0.00029 0.00037
Au7 -0.00005 -0.00017 -0.00102
Au8 -0.00043 -0.00024 0.00048
Au9 0.00035 -0.00006 0.00056
Au10 0.00041 -0.00007 0.00016
Au11 0.00295 0.00856 -0.00428
Au12 -0.00013 0.00015 -0.00092
Au13 -0.00033 0.00049 -0.00025
Au14 -0.00031 0.00020 0.00067
Au15 0.00293 -0.00033 -0.00060
Au16 0.00050 0.00104 -0.00092
Au17 0.00056 -0.00002 0.00074
Au18 -0.00001 -0.00015 0.00043
Au19 0.00256 -0.00073 0.00041
Au20 -0.03912 -0.09429 -0.13929
Cl1 -0.00042 -0.00056 -0.00274
Cl2 -0.00094 -0.00131 -0.00181
Cl3 0.00012 0.00029 0.00132
Cl4 0.00033 -0.00189 -0.00070
I1 0.00046 0.00007 -0.00113
I2 0.01267 0.03770 0.07065
I3 0.00002 -0.00022 0.00177
I4 0.00030 -0.00001 -0.00143
I5 -0.00049 -0.00007 -0.00180
I6 0.00005 -0.00035 0.00219
I7 -0.00011 -0.00024 0.00135
I8 -0.00023 -0.00038 -0.00219
I9 0.01481 0.04368 0.07662
I10 -0.00004 -0.00052 0.00182
I11 0.00030 0.00022 0.00153
I12 -0.00002 0.00013 -0.00222
I13 0.00160 -0.00175 0.00404
I14 -0.00041 0.00029 -0.00269
I15 -0.00092 0.00041 0.00181
I16 -0.00004 -0.00089 0.00172

Au20 moved by -0.00392 -0.00186 -0.01436
Au1 0.00030 -0.00006 -0.00038
Au2 -0.00041 0.00008 -0.00017
Au3 -0.00355 -0.01159 0.00507
Au4 -0.00031 -0.00038 0.00059
Au5 -0.00045 -0.00026 -0.00007
Au6 -0.00032 0.00029 0.00021
Au7 0.00006 -0.00066 -0.00022
Au8 0.00001 0.00005 0.00098
Au9 0.00074 -0.00009 -0.00001
Au10 -0.00009 0.00008 -0.00047
Au11 -0.00292 -0.00957 0.00313
Au12 0.00046 0.00039 -0.00025
Au13 0.00003 0.00044 -0.00079
Au14 -0.00045 0.00024 -0.00004
Au15 -0.00214 0.00136 0.00018
Au16 -0.00050 0.00009 -0.00013
Au17 0.00081 -0.00024 -0.00005
Au18 -0.00012 -0.00007 -0.00027
Au19 -0.00292 0.00079 0.00115
Au20 0.03952 0.09491 0.13987
Cl1 -0.00024 -0.00032 -0.00103
Cl2 0.00054 -0.00086 -0.00227
Cl3 0.00030 0.00052 0.00286
Cl4 -0.00136 0.00127 -0.00401
I1 0.00017 0.00023 -0.00072
I2 -0.01411 -0.04084 -0.07305
I3 -0.00047 -0.00006 0.00203
I4 0.00033 -0.00006 -0.00128
I5 0.00013 0.00058 -0.00205
I6 0.00072 0.00018 0.00185
I7 0.00004 0.00028 0.00178
I8 -0.00013 0.00009 -0.00169
I9 -0.01387 -0.04023 -0.07511
I10 -0.00033 -0.00017 0.00218
I11 0.00030 0.00017 0.00162
I12 -0.00051 0.00030 -0.00202
I13 -0.00085 0.00244 0.00075
I14 -0.00010 0.00036 -0.00211
I15 0.00134 0.00109 0.00157
I16 0.00031 -0.00078 0.00238

Cl1 moved by 0.01500 -0.00001 -0.00002
Au1 -0.00030 -0.00122 0.00043
Au2 0.02669 -0.00725 0.03203
Au3 -0.00008 -0.00055 -0.00046
Au4 0.00018 0.00005 0.00032
Au5 0.00072 -0.00088 0.00104
Au6 0.00096 -0.00045 -0.00052
Au7 0.00011 -0.00049 -0.00053
Au8 -0.00010 -0.00019 0.00069
Au9 0.02681 -0.00757 -0.03265
Au10 -0.00034 -0.00124 -0.00061
Au11 0.00013 -0.00051 -0.00069
Au12 0.00019 0.00029 -0.00060
Au13 0.00101 0.00286 0.00057
Au14 -0.00085 0.00034 -0.00009
Au15 0.00038 0.00050 -0.00018
Au16 0.00000 0.00054 -0.00050
Au17 0.00022 -0.00003 0.00072
Au18 0.00088 0.00219 -0.00112
Au19 -0.00023 0.00002 0.00085
Au20 0.00020 0.00044 0.00038
Cl1 -0.06338 0.01465 -0.00061
Cl2 -0.00019 -0.00110 -0.00204
Cl3 0.00002 0.00043 0.00225
Cl4 -0.00054 -0.00026 -0.00239
I1 0.00048 0.00017 -0.00096
I2 0.00002 0.00017 0.00117
I3 -0.00012 -0.00018 0.00179
I4 0.00357 0.00193 -0.00209
I5 -0.00018 0.00021 -0.00202
I6 0.00053 -0.00013 0.00142
I7 -0.00133 -0.00044 0.00274
I8 0.00068 -0.00240 -0.00142
I9 -0.00005 -0.00007 -0.00148
I10 -0.00006 -0.00035 0.00252
I11 -0.00115 -0.00007 0.00036
I12 0.00058 -0.00210 -0.00269
I13 0.00063 0.00036 0.00230
I14 0.00305 0.00227 -0.00167
I15 0.00016 0.00069 0.00168
I16 0.00074 -0.00065 0.00207

Cl1 moved by -0.01500 0.00001 0.00002
Au1 0.00075 0.00104 -0.00067
Au2 -0.02771 0.00758 -0.03347
Au3 -0.00012 -0.00052 -0.00038
Au4 -0.00011 0.00003 0.00018
Au5 -0.00188 0.00056 -0.00041
Au6 -0.00154 0.00103 0.00109
Au7 -0.00011 -0.00034 -0.00071
Au8 -0.00032 -0.00002 0.00078
Au9 -0.02507 0.00707 0.03146
Au10 0.00065 0.00127 0.00031
Au11 -0.00008 -0.00053 -0.00046
Au12 0.00015 0.00027 -0.00058
Au13 -0.00131 -0.00194 -0.00160
Au14 0.00009 0.00010 0.00071
Au15 0.00049 0.00051 -0.00027
Au16 0.00003 0.00058 -0.00055
Au17 0.00116 -0.00023 -0.00003
Au18 -0.00100 -0.00240 0.00127
Au19 -0.00022 0.00007 0.00073
Au20 0.00030 0.00041 0.00054
Cl1 0.06280 -0.01555 0.00078
Cl2 -0.00021 -0.00108 -0.00201
Cl3 0.00041 0.00038 0.00191
Cl4 -0.00050 -0.00034 -0.00230
I1 0.00016 0.00013 -0.00090
I2 -0.00056 -0.00003 0.00077
I3 -0.00032 -0.00010 0.00201
I4 -0.00302 -0.00204 -0.00063
I5 -0.00018 0.00030 -0.00183
I6 0.00023 -0.00004 0.00264
I7 0.00119 0.00053 0.00017
I8 -0.00103 0.00211 -0.00247
I9 0.00004 0.00006 -0.00166
I10 -0.00030 -0.00035 0.00151
I11 0.00182 0.00040 0.00259
I12 -0.00111 0.00254 -0.00156
I13 0.00013 0.00031 0.00248
I14 -0.00348 -0.00158 -0.00314
I15 0.00026 0.00081 0.00167
I16 -0.00047 -0.00102 0.00203

Cl1 moved by 0.00004 0.01500 0.00000
Au1 0.00040 0.00220 -0.00159
Au2 -0.00759 0.00598 -0.01017
Au3 -0.00008 -0.00049 -0.00034
Au4 -0.00001 0.00004 0.00020
Au5 -0.00124 0.00018 0.00028
Au6 -0.00095 0.00065 0.00034
Au7 0.00000 -0.00037 -0.00061
Au8 -0.00021 -0.00007 0.00075
Au9 -0.00687 0.00619 0.01103
Au10 0.00029 0.00240 0.00119
Au11 -0.00003 -0.00053 -0.00055
Au12 0.00018 0.00029 -0.00060
Au13 0.00083 0.00116 0.00022
Au14 -0.00013 -0.00008 0.00061
Au15 0.00042 0.00041 -0.00019
Au16 -0.00003 0.00056 -0.00051
Au17 0.00092 -0.00041 0.00005
Au18 0.00085 0.00055 -0.00070
Au19 -0.00026 0.00006 0.00078
Au20 0.00022 0.00032 0.00035
Cl1 0.01457 -0.02286 -0.00279
Cl2 -0.00020 -0.00108 -0.00201
Cl3 0.00023 0.00081 0.00225
Cl4 -0.00051 -0.00032 -0.00233
I1 0.00022 0.00010 -0.00100
I2 -0.00020 0.00055 0.00141
I3 -0.00018 0.00035 0.00181
I4 0.00144 0.00039 -0.00146
I5 -0.00016 0.00023 -0.00201
I6 0.00034 0.00002 0.00226
I7 -0.00030 -0.00243 0.00126
I8 -0.00156 0.00293 -0.00228
I9 0.00002 0.00001 -0.00148
I10 -0.00021 -0.00025 0.00181
I11 -0.00012 -0.00236 0.00198
I12 -0.00176 0.00347 -0.00167
I13 0.00037 0.00056 0.00225
I14 0.00091 0.00075 -0.00228
I15 0.00027 0.00071 0.00167
I16 0.00013 -0.00063 0.00205

Cl1 moved by -0.00004 -0.01500 0.00000
Au1 0.00004 -0.00233 0.00130
Au2 0.00749 -0.00618 0.01071
Au3 -0.00012 -0.00059 -0.00050
Au4 0.00009 0.00004 0.00030
Au5 0.00010 -0.00050 0.00034
Au6 0.00034 -0.00006 0.00024
Au7 0.00001 -0.00046 -0.00063
Au8 -0.00021 -0.00014 0.00072
Au9 0.00775 -0.00616 -0.01030
Au10 0.00004 -0.00242 -0.00154
Au11 0.00007 -0.00051 -0.00061
Au12 0.00016 0.00027 -0.00059
Au13 -0.00114 -0.00022 -0.00126
Au14 -0.00062 0.00052 0.00002
Au15 0.00045 0.00059 -0.00027
Au16 0.00006 0.00056 -0.00055
Au17 0.00045 0.00015 0.00065
Au18 -0.00097 -0.00078 0.00085
Au19 -0.00019 0.00004 0.00080
Au20 0.00027 0.00053 0.00056
Cl1 -0.01523 0.02198 -0.00121
Cl2 -0.00020 -0.00110 -0.00204
Cl3 0.00019 0.00002 0.00192
Cl4 -0.00053 -0.00029 -0.00236
I1 0.00042 0.00020 -0.00086
I2 -0.00033 -0.00039 0.00055
I3 -0.00025 -0.00064 0.00199
I4 -0.00082 -0.00045 -0.00126
I5 -0.00021 0.00028 -0.00184
I6 0.00043 -0.00019 0.00179
I7 0.00019 0.00245 0.00183
I8 0.00126 -0.00328 -0.00160
I9 -0.00003 -0.00002 -0.00166
I10 -0.00016 -0.00044 0.00221
I11 0.00076 0.00276 0.00112
I12 0.00117 -0.00297 -0.00257
I13 0.00040 0.00010 0.00253
I14 -0.00139 -0.00012 -0.00253
I15 0.00014 0.00079 0.00168
I16 0.00014 -0.00104 0.00205

Cl1 moved by 0.00392 0.00186 0.01436
Au1 0.00009 -0.00320 0.00109
Au2 0.05256 -0.01601 0.06562
Au3 -0.00015 -0.00058 -0.00084
Au4 -0.00025 -0.00016 -0.00003
Au5 0.00106 -0.00057 0.00057
Au6 -0.00143 0.00041 0.00017
Au7 -0.00010 -0.00016 -0.00093
Au8 -0.00006 -0.00041 0.00045
Au9 -0.03996 0.01447 0.05320
Au10 -0.00003 0.00320 0.00100
Au11 0.00026 -0.00033 -0.00088
Au12 0.00013 0.00033 -0.00102
Au13 0.00223 0.00376 0.00106
Au14 -0.00053 0.00055 0.00050
Au15 0.00050 0.00068 -0.00086
Au16 0.00000 0.00054 -0.00063
Au17 0.00065 -0.00050 0.00067
Au18 -0.00158 -0.00196 0.00095
Au19 -0.00020 0.00011 0.00071
Au20 0.00016 0.00023 -0.00040
Cl1 -0.01498 -0.00039 -0.12629
Cl2 -0.00016 -0.00111 -0.00153
Cl3 0.00035 0.00064 0.00273
Cl4 -0.00057 -0.00027 -0.00199
I1 0.00017 0.00022 -0.00041
I2 -0.00010 0.00028 0.00202
I3 -0.00040 -0.00053 0.00246
I4 0.00215 0.00127 -0.00279
I5 -0.00014 0.00016 -0.00167
I6 0.00071 -0.00011 0.00276
I7 0.00241 -0.00144 0.00344
I8 -0.00051 0.00056 -0.00328
I9 0.00000 0.00009 -0.00116
I10 -0.00044 -0.00026 0.00287
I11 -0.00288 0.00060 0.00287
I12 0.00010 -0.00083 -0.00354
I13 0.00046 0.00054 0.00283
I14 -0.00003 0.00022 -0.00337
I15 0.00021 0.00075 0.00140
I16 0.00029 -0.00078 0.00222

Cl1 moved by -0.00392 -0.00186 -0.01436
Au1 0.00037 0.00307 -0.00134
Au2 -0.05628 0.01726 -0.06931
Au3 -0.00005 -0.00050 -0.00001
Au4 0.00032 0.00024 0.00052
Au5 -0.00222 0.00026 0.00006
Au6 0.00082 0.00018 0.00041
Au7 0.00010 -0.00066 -0.00031
Au8 -0.00036 0.00020 0.00101
Au9 0.04296 -0.01514 -0.05425
Au10 0.00036 -0.00322 -0.00130
Au11 -0.00021 -0.00070 -0.00028
Au12 0.00020 0.00024 -0.00017
Au13 -0.00257 -0.00288 -0.00210
Au14 -0.00023 -0.00010 0.00012
Au15 0.00036 0.00032 0.00039
Au16 0.00003 0.00059 -0.00043
Au17 0.00072 0.00024 0.00002
Au18 0.00146 0.00173 -0.00078
Au19 -0.00025 -0.00001 0.00086
Au20 0.00033 0.00062 0.00129
Cl1 0.01595 -0.00130 0.12858
Cl2 -0.00024 -0.00107 -0.00251
Cl3 0.00008 0.00018 0.00144
Cl4 -0.00047 -0.00034 -0.00270
I1 0.00046 0.00008 -0.00145
I2 -0.00043 -0.00011 -0.00003
I3 -0.00004 0.00025 0.00134
I4 -0.00152 -0.00134 0.00008
I5 -0.00022 0.00035 -0.00218
I6 0.00007 -0.00007 0.00130
I7 -0.00275 0.00159 -0.00062
I8 0.00016 -0.00083 -0.00061
I9 -0.00001 -0.00010 -0.00197
I10 0.00008 -0.00044 0.00118
I11 0.00366 -0.00025 0.00011
I12 -0.00063 0.00125 -0.00071
I13 0.00031 0.00013 0.00196
I14 -0.00048 0.00042 -0.00146
I15 0.00020 0.00075 0.00195
I16 -0.00002 -0.00089 0.00188

Cl2 moved by 0.01500 -0.00001 -0.00002
Au1 0.00009 -0.00009 -0.00003
Au2 -0.00022 -0.00002 0.00009
Au3 0.00072 -0.00150 -0.00118
Au4 0.00646 0.00745 0.01036
Au5 -0.00055 -0.00016 0.00035
Au6 -0.00026 0.00029 0.00034
Au7 0.00035 0.00046 -0.00052
Au8 -0.00053 -0.00042 0.00047
Au9 0.00053 -0.00002 0.00029
Au10 0.00014 0.00002 -0.00018
Au11 -0.00031 -0.00075 -0.00032
Au12 0.00053 0.00102 -0.00061
Au13 -0.00013 0.00046 -0.00053
Au14 -0.00039 0.00026 0.00027
Au15 0.00724 0.00974 -0.01211
Au16 0.00069 -0.00053 0.00034
Au17 0.00072 -0.00013 0.00031
Au18 -0.00005 -0.00011 0.00000
Au19 0.00197 -0.00028 0.00232
Au20 0.00253 0.00021 -0.00092
Cl1 -0.00032 -0.00044 -0.00185
Cl2 -0.02188 -0.01717 -0.00032
Cl3 0.00025 0.00040 0.00213
Cl4 0.00108 0.00072 -0.00267
I1 0.00070 -0.00090 -0.00080
I2 0.00025 0.00002 0.00082
I3 0.00036 -0.00022 0.00136
I4 0.00029 0.00003 -0.00135
I5 0.00016 -0.00063 -0.00208
I6 -0.00225 0.00029 0.00256
I7 0.00021 0.00003 0.00172
I8 -0.00021 -0.00015 -0.00189
I9 0.00275 0.00119 -0.00117
I10 0.00002 -0.00040 0.00196
I11 0.00038 0.00023 0.00127
I12 -0.00017 0.00019 -0.00217
I13 -0.00202 0.00072 0.00188
I14 -0.00027 0.00030 -0.00246
I15 0.00087 0.00061 0.00198
I16 0.00025 -0.00074 0.00233

Cl2 moved by -0.01500 0.00001 0.00002
Au1 0.00036 -0.00007 -0.00023
Au2 -0.00010 0.00000 0.00027
Au3 -0.00093 0.00041 0.00032
Au4 -0.00618 -0.00712 -0.00964
Au5 -0.00060 -0.00017 0.00028
Au6 -0.00034 0.00029 0.00024
Au7 -0.00034 -0.00127 -0.00072
Au8 0.00010 0.00022 0.00101
Au9 0.00056 -0.00014 0.00025
Au10 0.00017 -0.00001 -0.00012
Au11 0.00035 -0.00030 -0.00083
Au12 -0.00020 -0.00048 -0.00058
Au13 -0.00017 0.00048 -0.00050
Au14 -0.00037 0.00018 0.00035
Au15 -0.00657 -0.00891 0.01177
Au16 -0.00065 0.00167 -0.00141
Au17 0.00065 -0.00013 0.00038
Au18 -0.00008 -0.00012 0.00015
Au19 -0.00246 0.00038 -0.00077
Au20 -0.00200 0.00065 0.00180
Cl1 -0.00033 -0.00044 -0.00192
Cl2 0.02144 0.01490 -0.00392
Cl3 0.00018 0.00042 0.00203
Cl4 -0.00216 -0.00135 -0.00202
I1 -0.00007 0.00118 -0.00106
I2 -0.00080 0.00012 0.00113
I3 -0.00082 -0.00005 0.00246
I4 0.00034 -0.00010 -0.00137
I5 -0.00052 0.00115 -0.00177
I6 0.00304 -0.00050 0.00144
I7 -0.00027 0.00001 0.00142
I8 -0.00014 -0.00013 -0.00199
I9 -0.00270 -0.00116 -0.00197
I10 -0.00039 -0.00030 0.00205
I11 0.00022 0.00016 0.00189
I12 -0.00037 0.00024 -0.00208
I13 0.00277 -0.00002 0.00285
I14 -0.00023 0.00034 -0.00234
I15 -0.00044 0.00090 0.00138
I16 0.00002 -0.00093 0.00178

Cl2 moved by 0.00004 0.01500 0.00000
Au1 0.00024 -0.00014 -0.00019
Au2 -0.00014 -0.00005 0.00020
Au3 -0.00237 0.00041 0.00070
Au4 0.00800 0.02874 0.03389
Au5 -0.00059 -0.00013 0.00030
Au6 -0.00021 0.00040 0.00036
Au7 0.00089 0.00139 0.00006
Au8 -0.00033 -0.00059 0.00038
Au9 0.00055 0.00007 0.00031
Au10 0.00013 0.00000 -0.00011
Au11 -0.00011 -0.00101 -0.00022
Au12 0.00097 0.00164 -0.00129
Au13 -0.00012 0.00045 -0.00054
Au14 -0.00040 0.00037 0.00024
Au15 0.00949 0.02980 -0.03471
Au16 -0.00249 0.00172 -0.00182
Au17 0.00079 -0.00003 0.00035
Au18 -0.00006 -0.00008 -0.00002
Au19 0.00083 -0.00063 0.00138
Au20 0.00134 -0.00014 -0.00001
Cl1 -0.00034 -0.00043 -0.00191
Cl2 -0.01641 -0.06841 -0.00170
Cl3 0.00021 0.00043 0.00210
Cl4 0.00053 0.00031 -0.00268
I1 -0.00133 0.00275 -0.00161
I2 -0.00027 0.00010 0.00114
I3 -0.00036 0.00015 0.00214
I4 0.00032 0.00010 -0.00117
I5 -0.00171 0.00301 -0.00123
I6 0.00051 -0.00146 0.00335
I7 -0.00005 0.00024 0.00153
I8 -0.00014 -0.00016 -0.00204
I9 0.00190 0.00064 -0.00102
I10 -0.00040 0.00031 0.00199
I11 0.00035 0.00034 0.00097
I12 -0.00030 0.00018 -0.00208
I13 0.00082 -0.00078 0.00093
I14 -0.00023 0.00030 -0.00234
I15 0.00024 0.00070 0.00157
I16 0.00026 -0.00054 0.00280

Cl2 moved by -0.00004 -0.01500 0.00000
Au1 0.00021 -0.00002 -0.00007
Au2 -0.00017 0.00003 0.00016
Au3 0.00217 -0.00148 -0.00155
Au4 -0.00828 -0.02946 -0.03532
Au5 -0.00056 -0.00020 0.00033
Au6 -0.00039 0.00018 0.00022
Au7 -0.00089 -0.00223 -0.00131
Au8 -0.00010 0.00038 0.00109
Au9 0.00055 -0.00023 0.00024
Au10 0.00018 0.00001 -0.00019
Au11 0.00015 -0.00003 -0.00093
Au12 -0.00063 -0.00107 0.00009
Au13 -0.00018 0.00048 -0.00049
Au14 -0.00036 0.00007 0.00038
Au15 -0.00819 -0.02799 0.03237
Au16 0.00251 -0.00060 0.00076
Au17 0.00059 -0.00023 0.00035
Au18 -0.00006 -0.00014 0.00017
Au19 -0.00126 0.00073 0.00022
Au20 -0.00086 0.00099 0.00093
Cl1 -0.00032 -0.00045 -0.00186
Cl2 0.01591 0.06622 0.00188
Cl3 0.00021 0.00038 0.00207
Cl4 -0.00157 -0.00091 -0.00203
I1 0.00200 -0.00252 -0.00025
I2 -0.00027 0.00005 0.00081
I3 -0.00007 -0.00044 0.00165
I4 0.00031 -0.00017 -0.00155
I5 0.00132 -0.00243 -0.00262
I6 0.00021 0.00122 0.00047
I7 -0.00002 -0.00021 0.00160
I8 -0.00021 -0.00012 -0.00184
I9 -0.00191 -0.00065 -0.00213
I10 0.00004 -0.00101 0.00202
I11 0.00025 0.00004 0.00221
I12 -0.00024 0.00025 -0.00216
I13 0.00000 0.00152 0.00364
I14 -0.00027 0.00035 -0.00246
I15 0.00018 0.00080 0.00178
I16 0.00002 -0.00112 0.00134

Cl2 moved by 0.00392 0.00186 0.01436
Au1 0.00042 -0.00010 -0.00096
Au2 -0.00030 -0.00001 -0.00050
Au3 -0.00277 0.00117 0.00066
Au4 0.01782 0.05343 0.06618
Au5 -0.00064 -0.00012 -0.00014
Au6 -0.00055 0.00025 -0.00002
Au7 0.00059 0.00158 -0.00053
Au8 -0.00053 -0.00021 0.00087
Au9 0.00074 -0.00036 -0.00002
Au10 0.00017 -0.00001 -0.00028
Au11 0.00020 -0.00059 -0.00020
Au12 0.00007 -0.00069 -0.00068
Au13 -0.00012 0.00048 -0.00064
Au14 -0.00058 0.00052 0.00001
Au15 -0.01306 -0.04081 0.05021
Au16 0.00255 -0.00169 0.00075
Au17 0.00097 -0.00001 0.00006
Au18 0.00001 -0.00012 -0.00036
Au19 0.00377 -0.00020 0.00263
Au20 -0.00219 0.00038 0.00114
Cl1 -0.00034 -0.00042 -0.00138
Cl2 -0.00619 -0.01439 -0.12600
Cl3 0.00019 0.00042 0.00189
Cl4 0.00033 0.00034 -0.00372
I1 -0.00027 0.00079 -0.00194
I2 -0.00066 0.00027 0.00171
I3 -0.00033 -0.00006 0.00285
I4 0.00037 0.00013 -0.00078
I5 0.00023 -0.00026 -0.00273
I6 0.00042 0.00248 0.00392
I7 -0.00017 0.00011 0.00208
I8 -0.00017 -0.00017 -0.00162
I9 0.00031 0.00008 -0.00259
I10 -0.00017 -0.00027 0.00217
I11 0.00033 0.00046 0.00224
I12 -0.00032 0.00023 -0.00169
I13 -0.00116 -0.00244 0.00356
I14 -0.00028 0.00032 -0.00213
I15 0.00108 0.00032 0.00278
I16 0.00025 -0.00084 0.00318

Cl2 moved by -0.00392 -0.00186 -0.01436
Au1 0.00003 -0.00006 0.00068
Au2 -0.00002 -0.00001 0.00084
Au3 0.00259 -0.00225 -0.00149
Au4 -0.01863 -0.05689 -0.06970
Au5 -0.00051 -0.00020 0.00076
Au6 -0.00005 0.00033 0.00060
Au7 -0.00059 -0.00242 -0.00071
Au8 0.00010 0.00001 0.00060
Au9 0.00036 0.00020 0.00056
Au10 0.00014 0.00002 -0.00003
Au11 -0.00015 -0.00046 -0.00095
Au12 0.00026 0.00123 -0.00051
Au13 -0.00018 0.00045 -0.00039
Au14 -0.00018 -0.00007 0.00060
Au15 0.01467 0.04355 -0.05209
Au16 -0.00254 0.00284 -0.00180
Au17 0.00041 -0.00024 0.00063
Au18 -0.00013 -0.00010 0.00051
Au19 -0.00429 0.00029 -0.00107
Au20 0.00269 0.00048 -0.00021
Cl1 -0.00031 -0.00045 -0.00238
Cl2 0.00599 0.01414 0.12782
Cl3 0.00024 0.00040 0.00227
Cl4 -0.00137 -0.00096 -0.00098
I1 0.00090 -0.00049 0.00007
I2 0.00012 -0.00013 0.00024
I3 -0.00011 -0.00022 0.00097
I4 0.00026 -0.00020 -0.00194
I5 -0.00059 0.00077 -0.00112
I6 0.00030 -0.00293 -0.00018
I7 0.00010 -0.00007 0.00108
I8 -0.00018 -0.00011 -0.00226
I9 -0.00032 -0.00009 -0.00057
I10 -0.00020 -0.00043 0.00185
I11 0.00027 -0.00007 0.00093
I12 -0.00022 0.00020 -0.00255
I13 0.00200 0.00328 0.00105
I14 -0.00022 0.00033 -0.00266
I15 -0.00067 0.00118 0.00056
I16 0.00003 -0.00081 0.00097

Cl3 moved by 0.01500 -0.00001 -0.00002
Au1 -0.00032 -0.00128 0.00044
Au2 -0.00065 -0.00131 -0.00029
Au3 0.00005 -0.00053 -0.00055
Au4 0.00002 0.00004 0.00030
Au5 -0.00103 -0.00007 0.00067
Au6 0.00098 -0.00049 -0.00048
Au7 0.00014 -0.00053 -0.00051
Au8 -0.00016 -0.00010 0.00073
Au9 0.00171 0.00237 0.00137
Au10 0.02887 -0.00757 0.03498
Au11 0.00005 -0.00053 -0.00064
Au12 0.00027 0.00017 -0.00065
Au13 0.02716 -0.00782 -0.03350
Au14 0.00064 0.00268 -0.00099
Au15 0.00042 0.00049 -0.00021
Au16 0.00018 0.00057 -0.00045
Au17 0.00213 -0.00089 0.00108
Au18 -0.00055 0.00002 -0.00030
Au19 -0.00022 0.00004 0.00083
Au20 0.00020 0.00045 0.00037
Cl1 -0.00053 -0.00042 -0.00170
Cl2 -0.00017 -0.00109 -0.00205
Cl3 -0.06639 0.01658 -0.00024
Cl4 -0.00048 -0.00034 -0.00240
I1 0.00072 -0.00001 -0.00005
I2 -0.00030 0.00004 0.00103
I3 0.00060 -0.00222 0.00130
I4 -0.00109 -0.00032 -0.00250
I5 0.00031 0.00012 -0.00295
I6 0.00040 -0.00010 0.00194
I7 0.00067 -0.00206 0.00211
I8 -0.00145 -0.00058 -0.00054
I9 0.00026 0.00008 -0.00139
I10 -0.00009 -0.00036 0.00194
I11 0.00348 0.00215 0.00091
I12 -0.00022 0.00019 -0.00223
I13 0.00038 0.00038 0.00236
I14 0.00037 0.00051 -0.00238
I15 0.00027 0.00070 0.00180
I16 0.00335 0.00104 0.00284

Cl3 moved by -0.01500 0.00001 0.00002
Au1 0.00076 0.00114 -0.00071
Au2 0.00034 0.00128 0.00064
Au3 -0.00026 -0.00055 -0.00029
Au4 0.00005 0.00005 0.00020
Au5 -0.00012 -0.00025 -0.00004
Au6 -0.00158 0.00107 0.00107
Au7 -0.00013 -0.00031 -0.00072
Au8 -0.00027 -0.00011 0.00073
Au9 -0.00061 -0.00252 -0.00082
Au10 -0.02779 0.00722 -0.03340
Au11 -0.00001 -0.00051 -0.00052
Au12 0.00006 0.00039 -0.00053
Au13 -0.02817 0.00913 0.03430
Au14 -0.00140 -0.00225 0.00162
Au15 0.00045 0.00051 -0.00025
Au16 -0.00014 0.00056 -0.00060
Au17 -0.00075 0.00063 -0.00038
Au18 0.00042 -0.00025 0.00046
Au19 -0.00023 0.00006 0.00075
Au20 0.00030 0.00041 0.00054
Cl1 -0.00013 -0.00046 -0.00207
Cl2 -0.00024 -0.00109 -0.00199
Cl3 0.06675 -0.01581 0.00031
Cl4 -0.00055 -0.00026 -0.00229
I1 -0.00009 0.00032 -0.00185
I2 -0.00024 0.00011 0.00092
I3 -0.00105 0.00193 0.00250
I4 0.00165 0.00031 -0.00001
I5 -0.00066 0.00039 -0.00095
I6 0.00037 -0.00007 0.00210
I7 -0.00073 0.00210 0.00103
I8 0.00117 0.00025 -0.00313
I9 -0.00028 -0.00008 -0.00174
I10 -0.00028 -0.00034 0.00207
I11 -0.00280 -0.00173 0.00225
I12 -0.00032 0.00024 -0.00202
I13 0.00039 0.00028 0.00242
I14 -0.00087 0.00014 -0.00242
I15 0.00015 0.00081 0.00156
I16 -0.00316 -0.00274 0.00126

Cl3 moved by 0.00004 0.01500 0.00000
Au1 0.00033 0.00233 -0.00163
Au2 -0.00001 0.00240 0.00152
Au3 -0.00016 -0.00055 -0.00038
Au4 0.00002 0.00003 0.00026
Au5 -0.00034 -0.00046 0.00003
Au6 -0.00096 0.00066 0.00034
Au7 -0.00001 -0.00037 -0.00062
Au8 -0.00023 -0.00010 0.00074
Au9 0.00155 0.00065 0.00104
Au10 -0.00741 0.00606 -0.01063
Au11 0.00002 -0.00051 -0.00051
Au12 0.00017 0.00032 -0.00057
Au13 -0.00841 0.00696 0.01114
Au14 0.00065 0.00093 -0.00055
Au15 0.00043 0.00050 -0.00025
Au16 -0.00004 0.00056 -0.00058
Au17 -0.00005 0.00022 0.00030
Au18 0.00020 -0.00043 0.00034
Au19 -0.00023 0.00002 0.00075
Au20 0.00023 0.00034 0.00035
Cl1 -0.00030 -0.00005 -0.00170
Cl2 -0.00021 -0.00107 -0.00201
Cl3 0.01622 -0.02194 0.00012
Cl4 -0.00054 -0.00030 -0.00225
I1 0.00018 0.00029 -0.00128
I2 -0.00024 0.00009 0.00105
I3 -0.00162 0.00274 0.00246
I4 -0.00028 -0.00255 -0.00076
I5 -0.00032 0.00036 -0.00155
I6 0.00040 -0.00010 0.00195
I7 -0.00134 0.00298 0.00121
I8 -0.00036 -0.00273 -0.00218
I9 0.00006 0.00044 -0.00124
I10 -0.00023 -0.00036 0.00199
I11 0.00145 0.00064 0.00144
I12 -0.00019 0.00076 -0.00225
I13 0.00039 0.00034 0.00241
I14 -0.00026 0.00053 -0.00240
I15 0.00017 0.00077 0.00171
I16 0.00127 -0.00042 0.00219

Cl3 moved by -0.00004 -0.01500 0.00000
Au1 0.00012 -0.00252 0.00141
Au2 -0.00032 -0.00239 -0.00113
Au3 -0.00004 -0.00053 -0.00047
Au4 0.00005 0.00006 0.00024
Au5 -0.00081 0.00013 0.00059
Au6 0.00039 -0.00008 0.00025
Au7 0.00001 -0.00047 -0.00061
Au8 -0.00020 -0.00011 0.00073
Au9 -0.00044 -0.00081 -0.00048
Au10 0.00749 -0.00586 0.01011
Au11 0.00002 -0.00053 -0.00064
Au12 0.00016 0.00024 -0.00061
Au13 0.00831 -0.00623 -0.01233
Au14 -0.00142 -0.00049 0.00119
Au15 0.00044 0.00050 -0.00021
Au16 0.00007 0.00057 -0.00047
Au17 0.00141 -0.00048 0.00040
Au18 -0.00033 0.00020 -0.00019
Au19 -0.00022 0.00008 0.00083
Au20 0.00027 0.00051 0.00056
Cl1 -0.00035 -0.00084 -0.00207
Cl2 -0.00019 -0.00111 -0.00203
Cl3 -0.01575 0.02278 0.00427
Cl4 -0.00050 -0.00030 -0.00245
I1 0.00046 0.00001 -0.00059
I2 -0.00030 0.00006 0.00090
I3 0.00123 -0.00309 0.00133
I4 0.00087 0.00246 -0.00192
I5 -0.00005 0.00015 -0.00231
I6 0.00037 -0.00007 0.00208
I7 0.00123 -0.00287 0.00192
I8 0.00005 0.00247 -0.00166
I9 -0.00008 -0.00046 -0.00191
I10 -0.00013 -0.00034 0.00202
I11 -0.00083 -0.00026 0.00172
I12 -0.00035 -0.00032 -0.00200
I13 0.00038 0.00032 0.00237
I14 -0.00024 0.00012 -0.00240
I15 0.00024 0.00073 0.00165
I16 -0.00102 -0.00123 0.00191

Cl3 moved by 0.00392 0.00186 0.01436
Au1 0.00018 -0.00333 0.00101
Au2 -0.00033 0.00318 0.00128
Au3 0.00024 -0.00033 -0.00078
Au4 0.00002 0.00005 0.00019
Au5 -0.00062 -0.00050 0.00062
Au6 -0.00140 0.00039 0.00013
Au7 -0.00012 -0.00013 -0.00093
Au8 -0.00024 -0.00009 0.00029
Au9 0.00296 0.00332 0.00185
Au10 0.05777 -0.01692 0.07073
Au11 -0.00001 -0.00059 -0.00099
Au12 0.00031 -0.00004 -0.00088
Au13 -0.04364 0.01660 0.05455
Au14 -0.00202 -0.00173 0.00115
Au15 0.00043 0.00048 -0.00027
Au16 -0.00021 0.00036 -0.00084
Au17 0.00238 -0.00058 0.00055
Au18 -0.00022 0.00020 0.00025
Au19 -0.00011 0.00023 0.00039
Au20 0.00020 0.00026 -0.00031
Cl1 -0.00021 -0.00023 -0.00124
Cl2 -0.00015 -0.00107 -0.00223
Cl3 -0.01648 0.00029 -0.13107
Cl4 -0.00057 -0.00040 -0.00198
I1 0.00039 0.00005 0.00036
I2 -0.00029 0.00013 0.00134
I3 0.00013 -0.00099 0.00055
I4 -0.00314 0.00047 0.00017
I5 -0.00014 0.00031 -0.00092
I6 0.00044 -0.00019 0.00226
I7 -0.00042 0.00074 0.00032
I8 0.00254 -0.00160 0.00021
I9 0.00009 0.00015 -0.00075
I10 -0.00025 -0.00031 0.00235
I11 0.00206 0.00150 0.00024
I12 -0.00050 -0.00024 -0.00145
I13 0.00034 0.00037 0.00270
I14 -0.00009 0.00040 -0.00221
I15 0.00032 0.00073 0.00217
I16 0.00038 -0.00094 0.00117

Cl3 moved by -0.00392 -0.00186 -0.01436
Au1 0.00026 0.00315 -0.00128
Au2 0.00000 -0.00316 -0.00092
Au3 -0.00045 -0.00075 -0.00006
Au4 0.00006 0.00003 0.00031
Au5 -0.00053 0.00018 0.00001
Au6 0.00083 0.00019 0.00045
Au7 0.00013 -0.00071 -0.00030
Au8 -0.00019 -0.00012 0.00119
Au9 -0.00183 -0.00342 -0.00130
Au10 -0.05395 0.01568 -0.06692
Au11 0.00005 -0.00044 -0.00016
Au12 0.00002 0.00060 -0.00030
Au13 0.04142 -0.01514 -0.05400
Au14 0.00126 0.00217 -0.00054
Au15 0.00044 0.00052 -0.00019
Au16 0.00025 0.00077 -0.00022
Au17 -0.00099 0.00031 0.00014
Au18 0.00009 -0.00043 -0.00010
Au19 -0.00034 -0.00013 0.00120
Au20 0.00030 0.00059 0.00124
Cl1 -0.00044 -0.00065 -0.00253
Cl2 -0.00026 -0.00111 -0.00180
Cl3 0.01520 0.00126 0.12914
Cl4 -0.00047 -0.00020 -0.00273
I1 0.00023 0.00026 -0.00228
I2 -0.00025 0.00002 0.00059
I3 -0.00058 0.00071 0.00325
I4 0.00359 -0.00049 -0.00272
I5 -0.00022 0.00020 -0.00297
I6 0.00033 0.00002 0.00177
I7 0.00035 -0.00072 0.00282
I8 -0.00262 0.00121 -0.00378
I9 -0.00011 -0.00017 -0.00242
I10 -0.00012 -0.00039 0.00166
I11 -0.00145 -0.00111 0.00290
I12 -0.00003 0.00067 -0.00280
I13 0.00043 0.00029 0.00208
I14 -0.00040 0.00025 -0.00260
I15 0.00010 0.00077 0.00119
I16 -0.00011 -0.00073 0.00295

Cl4 moved by 0.01500 -0.00001 -0.00002
Au1 0.00028 -0.00005 -0.00017
Au2 -0.00012 -0.00001 0.00017
Au3 0.00220 -0.00075 0.00091
Au4 0.00224 -0.00031 -0.00128
Au5 -0.00068 -0.00013 0.00040
Au6 -0.00043 0.00028 0.00022
Au7 0.00076 -0.00158 -0.00157
Au8 0.00681 0.00916 0.01268
Au9 0.00059 -0.00010 0.00036
Au10 0.00017 -0.00001 -0.00011
Au11 0.00038 0.00017 -0.00057
Au12 -0.00016 0.00006 -0.00084
Au13 -0.00017 0.00048 -0.00049
Au14 -0.00036 0.00026 0.00031
Au15 0.00013 0.00017 0.00004
Au16 0.00035 0.00139 -0.00061
Au17 0.00069 -0.00012 0.00037
Au18 -0.00009 -0.00005 0.00005
Au19 0.00601 0.00754 -0.00943
Au20 0.00110 -0.00051 0.00122
Cl1 -0.00035 -0.00043 -0.00193
Cl2 0.00144 -0.00003 -0.00171
Cl3 0.00025 0.00039 0.00203
Cl4 -0.02254 -0.01598 -0.00377
I1 0.00316 0.00135 -0.00140
I2 0.00028 0.00002 0.00112
I3 -0.00014 -0.00003 0.00232
I4 0.00037 0.00000 -0.00133
I5 0.00017 -0.00084 -0.00176
I6 0.00105 -0.00022 0.00174
I7 0.00035 -0.00004 0.00124
I8 -0.00017 -0.00009 -0.00192
I9 0.00042 -0.00117 -0.00171
I10 -0.00264 -0.00002 0.00242
I11 0.00084 0.00013 0.00206
I12 -0.00030 0.00019 -0.00205
I13 0.00059 0.00028 0.00244
I14 -0.00017 0.00029 -0.00244
I15 -0.00241 0.00119 0.00103
I16 0.00009 -0.00088 0.00198

Cl4 moved by -0.01500 0.00001 0.00002
Au1 0.00017 -0.00011 -0.00009
Au2 -0.00019 0.00000 0.00019
Au3 -0.00244 -0.00033 -0.00179
Au4 -0.00213 0.00040 0.00176
Au5 -0.00047 -0.00020 0.00023
Au6 -0.00017 0.00030 0.00036
Au7 -0.00076 0.00073 0.00032
Au8 -0.00704 -0.00920 -0.01110
Au9 0.00051 -0.00006 0.00019
Au10 0.00014 0.00001 -0.00020
Au11 -0.00034 -0.00120 -0.00059
Au12 0.00050 0.00050 -0.00034
Au13 -0.00013 0.00045 -0.00054
Au14 -0.00040 0.00018 0.00031
Au15 0.00074 0.00084 -0.00049
Au16 -0.00032 -0.00028 -0.00045
Au17 0.00068 -0.00014 0.00032
Au18 -0.00004 -0.00017 0.00011
Au19 -0.00667 -0.00768 0.01122
Au20 -0.00060 0.00138 -0.00032
Cl1 -0.00031 -0.00045 -0.00183
Cl2 -0.00181 -0.00212 -0.00233
Cl3 0.00018 0.00043 0.00215
Cl4 0.02155 0.01548 -0.00111
I1 -0.00259 -0.00109 -0.00045
I2 -0.00081 0.00013 0.00084
I3 -0.00030 -0.00025 0.00149
I4 0.00026 -0.00007 -0.00139
I5 -0.00054 0.00134 -0.00209
I6 -0.00029 0.00005 0.00230
I7 -0.00043 0.00008 0.00190
I8 -0.00019 -0.00019 -0.00196
I9 -0.00043 0.00117 -0.00143
I10 0.00229 -0.00072 0.00154
I11 -0.00022 0.00026 0.00111
I12 -0.00024 0.00024 -0.00219
I13 0.00017 0.00038 0.00234
I14 -0.00034 0.00035 -0.00236
I15 0.00281 0.00035 0.00228
I16 0.00018 -0.00079 0.00212

Cl4 moved by 0.00004 0.01500 0.00000
Au1 0.00035 0.00008 -0.00014
Au2 -0.00017 0.00001 0.00016
Au3 0.00105 -0.00108 0.00004
Au4 0.00109 -0.00063 -0.00033
Au5 -0.00058 -0.00020 0.00032
Au6 -0.00026 0.00022 0.00036
Au7 -0.00262 0.00078 0.00071
Au8 0.00851 0.02741 0.03257
Au9 0.00054 -0.00006 0.00029
Au10 0.00019 0.00002 -0.00007
Au11 0.00076 0.00062 0.00012
Au12 0.00008 -0.00022 -0.00097
Au13 -0.00017 0.00050 -0.00048
Au14 -0.00038 0.00022 0.00040
Au15 0.00034 0.00003 0.00012
Au16 0.00083 0.00230 -0.00125
Au17 0.00072 -0.00015 0.00030
Au18 -0.00007 0.00006 0.00003
Au19 0.00841 0.02989 -0.03542
Au20 -0.00206 0.00131 -0.00068
Cl1 -0.00029 -0.00045 -0.00186
Cl2 0.00084 -0.00048 -0.00171
Cl3 0.00017 0.00041 0.00199
Cl4 -0.01635 -0.06746 0.00214
I1 0.00233 0.00086 -0.00149
I2 -0.00024 0.00009 0.00083
I3 -0.00013 0.00022 0.00279
I4 0.00034 0.00006 -0.00151
I5 -0.00204 0.00357 -0.00273
I6 0.00045 -0.00011 0.00212
I7 -0.00009 0.00029 0.00162
I8 -0.00016 0.00001 -0.00173
I9 -0.00190 0.00295 -0.00083
I10 0.00015 -0.00173 0.00310
I11 0.00015 0.00052 0.00134
I12 -0.00028 0.00019 -0.00219
I13 0.00015 0.00099 0.00243
I14 -0.00028 0.00028 -0.00239
I15 0.00044 -0.00043 -0.00005
I16 0.00019 -0.00086 0.00202

Cl4 moved by -0.00004 -0.01500 0.00000
Au1 0.00011 -0.00023 -0.00012
Au2 -0.00014 -0.00003 0.00020
Au3 -0.00123 0.00001 -0.00087
Au4 -0.00102 0.00072 0.00085
Au5 -0.00057 -0.00012 0.00031
Au6 -0.00033 0.00036 0.00022
Au7 0.00264 -0.00162 -0.00196
Au8 -0.00936 -0.02837 -0.03293
Au9 0.00056 -0.00010 0.00026
Au10 0.00013 -0.00001 -0.00024
Au11 -0.00072 -0.00167 -0.00128
Au12 0.00025 0.00078 -0.00022
Au13 -0.00012 0.00043 -0.00055
Au14 -0.00038 0.00022 0.00022
Au15 0.00053 0.00098 -0.00058
Au16 -0.00079 -0.00117 0.00018
Au17 0.00065 -0.00011 0.00039
Au18 -0.00006 -0.00028 0.00012
Au19 -0.00850 -0.02898 0.03504
Au20 0.00255 -0.00045 0.00159
Cl1 -0.00037 -0.00042 -0.00191
Cl2 -0.00124 -0.00170 -0.00235
Cl3 0.00025 0.00040 0.00218
Cl4 0.01537 0.06680 -0.00264
I1 -0.00171 -0.00056 -0.00038
I2 -0.00030 0.00005 0.00112
I3 -0.00030 -0.00049 0.00104
I4 0.00029 -0.00013 -0.00121
I5 0.00171 -0.00313 -0.00113
I6 0.00032 -0.00006 0.00192
I7 0.00003 -0.00025 0.00151
I8 -0.00019 -0.00029 -0.00216
I9 0.00185 -0.00289 -0.00232
I10 -0.00058 0.00096 0.00070
I11 0.00046 -0.00013 0.00181
I12 -0.00026 0.00024 -0.00205
I13 0.00062 -0.00032 0.00235
I14 -0.00022 0.00036 -0.00241
I15 0.00004 0.00201 0.00319
I16 0.00009 -0.00081 0.00208

Cl4 moved by 0.00392 0.00186 0.01436
Au1 0.00055 0.00011 -0.00049
Au2 -0.00012 -0.00002 -0.00025
Au3 0.00383 -0.00072 0.00103
Au4 -0.00255 -0.00003 0.00118
Au5 -0.00040 -0.00031 -0.00038
Au6 -0.00066 0.00037 -0.00054
Au7 -0.00299 0.00166 0.00064
Au8 0.01933 0.05151 0.06465
Au9 0.00056 -0.00008 -0.00013
Au10 0.00002 0.00006 -0.00046
Au11 0.00045 0.00106 -0.00049
Au12 -0.00021 0.00011 -0.00041
Au13 0.00004 0.00036 -0.00080
Au14 -0.00041 0.00023 0.00020
Au15 0.00056 0.00032 0.00014
Au16 -0.00013 -0.00057 -0.00060
Au17 0.00073 -0.00012 0.00025
Au18 -0.00026 0.00019 -0.00023
Au19 -0.01308 -0.04355 0.05454
Au20 0.00283 -0.00150 0.00168
Cl1 -0.00037 -0.00042 -0.00152
Cl2 0.00004 -0.00105 -0.00315
Cl3 0.00016 0.00050 0.00244
Cl4 -0.00948 -0.00965 -0.12697
I1 0.00195 0.00084 -0.00235
I2 0.00036 -0.00014 0.00171
I3 -0.00018 -0.00002 0.00331
I4 0.00039 -0.00016 -0.00084
I5 -0.00092 0.00108 -0.00307
I6 -0.00011 0.00024 0.00292
I7 0.00000 0.00018 0.00222
I8 -0.00013 0.00000 -0.00139
I9 0.00043 -0.00064 -0.00255
I10 0.00012 0.00208 0.00342
I11 0.00068 0.00011 0.00265
I12 -0.00028 0.00020 -0.00183
I13 0.00041 0.00038 0.00260
I14 -0.00022 0.00033 -0.00202
I15 -0.00119 -0.00206 0.00307
I16 0.00021 -0.00083 0.00182

Cl4 moved by -0.00392 -0.00186 -0.01436
Au1 -0.00009 -0.00026 0.00023
Au2 -0.00020 0.00001 0.00059
Au3 -0.00409 -0.00035 -0.00189
Au4 0.00263 0.00012 -0.00065
Au5 -0.00075 -0.00002 0.00099
Au6 0.00006 0.00021 0.00110
Au7 0.00301 -0.00249 -0.00185
Au8 -0.02083 -0.05514 -0.06705
Au9 0.00053 -0.00008 0.00066
Au10 0.00029 -0.00005 0.00015
Au11 -0.00042 -0.00211 -0.00067
Au12 0.00054 0.00045 -0.00078
Au13 -0.00034 0.00057 -0.00023
Au14 -0.00035 0.00021 0.00042
Au15 0.00032 0.00068 -0.00059
Au16 0.00016 0.00167 -0.00046
Au17 0.00064 -0.00014 0.00044
Au18 0.00012 -0.00040 0.00038
Au19 0.01335 0.04556 -0.05460
Au20 -0.00235 0.00238 -0.00077
Cl1 -0.00028 -0.00045 -0.00224
Cl2 -0.00044 -0.00113 -0.00091
Cl3 0.00026 0.00031 0.00174
Cl4 0.00883 0.01065 0.12817
I1 -0.00132 -0.00054 0.00050
I2 -0.00091 0.00029 0.00023
I3 -0.00025 -0.00024 0.00054
I4 0.00024 0.00009 -0.00187
I5 0.00055 -0.00056 -0.00078
I6 0.00088 -0.00041 0.00112
I7 -0.00007 -0.00014 0.00093
I8 -0.00022 -0.00028 -0.00249
I9 -0.00044 0.00062 -0.00060
I10 -0.00056 -0.00306 0.00029
I11 -0.00005 0.00027 0.00054
I12 -0.00027 0.00023 -0.00241
I13 0.00035 0.00028 0.00219
I14 -0.00028 0.00032 -0.00277
I15 0.00168 0.00374 0.00011
I16 0.00006 -0.00084 0.00227

I1 moved by 0.01500 -0.00001 -0.00002
Au1 0.00024 -0.00008 -0.00014
Au2 -0.00017 0.00023 0.00016
Au3 0.00315 0.00641 -0.01146
Au4 0.00090 -0.00063 0.00124
Au5 -0.00059 -0.00019 0.00044
Au6 -0.00033 0.00031 0.00011
Au7 0.00232 -0.00070 0.00102
Au8 0.00183 -0.00076 -0.00114
Au9 0.00041 0.00000 0.00029
Au10 0.00024 -0.00007 0.00013
Au11 0.00063 -0.00161 -0.00166
Au12 0.00551 0.01123 0.01387
Au13 -0.00019 0.00047 -0.00018
Au14 -0.00043 0.00014 0.00022
Au15 0.00075 0.00126 -0.00026
Au16 -0.00039 0.00042 -0.00070
Au17 0.00070 -0.00003 0.00033
Au18 -0.00002 -0.00006 0.00008
Au19 -0.00058 -0.00015 0.00103
Au20 0.00049 0.00125 0.00043
Cl1 -0.00017 -0.00054 -0.00207
Cl2 0.00018 -0.00274 -0.00252
Cl3 0.00062 0.00027 0.00208
Cl4 0.00240 0.00174 -0.00168
I1 -0.02318 -0.01830 -0.00351
I2 -0.00201 0.00054 0.00003
I3 -0.00028 -0.00014 0.00186
I4 0.00028 -0.00004 -0.00140
I5 0.00372 0.00228 -0.00257
I6 0.00126 -0.00014 0.00274
I7 0.00028 0.00105 0.00298
I8 -0.00017 -0.00010 -0.00190
I9 0.00064 -0.00228 -0.00111
I10 0.00080 -0.00058 0.00100
I11 0.00216 -0.00039 0.00020
I12 -0.00029 0.00032 -0.00213
I13 -0.00122 0.00085 0.00338
I14 -0.00032 0.00031 -0.00233
I15 0.00042 0.00059 0.00170
I16 0.00041 -0.00014 0.00142

I1 moved by -0.01500 0.00001 0.00002
Au1 0.00021 -0.00008 -0.00012
Au2 -0.00015 -0.00024 0.00020
Au3 -0.00358 -0.00773 0.01085
Au4 -0.00082 0.00072 -0.00075
Au5 -0.00055 -0.00013 0.00019
Au6 -0.00026 0.00027 0.00048
Au7 -0.00235 -0.00013 -0.00230
Au8 -0.00222 0.00054 0.00257
Au9 0.00069 -0.00016 0.00027
Au10 0.00008 0.00008 -0.00043
Au11 -0.00060 0.00056 0.00050
Au12 -0.00492 -0.01052 -0.01498
Au13 -0.00012 0.00047 -0.00084
Au14 -0.00034 0.00030 0.00040
Au15 0.00012 -0.00024 -0.00021
Au16 0.00042 0.00071 -0.00036
Au17 0.00068 -0.00024 0.00036
Au18 -0.00011 -0.00017 0.00008
Au19 0.00013 0.00025 0.00055
Au20 0.00000 -0.00042 0.00048
Cl1 -0.00049 -0.00034 -0.00170
Cl2 -0.00058 0.00059 -0.00152
Cl3 -0.00019 0.00054 0.00209
Cl4 -0.00336 -0.00228 -0.00300
I1 0.02387 0.01870 0.00132
I2 0.00147 -0.00037 0.00191
I3 -0.00016 -0.00015 0.00193
I4 0.00035 -0.00003 -0.00132
I5 -0.00419 -0.00184 -0.00127
I6 -0.00048 -0.00003 0.00129
I7 -0.00035 -0.00101 0.00019
I8 -0.00018 -0.00018 -0.00198
I9 -0.00067 0.00225 -0.00202
I10 -0.00116 -0.00012 0.00300
I11 -0.00160 0.00080 0.00299
I12 -0.00025 0.00012 -0.00211
I13 0.00200 -0.00020 0.00139
I14 -0.00019 0.00034 -0.00247
I15 0.00000 0.00091 0.00166
I16 -0.00014 -0.00154 0.00271

I1 moved by 0.00004 0.01500 0.00000
Au1 0.00022 -0.00012 -0.00014
Au2 -0.00013 0.00029 0.00045
Au3 0.00723 0.02588 -0.03966
Au4 -0.00212 0.00042 -0.00114
Au5 -0.00045 0.00008 0.00059
Au6 -0.00031 0.00028 0.00032
Au7 0.00123 -0.00115 -0.00007
Au8 0.00078 -0.00097 0.00007
Au9 0.00055 -0.00020 0.00034
Au10 0.00015 -0.00001 -0.00022
Au11 -0.00261 0.00057 0.00104
Au12 0.01046 0.02852 0.03583
Au13 -0.00017 0.00044 -0.00060
Au14 -0.00033 0.00033 0.00019
Au15 0.00101 0.00169 0.00034
Au16 -0.00011 0.00027 -0.00081
Au17 0.00070 -0.00005 0.00019
Au18 -0.00008 -0.00014 0.00020
Au19 -0.00021 -0.00027 0.00097
Au20 0.00115 0.00231 -0.00012
Cl1 -0.00030 -0.00049 -0.00181
Cl2 -0.00125 0.00158 -0.00141
Cl3 0.00005 0.00055 0.00200
Cl4 0.00072 0.00040 -0.00206
I1 -0.01825 -0.07188 0.00062
I2 0.00021 -0.00018 -0.00225
I3 -0.00023 -0.00022 0.00183
I4 0.00038 0.00001 -0.00135
I5 0.00196 0.00093 -0.00236
I6 0.00017 0.00005 0.00160
I7 0.00109 0.00287 0.00512
I8 -0.00016 -0.00009 -0.00201
I9 -0.00222 0.00480 -0.00230
I10 -0.00023 -0.00025 0.00221
I11 -0.00022 0.00048 0.00193
I12 -0.00028 0.00032 -0.00201
I13 0.00096 0.00016 0.00529
I14 -0.00028 0.00029 -0.00254
I15 0.00007 0.00120 0.00169
I16 0.00085 0.00132 0.00002

I1 moved by -0.00004 -0.01500 0.00000
Au1 0.00023 -0.00004 -0.00011
Au2 -0.00019 -0.00029 -0.00009
Au3 -0.00719 -0.02661 0.03720
Au4 0.00219 -0.00033 0.00164
Au5 -0.00069 -0.00040 0.00004
Au6 -0.00029 0.00031 0.00026
Au7 -0.00121 0.00032 -0.00116
Au8 -0.00122 0.00076 0.00142
Au9 0.00054 0.00004 0.00021
Au10 0.00016 0.00002 -0.00009
Au11 0.00267 -0.00161 -0.00221
Au12 -0.01054 -0.02846 -0.03872
Au13 -0.00012 0.00049 -0.00043
Au14 -0.00044 0.00010 0.00043
Au15 -0.00015 -0.00069 -0.00081
Au16 0.00014 0.00086 -0.00025
Au17 0.00067 -0.00021 0.00051
Au18 -0.00005 -0.00008 -0.00004
Au19 -0.00024 0.00037 0.00061
Au20 -0.00065 -0.00145 0.00103
Cl1 -0.00035 -0.00039 -0.00195
Cl2 0.00082 -0.00369 -0.00264
Cl3 0.00038 0.00027 0.00216
Cl4 -0.00174 -0.00101 -0.00265
I1 0.01901 0.07241 0.00092
I2 -0.00071 0.00038 0.00406
I3 -0.00021 -0.00006 0.00197
I4 0.00024 -0.00008 -0.00137
I5 -0.00234 -0.00041 -0.00150
I6 0.00060 -0.00023 0.00244
I7 -0.00113 -0.00277 -0.00186
I8 -0.00019 -0.00019 -0.00187
I9 0.00226 -0.00493 -0.00084
I10 -0.00014 -0.00044 0.00180
I11 0.00084 -0.00010 0.00122
I12 -0.00026 0.00012 -0.00224
I13 -0.00023 0.00044 -0.00065
I14 -0.00023 0.00036 -0.00226
I15 0.00035 0.00030 0.00166
I16 -0.00061 -0.00305 0.00417

I1 moved by 0.00392 0.00186 0.01436
Au1 0.00023 -0.00010 -0.00025
Au2 -0.00039 0.00074 0.00014
Au3 -0.01306 -0.04428 0.05584
Au4 0.00275 -0.00179 0.00163
Au5 -0.00013 0.00017 0.00023
Au6 -0.00014 0.00024 -0.00009
Au7 0.00397 -0.00060 0.00086
Au8 -0.00302 -0.00024 0.00167
Au9 0.00046 -0.00014 -0.00051
Au10 0.00003 0.00002 -0.00050
Au11 -0.00288 0.00153 0.00068
Au12 0.02060 0.05354 0.06502
Au13 -0.00019 0.00046 -0.00077
Au14 -0.00071 -0.00003 0.00007
Au15 0.00095 0.00214 -0.00013
Au16 -0.00033 0.00039 -0.00044
Au17 0.00086 -0.00047 0.00018
Au18 -0.00003 -0.00012 -0.00001
Au19 -0.00015 -0.00001 0.00107
Au20 -0.00016 -0.00138 0.00062
Cl1 -0.00031 -0.00054 -0.00138
Cl2 -0.00010 -0.00185 -0.00303
Cl3 0.00119 0.00004 0.00323
Cl4 -0.00007 -0.00022 -0.00338
I1 -0.01044 -0.01311 -0.14284
I2 -0.00147 -0.00261 0.00440
I3 -0.00024 -0.00009 0.00166
I4 0.00026 -0.00001 -0.00116
I5 0.00172 0.00121 -0.00315
I6 0.00129 -0.00027 0.00322
I7 0.00118 0.00323 0.00629
I8 -0.00017 -0.00022 -0.00154
I9 -0.00062 0.00092 -0.00270
I10 -0.00074 0.00003 0.00309
I11 -0.00071 0.00057 0.00325
I12 -0.00016 0.00048 -0.00164
I13 0.00113 0.00340 0.00660
I14 -0.00034 0.00026 -0.00212
I15 0.00025 0.00075 0.00188
I16 -0.00029 -0.00204 0.00401

I1 moved by -0.00392 -0.00186 -0.01436
Au1 0.00022 -0.00006 -0.00001
Au2 0.00006 -0.00073 0.00021
Au3 0.01363 0.04524 -0.05886
Au4 -0.00270 0.00191 -0.00113
Au5 -0.00100 -0.00048 0.00040
Au6 -0.00045 0.00034 0.00067
Au7 -0.00403 -0.00024 -0.00211
Au8 0.00260 0.00005 -0.00018
Au9 0.00063 -0.00002 0.00104
Au10 0.00028 -0.00001 0.00018
Au11 0.00295 -0.00258 -0.00181
Au12 -0.02136 -0.05633 -0.07021
Au13 -0.00011 0.00047 -0.00027
Au14 -0.00005 0.00046 0.00054
Au15 -0.00010 -0.00116 -0.00033
Au16 0.00036 0.00073 -0.00062
Au17 0.00052 0.00021 0.00050
Au18 -0.00009 -0.00010 0.00016
Au19 -0.00030 0.00011 0.00051
Au20 0.00066 0.00223 0.00029
Cl1 -0.00034 -0.00034 -0.00237
Cl2 -0.00030 -0.00032 -0.00102
Cl3 -0.00071 0.00075 0.00100
Cl4 -0.00097 -0.00039 -0.00133
I1 0.01144 0.01472 0.14733
I2 0.00099 0.00290 -0.00260
I3 -0.00019 -0.00019 0.00212
I4 0.00037 -0.00006 -0.00156
I5 -0.00209 -0.00070 -0.00068
I6 -0.00053 0.00010 0.00080
I7 -0.00121 -0.00307 -0.00299
I8 -0.00018 -0.00006 -0.00234
I9 0.00059 -0.00092 -0.00045
I10 0.00037 -0.00073 0.00091
I11 0.00131 -0.00018 -0.00006
I12 -0.00038 -0.00005 -0.00260
I13 -0.00043 -0.00296 -0.00209
I14 -0.00017 0.00039 -0.00267
I15 0.00016 0.00075 0.00148
I16 0.00055 0.00034 0.00014

I2 moved by 0.01500 -0.00001 -0.00002
Au1 0.00032 -0.00013 0.00023
Au2 -0.00017 0.00008 0.00018
Au3 0.00286 0.00667 -0.01127
Au4 0.00275 -0.00018 -0.00168
Au5 -0.00081 -0.00015 0.00012
Au6 -0.00027 0.00034 0.00031
Au7 -0.00035 -0.00054 -0.00036
Au8 0.00072 -0.00133 0.00189
Au9 0.00046 -0.00012 0.00035
Au10 0.00016 -0.00007 -0.00022
Au11 0.00029 0.00008 -0.00056
Au12 0.00044 0.00089 -0.00062
Au13 -0.00011 0.00053 -0.00054
Au14 -0.00056 0.00028 0.00046
Au15 0.00125 -0.00064 -0.00127
Au16 -0.00034 0.00043 -0.00077
Au17 0.00067 -0.00002 0.00034
Au18 0.00003 -0.00015 -0.00026
Au19 0.00236 -0.00013 0.00259
Au20 0.00338 0.00845 0.01228
Cl1 -0.00004 -0.00038 -0.00181
Cl2 0.00032 -0.00109 -0.00257
Cl3 0.00018 0.00044 0.00207
Cl4 0.00002 -0.00027 -0.00183
I1 -0.00142 0.00061 -0.00180
I2 -0.02860 -0.01360 0.00029
I3 -0.00030 -0.00014 0.00186
I4 0.00021 -0.00005 -0.00134
I5 0.00001 0.00014 -0.00191
I6 0.00620 0.00300 0.00270
I7 0.00014 -0.00007 0.00137
I8 0.00004 0.00033 -0.00246
I9 -0.00159 0.00062 -0.00050
I10 0.00081 -0.00335 0.00157
I11 0.00028 0.00019 0.00160
I12 0.00187 -0.00058 -0.00019
I13 0.00124 -0.00225 0.00279
I14 0.00200 -0.00039 -0.00440
I15 0.00525 0.00342 0.00108
I16 0.00028 -0.00083 0.00229

I2 moved by -0.01500 0.00001 0.00002
Au1 0.00012 -0.00002 -0.00049
Au2 -0.00015 -0.00010 0.00018
Au3 -0.00285 -0.00752 0.01022
Au4 -0.00272 0.00027 0.00223
Au5 -0.00035 -0.00017 0.00049
Au6 -0.00032 0.00025 0.00027
Au7 0.00035 -0.00029 -0.00089
Au8 -0.00115 0.00112 -0.00040
Au9 0.00063 -0.00004 0.00020
Au10 0.00016 0.00008 -0.00009
Au11 -0.00025 -0.00114 -0.00059
Au12 -0.00010 -0.00032 -0.00056
Au13 -0.00019 0.00041 -0.00049
Au14 -0.00019 0.00015 0.00015
Au15 -0.00038 0.00165 0.00083
Au16 0.00038 0.00070 -0.00029
Au17 0.00070 -0.00023 0.00036
Au18 -0.00016 -0.00007 0.00041
Au19 -0.00277 0.00023 -0.00097
Au20 -0.00311 -0.00781 -0.01155
Cl1 -0.00062 -0.00051 -0.00198
Cl2 -0.00072 -0.00108 -0.00147
Cl3 0.00024 0.00038 0.00210
Cl4 -0.00106 -0.00034 -0.00285
I1 0.00206 -0.00033 -0.00005
I2 0.02811 0.01375 0.00208
I3 -0.00014 -0.00014 0.00194
I4 0.00042 -0.00002 -0.00138
I5 -0.00038 0.00037 -0.00194
I6 -0.00559 -0.00328 0.00132
I7 -0.00021 0.00011 0.00176
I8 -0.00040 -0.00060 -0.00145
I9 0.00157 -0.00061 -0.00262
I10 -0.00119 0.00262 0.00244
I11 0.00033 0.00020 0.00155
I12 -0.00245 0.00103 -0.00410
I13 -0.00046 0.00295 0.00199
I14 -0.00246 0.00102 -0.00045
I15 -0.00470 -0.00182 0.00227
I16 -0.00001 -0.00084 0.00181

I2 moved by 0.00004 0.01500 0.00000
Au1 0.00016 -0.00008 -0.00023
Au2 -0.00005 -0.00001 0.00034
Au3 0.00684 0.02228 -0.03367
Au4 0.00123 -0.00069 -0.00034
Au5 -0.00052 -0.00026 0.00034
Au6 -0.00031 0.00027 0.00036
Au7 -0.00006 -0.00077 -0.00035
Au8 -0.00279 0.00090 -0.00073
Au9 0.00048 -0.00002 0.00047
Au10 0.00022 0.00015 -0.00028
Au11 0.00066 0.00077 0.00007
Au12 0.00082 0.00151 -0.00126
Au13 -0.00014 0.00045 -0.00054
Au14 -0.00033 0.00009 0.00024
Au15 -0.00209 0.00154 0.00122
Au16 -0.00004 0.00021 -0.00078
Au17 0.00073 -0.00007 0.00019
Au18 -0.00009 -0.00013 0.00011
Au19 0.00099 -0.00060 0.00138
Au20 0.00853 0.02521 0.03686
Cl1 -0.00023 0.00002 -0.00178
Cl2 -0.00025 -0.00107 -0.00180
Cl3 0.00018 0.00042 0.00215
Cl4 -0.00057 -0.00028 -0.00256
I1 0.00075 -0.00016 -0.00383
I2 -0.01412 -0.06523 -0.00128
I3 -0.00013 -0.00012 0.00201
I4 0.00034 -0.00014 -0.00137
I5 -0.00030 0.00070 -0.00194
I6 0.00365 0.00106 0.00246
I7 -0.00012 -0.00002 0.00161
I8 0.00025 0.00131 -0.00344
I9 0.00059 0.00009 0.00172
I10 -0.00325 0.00511 0.00277
I11 0.00031 0.00020 0.00149
I12 -0.00103 0.00047 -0.00280
I13 -0.00237 0.00527 0.00172
I14 -0.00103 0.00055 -0.00171
I15 0.00298 0.00175 0.00123
I16 0.00011 -0.00068 0.00194

I2 moved by -0.00004 -0.01500 0.00000
Au1 0.00029 -0.00007 -0.00002
Au2 -0.00027 -0.00001 0.00002
Au3 -0.00727 -0.02363 0.03422
Au4 -0.00113 0.00078 0.00083
Au5 -0.00063 -0.00007 0.00029
Au6 -0.00028 0.00031 0.00022
Au7 0.00006 -0.00007 -0.00089
Au8 0.00238 -0.00110 0.00221
Au9 0.00061 -0.00014 0.00007
Au10 0.00011 -0.00013 -0.00003
Au11 -0.00062 -0.00180 -0.00122
Au12 -0.00049 -0.00096 0.00007
Au13 -0.00016 0.00049 -0.00049
Au14 -0.00043 0.00034 0.00039
Au15 0.00294 -0.00053 -0.00167
Au16 0.00008 0.00091 -0.00028
Au17 0.00064 -0.00018 0.00050
Au18 -0.00003 -0.00010 0.00005
Au19 -0.00146 0.00070 0.00018
Au20 -0.00775 -0.02400 -0.03443
Cl1 -0.00043 -0.00092 -0.00202
Cl2 -0.00016 -0.00112 -0.00224
Cl3 0.00024 0.00039 0.00202
Cl4 -0.00046 -0.00032 -0.00213
I1 -0.00015 0.00040 0.00210
I2 0.01351 0.06529 0.00006
I3 -0.00031 -0.00016 0.00179
I4 0.00029 0.00007 -0.00135
I5 -0.00006 -0.00019 -0.00191
I6 -0.00290 -0.00122 0.00159
I7 0.00005 0.00006 0.00152
I8 -0.00059 -0.00155 -0.00051
I9 -0.00057 -0.00005 -0.00472
I10 0.00296 -0.00595 0.00125
I11 0.00030 0.00019 0.00166
I12 0.00050 -0.00005 -0.00143
I13 0.00307 -0.00447 0.00307
I14 0.00051 0.00011 -0.00307
I15 -0.00254 -0.00026 0.00214
I16 0.00016 -0.00099 0.00216

I2 moved by 0.00392 0.00186 0.01436
Au1 0.00005 -0.00005 -0.00028
Au2 -0.00031 0.00018 0.00010
Au3 -0.01398 -0.04369 0.05510
Au4 -0.00267 -0.00022 0.00093
Au5 -0.00046 -0.00022 -0.00071
Au6 -0.00029 0.00028 0.00023
Au7 0.00030 -0.00036 -0.00032
Au8 0.00258 -0.00242 0.00217
Au9 0.00067 -0.00001 0.00014
Au10 -0.00017 -0.00019 -0.00033
Au11 0.00049 0.00148 -0.00033
Au12 -0.00005 -0.00110 -0.00057
Au13 -0.00007 0.00049 -0.00063
Au14 -0.00050 0.00035 -0.00069
Au15 -0.00234 0.00236 0.00093
Au16 -0.00042 0.00034 -0.00047
Au17 0.00084 -0.00043 0.00018
Au18 0.00013 -0.00022 -0.00024
Au19 0.00391 0.00006 0.00246
Au20 0.01894 0.05562 0.07123
Cl1 -0.00005 0.00003 -0.00096
Cl2 -0.00022 -0.00092 -0.00139
Cl3 0.00026 0.00049 0.00243
Cl4 -0.00025 -0.00043 -0.00151
I1 -0.00100 -0.00285 0.00269
I2 -0.01050 -0.01297 -0.14273
I3 -0.00027 -0.00015 0.00219
I4 0.00025 -0.00004 -0.00168
I5 -0.00012 0.00028 -0.00174
I6 0.00131 0.00031 0.00060
I7 -0.00022 0.00004 0.00213
I8 -0.00034 -0.00089 -0.00041
I9 0.00083 0.00375 0.00369
I10 0.00040 -0.00154 0.00050
I11 0.00032 0.00014 0.00178
I12 0.00258 -0.00093 0.00122
I13 -0.00042 0.00139 0.00111
I14 -0.00226 0.00097 0.00016
I15 0.00280 0.00213 0.00004
I16 0.00025 -0.00104 0.00294

I2 moved by -0.00392 -0.00186 -0.01436
Au1 0.00040 -0.00011 0.00002
Au2 0.00000 -0.00020 0.00027
Au3 0.01302 0.04070 -0.05391
Au4 0.00274 0.00030 -0.00044
Au5 -0.00068 -0.00010 0.00137
Au6 -0.00030 0.00031 0.00035
Au7 -0.00031 -0.00047 -0.00092
Au8 -0.00298 0.00218 -0.00070
Au9 0.00041 -0.00015 0.00041
Au10 0.00049 0.00021 0.00002
Au11 -0.00044 -0.00249 -0.00081
Au12 0.00038 0.00166 -0.00061
Au13 -0.00023 0.00044 -0.00040
Au14 -0.00025 0.00008 0.00134
Au15 0.00318 -0.00134 -0.00140
Au16 0.00045 0.00078 -0.00059
Au17 0.00053 0.00018 0.00052
Au18 -0.00026 0.00000 0.00040
Au19 -0.00429 0.00004 -0.00087
Au20 -0.01753 -0.05149 -0.06611
Cl1 -0.00062 -0.00094 -0.00287
Cl2 -0.00018 -0.00125 -0.00266
Cl3 0.00017 0.00032 0.00173
Cl4 -0.00079 -0.00017 -0.00317
I1 0.00159 0.00301 -0.00439
I2 0.00979 0.01163 0.13820
I3 -0.00017 -0.00013 0.00160
I4 0.00038 -0.00003 -0.00104
I5 -0.00024 0.00023 -0.00212
I6 -0.00053 -0.00049 0.00346
I7 0.00015 -0.00001 0.00098
I8 0.00000 0.00064 -0.00352
I9 -0.00079 -0.00355 -0.00655
I10 -0.00079 0.00085 0.00350
I11 0.00029 0.00025 0.00137
I12 -0.00322 0.00141 -0.00558
I13 0.00120 -0.00075 0.00367
I14 0.00179 -0.00033 -0.00501
I15 -0.00238 -0.00062 0.00329
I16 0.00001 -0.00062 0.00115

I3 moved by 0.01500 -0.00001 -0.00002
Au1 0.02591 -0.00782 -0.03619
Au2 0.00075 0.00235 -0.00116
Au3 -0.00010 -0.00056 -0.00036
Au4 0.00003 -0.00007 0.00010
Au5 0.00075 -0.00088 0.00093
Au6 -0.00066 0.00030 0.00004
Au7 -0.00016 -0.00043 -0.00061
Au8 -0.00020 -0.00005 0.00081
Au9 -0.00019 -0.00116 0.00077
Au10 -0.00063 -0.00102 -0.00090
Au11 0.00013 -0.00058 -0.00043
Au12 0.00012 0.00029 -0.00061
Au13 -0.00051 0.00052 -0.00028
Au14 0.00115 -0.00044 -0.00025
Au15 0.00049 0.00060 -0.00035
Au16 0.00000 0.00058 -0.00060
Au17 0.00160 0.00239 0.00191
Au18 0.02494 -0.00910 0.03659
Au19 -0.00023 0.00005 0.00088
Au20 0.00051 0.00035 0.00065
Cl1 -0.00023 -0.00041 -0.00210
Cl2 0.00040 -0.00124 -0.00229
Cl3 0.00104 -0.00102 0.00243
Cl4 -0.00044 -0.00022 -0.00234
I1 0.00025 0.00014 -0.00094
I2 -0.00035 0.00016 0.00093
I3 -0.06885 0.01492 0.00039
I4 0.00076 0.00011 -0.00132
I5 0.00009 0.00119 -0.00266
I6 0.00052 -0.00005 0.00198
I7 0.00441 0.00270 0.00215
I8 -0.00008 -0.00008 -0.00178
I9 0.00247 -0.00076 0.00102
I10 -0.00021 -0.00038 0.00208
I11 0.00123 -0.00281 0.00123
I12 -0.00025 -0.00020 -0.00542
I13 0.00038 0.00033 0.00242
I14 -0.00048 -0.00024 0.00053
I15 0.00033 0.00069 0.00154
I16 0.00531 0.00187 0.00123

I3 moved by -0.01500 0.00001 0.00002
Au1 -0.02585 0.00792 0.03755
Au2 -0.00106 -0.00239 0.00153
Au3 -0.00010 -0.00052 -0.00049
Au4 0.00005 0.00016 0.00040
Au5 -0.00189 0.00055 -0.00029
Au6 0.00007 0.00028 0.00055
Au7 0.00016 -0.00040 -0.00063
Au8 -0.00022 -0.00015 0.00066
Au9 0.00128 0.00102 -0.00024
Au10 0.00094 0.00102 0.00057
Au11 -0.00009 -0.00046 -0.00073
Au12 0.00022 0.00027 -0.00058
Au13 0.00021 0.00042 -0.00075
Au14 -0.00191 0.00088 0.00088
Au15 0.00038 0.00041 -0.00010
Au16 0.00003 0.00054 -0.00046
Au17 -0.00023 -0.00263 -0.00120
Au18 -0.02475 0.00858 -0.03495
Au19 -0.00022 0.00005 0.00070
Au20 -0.00002 0.00052 0.00026
Cl1 -0.00043 -0.00047 -0.00166
Cl2 -0.00078 -0.00094 -0.00179
Cl3 -0.00061 0.00185 0.00176
Cl4 -0.00060 -0.00039 -0.00235
I1 0.00038 0.00016 -0.00092
I2 -0.00019 -0.00002 0.00101
I3 0.06855 -0.01515 0.00013
I4 -0.00013 -0.00018 -0.00140
I5 -0.00047 -0.00069 -0.00117
I6 0.00026 -0.00012 0.00206
I7 -0.00460 -0.00273 0.00099
I8 -0.00027 -0.00020 -0.00211
I9 -0.00255 0.00077 -0.00427
I10 -0.00016 -0.00031 0.00193
I11 -0.00063 0.00317 0.00194
I12 -0.00035 0.00066 0.00131
I13 0.00038 0.00034 0.00236
I14 0.00003 0.00085 -0.00520
I15 0.00008 0.00081 0.00182
I16 -0.00491 -0.00348 0.00287

I3 moved by 0.00004 0.01500 0.00000
Au1 -0.00689 0.00302 0.01048
Au2 0.00085 0.00092 -0.00076
Au3 -0.00013 -0.00052 -0.00047
Au4 -0.00002 0.00006 0.00023
Au5 -0.00123 0.00015 0.00038
Au6 -0.00022 -0.00006 0.00057
Au7 -0.00003 -0.00067 -0.00079
Au8 -0.00019 -0.00004 0.00093
Au9 0.00090 0.00240 -0.00144
Au10 0.00077 0.00205 0.00170
Au11 -0.00014 -0.00053 -0.00059
Au12 0.00011 0.00029 -0.00058
Au13 0.00007 0.00013 -0.00076
Au14 -0.00114 0.00048 0.00040
Au15 0.00048 0.00042 -0.00012
Au16 0.00004 0.00055 -0.00086
Au17 0.00177 0.00061 0.00152
Au18 -0.00928 0.00424 -0.01292
Au19 -0.00019 0.00008 0.00107
Au20 0.00030 0.00043 0.00036
Cl1 -0.00037 0.00006 -0.00235
Cl2 -0.00028 -0.00080 -0.00196
Cl3 -0.00189 0.00337 0.00138
Cl4 -0.00041 0.00005 -0.00231
I1 0.00032 0.00007 -0.00086
I2 -0.00027 0.00009 0.00096
I3 0.01455 -0.02576 0.00742
I4 0.00047 0.00016 -0.00142
I5 0.00076 0.00319 -0.00432
I6 0.00040 0.00010 0.00180
I7 0.00256 0.00095 0.00187
I8 0.00001 0.00072 -0.00110
I9 -0.00089 0.00022 -0.00256
I10 -0.00013 -0.00034 0.00213
I11 -0.00239 0.00575 0.00211
I12 -0.00071 -0.00158 -0.00121
I13 0.00039 0.00030 0.00236
I14 -0.00087 -0.00131 -0.00354
I15 0.00015 0.00072 0.00169
I16 0.00276 0.00003 0.00155

I3 moved by -0.00004 -0.01500 0.00000
Au1 0.00758 -0.00341 -0.01097
Au2 -0.00118 -0.00093 0.00113
Au3 -0.00007 -0.00056 -0.00038
Au4 0.00010 0.00003 0.00028
Au5 0.00006 -0.00047 0.00026
Au6 -0.00038 0.00064 0.00000
Au7 0.00003 -0.00017 -0.00046
Au8 -0.00024 -0.00017 0.00053
Au9 0.00020 -0.00260 0.00204
Au10 -0.00045 -0.00202 -0.00197
Au11 0.00018 -0.00051 -0.00056
Au12 0.00022 0.00027 -0.00060
Au13 -0.00036 0.00081 -0.00028
Au14 0.00039 -0.00004 0.00023
Au15 0.00039 0.00058 -0.00033
Au16 -0.00001 0.00058 -0.00021
Au17 -0.00039 -0.00087 -0.00081
Au18 0.00897 -0.00423 0.01294
Au19 -0.00026 0.00002 0.00050
Au20 0.00019 0.00043 0.00056
Cl1 -0.00029 -0.00093 -0.00142
Cl2 -0.00012 -0.00139 -0.00210
Cl3 0.00225 -0.00247 0.00278
Cl4 -0.00063 -0.00066 -0.00238
I1 0.00031 0.00023 -0.00099
I2 -0.00027 0.00005 0.00099
I3 -0.01510 0.02552 -0.00324
I4 0.00015 -0.00023 -0.00130
I5 -0.00110 -0.00262 0.00041
I6 0.00037 -0.00027 0.00223
I7 -0.00266 -0.00091 0.00126
I8 -0.00036 -0.00100 -0.00277
I9 0.00087 -0.00023 -0.00061
I10 -0.00024 -0.00036 0.00187
I11 0.00309 -0.00552 0.00104
I12 0.00015 0.00200 -0.00302
I13 0.00038 0.00036 0.00242
I14 0.00039 0.00197 -0.00125
I15 0.00027 0.00078 0.00167
I16 -0.00246 -0.00171 0.00254

I3 moved by 0.00392 0.00186 0.01436
Au1 -0.04420 0.01357 0.05462
Au2 -0.00162 -0.00189 0.00088
Au3 -0.00009 -0.00050 -0.00045
Au4 -0.00012 -0.00018 0.00004
Au5 0.00132 -0.00065 0.00061
Au6 -0.00046 0.00057 0.00051
Au7 0.00013 -0.00035 -0.00170
Au8 -0.00033 -0.00016 0.00031
Au9 0.00036 -0.00350 0.00132
Au10 0.00011 0.00318 0.00133
Au11 0.00038 -0.00038 -0.00067
Au12 0.00019 0.00028 -0.00066
Au13 -0.00015 0.00021 -0.00034
Au14 -0.00193 0.00049 0.00035
Au15 0.00038 0.00069 -0.00047
Au16 0.00003 0.00075 -0.00089
Au17 0.00317 0.00341 0.00231
Au18 0.05477 -0.02016 0.07234
Au19 -0.00026 0.00002 0.00047
Au20 0.00064 0.00001 0.00033
Cl1 -0.00041 -0.00045 -0.00140
Cl2 -0.00057 -0.00086 -0.00105
Cl3 -0.00041 0.00094 0.00082
Cl4 -0.00009 0.00057 -0.00120
I1 0.00027 0.00007 -0.00113
I2 -0.00033 0.00020 0.00125
I3 -0.01697 0.00620 -0.14301
I4 0.00044 0.00002 -0.00119
I5 -0.00096 -0.00190 0.00069
I6 0.00045 -0.00030 0.00276
I7 0.00044 0.00019 0.00057
I8 0.00025 0.00064 -0.00066
I9 0.00260 -0.00075 0.00196
I10 -0.00020 -0.00034 0.00228
I11 0.00061 -0.00074 0.00002
I12 -0.00359 0.00080 0.00145
I13 0.00044 0.00026 0.00259
I14 0.00285 -0.00119 0.00244
I15 0.00013 0.00073 0.00206
I16 0.00274 0.00052 0.00048

I3 moved by -0.00392 -0.00186 -0.01436
Au1 0.04267 -0.01328 -0.05298
Au2 0.00130 0.00187 -0.00054
Au3 -0.00011 -0.00057 -0.00040
Au4 0.00020 0.00027 0.00047
Au5 -0.00245 0.00031 0.00003
Au6 -0.00013 0.00001 0.00007
Au7 -0.00012 -0.00047 0.00049
Au8 -0.00009 -0.00004 0.00117
Au9 0.00073 0.00331 -0.00079
Au10 0.00019 -0.00313 -0.00164
Au11 -0.00035 -0.00067 -0.00048
Au12 0.00015 0.00028 -0.00052
Au13 -0.00014 0.00072 -0.00069
Au14 0.00117 -0.00005 0.00027
Au15 0.00049 0.00031 0.00002
Au16 0.00000 0.00037 -0.00016
Au17 -0.00176 -0.00361 -0.00160
Au18 -0.05177 0.01858 -0.06795
Au19 -0.00019 0.00008 0.00111
Au20 -0.00016 0.00086 0.00059
Cl1 -0.00024 -0.00042 -0.00237
Cl2 0.00019 -0.00133 -0.00304
Cl3 0.00083 -0.00012 0.00335
Cl4 -0.00096 -0.00123 -0.00355
I1 0.00037 0.00023 -0.00072
I2 -0.00021 -0.00006 0.00069
I3 0.01535 -0.00561 0.14044
I4 0.00019 -0.00008 -0.00154
I5 0.00061 0.00244 -0.00459
I6 0.00033 0.00013 0.00127
I7 -0.00051 -0.00015 0.00259
I8 -0.00059 -0.00091 -0.00320
I9 -0.00273 0.00078 -0.00524
I10 -0.00017 -0.00036 0.00172
I11 -0.00001 0.00115 0.00314
I12 0.00292 -0.00034 -0.00556
I13 0.00033 0.00041 0.00218
I14 -0.00315 0.00175 -0.00696
I15 0.00028 0.00077 0.00129
I16 -0.00245 -0.00220 0.00359

I4 moved by 0.01500 -0.00001 -0.00002
Au1 -0.00008 -0.00016 0.00004
Au2 0.00052 0.00281 -0.00145
Au3 -0.00010 -0.00054 -0.00037
Au4 -0.00007 0.00001 0.00032
Au5 -0.00135 -0.00169 0.00095
Au6 0.02751 -0.00810 0.03535
Au7 -0.00001 -0.00038 -0.00056
Au8 -0.00019 -0.00015 0.00060
Au9 0.00185 -0.00063 0.00083
Au10 0.00196 -0.00098 -0.00058
Au11 0.00009 -0.00051 -0.00068
Au12 0.00033 0.00021 -0.00045
Au13 0.03187 -0.01008 -0.04438
Au14 -0.00117 -0.00100 -0.00019
Au15 0.00060 0.00049 -0.00009
Au16 0.00000 0.00059 -0.00060
Au17 0.00169 0.00263 0.00184
Au18 -0.00033 0.00003 -0.00023
Au19 -0.00029 0.00002 0.00076
Au20 0.00022 0.00043 0.00045
Cl1 0.00301 0.00070 -0.00101
Cl2 -0.00023 -0.00109 -0.00195
Cl3 -0.00112 -0.00019 -0.00108
Cl4 -0.00046 -0.00028 -0.00229
I1 0.00028 0.00022 -0.00099
I2 -0.00038 0.00010 0.00093
I3 0.00023 0.00002 0.00189
I4 -0.07445 0.01948 0.00728
I5 -0.00011 0.00024 -0.00192
I6 0.00063 0.00038 0.00237
I7 -0.00010 0.00043 0.00088
I8 0.00467 0.00227 -0.00289
I9 -0.00001 0.00000 -0.00153
I10 0.00103 -0.00072 0.00094
I11 0.00030 -0.00038 0.00467
I12 0.00048 -0.00194 -0.00169
I13 0.00175 -0.00020 0.00416
I14 0.00070 -0.00247 -0.00293
I15 0.00048 0.00121 0.00130
I16 0.00023 -0.00078 0.00228

I4 moved by -0.01500 0.00001 0.00002
Au1 0.00053 0.00000 -0.00030
Au2 -0.00084 -0.00281 0.00179
Au3 -0.00010 -0.00053 -0.00048
Au4 0.00015 0.00007 0.00019
Au5 0.00021 0.00135 -0.00030
Au6 -0.02866 0.00901 -0.03647
Au7 0.00002 -0.00045 -0.00068
Au8 -0.00024 -0.00006 0.00087
Au9 -0.00077 0.00048 -0.00029
Au10 -0.00165 0.00100 0.00027
Au11 -0.00006 -0.00052 -0.00047
Au12 0.00001 0.00034 -0.00074
Au13 -0.03172 0.01064 0.04156
Au14 0.00041 0.00146 0.00082
Au15 0.00028 0.00052 -0.00037
Au16 0.00003 0.00053 -0.00046
Au17 -0.00032 -0.00291 -0.00117
Au18 0.00020 -0.00025 0.00039
Au19 -0.00016 0.00008 0.00082
Au20 0.00028 0.00043 0.00046
Cl1 -0.00357 -0.00154 -0.00276
Cl2 -0.00018 -0.00109 -0.00209
Cl3 0.00163 0.00094 0.00506
Cl4 -0.00058 -0.00033 -0.00241
I1 0.00035 0.00008 -0.00087
I2 -0.00016 0.00005 0.00101
I3 -0.00067 -0.00030 0.00191
I4 0.07523 -0.01947 -0.00627
I5 -0.00025 0.00028 -0.00193
I6 0.00013 -0.00056 0.00165
I7 0.00002 -0.00040 0.00225
I8 -0.00515 -0.00261 -0.00099
I9 0.00000 -0.00001 -0.00161
I10 -0.00143 0.00004 0.00313
I11 0.00024 0.00080 -0.00166
I12 -0.00103 0.00235 -0.00257
I13 -0.00096 0.00085 0.00069
I14 -0.00120 0.00314 -0.00188
I15 -0.00006 0.00030 0.00204
I16 0.00004 -0.00088 0.00182

I4 moved by 0.00004 0.01500 0.00000
Au1 0.00031 -0.00046 -0.00031
Au2 0.00079 0.00097 -0.00107
Au3 -0.00015 -0.00051 -0.00044
Au4 0.00000 -0.00014 0.00047
Au5 -0.00040 0.00279 -0.00177
Au6 -0.00849 0.00331 -0.01089
Au7 0.00005 -0.00035 -0.00033
Au8 -0.00032 -0.00008 0.00072
Au9 -0.00013 0.00019 0.00026
Au10 -0.00075 0.00027 -0.00021
Au11 0.00008 -0.00055 -0.00045
Au12 0.00023 0.00025 -0.00069
Au13 -0.01121 0.00634 0.01532
Au14 -0.00006 0.00285 0.00205
Au15 0.00030 0.00049 -0.00022
Au16 0.00005 0.00059 -0.00075
Au17 0.00179 0.00073 0.00144
Au18 0.00009 -0.00048 0.00026
Au19 -0.00023 -0.00010 0.00066
Au20 0.00019 0.00044 0.00050
Cl1 0.00168 -0.00003 -0.00111
Cl2 -0.00014 -0.00095 -0.00188
Cl3 -0.00008 -0.00209 0.00297
Cl4 -0.00049 -0.00021 -0.00250
I1 0.00032 0.00020 -0.00090
I2 -0.00028 -0.00003 0.00098
I3 -0.00007 0.00006 0.00189
I4 0.01956 -0.02792 -0.00582
I5 -0.00023 0.00021 -0.00197
I6 0.00088 0.00141 0.00315
I7 0.00004 0.00108 0.00046
I8 0.00229 0.00063 -0.00246
I9 0.00000 -0.00001 -0.00165
I10 -0.00055 -0.00007 0.00244
I11 -0.00032 -0.00125 0.00064
I12 -0.00252 0.00459 -0.00283
I13 -0.00005 0.00057 0.00178
I14 -0.00313 0.00520 -0.00150
I15 0.00059 0.00195 0.00088
I16 0.00036 0.00010 0.00287

I4 moved by -0.00004 -0.01500 0.00000
Au1 0.00013 0.00030 0.00006
Au2 -0.00110 -0.00099 0.00141
Au3 -0.00005 -0.00057 -0.00040
Au4 0.00008 0.00022 0.00004
Au5 -0.00075 -0.00307 0.00235
Au6 0.00810 -0.00295 0.01163
Au7 -0.00004 -0.00048 -0.00090
Au8 -0.00011 -0.00012 0.00075
Au9 0.00124 -0.00035 0.00028
Au10 0.00104 -0.00026 -0.00011
Au11 -0.00004 -0.00048 -0.00071
Au12 0.00010 0.00030 -0.00050
Au13 0.01069 -0.00515 -0.01618
Au14 -0.00070 -0.00244 -0.00147
Au15 0.00058 0.00052 -0.00024
Au16 -0.00002 0.00054 -0.00030
Au17 -0.00043 -0.00098 -0.00076
Au18 -0.00022 0.00025 -0.00010
Au19 -0.00022 0.00020 0.00093
Au20 0.00031 0.00042 0.00041
Cl1 -0.00230 -0.00086 -0.00265
Cl2 -0.00027 -0.00123 -0.00216
Cl3 0.00056 0.00292 0.00116
Cl4 -0.00055 -0.00040 -0.00220
I1 0.00032 0.00010 -0.00095
I2 -0.00025 0.00017 0.00097
I3 -0.00037 -0.00034 0.00191
I4 -0.01893 0.02779 0.00280
I5 -0.00014 0.00030 -0.00188
I6 -0.00010 -0.00156 0.00092
I7 -0.00010 -0.00105 0.00266
I8 -0.00267 -0.00090 -0.00142
I9 -0.00001 0.00000 -0.00149
I10 0.00018 -0.00062 0.00160
I11 0.00091 0.00162 0.00250
I12 0.00206 -0.00428 -0.00140
I13 0.00082 0.00009 0.00302
I14 0.00253 -0.00443 -0.00328
I15 -0.00018 -0.00047 0.00250
I16 -0.00010 -0.00177 0.00122

I4 moved by 0.00392 0.00186 0.01436
Au1 0.00026 -0.00032 0.00012
Au2 -0.00205 -0.00243 0.00099
Au3 -0.00014 -0.00055 -0.00047
Au4 -0.00007 -0.00013 -0.00047
Au5 -0.00069 -0.00388 0.00144
Au6 0.05175 -0.01617 0.06123
Au7 -0.00004 -0.00051 -0.00079
Au8 -0.00053 -0.00027 0.00062
Au9 0.00225 -0.00062 0.00047
Au10 -0.00206 0.00044 -0.00018
Au11 -0.00011 -0.00025 -0.00076
Au12 0.00041 -0.00004 -0.00067
Au13 -0.04735 0.01786 0.05994
Au14 -0.00050 0.00378 0.00144
Au15 0.00089 0.00067 -0.00026
Au16 0.00005 0.00072 -0.00084
Au17 0.00310 0.00347 0.00205
Au18 -0.00027 0.00018 0.00021
Au19 -0.00019 0.00012 0.00006
Au20 0.00024 0.00044 0.00038
Cl1 0.00008 -0.00019 -0.00281
Cl2 -0.00019 -0.00089 -0.00142
Cl3 -0.00130 0.00049 0.00304
Cl4 -0.00047 -0.00043 -0.00182
I1 0.00027 0.00019 -0.00073
I2 -0.00028 0.00006 0.00064
I3 -0.00005 -0.00013 0.00207
I4 -0.01003 -0.00278 -0.13738
I5 -0.00023 0.00025 -0.00168
I6 0.00107 0.00180 0.00430
I7 -0.00024 -0.00092 0.00292
I8 0.00224 0.00113 -0.00363
I9 0.00003 -0.00007 -0.00127
I10 -0.00064 -0.00014 0.00328
I11 0.00311 -0.00095 0.00576
I12 -0.00075 0.00077 -0.00334
I13 0.00175 -0.00022 0.00490
I14 0.00014 -0.00047 -0.00387
I15 -0.00010 -0.00015 0.00305
I16 0.00064 0.00014 0.00346

I4 moved by -0.00392 -0.00186 -0.01436
Au1 0.00019 0.00015 -0.00037
Au2 0.00174 0.00241 -0.00061
Au3 -0.00006 -0.00052 -0.00038
Au4 0.00014 0.00021 0.00095
Au5 -0.00045 0.00358 -0.00079
Au6 -0.05551 0.01791 -0.06449
Au7 0.00004 -0.00032 -0.00045
Au8 0.00009 0.00007 0.00084
Au9 -0.00118 0.00047 0.00008
Au10 0.00238 -0.00044 -0.00014
Au11 0.00014 -0.00078 -0.00040
Au12 -0.00007 0.00059 -0.00052
Au13 0.04923 -0.01756 -0.06318
Au14 -0.00025 -0.00338 -0.00081
Au15 0.00000 0.00034 -0.00020
Au16 -0.00002 0.00041 -0.00022
Au17 -0.00176 -0.00378 -0.00137
Au18 0.00015 -0.00040 -0.00005
Au19 -0.00027 -0.00003 0.00150
Au20 0.00025 0.00042 0.00053
Cl1 -0.00073 -0.00069 -0.00099
Cl2 -0.00021 -0.00129 -0.00260
Cl3 0.00189 0.00029 0.00102
Cl4 -0.00056 -0.00018 -0.00287
I1 0.00037 0.00011 -0.00113
I2 -0.00026 0.00009 0.00131
I3 -0.00040 -0.00015 0.00173
I4 0.01167 0.00216 0.14086
I5 -0.00013 0.00026 -0.00217
I6 -0.00028 -0.00190 -0.00018
I7 0.00018 0.00096 0.00020
I8 -0.00260 -0.00140 -0.00024
I9 -0.00004 0.00006 -0.00186
I10 0.00025 -0.00054 0.00078
I11 -0.00272 0.00142 -0.00286
I12 0.00021 -0.00033 -0.00091
I13 -0.00092 0.00086 -0.00001
I14 -0.00064 0.00110 -0.00094
I15 0.00051 0.00164 0.00034
I16 -0.00038 -0.00183 0.00061

I5 moved by 0.01500 -0.00001 -0.00002
Au1 0.00021 0.00011 -0.00010
Au2 -0.00015 0.00004 0.00019
Au3 -0.00052 -0.00071 -0.00028
Au4 0.00034 0.00087 0.00022
Au5 -0.00052 -0.00012 0.00028
Au6 -0.00028 0.00044 0.00029
Au7 0.00465 0.00970 -0.01551
Au8 0.00049 -0.00082 0.00184
Au9 0.00053 -0.00015 0.00040
Au10 0.00011 0.00002 -0.00046
Au11 0.00252 -0.00075 0.00136
Au12 0.00257 0.00000 -0.00233
Au13 -0.00008 0.00044 -0.00080
Au14 -0.00053 0.00027 0.00033
Au15 0.00111 -0.00021 -0.00120
Au16 0.00348 0.00868 0.01133
Au17 0.00066 -0.00013 0.00063
Au18 -0.00007 -0.00016 -0.00004
Au19 0.00004 0.00076 0.00079
Au20 -0.00013 0.00026 0.00026
Cl1 -0.00033 -0.00042 -0.00184
Cl2 0.00013 -0.00262 -0.00149
Cl3 0.00070 0.00027 0.00201
Cl4 -0.00016 -0.00217 -0.00296
I1 0.00432 0.00233 -0.00030
I2 -0.00007 -0.00005 0.00100
I3 0.00006 0.00078 0.00089
I4 0.00039 -0.00008 -0.00142
I5 -0.02563 -0.02087 -0.00034
I6 -0.00123 0.00056 0.00097
I7 -0.00011 -0.00001 0.00157
I8 -0.00018 -0.00015 -0.00202
I9 0.00458 0.00267 -0.00223
I10 0.00075 -0.00042 0.00288
I11 0.00056 0.00107 0.00246
I12 -0.00012 0.00019 -0.00195
I13 0.00133 0.00027 0.00155
I14 -0.00028 0.00039 -0.00238
I15 -0.00145 0.00131 0.00258
I16 0.00234 -0.00160 0.00380

I5 moved by -0.01500 0.00001 0.00002
Au1 0.00024 -0.00027 -0.00016
Au2 -0.00017 -0.00006 0.00017
Au3 0.00032 -0.00036 -0.00057
Au4 -0.00026 -0.00080 0.00028
Au5 -0.00063 -0.00021 0.00035
Au6 -0.00031 0.00015 0.00028
Au7 -0.00490 -0.01070 0.01438
Au8 -0.00091 0.00062 -0.00038
Au9 0.00057 0.00000 0.00014
Au10 0.00021 -0.00001 0.00015
Au11 -0.00251 -0.00030 -0.00255
Au12 -0.00220 0.00056 0.00110
Au13 -0.00022 0.00050 -0.00022
Au14 -0.00023 0.00017 0.00030
Au15 -0.00024 0.00122 0.00073
Au16 -0.00322 -0.00732 -0.01218
Au17 0.00071 -0.00013 0.00007
Au18 -0.00007 -0.00007 0.00019
Au19 -0.00049 -0.00065 0.00079
Au20 0.00062 0.00060 0.00065
Cl1 -0.00033 -0.00046 -0.00193
Cl2 -0.00054 0.00042 -0.00256
Cl3 -0.00028 0.00055 0.00216
Cl4 -0.00087 0.00159 -0.00173
I1 -0.00358 -0.00196 -0.00155
I2 -0.00046 0.00019 0.00095
I3 -0.00049 -0.00107 0.00294
I4 0.00024 0.00001 -0.00130
I5 0.02528 0.02135 -0.00385
I6 0.00199 -0.00071 0.00306
I7 0.00004 0.00004 0.00156
I8 -0.00017 -0.00013 -0.00186
I9 -0.00472 -0.00277 -0.00090
I10 -0.00111 -0.00028 0.00112
I11 0.00005 -0.00068 0.00073
I12 -0.00042 0.00024 -0.00229
I13 -0.00056 0.00039 0.00322
I14 -0.00021 0.00026 -0.00242
I15 0.00187 0.00018 0.00077
I16 -0.00202 -0.00009 0.00034

I5 moved by 0.00004 0.01500 0.00000
Au1 0.00024 0.00011 -0.00035
Au2 -0.00016 -0.00002 0.00026
Au3 -0.00017 -0.00082 -0.00017
Au4 0.00081 0.00150 -0.00036
Au5 -0.00056 -0.00019 0.00027
Au6 -0.00028 0.00042 0.00047
Au7 0.00973 0.02782 -0.03998
Au8 -0.00272 0.00039 -0.00091
Au9 0.00068 0.00013 0.00051
Au10 0.00016 -0.00004 -0.00010
Au11 0.00138 -0.00130 0.00009
Au12 0.00133 -0.00048 -0.00112
Au13 -0.00016 0.00046 -0.00044
Au14 -0.00033 0.00009 0.00032
Au15 -0.00189 0.00097 0.00117
Au16 0.00777 0.02980 0.03765
Au17 0.00066 -0.00015 0.00026
Au18 0.00002 0.00005 -0.00013
Au19 0.00052 0.00149 0.00143
Au20 0.00016 0.00015 0.00018
Cl1 -0.00038 -0.00046 -0.00197
Cl2 -0.00108 0.00159 -0.00267
Cl3 0.00008 0.00051 0.00216
Cl4 -0.00162 0.00309 -0.00163
I1 0.00240 0.00082 -0.00059
I2 -0.00038 0.00052 0.00098
I3 0.00071 0.00273 -0.00095
I4 0.00030 -0.00008 -0.00135
I5 -0.02144 -0.07330 0.00003
I6 0.00115 -0.00035 -0.00129
I7 -0.00007 -0.00010 0.00159
I8 -0.00013 -0.00008 -0.00192
I9 0.00261 0.00092 -0.00199
I10 -0.00036 -0.00025 0.00155
I11 0.00117 0.00292 0.00452
I12 -0.00026 0.00034 -0.00235
I13 0.00023 0.00042 0.00280
I14 -0.00025 0.00042 -0.00222
I15 0.00080 0.00048 0.00485
I16 -0.00063 -0.00050 0.00139

I5 moved by -0.00004 -0.01500 0.00000
Au1 0.00021 -0.00028 0.00009
Au2 -0.00015 0.00001 0.00010
Au3 -0.00003 -0.00025 -0.00068
Au4 -0.00073 -0.00141 0.00086
Au5 -0.00059 -0.00014 0.00036
Au6 -0.00032 0.00017 0.00011
Au7 -0.00936 -0.02824 0.03708
Au8 0.00227 -0.00060 0.00236
Au9 0.00042 -0.00028 0.00004
Au10 0.00016 0.00005 -0.00020
Au11 -0.00132 0.00027 -0.00123
Au12 -0.00101 0.00103 -0.00006
Au13 -0.00014 0.00047 -0.00059
Au14 -0.00043 0.00035 0.00031
Au15 0.00277 0.00004 -0.00164
Au16 -0.00805 -0.02917 -0.04047
Au17 0.00071 -0.00011 0.00043
Au18 -0.00015 -0.00028 0.00029
Au19 -0.00098 -0.00140 0.00014
Au20 0.00033 0.00071 0.00073
Cl1 -0.00028 -0.00042 -0.00180
Cl2 0.00070 -0.00384 -0.00138
Cl3 0.00035 0.00030 0.00200
Cl4 0.00055 -0.00360 -0.00307
I1 -0.00175 -0.00052 -0.00128
I2 -0.00015 -0.00037 0.00097
I3 -0.00117 -0.00308 0.00486
I4 0.00033 0.00001 -0.00136
I5 0.02105 0.07389 -0.00038
I6 -0.00034 0.00024 0.00519
I7 0.00000 0.00014 0.00154
I8 -0.00022 -0.00020 -0.00197
I9 -0.00264 -0.00093 -0.00116
I10 -0.00001 -0.00045 0.00246
I11 -0.00053 -0.00247 -0.00125
I12 -0.00028 0.00009 -0.00189
I13 0.00054 0.00025 0.00198
I14 -0.00025 0.00023 -0.00258
I15 -0.00042 0.00096 -0.00164
I16 0.00090 -0.00116 0.00270

I5 moved by 0.00392 0.00186 0.01436
Au1 0.00044 -0.00057 -0.00029
Au2 -0.00017 0.00003 0.00009
Au3 0.00000 -0.00051 -0.00019
Au4 -0.00030 -0.00122 0.00024
Au5 -0.00058 -0.00013 0.00020
Au6 -0.00048 0.00076 0.00021
Au7 -0.01536 -0.04293 0.05258
Au8 0.00257 -0.00226 0.00233
Au9 0.00101 0.00029 0.00023
Au10 0.00015 -0.00002 -0.00051
Au11 0.00433 -0.00057 0.00125
Au12 -0.00232 0.00007 -0.00010
Au13 -0.00003 0.00035 -0.00095
Au14 -0.00050 0.00024 -0.00055
Au15 -0.00235 0.00220 0.00093
Au16 0.01675 0.05475 0.06733
Au17 0.00050 -0.00008 0.00008
Au18 -0.00046 -0.00037 -0.00014
Au19 0.00040 0.00203 0.00098
Au20 -0.00014 0.00021 0.00059
Cl1 -0.00043 -0.00052 -0.00158
Cl2 -0.00037 -0.00048 -0.00282
Cl3 -0.00065 0.00076 0.00333
Cl4 -0.00040 -0.00114 -0.00351
I1 0.00099 0.00038 -0.00174
I2 -0.00022 0.00008 0.00117
I3 -0.00075 -0.00182 0.00443
I4 0.00033 -0.00009 -0.00112
I5 -0.00796 -0.01340 -0.14399
I6 -0.00103 -0.00296 0.00531
I7 -0.00006 -0.00006 0.00132
I8 -0.00019 -0.00012 -0.00173
I9 0.00233 0.00134 -0.00303
I10 0.00083 -0.00058 0.00340
I11 0.00118 0.00295 0.00532
I12 -0.00020 0.00011 -0.00135
I13 -0.00011 0.00055 0.00337
I14 -0.00010 0.00057 -0.00191
I15 0.00078 0.00382 0.00611
I16 0.00258 -0.00168 0.00471

I5 moved by -0.00392 -0.00186 -0.01436
Au1 0.00002 0.00040 0.00003
Au2 -0.00015 -0.00004 0.00026
Au3 -0.00019 -0.00057 -0.00065
Au4 0.00038 0.00129 0.00026
Au5 -0.00058 -0.00020 0.00043
Au6 -0.00012 -0.00016 0.00037
Au7 0.01623 0.04396 -0.05567
Au8 -0.00302 0.00209 -0.00086
Au9 0.00011 -0.00044 0.00031
Au10 0.00016 0.00003 0.00020
Au11 -0.00435 -0.00047 -0.00242
Au12 0.00266 0.00049 -0.00107
Au13 -0.00027 0.00058 -0.00009
Au14 -0.00026 0.00019 0.00115
Au15 0.00324 -0.00120 -0.00138
Au16 -0.01755 -0.05704 -0.07256
Au17 0.00086 -0.00017 0.00061
Au18 0.00033 0.00014 0.00029
Au19 -0.00086 -0.00195 0.00059
Au20 0.00064 0.00065 0.00032
Cl1 -0.00023 -0.00036 -0.00217
Cl2 -0.00003 -0.00170 -0.00124
Cl3 0.00104 0.00007 0.00087
Cl4 -0.00063 0.00054 -0.00119
I1 -0.00035 -0.00009 -0.00014
I2 -0.00032 0.00007 0.00078
I3 0.00029 0.00150 -0.00057
I4 0.00030 0.00002 -0.00159
I5 0.00758 0.01551 0.14633
I6 0.00187 0.00292 -0.00142
I7 -0.00001 0.00009 0.00181
I8 -0.00016 -0.00016 -0.00214
I9 -0.00235 -0.00136 -0.00009
I10 -0.00121 -0.00011 0.00058
I11 -0.00054 -0.00246 -0.00203
I12 -0.00033 0.00032 -0.00287
I13 0.00088 0.00011 0.00140
I14 -0.00039 0.00008 -0.00289
I15 -0.00042 -0.00254 -0.00303
I16 -0.00223 -0.00002 -0.00052

I6 moved by 0.01500 -0.00001 -0.00002
Au1 0.00020 0.00008 -0.00009
Au2 -0.00021 0.00001 -0.00010
Au3 0.00272 -0.00079 0.00166
Au4 0.00506 0.00924 0.01283
Au5 -0.00059 -0.00017 0.00056
Au6 -0.00028 0.00041 0.00028
Au7 0.00415 0.00874 -0.01419
Au8 0.00262 -0.00034 -0.00110
Au9 0.00065 -0.00011 -0.00002
Au10 0.00016 0.00004 -0.00015
Au11 -0.00034 -0.00062 -0.00037
Au12 0.00099 -0.00084 0.00070
Au13 -0.00019 0.00039 -0.00042
Au14 -0.00039 0.00016 0.00022
Au15 0.00069 0.00119 -0.00031
Au16 0.00029 0.00122 -0.00057
Au17 0.00072 -0.00010 0.00033
Au18 -0.00017 -0.00008 0.00019
Au19 0.00073 -0.00131 -0.00030
Au20 -0.00008 0.00033 0.00021
Cl1 -0.00017 -0.00049 -0.00158
Cl2 -0.00286 -0.00091 -0.00124
Cl3 0.00023 0.00042 0.00213
Cl4 0.00015 -0.00024 -0.00305
I1 0.00119 -0.00007 -0.00018
I2 0.00571 0.00339 -0.00011
I3 -0.00009 -0.00012 0.00192
I4 0.00056 0.00045 -0.00081
I5 -0.00179 0.00100 -0.00310
I6 -0.02807 -0.01815 0.00267
I7 -0.00004 0.00001 0.00154
I8 -0.00025 -0.00015 -0.00194
I9 0.00019 -0.00017 -0.00158
I10 0.00448 0.00209 0.00265
I11 0.00035 0.00016 0.00154
I12 -0.00002 0.00085 -0.00296
I13 0.00130 -0.00264 0.00186
I14 0.00115 -0.00012 -0.00139
I15 0.00114 -0.00196 0.00225
I16 0.00011 -0.00080 0.00202

I6 moved by -0.01500 0.00001 0.00002
Au1 0.00024 -0.00023 -0.00017
Au2 -0.00012 -0.00002 0.00045
Au3 -0.00288 -0.00028 -0.00246
Au4 -0.00521 -0.00942 -0.01256
Au5 -0.00056 -0.00015 0.00007
Au6 -0.00031 0.00017 0.00030
Au7 -0.00390 -0.00939 0.01282
Au8 -0.00310 0.00014 0.00262
Au9 0.00045 -0.00005 0.00056
Au10 0.00015 -0.00003 -0.00015
Au11 0.00038 -0.00042 -0.00079
Au12 -0.00066 0.00139 -0.00186
Au13 -0.00012 0.00054 -0.00061
Au14 -0.00036 0.00028 0.00041
Au15 0.00017 -0.00020 -0.00014
Au16 -0.00025 -0.00008 -0.00049
Au17 0.00065 -0.00015 0.00037
Au18 0.00004 -0.00015 -0.00004
Au19 -0.00118 0.00142 0.00190
Au20 0.00058 0.00052 0.00070
Cl1 -0.00048 -0.00039 -0.00218
Cl2 0.00244 -0.00122 -0.00277
Cl3 0.00020 0.00039 0.00203
Cl4 -0.00119 -0.00036 -0.00163
I1 -0.00055 0.00036 -0.00167
I2 -0.00608 -0.00313 0.00203
I3 -0.00035 -0.00016 0.00187
I4 0.00006 -0.00052 -0.00194
I5 0.00143 -0.00050 -0.00075
I6 0.02883 0.01799 0.00168
I7 -0.00003 0.00002 0.00158
I8 -0.00010 -0.00013 -0.00193
I9 -0.00020 0.00016 -0.00156
I10 -0.00497 -0.00287 0.00135
I11 0.00026 0.00023 0.00161
I12 -0.00052 -0.00041 -0.00131
I13 -0.00054 0.00326 0.00292
I14 -0.00168 0.00078 -0.00343
I15 -0.00071 0.00350 0.00110
I16 0.00016 -0.00087 0.00207

I6 moved by 0.00004 0.01500 0.00000
Au1 0.00025 0.00009 -0.00030
Au2 -0.00015 -0.00004 0.00023
Au3 0.00130 -0.00135 0.00024
Au4 0.00945 0.03242 0.04290
Au5 -0.00061 -0.00019 0.00028
Au6 -0.00024 0.00036 0.00047
Au7 0.00882 0.02469 -0.03578
Au8 0.00114 -0.00086 0.00017
Au9 0.00053 -0.00006 0.00035
Au10 0.00016 -0.00001 -0.00006
Au11 -0.00004 -0.00083 -0.00036
Au12 -0.00253 0.00119 -0.00227
Au13 -0.00011 0.00062 -0.00032
Au14 -0.00030 0.00038 0.00018
Au15 0.00116 0.00204 0.00022
Au16 0.00061 0.00177 -0.00112
Au17 0.00070 -0.00016 0.00031
Au18 -0.00003 -0.00017 0.00004
Au19 -0.00306 0.00127 0.00218
Au20 0.00029 0.00007 0.00021
Cl1 -0.00037 -0.00033 -0.00190
Cl2 0.00021 -0.00238 0.00096
Cl3 0.00020 0.00039 0.00198
Cl4 -0.00065 -0.00033 -0.00197
I1 0.00026 0.00029 -0.00112
I2 0.00290 0.00121 0.00039
I3 -0.00018 0.00004 0.00164
I4 0.00078 0.00143 0.00022
I5 0.00043 -0.00007 -0.00506
I6 -0.01786 -0.07568 -0.00379
I7 0.00000 0.00007 0.00152
I8 -0.00019 -0.00023 -0.00194
I9 -0.00016 0.00046 -0.00154
I10 0.00233 0.00049 0.00242
I11 0.00026 0.00016 0.00159
I12 0.00039 0.00204 -0.00433
I13 -0.00254 0.00582 0.00322
I14 -0.00066 0.00057 -0.00271
I15 -0.00259 0.00566 0.00075
I16 0.00011 -0.00084 0.00210

I6 moved by -0.00004 -0.01500 0.00000
Au1 0.00019 -0.00024 0.00004
Au2 -0.00016 0.00002 0.00013
Au3 -0.00153 0.00027 -0.00110
Au4 -0.00905 -0.03182 -0.04058
Au5 -0.00054 -0.00014 0.00035
Au6 -0.00035 0.00022 0.00012
Au7 -0.00912 -0.02587 0.03607
Au8 -0.00155 0.00066 0.00129
Au9 0.00057 -0.00010 0.00019
Au10 0.00016 0.00002 -0.00025
Au11 0.00008 -0.00021 -0.00079
Au12 0.00288 -0.00063 0.00110
Au13 -0.00019 0.00031 -0.00071
Au14 -0.00045 0.00006 0.00045
Au15 -0.00029 -0.00104 -0.00067
Au16 -0.00058 -0.00065 0.00007
Au17 0.00067 -0.00009 0.00039
Au18 -0.00009 -0.00005 0.00011
Au19 0.00259 -0.00117 -0.00059
Au20 0.00021 0.00079 0.00070
Cl1 -0.00029 -0.00055 -0.00186
Cl2 -0.00057 0.00030 -0.00483
Cl3 0.00023 0.00043 0.00218
Cl4 -0.00038 -0.00028 -0.00273
I1 0.00037 0.00001 -0.00074
I2 -0.00341 -0.00107 0.00157
I3 -0.00025 -0.00032 0.00215
I4 -0.00017 -0.00153 -0.00301
I5 -0.00083 0.00052 0.00135
I6 0.01858 0.07534 0.00427
I7 -0.00007 -0.00003 0.00161
I8 -0.00016 -0.00006 -0.00194
I9 0.00014 -0.00047 -0.00160
I10 -0.00272 -0.00118 0.00161
I11 0.00034 0.00023 0.00156
I12 -0.00092 -0.00157 0.00000
I13 0.00338 -0.00530 0.00157
I14 0.00017 0.00007 -0.00208
I15 0.00294 -0.00402 0.00261
I16 0.00016 -0.00083 0.00200

I6 moved by 0.00392 0.00186 0.01436
Au1 0.00043 -0.00052 -0.00026
Au2 -0.00016 -0.00002 -0.00015
Au3 0.00452 -0.00064 0.00150
Au4 0.02000 0.06296 0.07910
Au5 -0.00072 -0.00014 0.00010
Au6 -0.00042 0.00065 0.00024
Au7 -0.01611 -0.04399 0.05287
Au8 -0.00281 -0.00029 0.00125
Au9 0.00068 -0.00016 -0.00009
Au10 0.00013 0.00003 -0.00022
Au11 0.00024 -0.00045 -0.00033
Au12 0.00292 -0.00199 0.00100
Au13 0.00020 0.00073 -0.00059
Au14 -0.00073 -0.00001 0.00014
Au15 0.00106 0.00313 -0.00005
Au16 -0.00025 -0.00075 -0.00047
Au17 0.00068 -0.00012 0.00028
Au18 -0.00021 -0.00007 -0.00063
Au19 -0.00330 0.00210 0.00173
Au20 -0.00009 0.00023 0.00062
Cl1 -0.00087 -0.00021 -0.00096
Cl2 -0.00028 0.00028 0.00038
Cl3 0.00014 0.00035 0.00235
Cl4 -0.00063 -0.00019 -0.00153
I1 0.00124 -0.00030 0.00032
I2 0.00232 0.00149 -0.00105
I3 -0.00022 -0.00032 0.00265
I4 0.00078 0.00131 0.00094
I5 -0.00155 -0.00275 0.00148
I6 -0.00908 -0.01900 -0.14406
I7 -0.00003 0.00002 0.00170
I8 -0.00021 -0.00018 -0.00220
I9 0.00001 -0.00002 -0.00138
I10 0.00061 -0.00016 0.00076
I11 0.00032 0.00013 0.00177
I12 -0.00067 -0.00089 -0.00011
I13 0.00092 -0.00083 0.00073
I14 0.00138 -0.00023 -0.00045
I15 -0.00045 0.00155 0.00035
I16 0.00021 -0.00072 0.00227

I6 moved by -0.00392 -0.00186 -0.01436
Au1 0.00001 0.00037 0.00001
Au2 -0.00016 0.00000 0.00051
Au3 -0.00466 -0.00044 -0.00232
Au4 -0.01898 -0.05923 -0.07398
Au5 -0.00043 -0.00018 0.00053
Au6 -0.00017 -0.00008 0.00035
Au7 0.01530 0.04134 -0.05227
Au8 0.00238 0.00009 0.00019
Au9 0.00042 0.00000 0.00065
Au10 0.00018 -0.00003 -0.00009
Au11 -0.00021 -0.00059 -0.00083
Au12 -0.00256 0.00251 -0.00219
Au13 -0.00052 0.00019 -0.00043
Au14 -0.00002 0.00045 0.00049
Au15 -0.00018 -0.00209 -0.00040
Au16 0.00027 0.00188 -0.00059
Au17 0.00069 -0.00013 0.00042
Au18 0.00008 -0.00016 0.00081
Au19 0.00283 -0.00199 -0.00016
Au20 0.00059 0.00063 0.00030
Cl1 0.00024 -0.00067 -0.00284
Cl2 -0.00008 -0.00222 -0.00419
Cl3 0.00029 0.00047 0.00180
Cl4 -0.00041 -0.00041 -0.00317
I1 -0.00059 0.00059 -0.00216
I2 -0.00286 -0.00133 0.00298
I3 -0.00022 0.00004 0.00114
I4 -0.00017 -0.00144 -0.00377
I5 0.00113 0.00313 -0.00519
I6 0.00971 0.01690 0.14150
I7 -0.00004 0.00002 0.00143
I8 -0.00014 -0.00010 -0.00168
I9 -0.00002 0.00001 -0.00176
I10 -0.00097 -0.00054 0.00327
I11 0.00028 0.00026 0.00137
I12 0.00014 0.00135 -0.00420
I13 -0.00017 0.00151 0.00405
I14 -0.00195 0.00090 -0.00442
I15 0.00089 -0.00007 0.00302
I16 0.00005 -0.00095 0.00182

I7 moved by 0.01500 -0.00001 -0.00002
Au1 0.00126 0.00260 0.00124
Au2 0.03228 -0.01015 0.04473
Au3 -0.00010 -0.00053 -0.00031
Au4 0.00010 0.00014 0.00039
Au5 0.02719 -0.00994 -0.03607
Au6 0.00076 0.00308 -0.00128
Au7 -0.00001 -0.00040 -0.00058
Au8 -0.00025 -0.00022 0.00061
Au9 0.00256 -0.00107 0.00059
Au10 -0.00015 -0.00006 -0.00031
Au11 -0.00008 -0.00053 -0.00063
Au12 -0.00003 0.00027 -0.00052
Au13 -0.00107 -0.00064 0.00005
Au14 -0.00114 -0.00100 -0.00025
Au15 0.00038 0.00038 -0.00009
Au16 0.00000 0.00055 -0.00053
Au17 0.00037 -0.00005 0.00055
Au18 0.00144 -0.00083 -0.00047
Au19 -0.00014 0.00013 0.00068
Au20 0.00026 0.00048 0.00037
Cl1 -0.00155 -0.00070 0.00128
Cl2 0.00003 -0.00110 -0.00224
Cl3 0.00091 -0.00089 0.00167
Cl4 -0.00012 -0.00037 -0.00243
I1 0.00064 0.00126 0.00009
I2 -0.00009 -0.00001 0.00075
I3 0.00434 0.00249 0.00083
I4 0.00026 0.00004 -0.00157
I5 -0.00026 0.00022 -0.00193
I6 0.00038 -0.00005 0.00202
I7 -0.07453 0.01615 -0.00690
I8 0.00031 0.00005 -0.00196
I9 0.00018 0.00055 -0.00194
I10 -0.00016 -0.00032 0.00199
I11 0.00495 0.00248 0.00257
I12 -0.00024 0.00048 -0.00167
I13 0.00042 0.00039 0.00245
I14 -0.00018 -0.00031 -0.00547
I15 0.00019 0.00075 0.00168
I16 0.00087 -0.00330 0.00262

I7 moved by -0.01500 0.00001 0.00002
Au1 -0.00082 -0.00274 -0.00148
Au2 -0.03208 0.00981 -0.04254
Au3 -0.00010 -0.00055 -0.00054
Au4 -0.00002 -0.00005 0.00012
Au5 -0.02890 0.01002 0.03841
Au6 -0.00136 -0.00252 0.00188
Au7 0.00002 -0.00043 -0.00066
Au8 -0.00017 0.00002 0.00086
Au9 -0.00147 0.00091 -0.00004
Au10 0.00046 0.00006 0.00001
Au11 0.00012 -0.00051 -0.00052
Au12 0.00036 0.00029 -0.00066
Au13 0.00078 0.00160 -0.00110
Au14 0.00039 0.00142 0.00086
Au15 0.00049 0.00063 -0.00036
Au16 0.00003 0.00057 -0.00053
Au17 0.00100 -0.00020 0.00014
Au18 -0.00158 0.00061 0.00063
Au19 -0.00031 -0.00003 0.00091
Au20 0.00024 0.00038 0.00054
Cl1 0.00097 -0.00023 -0.00486
Cl2 -0.00045 -0.00107 -0.00183
Cl3 -0.00049 0.00169 0.00252
Cl4 -0.00090 -0.00024 -0.00230
I1 0.00001 -0.00094 -0.00193
I2 -0.00044 0.00016 0.00120
I3 -0.00466 -0.00270 0.00297
I4 0.00038 -0.00010 -0.00115
I5 -0.00011 0.00029 -0.00192
I6 0.00040 -0.00012 0.00202
I7 0.07447 -0.01619 0.00615
I8 -0.00066 -0.00033 -0.00193
I9 -0.00021 -0.00057 -0.00118
I10 -0.00021 -0.00038 0.00202
I11 -0.00446 -0.00215 0.00058
I12 -0.00031 -0.00005 -0.00258
I13 0.00034 0.00028 0.00233
I14 -0.00038 0.00099 0.00081
I15 0.00023 0.00075 0.00168
I16 -0.00060 0.00165 0.00150

I7 moved by 0.00004 0.01500 0.00000
Au1 0.00147 0.00108 0.00105
Au2 -0.00959 0.00448 -0.01321
Au3 -0.00001 -0.00039 0.00000
Au4 0.00010 -0.00004 0.00019
Au5 -0.01098 0.00354 0.01349
Au6 0.00087 0.00110 -0.00086
Au7 -0.00005 -0.00039 -0.00064
Au8 -0.00029 -0.00012 0.00073
Au9 -0.00044 0.00017 0.00023
Au10 0.00033 -0.00032 0.00004
Au11 0.00000 -0.00068 -0.00074
Au12 0.00016 0.00000 -0.00031
Au13 0.00049 0.00293 -0.00241
Au14 -0.00004 0.00289 0.00216
Au15 0.00036 0.00049 -0.00023
Au16 -0.00004 0.00058 -0.00048
Au17 0.00080 -0.00054 0.00017
Au18 -0.00088 0.00016 0.00010
Au19 -0.00019 0.00000 0.00087
Au20 0.00028 0.00051 0.00016
Cl1 -0.00079 -0.00287 -0.00299
Cl2 -0.00019 -0.00086 -0.00197
Cl3 -0.00183 0.00329 0.00302
Cl4 -0.00058 -0.00003 -0.00221
I1 0.00134 0.00295 0.00168
I2 -0.00036 0.00003 0.00103
I3 0.00253 0.00079 0.00120
I4 0.00072 0.00103 -0.00259
I5 -0.00021 0.00014 -0.00198
I6 0.00038 -0.00004 0.00201
I7 0.01596 -0.02752 0.00087
I8 0.00000 0.00009 -0.00192
I9 0.00063 0.00196 -0.00317
I10 -0.00015 -0.00026 0.00185
I11 0.00259 0.00086 0.00223
I12 -0.00018 0.00114 -0.00133
I13 0.00047 0.00053 0.00264
I14 -0.00066 -0.00123 -0.00150
I15 0.00022 0.00072 0.00162
I16 -0.00225 0.00385 0.00119

I7 moved by -0.00004 -0.01500 0.00000
Au1 -0.00101 -0.00125 -0.00129
Au2 0.00899 -0.00423 0.01331
Au3 -0.00019 -0.00068 -0.00085
Au4 -0.00002 0.00013 0.00032
Au5 0.01000 -0.00410 -0.01295
Au6 -0.00147 -0.00051 0.00146
Au7 0.00006 -0.00044 -0.00060
Au8 -0.00013 -0.00008 0.00075
Au9 0.00151 -0.00032 0.00032
Au10 -0.00002 0.00033 -0.00035
Au11 0.00004 -0.00037 -0.00043
Au12 0.00018 0.00056 -0.00089
Au13 -0.00080 -0.00203 0.00142
Au14 -0.00072 -0.00241 -0.00148
Au15 0.00050 0.00051 -0.00022
Au16 0.00007 0.00054 -0.00058
Au17 0.00057 0.00029 0.00052
Au18 0.00077 -0.00039 0.00006
Au19 -0.00027 0.00010 0.00071
Au20 0.00022 0.00035 0.00075
Cl1 0.00020 0.00200 -0.00073
Cl2 -0.00022 -0.00131 -0.00209
Cl3 0.00232 -0.00256 0.00113
Cl4 -0.00045 -0.00058 -0.00251
I1 -0.00073 -0.00269 -0.00361
I2 -0.00018 0.00011 0.00092
I3 -0.00293 -0.00108 0.00258
I4 -0.00010 -0.00110 -0.00012
I5 -0.00016 0.00037 -0.00187
I6 0.00039 -0.00014 0.00202
I7 -0.01592 0.02749 0.00261
I8 -0.00035 -0.00037 -0.00196
I9 -0.00063 -0.00193 -0.00001
I10 -0.00022 -0.00043 0.00216
I11 -0.00201 -0.00046 0.00092
I12 -0.00036 -0.00071 -0.00290
I13 0.00029 0.00013 0.00214
I14 0.00013 0.00187 -0.00329
I15 0.00020 0.00078 0.00173
I16 0.00244 -0.00540 0.00290

I7 moved by 0.00392 0.00186 0.01436
Au1 0.00278 0.00386 0.00144
Au2 0.06485 -0.02072 0.08391
Au3 -0.00017 -0.00062 -0.00052
Au4 0.00007 -0.00004 0.00016
Au5 -0.04381 0.01501 0.04950
Au6 -0.00200 -0.00175 0.00099
Au7 -0.00008 -0.00038 -0.00066
Au8 -0.00035 -0.00023 0.00060
Au9 0.00367 -0.00102 0.00041
Au10 0.00007 0.00006 0.00004
Au11 0.00015 -0.00046 -0.00150
Au12 -0.00006 0.00003 -0.00159
Au13 -0.00047 -0.00339 0.00073
Au14 -0.00043 0.00378 0.00151
Au15 0.00050 0.00058 -0.00026
Au16 0.00004 0.00053 -0.00059
Au17 0.00078 -0.00038 0.00054
Au18 -0.00130 0.00016 0.00006
Au19 -0.00024 0.00021 0.00059
Au20 0.00030 0.00063 0.00015
Cl1 0.00063 -0.00113 0.00062
Cl2 -0.00001 -0.00110 -0.00162
Cl3 0.00065 0.00010 0.00075
Cl4 -0.00073 -0.00023 -0.00164
I1 0.00185 0.00406 0.00343
I2 -0.00042 0.00009 0.00154
I3 0.00185 0.00094 0.00033
I4 -0.00030 -0.00094 0.00011
I5 -0.00020 0.00025 -0.00218
I6 0.00036 -0.00012 0.00216
I7 -0.02498 0.00054 -0.14682
I8 -0.00004 -0.00003 -0.00174
I9 -0.00063 -0.00168 0.00060
I10 -0.00021 -0.00049 0.00242
I11 0.00096 0.00043 0.00062
I12 -0.00004 0.00138 -0.00055
I13 0.00052 0.00070 0.00306
I14 -0.00339 0.00104 0.00070
I15 0.00020 0.00073 0.00185
I16 -0.00039 -0.00038 0.00082

I7 moved by -0.00392 -0.00186 -0.01436
Au1 -0.00230 -0.00397 -0.00169
Au2 -0.06144 0.01936 -0.07851
Au3 -0.00003 -0.00045 -0.00033
Au4 0.00001 0.00014 0.00035
Au5 0.04086 -0.01481 -0.04730
Au6 0.00141 0.00234 -0.00043
Au7 0.00009 -0.00045 -0.00057
Au8 -0.00007 0.00004 0.00087
Au9 -0.00255 0.00084 0.00014
Au10 0.00024 -0.00006 -0.00035
Au11 -0.00011 -0.00058 0.00037
Au12 0.00040 0.00053 0.00044
Au13 0.00017 0.00429 -0.00178
Au14 -0.00035 -0.00331 -0.00089
Au15 0.00036 0.00042 -0.00019
Au16 -0.00001 0.00060 -0.00047
Au17 0.00060 0.00013 0.00015
Au18 0.00118 -0.00038 0.00010
Au19 -0.00021 -0.00012 0.00100
Au20 0.00019 0.00022 0.00077
Cl1 -0.00106 0.00015 -0.00416
Cl2 -0.00042 -0.00107 -0.00246
Cl3 -0.00023 0.00072 0.00343
Cl4 -0.00029 -0.00038 -0.00309
I1 -0.00126 -0.00389 -0.00543
I2 -0.00012 0.00006 0.00041
I3 -0.00229 -0.00123 0.00346
I4 0.00093 0.00087 -0.00282
I5 -0.00017 0.00026 -0.00166
I6 0.00041 -0.00006 0.00187
I7 0.02285 0.00045 0.14316
I8 -0.00031 -0.00025 -0.00215
I9 0.00063 0.00170 -0.00378
I10 -0.00015 -0.00021 0.00158
I11 -0.00036 -0.00004 0.00255
I12 -0.00049 -0.00093 -0.00367
I13 0.00025 -0.00004 0.00169
I14 0.00275 -0.00036 -0.00537
I15 0.00022 0.00077 0.00150
I16 0.00067 -0.00130 0.00328

I8 moved by 0.01500 -0.00001 -0.00002
Au1 0.00113 0.00246 0.00121
Au2 -0.00051 -0.00004 -0.00002
Au3 -0.00015 -0.00054 -0.00044
Au4 0.00000 0.00005 0.00023
Au5 -0.00090 -0.00009 0.00052
Au6 0.00075 0.00304 -0.00136
Au7 -0.00002 -0.00041 -0.00056
Au8 -0.00031 -0.00012 0.00079
Au9 -0.00041 -0.00133 0.00096
Au10 0.03239 -0.00913 0.04176
Au11 0.00001 -0.00052 -0.00051
Au12 0.00025 0.00023 -0.00074
Au13 0.00171 -0.00040 -0.00017
Au14 0.00092 -0.00039 -0.00022
Au15 0.00063 0.00042 -0.00036
Au16 0.00013 0.00054 -0.00040
Au17 0.02776 -0.01001 -0.03631
Au18 -0.00078 -0.00128 -0.00047
Au19 -0.00014 0.00003 0.00093
Au20 0.00026 0.00046 0.00040
Cl1 0.00053 -0.00185 -0.00229
Cl2 -0.00023 -0.00106 -0.00201
Cl3 -0.00114 0.00023 0.00507
Cl4 -0.00051 -0.00028 -0.00230
I1 0.00032 0.00016 -0.00093
I2 -0.00005 0.00050 0.00067
I3 -0.00012 0.00004 0.00229
I4 0.00529 0.00246 -0.00050
I5 -0.00019 0.00030 -0.00194
I6 0.00031 -0.00010 0.00200
I7 0.00045 0.00019 0.00155
I8 -0.07567 0.01663 -0.00648
I9 0.00023 -0.00010 -0.00180
I10 0.00009 0.00018 0.00244
I11 0.00027 0.00023 0.00139
I12 0.00399 0.00278 -0.00303
I13 0.00173 -0.00005 0.00076
I14 0.00045 -0.00195 -0.00194
I15 0.00150 0.00026 0.00302
I16 0.00005 -0.00153 -0.00122

I8 moved by -0.01500 0.00001 0.00002
Au1 -0.00068 -0.00263 -0.00148
Au2 0.00019 0.00003 0.00038
Au3 -0.00006 -0.00053 -0.00041
Au4 0.00007 0.00004 0.00028
Au5 -0.00025 -0.00024 0.00011
Au6 -0.00134 -0.00243 0.00193
Au7 0.00003 -0.00042 -0.00067
Au8 -0.00011 -0.00008 0.00068
Au9 0.00151 0.00115 -0.00039
Au10 -0.03259 0.00943 -0.04392
Au11 0.00003 -0.00052 -0.00064
Au12 0.00007 0.00033 -0.00045
Au13 -0.00200 0.00133 -0.00087
Au14 -0.00167 0.00083 0.00084
Au15 0.00023 0.00060 -0.00010
Au16 -0.00009 0.00058 -0.00067
Au17 -0.02593 0.00938 0.03538
Au18 0.00065 0.00107 0.00064
Au19 -0.00030 0.00008 0.00065
Au20 0.00024 0.00040 0.00051
Cl1 -0.00118 0.00099 -0.00149
Cl2 -0.00017 -0.00113 -0.00203
Cl3 0.00148 0.00063 -0.00108
Cl4 -0.00053 -0.00032 -0.00239
I1 0.00032 0.00014 -0.00093
I2 -0.00048 -0.00034 0.00126
I3 -0.00031 -0.00033 0.00151
I4 -0.00454 -0.00247 -0.00223
I5 -0.00017 0.00021 -0.00191
I6 0.00046 -0.00007 0.00203
I7 -0.00052 -0.00015 0.00158
I8 0.07538 -0.01684 0.00630
I9 -0.00024 0.00009 -0.00134
I10 -0.00046 -0.00089 0.00156
I11 0.00033 0.00016 0.00176
I12 -0.00464 -0.00241 -0.00122
I13 -0.00099 0.00072 0.00409
I14 -0.00095 0.00258 -0.00288
I15 -0.00105 0.00122 0.00040
I16 0.00028 -0.00017 0.00518

I8 moved by 0.00004 0.01500 0.00000
Au1 0.00133 0.00099 0.00096
Au2 0.00002 -0.00032 0.00043
Au3 -0.00011 -0.00065 -0.00049
Au4 -0.00001 0.00005 0.00029
Au5 -0.00048 -0.00057 0.00014
Au6 0.00089 0.00107 -0.00096
Au7 -0.00003 -0.00040 -0.00064
Au8 -0.00022 -0.00030 0.00100
Au9 0.00120 0.00246 -0.00173
Au10 -0.00827 0.00450 -0.01217
Au11 0.00007 -0.00047 -0.00030
Au12 0.00004 0.00027 -0.00063
Au13 -0.00098 0.00071 -0.00051
Au14 -0.00111 0.00050 0.00031
Au15 0.00047 0.00052 -0.00014
Au16 0.00010 0.00051 -0.00064
Au17 -0.00965 0.00447 0.01374
Au18 0.00027 0.00231 0.00176
Au19 -0.00032 0.00005 0.00080
Au20 0.00025 0.00045 0.00021
Cl1 -0.00262 0.00271 -0.00094
Cl2 -0.00021 -0.00111 -0.00205
Cl3 -0.00023 -0.00220 0.00106
Cl4 -0.00047 -0.00015 -0.00224
I1 0.00036 0.00020 -0.00103
I2 0.00019 0.00149 -0.00012
I3 -0.00016 0.00072 0.00258
I4 0.00279 0.00072 -0.00080
I5 -0.00019 0.00032 -0.00191
I6 0.00037 -0.00017 0.00199
I7 0.00016 0.00025 0.00160
I8 0.01627 -0.02634 -0.00319
I9 -0.00008 0.00001 -0.00149
I10 0.00031 0.00117 0.00313
I11 0.00066 0.00124 0.00039
I12 0.00233 0.00123 -0.00264
I13 -0.00005 0.00052 0.00307
I14 -0.00237 0.00467 -0.00317
I15 -0.00020 0.00099 0.00128
I16 -0.00033 -0.00244 0.00306

I8 moved by -0.00004 -0.01500 0.00000
Au1 -0.00090 -0.00114 -0.00124
Au2 -0.00034 0.00031 -0.00007
Au3 -0.00009 -0.00042 -0.00035
Au4 0.00008 0.00003 0.00021
Au5 -0.00067 0.00025 0.00049
Au6 -0.00147 -0.00049 0.00152
Au7 0.00003 -0.00043 -0.00060
Au8 -0.00021 0.00009 0.00048
Au9 -0.00010 -0.00259 0.00223
Au10 0.00888 -0.00475 0.01214
Au11 -0.00002 -0.00057 -0.00085
Au12 0.00029 0.00029 -0.00056
Au13 0.00071 0.00022 -0.00053
Au14 0.00034 -0.00006 0.00031
Au15 0.00039 0.00049 -0.00032
Au16 -0.00007 0.00061 -0.00042
Au17 0.01086 -0.00450 -0.01296
Au18 -0.00039 -0.00257 -0.00165
Au19 -0.00012 0.00005 0.00078
Au20 0.00024 0.00040 0.00071
Cl1 0.00188 -0.00350 -0.00281
Cl2 -0.00020 -0.00107 -0.00199
Cl3 0.00061 0.00301 0.00308
Cl4 -0.00057 -0.00045 -0.00246
I1 0.00028 0.00009 -0.00083
I2 -0.00074 -0.00137 0.00210
I3 -0.00028 -0.00100 0.00121
I4 -0.00213 -0.00080 -0.00192
I5 -0.00017 0.00020 -0.00194
I6 0.00040 0.00000 0.00204
I7 -0.00023 -0.00021 0.00154
I8 -0.01674 0.02613 -0.00102
I9 0.00006 -0.00002 -0.00165
I10 -0.00067 -0.00185 0.00090
I11 -0.00005 -0.00085 0.00275
I12 -0.00291 -0.00079 -0.00160
I13 0.00082 0.00014 0.00173
I14 0.00195 -0.00414 -0.00162
I15 0.00062 0.00051 0.00210
I16 0.00063 0.00078 0.00103

I8 moved by 0.00392 0.00186 0.01436
Au1 0.00253 0.00361 0.00144
Au2 -0.00025 0.00011 0.00039
Au3 -0.00007 -0.00055 -0.00121
Au4 0.00001 -0.00001 0.00017
Au5 -0.00050 -0.00042 0.00051
Au6 -0.00200 -0.00176 0.00110
Au7 -0.00003 -0.00040 -0.00068
Au8 -0.00032 -0.00033 0.00006
Au9 0.00028 -0.00394 0.00160
Au10 0.06133 -0.01795 0.07700
Au11 -0.00003 -0.00057 -0.00079
Au12 -0.00016 0.00011 -0.00072
Au13 0.00279 -0.00034 -0.00035
Au14 -0.00164 0.00050 0.00027
Au15 0.00022 0.00088 -0.00040
Au16 0.00024 0.00027 -0.00062
Au17 -0.04023 0.01514 0.04863
Au18 -0.00008 0.00314 0.00121
Au19 0.00018 0.00020 0.00078
Au20 0.00025 0.00060 0.00013
Cl1 0.00012 -0.00075 -0.00331
Cl2 -0.00016 -0.00118 -0.00170
Cl3 0.00094 -0.00017 0.00433
Cl4 -0.00049 -0.00007 -0.00179
I1 0.00036 0.00009 -0.00054
I2 -0.00064 -0.00105 0.00265
I3 -0.00003 0.00080 0.00320
I4 0.00099 0.00020 -0.00246
I5 -0.00026 0.00030 -0.00170
I6 0.00036 -0.00010 0.00175
I7 0.00010 0.00011 0.00178
I8 -0.02316 -0.00038 -0.14270
I9 -0.00017 0.00005 -0.00103
I10 0.00057 0.00163 0.00435
I11 -0.00024 -0.00066 0.00297
I12 0.00189 0.00141 -0.00355
I13 -0.00037 0.00052 0.00407
I14 -0.00076 0.00085 -0.00356
I15 0.00129 0.00027 0.00370
I16 -0.00287 -0.00016 0.00502

I8 moved by -0.00392 -0.00186 -0.01436
Au1 -0.00212 -0.00382 -0.00170
Au2 -0.00007 -0.00012 -0.00003
Au3 -0.00014 -0.00053 0.00034
Au4 0.00007 0.00009 0.00034
Au5 -0.00065 0.00010 0.00012
Au6 0.00141 0.00234 -0.00049
Au7 0.00004 -0.00043 -0.00056
Au8 -0.00011 0.00013 0.00139
Au9 0.00082 0.00381 -0.00104
Au10 -0.06474 0.01923 -0.08227
Au11 0.00007 -0.00047 -0.00036
Au12 0.00049 0.00044 -0.00047
Au13 -0.00312 0.00129 -0.00069
Au14 0.00087 -0.00006 0.00035
Au15 0.00064 0.00014 -0.00006
Au16 -0.00020 0.00083 -0.00045
Au17 0.04343 -0.01595 -0.04959
Au18 -0.00004 -0.00340 -0.00106
Au19 -0.00062 -0.00010 0.00080
Au20 0.00025 0.00026 0.00077
Cl1 -0.00078 -0.00013 -0.00047
Cl2 -0.00024 -0.00100 -0.00233
Cl3 -0.00075 0.00108 -0.00040
Cl4 -0.00055 -0.00053 -0.00288
I1 0.00027 0.00021 -0.00131
I2 0.00009 0.00117 -0.00066
I3 -0.00041 -0.00110 0.00058
I4 -0.00036 -0.00028 -0.00029
I5 -0.00010 0.00021 -0.00214
I6 0.00041 -0.00007 0.00228
I7 -0.00017 -0.00008 0.00136
I8 0.02481 -0.00067 0.14559
I9 0.00015 -0.00006 -0.00210
I10 -0.00091 -0.00226 -0.00025
I11 0.00086 0.00105 0.00018
I12 -0.00243 -0.00097 -0.00069
I13 0.00111 0.00016 0.00077
I14 0.00026 -0.00019 -0.00124
I15 -0.00082 0.00121 -0.00025
I16 0.00328 -0.00154 -0.00106

I9 moved by 0.01500 -0.00001 -0.00002
Au1 0.00031 -0.00010 0.00024
Au2 -0.00016 -0.00007 0.00009
Au3 0.00015 0.00040 -0.00037
Au4 -0.00031 -0.00018 0.00003
Au5 -0.00061 -0.00001 0.00032
Au6 -0.00029 0.00034 0.00029
Au7 -0.00039 -0.00055 -0.00045
Au8 0.00007 0.00056 0.00073
Au9 0.00060 -0.00002 0.00024
Au10 0.00015 0.00008 -0.00016
Au11 0.00342 0.00883 -0.01290
Au12 0.00095 -0.00087 0.00045
Au13 -0.00025 0.00042 -0.00043
Au14 -0.00031 0.00017 -0.00005
Au15 0.00252 -0.00014 0.00151
Au16 0.00262 0.00032 -0.00239
Au17 0.00041 -0.00017 0.00017
Au18 -0.00022 -0.00003 0.00013
Au19 0.00075 -0.00070 -0.00034
Au20 0.00381 0.00900 0.01336
Cl1 -0.00037 -0.00041 -0.00187
Cl2 0.00248 0.00077 -0.00267
Cl3 0.00049 0.00048 0.00212
Cl4 -0.00010 -0.00220 -0.00176
I1 0.00098 -0.00208 -0.00145
I2 -0.00185 0.00064 0.00216
I3 0.00232 -0.00104 0.00413
I4 0.00031 -0.00003 -0.00132
I5 0.00453 0.00291 -0.00108
I6 0.00058 -0.00024 0.00200
I7 0.00016 0.00064 0.00079
I8 0.00006 -0.00021 -0.00216
I9 -0.02598 -0.01652 -0.00155
I10 -0.00175 0.00025 0.00098
I11 0.00021 0.00019 0.00165
I12 -0.00033 0.00022 -0.00218
I13 0.00133 0.00009 0.00334
I14 -0.00010 0.00030 -0.00215
I15 0.00108 0.00067 0.00088
I16 0.00276 -0.00172 -0.00033

I9 moved by -0.01500 0.00001 0.00002
Au1 0.00014 -0.00006 -0.00049
Au2 -0.00016 0.00005 0.00027
Au3 -0.00035 -0.00145 -0.00048
Au4 0.00039 0.00026 0.00048
Au5 -0.00054 -0.00032 0.00031
Au6 -0.00030 0.00024 0.00030
Au7 0.00040 -0.00028 -0.00079
Au8 -0.00050 -0.00078 0.00073
Au9 0.00049 -0.00014 0.00030
Au10 0.00016 -0.00007 -0.00016
Au11 -0.00362 -0.01007 0.01188
Au12 -0.00061 0.00143 -0.00165
Au13 -0.00005 0.00051 -0.00060
Au14 -0.00045 0.00027 0.00068
Au15 -0.00168 0.00116 -0.00201
Au16 -0.00255 0.00081 0.00128
Au17 0.00097 -0.00009 0.00054
Au18 0.00009 -0.00019 0.00004
Au19 -0.00120 0.00079 0.00190
Au20 -0.00306 -0.00792 -0.01225
Cl1 -0.00028 -0.00047 -0.00190
Cl2 -0.00296 -0.00302 -0.00136
Cl3 -0.00006 0.00034 0.00207
Cl4 -0.00094 0.00156 -0.00293
I1 -0.00033 0.00240 -0.00041
I2 0.00132 -0.00052 -0.00022
I3 -0.00271 0.00074 -0.00028
I4 0.00032 -0.00004 -0.00140
I5 -0.00477 -0.00231 -0.00276
I6 0.00019 0.00006 0.00204
I7 -0.00023 -0.00061 0.00237
I8 -0.00041 -0.00007 -0.00172
I9 0.02589 0.01644 -0.00198
I10 0.00138 -0.00092 0.00301
I11 0.00039 0.00019 0.00150
I12 -0.00020 0.00021 -0.00207
I13 -0.00056 0.00058 0.00143
I14 -0.00039 0.00034 -0.00265
I15 -0.00066 0.00082 0.00246
I16 -0.00253 0.00008 0.00449

I9 moved by 0.00004 0.01500 0.00000
Au1 0.00017 -0.00008 -0.00028
Au2 -0.00007 0.00023 0.00000
Au3 0.00082 0.00133 0.00012
Au4 0.00006 -0.00027 0.00007
Au5 -0.00052 -0.00007 0.00010
Au6 -0.00034 0.00027 0.00032
Au7 -0.00011 -0.00072 -0.00031
Au8 0.00036 0.00099 0.00013
Au9 0.00058 -0.00010 0.00021
Au10 0.00025 -0.00001 -0.00002
Au11 0.00959 0.02825 -0.03869
Au12 -0.00253 0.00142 -0.00210
Au13 -0.00021 0.00049 -0.00035
Au14 -0.00039 0.00020 0.00033
Au15 0.00131 -0.00033 0.00035
Au16 0.00130 -0.00019 -0.00109
Au17 0.00073 -0.00027 0.00034
Au18 -0.00002 -0.00026 -0.00001
Au19 -0.00250 0.00043 0.00231
Au20 0.00855 0.02603 0.03788
Cl1 -0.00039 -0.00043 -0.00177
Cl2 0.00097 -0.00044 -0.00235
Cl3 0.00030 0.00087 0.00218
Cl4 -0.00167 0.00258 -0.00306
I1 -0.00197 0.00507 0.00002
I2 0.00033 0.00012 0.00455
I3 -0.00099 0.00009 0.00128
I4 0.00032 -0.00004 -0.00143
I5 0.00257 0.00118 -0.00139
I6 0.00022 0.00038 0.00199
I7 0.00052 0.00194 -0.00056
I8 -0.00027 -0.00013 -0.00186
I9 -0.01665 -0.06974 -0.00008
I10 0.00037 -0.00023 -0.00119
I11 0.00034 0.00009 0.00163
I12 -0.00019 0.00023 -0.00196
I13 0.00033 0.00037 0.00216
I14 -0.00026 0.00045 -0.00255
I15 -0.00002 0.00082 0.00212
I16 -0.00089 -0.00053 0.00296

I9 moved by -0.00004 -0.01500 0.00000
Au1 0.00028 -0.00008 0.00002
Au2 -0.00026 -0.00025 0.00036
Au3 -0.00102 -0.00240 -0.00097
Au4 0.00002 0.00036 0.00043
Au5 -0.00063 -0.00026 0.00053
Au6 -0.00026 0.00031 0.00026
Au7 0.00012 -0.00011 -0.00092
Au8 -0.00078 -0.00118 0.00134
Au9 0.00051 -0.00007 0.00033
Au10 0.00006 0.00002 -0.00029
Au11 -0.00918 -0.02875 0.03582
Au12 0.00284 -0.00086 0.00089
Au13 -0.00009 0.00044 -0.00069
Au14 -0.00037 0.00024 0.00029
Au15 -0.00042 0.00133 -0.00079
Au16 -0.00129 0.00131 0.00004
Au17 0.00065 0.00001 0.00036
Au18 -0.00011 0.00004 0.00017
Au19 0.00207 -0.00032 -0.00074
Au20 -0.00834 -0.02552 -0.03856
Cl1 -0.00026 -0.00045 -0.00199
Cl2 -0.00139 -0.00173 -0.00171
Cl3 0.00014 -0.00003 0.00202
Cl4 0.00066 -0.00326 -0.00164
I1 0.00255 -0.00466 -0.00187
I2 -0.00090 -0.00002 -0.00273
I3 0.00053 -0.00036 0.00250
I4 0.00030 -0.00003 -0.00129
I5 -0.00291 -0.00067 -0.00248
I6 0.00055 -0.00056 0.00205
I7 -0.00061 -0.00195 0.00378
I8 -0.00009 -0.00015 -0.00202
I9 0.01659 0.06951 0.00046
I10 -0.00070 -0.00040 0.00506
I11 0.00027 0.00030 0.00153
I12 -0.00035 0.00020 -0.00229
I13 0.00044 0.00029 0.00262
I14 -0.00024 0.00020 -0.00225
I15 0.00044 0.00068 0.00123
I16 0.00117 -0.00115 0.00113

I9 moved by 0.00392 0.00186 0.01436
Au1 0.00003 0.00000 -0.00033
Au2 -0.00056 -0.00026 0.00000
Au3 0.00069 0.00222 -0.00015
Au4 -0.00018 -0.00009 0.00033
Au5 -0.00041 -0.00051 0.00014
Au6 -0.00032 0.00026 0.00015
Au7 0.00016 -0.00039 -0.00032
Au8 -0.00044 -0.00108 0.00067
Au9 0.00063 -0.00007 0.00016
Au10 0.00000 0.00017 -0.00025
Au11 -0.01386 -0.04223 0.04904
Au12 0.00278 -0.00205 0.00067
Au13 -0.00003 0.00053 -0.00065
Au14 -0.00018 0.00012 -0.00003
Au15 0.00445 0.00006 0.00162
Au16 -0.00268 0.00037 0.00001
Au17 0.00077 -0.00018 -0.00073
Au18 -0.00007 0.00002 -0.00097
Au19 -0.00317 0.00172 0.00208
Au20 0.01862 0.05419 0.07106
Cl1 -0.00026 -0.00034 -0.00149
Cl2 0.00103 0.00001 -0.00341
Cl3 0.00047 0.00082 0.00287
Cl4 -0.00069 0.00029 -0.00333
I1 0.00065 -0.00053 -0.00210
I2 0.00039 0.00321 0.00604
I3 0.00293 -0.00131 0.00549
I4 0.00035 -0.00011 -0.00106
I5 0.00073 0.00066 -0.00289
I6 0.00041 -0.00004 0.00220
I7 -0.00028 -0.00111 0.00361
I8 -0.00035 -0.00008 -0.00140
I9 -0.00869 -0.01232 -0.14161
I10 -0.00150 -0.00323 0.00500
I11 0.00024 0.00017 0.00135
I12 -0.00033 0.00020 -0.00180
I13 0.00139 -0.00015 0.00394
I14 -0.00013 0.00017 -0.00155
I15 -0.00037 0.00093 0.00274
I16 -0.00223 0.00001 0.00489

I9 moved by -0.00392 -0.00186 -0.01436
Au1 0.00042 -0.00015 0.00007
Au2 0.00024 0.00024 0.00035
Au3 -0.00090 -0.00333 -0.00070
Au4 0.00026 0.00018 0.00017
Au5 -0.00073 0.00018 0.00048
Au6 -0.00028 0.00033 0.00043
Au7 -0.00015 -0.00045 -0.00091
Au8 0.00001 0.00087 0.00080
Au9 0.00046 -0.00009 0.00038
Au10 0.00031 -0.00015 -0.00007
Au11 0.01464 0.04298 -0.05183
Au12 -0.00246 0.00264 -0.00185
Au13 -0.00026 0.00041 -0.00039
Au14 -0.00057 0.00032 0.00065
Au15 -0.00366 0.00095 -0.00209
Au16 0.00271 0.00076 -0.00105
Au17 0.00059 -0.00007 0.00139
Au18 -0.00006 -0.00024 0.00110
Au19 0.00275 -0.00163 -0.00049
Au20 -0.01907 -0.05675 -0.07470
Cl1 -0.00039 -0.00053 -0.00227
Cl2 -0.00145 -0.00220 -0.00063
Cl3 -0.00003 0.00003 0.00135
Cl4 -0.00035 -0.00089 -0.00139
I1 0.00000 0.00083 0.00023
I2 -0.00098 -0.00327 -0.00437
I3 -0.00326 0.00098 -0.00158
I4 0.00028 0.00004 -0.00165
I5 -0.00110 -0.00015 -0.00098
I6 0.00036 -0.00014 0.00184
I7 0.00020 0.00111 -0.00041
I8 -0.00001 -0.00020 -0.00247
I9 0.00891 0.01409 0.14489
I10 0.00119 0.00266 -0.00113
I11 0.00037 0.00022 0.00180
I12 -0.00021 0.00023 -0.00244
I13 -0.00064 0.00083 0.00081
I14 -0.00037 0.00048 -0.00323
I15 0.00079 0.00057 0.00061
I16 0.00246 -0.00166 -0.00075

I10 moved by 0.01500 -0.00001 -0.00002
Au1 0.00026 -0.00006 -0.00014
Au2 -0.00005 -0.00006 0.00045
Au3 0.00084 -0.00182 -0.00173
Au4 -0.00031 -0.00001 0.00006
Au5 -0.00059 -0.00002 0.00035
Au6 -0.00032 0.00029 0.00009
Au7 0.00277 -0.00071 0.00127
Au8 0.00565 0.01095 0.01597
Au9 0.00053 -0.00007 0.00054
Au10 0.00017 0.00014 -0.00018
Au11 0.00364 0.00869 -0.01292
Au12 0.00287 -0.00005 -0.00261
Au13 -0.00028 0.00050 -0.00066
Au14 -0.00034 0.00027 0.00030
Au15 0.00007 0.00044 -0.00003
Au16 0.00086 -0.00059 0.00066
Au17 0.00064 -0.00019 0.00046
Au18 -0.00009 -0.00017 0.00000
Au19 0.00004 0.00086 0.00076
Au20 0.00051 0.00113 0.00045
Cl1 -0.00021 -0.00047 -0.00218
Cl2 0.00001 -0.00131 -0.00204
Cl3 0.00031 0.00036 0.00199
Cl4 -0.00299 0.00010 -0.00136
I1 0.00130 0.00011 -0.00177
I2 0.00073 -0.00302 0.00172
I3 -0.00024 -0.00009 0.00188
I4 0.00156 -0.00041 -0.00213
I5 0.00075 0.00007 -0.00109
I6 0.00517 0.00247 0.00122
I7 -0.00001 0.00005 0.00152
I8 0.00010 0.00035 -0.00132
I9 -0.00157 0.00053 -0.00261
I10 -0.02828 -0.01972 0.00043
I11 0.00029 0.00019 0.00156
I12 -0.00035 0.00020 -0.00212
I13 0.00544 0.00304 0.00312
I14 -0.00005 0.00084 -0.00309
I15 0.00108 -0.00197 0.00106
I16 0.00011 -0.00084 0.00209

I10 moved by -0.01500 0.00001 0.00002
Au1 0.00019 -0.00009 -0.00011
Au2 -0.00027 0.00005 -0.00010
Au3 -0.00104 0.00076 0.00090
Au4 0.00039 0.00009 0.00044
Au5 -0.00056 -0.00030 0.00029
Au6 -0.00027 0.00029 0.00049
Au7 -0.00272 -0.00012 -0.00246
Au8 -0.00634 -0.01135 -0.01467
Au9 0.00057 -0.00009 0.00000
Au10 0.00015 -0.00014 -0.00013
Au11 -0.00337 -0.00954 0.01161
Au12 -0.00257 0.00061 0.00148
Au13 -0.00002 0.00044 -0.00038
Au14 -0.00041 0.00017 0.00032
Au15 0.00079 0.00056 -0.00043
Au16 -0.00083 0.00170 -0.00170
Au17 0.00073 -0.00007 0.00024
Au18 -0.00003 -0.00005 0.00016
Au19 -0.00050 -0.00078 0.00082
Au20 -0.00001 -0.00026 0.00047
Cl1 -0.00045 -0.00041 -0.00158
Cl2 -0.00041 -0.00087 -0.00201
Cl3 0.00011 0.00046 0.00217
Cl4 0.00194 -0.00065 -0.00330
I1 -0.00066 0.00020 -0.00008
I2 -0.00126 0.00321 0.00022
I3 -0.00020 -0.00019 0.00191
I4 -0.00090 0.00033 -0.00062
I5 -0.00111 0.00044 -0.00276
I6 -0.00427 -0.00255 0.00281
I7 -0.00006 -0.00001 0.00161
I8 -0.00045 -0.00063 -0.00259
I9 0.00156 -0.00056 -0.00052
I10 0.02794 0.01901 0.00385
I11 0.00032 0.00020 0.00160
I12 -0.00020 0.00023 -0.00213
I13 -0.00480 -0.00247 0.00165
I14 -0.00046 -0.00019 -0.00174
I15 -0.00068 0.00343 0.00229
I16 0.00016 -0.00083 0.00200

I10 moved by 0.00004 0.01500 0.00000
Au1 0.00024 -0.00010 -0.00016
Au2 -0.00018 0.00001 0.00011
Au3 -0.00307 0.00069 0.00129
Au4 0.00000 -0.00036 -0.00001
Au5 -0.00054 -0.00004 0.00017
Au6 -0.00031 0.00027 0.00030
Au7 0.00136 -0.00124 -0.00005
Au8 0.01109 0.03308 0.04437
Au9 0.00053 -0.00010 0.00020
Au10 0.00020 0.00012 0.00002
Au11 0.00887 0.02782 -0.03792
Au12 0.00152 -0.00052 -0.00124
Au13 -0.00014 0.00040 -0.00047
Au14 -0.00039 0.00019 0.00042
Au15 0.00031 0.00011 0.00005
Au16 -0.00273 0.00157 -0.00212
Au17 0.00072 0.00000 0.00054
Au18 0.00000 0.00006 -0.00003
Au19 0.00064 0.00162 0.00118
Au20 0.00090 0.00183 -0.00009
Cl1 -0.00032 -0.00035 -0.00180
Cl2 -0.00025 -0.00043 -0.00201
Cl3 0.00020 0.00040 0.00212
Cl4 -0.00014 -0.00161 0.00051
I1 0.00009 0.00024 -0.00048
I2 -0.00329 0.00568 -0.00017
I3 -0.00026 -0.00013 0.00191
I4 -0.00007 0.00024 -0.00108
I5 -0.00025 0.00036 -0.00216
I6 0.00289 0.00075 0.00144
I7 0.00000 0.00010 0.00140
I8 0.00036 0.00135 -0.00029
I9 0.00055 0.00005 -0.00475
I10 -0.01973 -0.08056 -0.00374
I11 0.00035 0.00023 0.00159
I12 -0.00029 0.00014 -0.00216
I13 0.00318 0.00120 0.00293
I14 0.00029 0.00201 -0.00441
I15 -0.00250 0.00574 0.00266
I16 0.00015 -0.00085 0.00193

I10 moved by -0.00004 -0.01500 0.00000
Au1 0.00021 -0.00005 -0.00010
Au2 -0.00014 -0.00003 0.00025
Au3 0.00285 -0.00176 -0.00212
Au4 0.00008 0.00045 0.00051
Au5 -0.00061 -0.00028 0.00046
Au6 -0.00029 0.00032 0.00028
Au7 -0.00138 0.00040 -0.00120
Au8 -0.01113 -0.03272 -0.04105
Au9 0.00056 -0.00006 0.00035
Au10 0.00012 -0.00012 -0.00033
Au11 -0.00917 -0.02941 0.03850
Au12 -0.00117 0.00108 0.00004
Au13 -0.00016 0.00053 -0.00056
Au14 -0.00037 0.00025 0.00021
Au15 0.00055 0.00089 -0.00051
Au16 0.00278 -0.00045 0.00108
Au17 0.00065 -0.00026 0.00016
Au18 -0.00012 -0.00028 0.00019
Au19 -0.00109 -0.00153 0.00041
Au20 -0.00041 -0.00098 0.00100
Cl1 -0.00033 -0.00053 -0.00196
Cl2 -0.00016 -0.00175 -0.00203
Cl3 0.00022 0.00042 0.00204
Cl4 -0.00084 0.00109 -0.00502
I1 0.00054 0.00005 -0.00138
I2 0.00267 -0.00538 0.00212
I3 -0.00019 -0.00015 0.00188
I4 0.00069 -0.00031 -0.00163
I5 -0.00011 0.00016 -0.00169
I6 -0.00209 -0.00092 0.00261
I7 -0.00007 -0.00007 0.00173
I8 -0.00073 -0.00167 -0.00367
I9 -0.00061 -0.00012 0.00175
I10 0.01931 0.07980 0.00395
I11 0.00026 0.00016 0.00156
I12 -0.00025 0.00029 -0.00208
I13 -0.00243 -0.00053 0.00186
I14 -0.00077 -0.00133 -0.00048
I15 0.00298 -0.00437 0.00069
I16 0.00013 -0.00082 0.00217

I10 moved by 0.00392 0.00186 0.01436
Au1 0.00023 -0.00011 -0.00019
Au2 -0.00028 0.00003 -0.00007
Au3 -0.00333 0.00158 0.00075
Au4 -0.00033 -0.00017 0.00039
Au5 -0.00042 -0.00047 0.00022
Au6 -0.00018 0.00025 -0.00002
Au7 0.00453 -0.00060 0.00107
Au8 0.02255 0.06282 0.08014
Au9 0.00052 -0.00007 0.00003
Au10 0.00000 0.00047 -0.00019
Au11 -0.01428 -0.04432 0.05047
Au12 -0.00251 0.00017 0.00012
Au13 -0.00011 0.00038 -0.00115
Au14 -0.00037 0.00020 0.00023
Au15 0.00068 0.00062 0.00007
Au16 0.00272 -0.00164 0.00088
Au17 0.00097 0.00009 0.00027
Au18 -0.00037 -0.00034 -0.00010
Au19 0.00053 0.00277 0.00094
Au20 -0.00006 -0.00088 0.00055
Cl1 0.00017 -0.00062 -0.00124
Cl2 -0.00020 -0.00108 -0.00186
Cl3 0.00017 0.00038 0.00242
Cl4 -0.00066 0.00089 -0.00034
I1 -0.00041 0.00035 0.00024
I2 -0.00079 0.00067 -0.00045
I3 -0.00016 0.00000 0.00214
I4 -0.00045 0.00030 -0.00006
I5 0.00091 -0.00022 -0.00049
I6 0.00255 0.00106 0.00026
I7 -0.00004 -0.00011 0.00198
I8 0.00038 0.00121 0.00042
I9 -0.00134 -0.00291 0.00154
I10 -0.01198 -0.02003 -0.14117
I11 0.00026 0.00020 0.00175
I12 -0.00030 0.00024 -0.00237
I13 0.00124 0.00061 0.00106
I14 -0.00055 -0.00067 -0.00068
I15 0.00059 -0.00015 0.00017
I16 0.00011 -0.00089 0.00227

I10 moved by -0.00392 -0.00186 -0.01436
Au1 0.00021 -0.00004 -0.00007
Au2 -0.00003 -0.00005 0.00043
Au3 0.00311 -0.00265 -0.00162
Au4 0.00041 0.00026 0.00011
Au5 -0.00073 0.00015 0.00041
Au6 -0.00042 0.00033 0.00062
Au7 -0.00447 -0.00023 -0.00229
Au8 -0.02187 -0.05933 -0.07401
Au9 0.00058 -0.00009 0.00052
Au10 0.00032 -0.00048 -0.00011
Au11 0.01359 0.04151 -0.04993
Au12 0.00284 0.00038 -0.00133
Au13 -0.00019 0.00055 0.00014
Au14 -0.00039 0.00024 0.00040
Au15 0.00017 0.00039 -0.00054
Au16 -0.00267 0.00273 -0.00194
Au17 0.00038 -0.00035 0.00043
Au18 0.00026 0.00012 0.00027
Au19 -0.00097 -0.00264 0.00065
Au20 0.00055 0.00175 0.00037
Cl1 -0.00086 -0.00024 -0.00257
Cl2 -0.00021 -0.00110 -0.00219
Cl3 0.00025 0.00044 0.00173
Cl4 -0.00031 -0.00126 -0.00413
I1 0.00104 -0.00005 -0.00209
I2 0.00027 -0.00054 0.00241
I3 -0.00028 -0.00028 0.00165
I4 0.00109 -0.00038 -0.00269
I5 -0.00125 0.00073 -0.00334
I6 -0.00178 -0.00123 0.00377
I7 -0.00003 0.00014 0.00115
I8 -0.00076 -0.00155 -0.00442
I9 0.00127 0.00277 -0.00454
I10 0.01117 0.01735 0.13866
I11 0.00035 0.00019 0.00140
I12 -0.00024 0.00019 -0.00187
I13 -0.00046 0.00006 0.00374
I14 0.00006 0.00134 -0.00419
I15 -0.00019 0.00166 0.00319
I16 0.00016 -0.00078 0.00183

I11 moved by 0.01500 -0.00001 -0.00002
Au1 -0.00009 -0.00021 0.00006
Au2 0.00178 -0.00104 -0.00020
Au3 0.00000 -0.00052 -0.00056
Au4 0.00003 0.00007 0.00016
Au5 0.00043 0.00262 0.00189
Au6 0.02948 -0.00939 0.03823
Au7 -0.00002 -0.00040 -0.00055
Au8 -0.00013 -0.00003 0.00089
Au9 0.03153 -0.00914 -0.04208
Au10 0.00068 0.00262 -0.00164
Au11 0.00001 -0.00052 -0.00052
Au12 0.00016 0.00022 -0.00073
Au13 0.00117 -0.00010 0.00003
Au14 -0.00065 0.00037 0.00003
Au15 0.00046 0.00053 -0.00031
Au16 -0.00016 0.00055 -0.00052
Au17 -0.00005 -0.00162 0.00097
Au18 -0.00093 -0.00129 -0.00042
Au19 -0.00024 -0.00006 0.00092
Au20 0.00025 0.00041 0.00046
Cl1 -0.00186 -0.00084 -0.00475
Cl2 -0.00012 -0.00104 -0.00202
Cl3 0.00331 0.00152 0.00291
Cl4 0.00000 -0.00045 -0.00211
I1 0.00223 -0.00040 -0.00247
I2 -0.00029 0.00008 0.00100
I3 0.00071 -0.00287 0.00234
I4 0.00038 -0.00066 0.00182
I5 0.00008 0.00111 -0.00121
I6 0.00043 -0.00013 0.00203
I7 0.00472 0.00233 0.00067
I8 -0.00020 0.00022 -0.00255
I9 -0.00010 0.00003 -0.00161
I10 -0.00020 -0.00031 0.00196
I11 -0.07445 0.01988 0.00630
I12 0.00019 0.00038 -0.00213
I13 0.00046 0.00031 0.00261
I14 -0.00018 0.00038 -0.00218
I15 0.00025 0.00080 0.00178
I16 0.00093 -0.00338 0.00151

I11 moved by -0.01500 0.00001 0.00002
Au1 0.00054 0.00006 -0.00032
Au2 -0.00209 0.00102 0.00057
Au3 -0.00020 -0.00056 -0.00029
Au4 0.00005 0.00002 0.00034
Au5 -0.00157 -0.00292 -0.00125
Au6 -0.02944 0.00958 -0.03587
Au7 0.00002 -0.00043 -0.00069
Au8 -0.00029 -0.00017 0.00059
Au9 -0.03083 0.00930 0.04437
Au10 -0.00035 -0.00262 0.00135
Au11 0.00003 -0.00052 -0.00063
Au12 0.00017 0.00034 -0.00046
Au13 -0.00145 0.00103 -0.00106
Au14 -0.00011 0.00006 0.00059
Au15 0.00041 0.00048 -0.00014
Au16 0.00020 0.00058 -0.00054
Au17 0.00142 0.00138 -0.00029
Au18 0.00080 0.00104 0.00055
Au19 -0.00022 0.00015 0.00066
Au20 0.00025 0.00044 0.00045
Cl1 0.00112 0.00002 0.00116
Cl2 -0.00028 -0.00114 -0.00202
Cl3 -0.00297 -0.00074 0.00126
Cl4 -0.00106 -0.00014 -0.00262
I1 -0.00153 0.00067 0.00053
I2 -0.00025 0.00007 0.00095
I3 -0.00114 0.00262 0.00147
I4 0.00031 0.00056 -0.00440
I5 -0.00043 -0.00058 -0.00262
I6 0.00034 -0.00005 0.00201
I7 -0.00468 -0.00224 0.00246
I8 -0.00015 -0.00050 -0.00133
I9 0.00008 -0.00004 -0.00152
I10 -0.00017 -0.00039 0.00205
I11 0.07474 -0.01946 -0.00692
I12 -0.00073 0.00005 -0.00212
I13 0.00031 0.00036 0.00217
I14 -0.00033 0.00027 -0.00262
I15 0.00017 0.00070 0.00157
I16 -0.00067 0.00169 0.00260

I11 moved by 0.00004 0.01500 0.00000
Au1 0.00029 -0.00042 -0.00035
Au2 -0.00102 0.00025 0.00011
Au3 -0.00003 -0.00057 -0.00030
Au4 0.00006 0.00002 -0.00001
Au5 0.00046 0.00061 0.00139
Au6 -0.00990 0.00375 -0.01243
Au7 0.00002 -0.00040 -0.00027
Au8 -0.00017 -0.00019 0.00066
Au9 -0.00899 0.00484 0.01438
Au10 0.00099 0.00097 -0.00137
Au11 -0.00003 -0.00048 -0.00059
Au12 0.00007 0.00031 -0.00058
Au13 -0.00086 0.00075 -0.00056
Au14 -0.00022 -0.00015 0.00044
Au15 0.00047 0.00060 -0.00050
Au16 -0.00003 0.00034 -0.00037
Au17 0.00090 0.00257 -0.00150
Au18 0.00033 0.00279 0.00211
Au19 -0.00031 0.00002 0.00081
Au20 0.00019 0.00044 0.00050
Cl1 -0.00059 -0.00300 -0.00103
Cl2 -0.00016 -0.00094 -0.00177
Cl3 0.00215 0.00086 0.00286
Cl4 -0.00058 0.00002 -0.00246
I1 -0.00027 0.00044 -0.00043
I2 -0.00027 0.00008 0.00091
I3 -0.00326 0.00558 0.00098
I4 -0.00026 -0.00146 -0.00223
I5 0.00069 0.00293 0.00028
I6 0.00035 -0.00012 0.00197
I7 0.00231 0.00067 0.00109
I8 -0.00015 0.00091 -0.00297
I9 -0.00001 -0.00011 -0.00158
I10 -0.00019 -0.00031 0.00200
I11 0.01973 -0.02793 -0.00261
I12 -0.00012 0.00043 -0.00211
I13 0.00036 0.00036 0.00228
I14 0.00000 0.00122 -0.00152
I15 0.00030 0.00092 0.00194
I16 -0.00225 0.00341 0.00284

I11 moved by -0.00004 -0.01500 0.00000
Au1 0.00016 0.00026 0.00009
Au2 0.00073 -0.00027 0.00025
Au3 -0.00017 -0.00051 -0.00055
Au4 0.00002 0.00006 0.00051
Au5 -0.00161 -0.00094 -0.00074
Au6 0.00911 -0.00293 0.01288
Au7 -0.00002 -0.00044 -0.00098
Au8 -0.00026 -0.00001 0.00081
Au9 0.01035 -0.00525 -0.01407
Au10 -0.00068 -0.00096 0.00108
Au11 0.00007 -0.00056 -0.00056
Au12 0.00027 0.00025 -0.00060
Au13 0.00055 0.00018 -0.00047
Au14 -0.00054 0.00059 0.00018
Au15 0.00040 0.00041 0.00004
Au16 0.00006 0.00079 -0.00071
Au17 0.00048 -0.00286 0.00224
Au18 -0.00045 -0.00297 -0.00190
Au19 -0.00014 0.00008 0.00078
Au20 0.00031 0.00042 0.00041
Cl1 -0.00012 0.00212 -0.00270
Cl2 -0.00024 -0.00124 -0.00227
Cl3 -0.00175 -0.00004 0.00130
Cl4 -0.00046 -0.00062 -0.00226
I1 0.00091 -0.00014 -0.00146
I2 -0.00026 0.00007 0.00103
I3 0.00271 -0.00570 0.00279
I4 0.00092 0.00141 -0.00047
I5 -0.00107 -0.00247 -0.00420
I6 0.00043 -0.00005 0.00207
I7 -0.00235 -0.00065 0.00204
I8 -0.00021 -0.00119 -0.00090
I9 -0.00001 0.00010 -0.00156
I10 -0.00018 -0.00039 0.00200
I11 -0.01913 0.02833 0.00611
I12 -0.00042 0.00000 -0.00213
I13 0.00040 0.00031 0.00250
I14 -0.00050 -0.00058 -0.00327
I15 0.00012 0.00058 0.00142
I16 0.00260 -0.00518 0.00125

I11 moved by 0.00392 0.00186 0.01436
Au1 0.00024 -0.00036 0.00018
Au2 -0.00249 0.00047 0.00016
Au3 -0.00027 -0.00026 -0.00062
Au4 0.00005 0.00011 -0.00012
Au5 0.00184 0.00345 0.00208
Au6 0.05618 -0.01876 0.06521
Au7 -0.00007 -0.00058 -0.00080
Au8 -0.00013 -0.00024 0.00062
Au9 -0.04907 0.01662 0.06572
Au10 -0.00170 -0.00241 0.00063
Au11 -0.00003 -0.00055 -0.00061
Au12 -0.00007 0.00011 -0.00076
Au13 0.00141 -0.00007 -0.00033
Au14 -0.00058 0.00049 0.00040
Au15 0.00059 0.00061 -0.00063
Au16 -0.00009 0.00035 -0.00151
Au17 0.00053 -0.00364 0.00139
Au18 -0.00018 0.00392 0.00144
Au19 -0.00008 0.00019 0.00070
Au20 0.00025 0.00041 0.00042
Cl1 -0.00189 -0.00044 -0.00088
Cl2 -0.00047 -0.00164 -0.00119
Cl3 0.00063 0.00063 0.00127
Cl4 0.00005 -0.00052 -0.00137
I1 -0.00058 0.00038 0.00069
I2 -0.00025 0.00000 0.00118
I3 -0.00069 0.00034 0.00037
I4 0.00339 -0.00132 0.00307
I5 0.00081 0.00352 0.00157
I6 0.00036 -0.00008 0.00222
I7 0.00244 0.00132 -0.00004
I8 -0.00036 -0.00105 -0.00064
I9 0.00004 0.00004 -0.00183
I10 -0.00021 -0.00032 0.00216
I11 -0.01114 -0.00193 -0.14316
I12 -0.00009 0.00026 -0.00195
I13 0.00050 0.00028 0.00284
I14 0.00027 0.00132 -0.00091
I15 0.00031 0.00104 0.00232
I16 0.00055 -0.00168 0.00073

I11 moved by -0.00392 -0.00186 -0.01436
Au1 0.00021 0.00021 -0.00044
Au2 0.00217 -0.00048 0.00021
Au3 0.00008 -0.00082 -0.00022
Au4 0.00003 -0.00002 0.00064
Au5 -0.00296 -0.00372 -0.00143
Au6 -0.05358 0.01809 -0.06084
Au7 0.00008 -0.00025 -0.00043
Au8 -0.00030 0.00004 0.00086
Au9 0.04795 -0.01619 -0.06284
Au10 0.00201 0.00242 -0.00096
Au11 0.00007 -0.00049 -0.00054
Au12 0.00041 0.00045 -0.00042
Au13 -0.00169 0.00099 -0.00070
Au14 -0.00018 -0.00005 0.00023
Au15 0.00027 0.00039 0.00019
Au16 0.00012 0.00077 0.00048
Au17 0.00083 0.00336 -0.00071
Au18 0.00004 -0.00411 -0.00129
Au19 -0.00038 -0.00009 0.00089
Au20 0.00025 0.00045 0.00049
Cl1 0.00108 -0.00040 -0.00278
Cl2 0.00007 -0.00051 -0.00288
Cl3 -0.00021 0.00019 0.00293
Cl4 -0.00113 -0.00007 -0.00340
I1 0.00125 -0.00009 -0.00260
I2 -0.00029 0.00015 0.00077
I3 0.00025 -0.00064 0.00343
I4 -0.00255 0.00116 -0.00553
I5 -0.00121 -0.00311 -0.00553
I6 0.00042 -0.00009 0.00181
I7 -0.00250 -0.00129 0.00315
I8 0.00000 0.00076 -0.00324
I9 -0.00005 -0.00005 -0.00130
I10 -0.00016 -0.00038 0.00184
I11 0.01070 0.00306 0.14002
I12 -0.00045 0.00017 -0.00230
I13 0.00027 0.00038 0.00194
I14 -0.00076 -0.00066 -0.00386
I15 0.00010 0.00046 0.00101
I16 -0.00028 0.00003 0.00337

I12 moved by 0.01500 -0.00001 -0.00002
Au1 0.02603 -0.00743 -0.03769
Au2 -0.00103 -0.00105 -0.00054
Au3 0.00007 -0.00058 -0.00025
Au4 0.00001 0.00008 0.00020
Au5 0.00052 0.00243 0.00194
Au6 -0.00065 0.00035 0.00007
Au7 -0.00009 -0.00044 -0.00063
Au8 -0.00025 -0.00007 0.00071
Au9 0.00020 -0.00005 0.00051
Au10 0.00111 0.00242 -0.00147
Au11 0.00001 -0.00053 -0.00051
Au12 0.00012 0.00028 -0.00057
Au13 -0.00084 -0.00070 0.00001
Au14 0.02548 -0.00933 0.03560
Au15 0.00041 0.00051 -0.00015
Au16 0.00010 0.00051 -0.00066
Au17 0.00186 -0.00079 0.00093
Au18 0.00158 -0.00083 -0.00046
Au19 -0.00010 -0.00001 0.00068
Au20 0.00049 0.00032 0.00066
Cl1 0.00051 -0.00192 -0.00155
Cl2 -0.00010 -0.00112 -0.00210
Cl3 0.00026 0.00048 0.00182
Cl4 -0.00055 -0.00031 -0.00234
I1 0.00030 0.00014 -0.00081
I2 0.00192 -0.00071 0.00356
I3 -0.00014 -0.00058 -0.00154
I4 0.00107 -0.00232 -0.00177
I5 -0.00003 0.00027 -0.00190
I6 0.00064 0.00057 0.00144
I7 0.00000 0.00011 0.00178
I8 0.00420 0.00251 -0.00120
I9 -0.00007 0.00008 -0.00162
I10 -0.00026 -0.00037 0.00199
I11 0.00077 0.00034 0.00162
I12 -0.07019 0.01551 -0.00039
I13 0.00060 0.00076 0.00270
I14 0.00446 0.00265 -0.00321
I15 0.00164 0.00027 0.00008
I16 -0.00004 -0.00142 0.00509

I12 moved by -0.01500 0.00001 0.00002
Au1 -0.02521 0.00705 0.03583
Au2 0.00071 0.00105 0.00091
Au3 -0.00026 -0.00049 -0.00060
Au4 0.00007 0.00000 0.00031
Au5 -0.00167 -0.00278 -0.00132
Au6 0.00005 0.00024 0.00052
Au7 0.00009 -0.00040 -0.00060
Au8 -0.00017 -0.00013 0.00075
Au9 0.00090 -0.00011 0.00004
Au10 -0.00079 -0.00240 0.00115
Au11 0.00003 -0.00051 -0.00064
Au12 0.00022 0.00028 -0.00061
Au13 0.00054 0.00161 -0.00102
Au14 -0.02661 0.01012 -0.03653
Au15 0.00046 0.00050 -0.00030
Au16 -0.00007 0.00061 -0.00039
Au17 -0.00049 0.00054 -0.00024
Au18 -0.00170 0.00061 0.00062
Au19 -0.00036 0.00012 0.00090
Au20 0.00002 0.00052 0.00025
Cl1 -0.00118 0.00102 -0.00223
Cl2 -0.00030 -0.00106 -0.00194
Cl3 0.00016 0.00033 0.00235
Cl4 -0.00049 -0.00029 -0.00235
I1 0.00033 0.00016 -0.00104
I2 -0.00241 0.00083 -0.00151
I3 -0.00024 0.00027 0.00519
I4 -0.00044 0.00227 -0.00096
I5 -0.00033 0.00025 -0.00195
I6 0.00014 -0.00074 0.00259
I7 -0.00007 -0.00007 0.00135
I8 -0.00443 -0.00272 -0.00268
I9 0.00006 -0.00008 -0.00151
I10 -0.00011 -0.00033 0.00201
I11 -0.00016 0.00005 0.00154
I12 0.06964 -0.01521 -0.00056
I13 0.00016 -0.00010 0.00207
I14 -0.00509 -0.00206 -0.00159
I15 -0.00126 0.00125 0.00334
I16 0.00025 -0.00021 -0.00113

I12 moved by 0.00004 0.01500 0.00000
Au1 -0.00644 0.00298 0.00978
Au2 0.00046 0.00229 0.00218
Au3 -0.00028 -0.00057 -0.00042
Au4 0.00008 0.00011 -0.00006
Au5 0.00063 0.00055 0.00150
Au6 -0.00020 -0.00012 0.00051
Au7 -0.00002 -0.00062 -0.00086
Au8 -0.00026 -0.00009 0.00075
Au9 0.00077 -0.00043 0.00002
Au10 0.00133 0.00103 -0.00116
Au11 -0.00001 -0.00050 -0.00062
Au12 0.00013 0.00014 -0.00057
Au13 0.00008 0.00293 -0.00215
Au14 -0.01048 0.00500 -0.01364
Au15 0.00046 0.00057 -0.00001
Au16 -0.00008 0.00058 -0.00054
Au17 0.00001 0.00017 0.00037
Au18 -0.00086 0.00014 0.00013
Au19 -0.00014 0.00004 0.00088
Au20 0.00030 0.00043 0.00035
Cl1 -0.00260 0.00274 -0.00275
Cl2 -0.00023 -0.00112 -0.00200
Cl3 0.00019 0.00095 0.00154
Cl4 -0.00055 -0.00033 -0.00235
I1 0.00042 0.00025 -0.00069
I2 -0.00107 0.00033 -0.00004
I3 -0.00064 -0.00193 0.00283
I4 -0.00186 0.00446 -0.00077
I5 -0.00020 0.00038 -0.00205
I6 0.00101 0.00170 0.00046
I7 0.00022 0.00094 0.00257
I8 0.00245 0.00087 -0.00153
I9 -0.00001 0.00002 -0.00159
I10 -0.00020 -0.00042 0.00205
I11 0.00047 0.00041 0.00156
I12 0.01493 -0.02520 0.00268
I13 0.00084 0.00176 0.00355
I14 0.00211 0.00111 -0.00292
I15 -0.00025 0.00097 0.00218
I16 -0.00055 -0.00252 0.00084

I12 moved by -0.00004 -0.01500 0.00000
Au1 0.00664 -0.00292 -0.00979
Au2 -0.00079 -0.00234 -0.00187
Au3 0.00008 -0.00050 -0.00043
Au4 -0.00001 -0.00002 0.00057
Au5 -0.00179 -0.00087 -0.00088
Au6 -0.00039 0.00070 0.00007
Au7 0.00002 -0.00021 -0.00037
Au8 -0.00017 -0.00011 0.00072
Au9 0.00032 0.00027 0.00053
Au10 -0.00100 -0.00102 0.00083
Au11 0.00005 -0.00054 -0.00053
Au12 0.00021 0.00042 -0.00060
Au13 -0.00038 -0.00196 0.00107
Au14 0.00988 -0.00481 0.01436
Au15 0.00041 0.00044 -0.00045
Au16 0.00010 0.00054 -0.00052
Au17 0.00137 -0.00043 0.00032
Au18 0.00071 -0.00036 0.00002
Au19 -0.00031 0.00006 0.00070
Au20 0.00020 0.00042 0.00056
Cl1 0.00203 -0.00371 -0.00100
Cl2 -0.00018 -0.00105 -0.00205
Cl3 0.00024 -0.00013 0.00262
Cl4 -0.00049 -0.00028 -0.00234
I1 0.00022 0.00005 -0.00116
I2 0.00054 -0.00018 0.00202
I3 0.00022 0.00166 0.00096
I4 0.00241 -0.00441 -0.00194
I5 -0.00016 0.00013 -0.00180
I6 -0.00025 -0.00191 0.00361
I7 -0.00030 -0.00090 0.00054
I8 -0.00276 -0.00115 -0.00234
I9 -0.00001 -0.00002 -0.00155
I10 -0.00017 -0.00028 0.00196
I11 0.00014 -0.00003 0.00160
I12 -0.01537 0.02561 -0.00728
I13 -0.00006 -0.00107 0.00126
I14 -0.00265 -0.00046 -0.00188
I15 0.00067 0.00053 0.00120
I16 0.00080 0.00084 0.00325

I12 moved by 0.00392 0.00186 0.01436
Au1 -0.04164 0.01225 0.05250
Au2 -0.00026 0.00356 0.00174
Au3 0.00038 -0.00036 -0.00048
Au4 0.00003 0.00013 -0.00005
Au5 0.00206 0.00334 0.00223
Au6 -0.00048 0.00053 0.00045
Au7 0.00013 -0.00030 -0.00153
Au8 -0.00023 -0.00014 0.00065
Au9 0.00053 -0.00032 0.00047
Au10 -0.00137 -0.00194 0.00047
Au11 0.00001 -0.00050 -0.00063
Au12 0.00007 0.00016 -0.00138
Au13 -0.00027 -0.00280 0.00037
Au14 0.05156 -0.01944 0.06642
Au15 0.00039 0.00041 -0.00051
Au16 -0.00028 0.00037 -0.00069
Au17 0.00242 -0.00062 0.00060
Au18 -0.00178 0.00022 0.00013
Au19 -0.00042 0.00038 0.00063
Au20 0.00061 -0.00002 0.00037
Cl1 -0.00093 0.00001 -0.00323
Cl2 -0.00022 -0.00106 -0.00160
Cl3 0.00012 0.00037 0.00267
Cl4 -0.00046 -0.00038 -0.00206
I1 0.00032 0.00027 -0.00040
I2 0.00212 -0.00078 0.00456
I3 -0.00341 0.00038 0.00534
I4 0.00067 -0.00078 -0.00263
I5 0.00001 0.00005 -0.00118
I6 -0.00027 -0.00178 0.00423
I7 0.00044 0.00090 0.00308
I8 0.00040 0.00016 -0.00283
I9 -0.00008 0.00018 -0.00126
I10 -0.00020 -0.00040 0.00176
I11 0.00044 0.00027 0.00176
I12 -0.01615 0.00540 -0.14047
I13 0.00102 0.00210 0.00446
I14 0.00214 0.00148 -0.00384
I15 -0.00057 0.00104 0.00330
I16 0.00313 -0.00234 0.00659

I12 moved by -0.00392 -0.00186 -0.01436
Au1 0.04406 -0.01281 -0.05469
Au2 -0.00005 -0.00362 -0.00138
Au3 -0.00056 -0.00070 -0.00037
Au4 0.00005 -0.00004 0.00054
Au5 -0.00325 -0.00372 -0.00162
Au6 -0.00011 0.00006 0.00013
Au7 -0.00012 -0.00054 0.00027
Au8 -0.00019 -0.00007 0.00082
Au9 0.00056 0.00016 0.00007
Au10 0.00169 0.00195 -0.00076
Au11 0.00003 -0.00054 -0.00052
Au12 0.00026 0.00040 0.00017
Au13 -0.00002 0.00377 -0.00139
Au14 -0.05545 0.02130 -0.06989
Au15 0.00047 0.00059 0.00005
Au16 0.00031 0.00075 -0.00037
Au17 -0.00107 0.00037 0.00009
Au18 0.00165 -0.00044 0.00002
Au19 -0.00004 -0.00027 0.00094
Au20 -0.00011 0.00086 0.00054
Cl1 0.00028 -0.00089 -0.00054
Cl2 -0.00018 -0.00112 -0.00244
Cl3 0.00030 0.00044 0.00150
Cl4 -0.00058 -0.00023 -0.00262
I1 0.00031 0.00003 -0.00145
I2 -0.00256 0.00089 -0.00247
I3 0.00311 -0.00069 -0.00168
I4 -0.00003 0.00069 -0.00009
I5 -0.00038 0.00046 -0.00266
I6 0.00102 0.00157 -0.00014
I7 -0.00052 -0.00088 0.00003
I8 -0.00076 -0.00045 -0.00107
I9 0.00006 -0.00018 -0.00187
I10 -0.00017 -0.00030 0.00224
I11 0.00017 0.00012 0.00140
I12 0.01681 -0.00596 0.14243
I13 -0.00023 -0.00137 0.00040
I14 -0.00265 -0.00083 -0.00095
I15 0.00096 0.00048 0.00010
I16 -0.00306 0.00076 -0.00277

I13 moved by 0.01500 -0.00001 -0.00002
Au1 0.00019 -0.00014 -0.00006
Au2 -0.00024 -0.00004 0.00010
Au3 0.00015 0.00020 -0.00036
Au4 0.00029 0.00085 0.00027
Au5 -0.00053 -0.00014 0.00028
Au6 -0.00041 0.00028 0.00052
Au7 0.00089 -0.00161 -0.00187
Au8 -0.00060 -0.00016 0.00056
Au9 0.00052 -0.00001 0.00026
Au10 0.00021 -0.00003 -0.00041
Au11 0.00288 -0.00089 0.00149
Au12 0.00353 0.00915 0.01177
Au13 -0.00008 0.00044 -0.00024
Au14 -0.00038 0.00032 0.00031
Au15 0.00577 0.01141 -0.01475
Au16 0.00272 0.00026 -0.00244
Au17 0.00058 -0.00010 0.00012
Au18 -0.00002 -0.00006 0.00007
Au19 -0.00057 0.00000 0.00097
Au20 0.00117 -0.00085 0.00165
Cl1 -0.00008 -0.00045 -0.00188
Cl2 -0.00259 -0.00070 -0.00305
Cl3 0.00020 0.00041 0.00204
Cl4 -0.00031 -0.00054 -0.00234
I1 -0.00129 0.00075 0.00024
I2 0.00058 -0.00267 0.00024
I3 -0.00022 -0.00013 0.00195
I4 0.00166 -0.00046 -0.00030
I5 0.00076 0.00010 -0.00267
I6 0.00131 -0.00303 0.00272
I7 0.00000 0.00010 0.00168
I8 0.00120 -0.00059 -0.00305
I9 0.00094 -0.00006 -0.00076
I10 0.00500 0.00249 0.00112
I11 0.00038 0.00017 0.00168
I12 -0.00005 0.00066 -0.00160
I13 -0.02865 -0.01778 0.00363
I14 -0.00036 0.00033 -0.00240
I15 0.00518 0.00340 0.00256
I16 0.00027 -0.00089 0.00193

I13 moved by -0.01500 0.00001 0.00002
Au1 0.00025 -0.00002 -0.00020
Au2 -0.00007 0.00003 0.00026
Au3 -0.00036 -0.00128 -0.00048
Au4 -0.00020 -0.00075 0.00024
Au5 -0.00062 -0.00019 0.00035
Au6 -0.00018 0.00031 0.00005
Au7 -0.00088 0.00078 0.00065
Au8 0.00018 -0.00004 0.00091
Au9 0.00057 -0.00014 0.00029
Au10 0.00011 0.00004 0.00010
Au11 -0.00279 -0.00016 -0.00259
Au12 -0.00344 -0.00878 -0.01311
Au13 -0.00022 0.00050 -0.00080
Au14 -0.00037 0.00011 0.00032
Au15 -0.00465 -0.01017 0.01411
Au16 -0.00273 0.00086 0.00143
Au17 0.00079 -0.00016 0.00057
Au18 -0.00011 -0.00017 0.00008
Au19 0.00011 0.00010 0.00060
Au20 -0.00068 0.00170 -0.00073
Cl1 -0.00057 -0.00042 -0.00191
Cl2 0.00220 -0.00154 -0.00095
Cl3 0.00022 0.00040 0.00213
Cl4 -0.00073 -0.00007 -0.00235
I1 0.00192 -0.00044 -0.00209
I2 -0.00112 0.00278 0.00170
I3 -0.00022 -0.00015 0.00184
I4 -0.00105 0.00040 -0.00245
I5 -0.00112 0.00042 -0.00117
I6 -0.00053 0.00290 0.00131
I7 -0.00008 -0.00007 0.00145
I8 -0.00153 0.00030 -0.00087
I9 -0.00095 0.00005 -0.00237
I10 -0.00523 -0.00309 0.00287
I11 0.00023 0.00021 0.00147
I12 -0.00049 -0.00024 -0.00267
I13 0.02939 0.01844 0.00144
I14 -0.00014 0.00032 -0.00240
I15 -0.00490 -0.00199 0.00078
I16 0.00000 -0.00078 0.00217

I13 moved by 0.00004 0.01500 0.00000
Au1 0.00026 0.00006 0.00002
Au2 -0.00025 0.00007 0.00002
Au3 0.00061 0.00084 0.00014
Au4 0.00089 0.00161 -0.00016
Au5 -0.00055 -0.00017 0.00023
Au6 -0.00026 0.00023 0.00025
Au7 -0.00276 0.00062 0.00105
Au8 -0.00034 -0.00049 0.00046
Au9 0.00064 -0.00012 0.00011
Au10 0.00011 -0.00001 -0.00013
Au11 0.00126 -0.00133 -0.00002
Au12 0.00939 0.02709 0.03698
Au13 -0.00018 0.00046 -0.00060
Au14 -0.00032 0.00029 0.00043
Au15 0.01095 0.03340 -0.04194
Au16 0.00138 -0.00025 -0.00114
Au17 0.00070 -0.00018 0.00046
Au18 -0.00007 -0.00012 0.00014
Au19 -0.00026 -0.00035 0.00105
Au20 -0.00263 0.00168 -0.00110
Cl1 -0.00030 -0.00021 -0.00171
Cl2 0.00013 -0.00228 -0.00487
Cl3 0.00026 0.00042 0.00211
Cl4 -0.00057 0.00035 -0.00237
I1 0.00086 0.00003 0.00234
I2 -0.00283 0.00488 0.00217
I3 -0.00022 -0.00017 0.00182
I4 -0.00020 0.00020 -0.00180
I5 -0.00024 0.00033 -0.00169
I6 -0.00259 0.00555 0.00088
I7 0.00002 0.00021 0.00191
I8 -0.00056 0.00005 -0.00167
I9 -0.00025 0.00004 -0.00202
I10 0.00260 0.00051 0.00143
I11 0.00028 0.00022 0.00153
I12 0.00015 0.00161 -0.00064
I13 -0.01782 -0.07610 0.00433
I14 -0.00025 0.00024 -0.00237
I15 0.00289 0.00162 0.00236
I16 0.00007 -0.00083 0.00202

I13 moved by -0.00004 -0.01500 0.00000
Au1 0.00018 -0.00023 -0.00028
Au2 -0.00006 -0.00008 0.00034
Au3 -0.00081 -0.00190 -0.00099
Au4 -0.00082 -0.00152 0.00067
Au5 -0.00060 -0.00015 0.00040
Au6 -0.00033 0.00036 0.00033
Au7 0.00275 -0.00145 -0.00227
Au8 -0.00008 0.00028 0.00101
Au9 0.00045 -0.00004 0.00044
Au10 0.00021 0.00001 -0.00018
Au11 -0.00124 0.00029 -0.00115
Au12 -0.00874 -0.02608 -0.03655
Au13 -0.00012 0.00047 -0.00043
Au14 -0.00043 0.00014 0.00019
Au15 -0.01046 -0.03300 0.04337
Au16 -0.00133 0.00138 0.00006
Au17 0.00067 -0.00007 0.00024
Au18 -0.00005 -0.00010 0.00002
Au19 -0.00020 0.00045 0.00053
Au20 0.00314 -0.00082 0.00202
Cl1 -0.00035 -0.00066 -0.00207
Cl2 -0.00059 0.00001 0.00101
Cl3 0.00016 0.00040 0.00206
Cl4 -0.00047 -0.00096 -0.00233
I1 -0.00018 0.00032 -0.00406
I2 0.00236 -0.00486 -0.00022
I3 -0.00021 -0.00011 0.00197
I4 0.00084 -0.00028 -0.00091
I5 -0.00012 0.00017 -0.00216
I6 0.00329 -0.00557 0.00316
I7 -0.00009 -0.00018 0.00122
I8 0.00020 -0.00032 -0.00220
I9 0.00023 -0.00004 -0.00112
I10 -0.00294 -0.00121 0.00259
I11 0.00033 0.00017 0.00162
I12 -0.00071 -0.00122 -0.00367
I13 0.01869 0.07695 -0.00334
I14 -0.00025 0.00040 -0.00242
I15 -0.00249 -0.00012 0.00102
I16 0.00020 -0.00083 0.00208

I13 moved by 0.00392 0.00186 0.01436
Au1 0.00047 0.00011 -0.00021
Au2 -0.00031 0.00001 -0.00003
Au3 0.00055 0.00155 -0.00021
Au4 -0.00032 -0.00181 0.00033
Au5 -0.00050 -0.00013 0.00021
Au6 -0.00054 0.00037 -0.00040
Au7 -0.00299 0.00152 0.00063
Au8 -0.00071 -0.00034 0.00088
Au9 0.00066 -0.00018 0.00014
Au10 0.00025 -0.00004 -0.00044
Au11 0.00457 -0.00080 0.00129
Au12 0.01919 0.05563 0.06811
Au13 -0.00021 0.00052 -0.00071
Au14 -0.00049 0.00052 0.00026
Au15 -0.01576 -0.04800 0.05806
Au16 -0.00272 0.00036 0.00004
Au17 0.00080 -0.00028 -0.00042
Au18 -0.00008 -0.00012 -0.00001
Au19 -0.00004 0.00015 0.00110
Au20 0.00307 -0.00198 0.00170
Cl1 -0.00034 -0.00054 -0.00140
Cl2 -0.00128 -0.00250 -0.00106
Cl3 0.00019 0.00043 0.00239
Cl4 -0.00042 -0.00024 -0.00216
I1 0.00096 0.00323 0.00362
I2 0.00000 -0.00068 -0.00036
I3 -0.00019 -0.00017 0.00210
I4 0.00223 -0.00070 0.00090
I5 -0.00074 0.00062 -0.00094
I6 -0.00024 0.00061 0.00044
I7 0.00004 0.00031 0.00228
I8 -0.00145 0.00041 -0.00021
I9 0.00113 -0.00024 -0.00006
I10 0.00220 0.00100 0.00009
I11 0.00052 0.00009 0.00200
I12 0.00014 0.00157 -0.00004
I13 -0.00863 -0.01089 -0.13809
I14 -0.00023 0.00030 -0.00266
I15 0.00115 0.00113 0.00046
I16 0.00005 -0.00079 0.00239

I13 moved by -0.00392 -0.00186 -0.01436
Au1 -0.00003 -0.00027 -0.00005
Au2 0.00000 -0.00002 0.00039
Au3 -0.00074 -0.00260 -0.00063
Au4 0.00039 0.00191 0.00018
Au5 -0.00065 -0.00019 0.00042
Au6 -0.00005 0.00021 0.00101
Au7 0.00297 -0.00235 -0.00188
Au8 0.00029 0.00013 0.00059
Au9 0.00042 0.00002 0.00041
Au10 0.00006 0.00005 0.00014
Au11 -0.00446 -0.00024 -0.00242
Au12 -0.01794 -0.05181 -0.06521
Au13 -0.00009 0.00041 -0.00032
Au14 -0.00027 -0.00009 0.00037
Au15 0.01581 0.04704 -0.05655
Au16 0.00275 0.00075 -0.00112
Au17 0.00057 0.00003 0.00114
Au18 -0.00004 -0.00010 0.00017
Au19 -0.00043 -0.00005 0.00047
Au20 -0.00256 0.00281 -0.00080
Cl1 -0.00031 -0.00032 -0.00240
Cl2 0.00081 0.00016 -0.00288
Cl3 0.00023 0.00039 0.00177
Cl4 -0.00062 -0.00036 -0.00254
I1 -0.00026 -0.00272 -0.00521
I2 -0.00056 0.00084 0.00232
I3 -0.00024 -0.00011 0.00169
I4 -0.00167 0.00066 -0.00371
I5 0.00038 -0.00010 -0.00291
I6 0.00103 -0.00080 0.00361
I7 -0.00012 -0.00027 0.00085
I8 0.00112 -0.00070 -0.00371
I9 -0.00113 0.00022 -0.00306
I10 -0.00257 -0.00169 0.00390
I11 0.00008 0.00030 0.00114
I12 -0.00070 -0.00121 -0.00431
I13 0.00928 0.01023 0.13663
I14 -0.00027 0.00035 -0.00213
I15 -0.00073 0.00037 0.00292
I16 0.00022 -0.00088 0.00169

I14 moved by 0.01500 -0.00001 -0.00002
Au1 0.00177 -0.00098 0.00051
Au2 0.00105 -0.00062 -0.00039
Au3 0.00011 -0.00061 -0.00060
Au4 0.00015 -0.00003 0.00037
Au5 0.02814 -0.00885 -0.03784
Au6 -0.00107 -0.00103 -0.00029
Au7 0.00006 -0.00045 -0.00057
Au8 -0.00024 -0.00006 0.00064
Au9 0.00114 0.00238 0.00193
Au10 -0.00024 0.00008 -0.00039
Au11 -0.00007 -0.00053 -0.00064
Au12 0.00014 0.00026 -0.00060
Au13 -0.00052 0.00066 -0.00015
Au14 0.00067 0.00278 -0.00114
Au15 0.00042 0.00052 -0.00021
Au16 -0.00006 0.00054 -0.00058
Au17 -0.00005 -0.00113 0.00086
Au18 0.02470 -0.00853 0.03604
Au19 -0.00025 0.00007 0.00082
Au20 0.00043 0.00036 0.00025
Cl1 0.00289 0.00068 -0.00269
Cl2 -0.00023 -0.00106 -0.00205
Cl3 0.00083 0.00040 0.00208
Cl4 -0.00043 -0.00034 -0.00234
I1 0.00025 0.00012 -0.00100
I2 0.00193 -0.00069 -0.00160
I3 -0.00050 -0.00075 0.00511
I4 0.00127 -0.00288 -0.00085
I5 -0.00022 0.00026 -0.00177
I6 0.00183 -0.00051 0.00346
I7 0.00010 -0.00040 -0.00169
I8 0.00052 -0.00230 -0.00239
I9 0.00014 -0.00001 -0.00149
I10 0.00003 0.00019 0.00156
I11 0.00038 0.00044 0.00206
I12 0.00456 0.00261 -0.00123
I13 0.00028 0.00034 0.00244
I14 -0.07070 0.01852 0.00030
I15 0.00049 0.00136 0.00223
I16 0.00029 -0.00080 0.00183

I14 moved by -0.01500 0.00001 0.00002
Au1 -0.00132 0.00082 -0.00077
Au2 -0.00136 0.00060 0.00074
Au3 -0.00032 -0.00046 -0.00025
Au4 -0.00006 0.00011 0.00013
Au5 -0.02877 0.00822 0.03675
Au6 0.00047 0.00163 0.00089
Au7 -0.00005 -0.00038 -0.00067
Au8 -0.00018 -0.00014 0.00083
Au9 -0.00004 -0.00256 -0.00140
Au10 0.00055 -0.00007 0.00008
Au11 0.00012 -0.00051 -0.00051
Au12 0.00019 0.00030 -0.00059
Au13 0.00022 0.00027 -0.00088
Au14 -0.00143 -0.00232 0.00175
Au15 0.00045 0.00048 -0.00025
Au16 0.00009 0.00058 -0.00047
Au17 0.00142 0.00086 -0.00015
Au18 -0.02513 0.00861 -0.03740
Au19 -0.00020 0.00003 0.00076
Au20 0.00005 0.00049 0.00066
Cl1 -0.00364 -0.00160 -0.00108
Cl2 -0.00018 -0.00111 -0.00199
Cl3 -0.00041 0.00041 0.00209
Cl4 -0.00060 -0.00027 -0.00236
I1 0.00038 0.00017 -0.00086
I2 -0.00252 0.00086 0.00365
I3 0.00001 0.00051 -0.00145
I4 -0.00064 0.00279 -0.00188
I5 -0.00015 0.00026 -0.00209
I6 -0.00101 0.00033 0.00065
I7 -0.00010 0.00039 0.00468
I8 -0.00087 0.00203 -0.00150
I9 -0.00015 0.00001 -0.00165
I10 -0.00039 -0.00087 0.00244
I11 0.00023 -0.00006 0.00109
I12 -0.00498 -0.00212 -0.00302
I13 0.00049 0.00033 0.00234
I14 0.06994 -0.01789 -0.00171
I15 -0.00008 0.00013 0.00111
I16 -0.00002 -0.00086 0.00227

I14 moved by 0.00004 0.01500 0.00000
Au1 -0.00057 0.00019 -0.00015
Au2 -0.00081 0.00027 0.00020
Au3 -0.00004 -0.00054 -0.00028
Au4 0.00011 0.00005 0.00017
Au5 -0.00872 0.00315 0.01153
Au6 -0.00011 0.00288 0.00226
Au7 -0.00011 -0.00043 -0.00061
Au8 -0.00019 -0.00006 0.00047
Au9 0.00136 0.00074 0.00141
Au10 0.00024 -0.00041 0.00000
Au11 -0.00002 -0.00069 -0.00076
Au12 0.00012 0.00030 -0.00056
Au13 -0.00003 0.00012 -0.00070
Au14 0.00067 0.00096 -0.00070
Au15 0.00039 0.00053 -0.00027
Au16 0.00000 0.00040 -0.00047
Au17 0.00103 0.00220 -0.00141
Au18 -0.00915 0.00389 -0.01369
Au19 -0.00018 0.00013 0.00106
Au20 0.00011 0.00045 0.00045
Cl1 0.00159 0.00000 -0.00257
Cl2 -0.00022 -0.00112 -0.00201
Cl3 0.00040 0.00061 0.00208
Cl4 -0.00055 -0.00034 -0.00233
I1 0.00030 0.00012 -0.00099
I2 -0.00097 0.00029 0.00183
I3 -0.00078 -0.00179 0.00073
I4 -0.00244 0.00472 -0.00204
I5 -0.00012 0.00036 -0.00169
I6 -0.00006 0.00016 0.00154
I7 -0.00067 -0.00153 0.00266
I8 -0.00247 0.00433 -0.00135
I9 -0.00003 0.00012 -0.00174
I10 0.00033 0.00131 0.00061
I11 0.00036 0.00110 0.00247
I12 0.00211 0.00099 -0.00166
I13 0.00039 0.00025 0.00237
I14 0.01775 -0.02612 -0.00045
I15 0.00079 0.00240 0.00310
I16 0.00018 0.00000 0.00145

I14 moved by -0.00004 -0.01500 0.00000
Au1 0.00103 -0.00035 -0.00011
Au2 0.00048 -0.00028 0.00015
Au3 -0.00017 -0.00053 -0.00057
Au4 -0.00003 0.00004 0.00033
Au5 0.00734 -0.00324 -0.01071
Au6 -0.00048 -0.00233 -0.00172
Au7 0.00012 -0.00040 -0.00063
Au8 -0.00024 -0.00014 0.00100
Au9 -0.00026 -0.00090 -0.00087
Au10 0.00007 0.00042 -0.00030
Au11 0.00006 -0.00035 -0.00039
Au12 0.00021 0.00026 -0.00063
Au13 -0.00027 0.00081 -0.00033
Au14 -0.00142 -0.00053 0.00131
Au15 0.00048 0.00048 -0.00019
Au16 0.00003 0.00072 -0.00058
Au17 0.00034 -0.00242 0.00206
Au18 0.00921 -0.00435 0.01399
Au19 -0.00027 -0.00003 0.00052
Au20 0.00038 0.00040 0.00046
Cl1 -0.00227 -0.00087 -0.00119
Cl2 -0.00018 -0.00106 -0.00203
Cl3 0.00003 0.00020 0.00208
Cl4 -0.00049 -0.00026 -0.00237
I1 0.00033 0.00018 -0.00087
I2 0.00043 -0.00015 0.00015
I3 0.00032 0.00150 0.00306
I4 0.00316 -0.00492 -0.00067
I5 -0.00024 0.00016 -0.00216
I6 0.00084 -0.00033 0.00253
I7 0.00062 0.00157 0.00046
I8 0.00204 -0.00449 -0.00252
I9 0.00001 -0.00013 -0.00140
I10 -0.00070 -0.00203 0.00343
I11 0.00025 -0.00071 0.00067
I12 -0.00262 -0.00058 -0.00259
I13 0.00038 0.00041 0.00241
I14 -0.01823 0.02679 -0.00470
I15 -0.00036 -0.00087 0.00029
I16 0.00009 -0.00168 0.00264

I14 moved by 0.00392 0.00186 0.01436
Au1 0.00254 -0.00083 0.00023
Au2 -0.00141 0.00028 0.00008
Au3 -0.00034 -0.00016 -0.00061
Au4 0.00030 -0.00030 0.00015
Au5 -0.04189 0.01295 0.04989
Au6 -0.00056 0.00382 0.00166
Au7 0.00029 -0.00027 -0.00073
Au8 -0.00019 -0.00001 0.00041
Au9 0.00280 0.00354 0.00232
Au10 -0.00008 0.00027 -0.00002
Au11 0.00014 -0.00034 -0.00140
Au12 0.00018 0.00028 -0.00068
Au13 -0.00008 0.00008 -0.00023
Au14 -0.00198 -0.00162 0.00097
Au15 0.00044 0.00054 -0.00032
Au16 -0.00005 0.00043 -0.00140
Au17 0.00049 -0.00328 0.00133
Au18 0.05235 -0.01887 0.06870
Au19 -0.00027 -0.00005 0.00055
Au20 -0.00018 0.00018 0.00027
Cl1 0.00146 0.00003 -0.00334
Cl2 -0.00027 -0.00103 -0.00175
Cl3 0.00042 0.00043 0.00227
Cl4 -0.00054 -0.00030 -0.00195
I1 0.00037 0.00000 -0.00068
I2 -0.00168 0.00056 0.00344
I3 0.00230 -0.00157 0.00657
I4 -0.00029 0.00069 -0.00275
I5 -0.00016 0.00044 -0.00139
I6 0.00171 -0.00048 0.00413
I7 -0.00302 0.00057 0.00455
I8 0.00018 -0.00091 -0.00317
I9 0.00027 -0.00013 -0.00077
I10 -0.00072 -0.00190 0.00391
I11 0.00054 0.00120 0.00311
I12 0.00050 0.00043 -0.00301
I13 0.00035 0.00035 0.00213
I14 -0.01489 0.00339 -0.13954
I15 0.00103 0.00291 0.00420
I16 -0.00007 -0.00131 0.00289

I14 moved by -0.00392 -0.00186 -0.01436
Au1 -0.00212 0.00069 -0.00049
Au2 0.00109 -0.00029 0.00028
Au3 0.00013 -0.00090 -0.00025
Au4 -0.00021 0.00038 0.00035
Au5 0.04259 -0.01370 -0.05092
Au6 -0.00002 -0.00328 -0.00108
Au7 -0.00027 -0.00055 -0.00051
Au8 -0.00024 -0.00019 0.00106
Au9 -0.00174 -0.00376 -0.00179
Au10 0.00040 -0.00026 -0.00029
Au11 -0.00010 -0.00070 0.00023
Au12 0.00015 0.00028 -0.00051
Au13 -0.00022 0.00085 -0.00081
Au14 0.00122 0.00206 -0.00032
Au15 0.00043 0.00047 -0.00014
Au16 0.00008 0.00069 0.00032
Au17 0.00089 0.00305 -0.00063
Au18 -0.05566 0.02004 -0.07294
Au19 -0.00019 0.00015 0.00102
Au20 0.00066 0.00068 0.00064
Cl1 -0.00213 -0.00091 -0.00042
Cl2 -0.00014 -0.00114 -0.00228
Cl3 0.00001 0.00038 0.00190
Cl4 -0.00050 -0.00030 -0.00274
I1 0.00027 0.00029 -0.00117
I2 0.00110 -0.00040 -0.00143
I3 -0.00294 0.00138 -0.00305
I4 0.00092 -0.00074 0.00003
I5 -0.00020 0.00008 -0.00245
I6 -0.00088 0.00028 0.00000
I7 0.00309 -0.00057 -0.00155
I8 -0.00053 0.00061 -0.00072
I9 -0.00028 0.00012 -0.00236
I10 0.00034 0.00117 0.00014
I11 0.00006 -0.00083 0.00002
I12 -0.00103 -0.00001 -0.00126
I13 0.00041 0.00032 0.00264
I14 0.01582 -0.00374 0.14100
I15 -0.00058 -0.00133 -0.00075
I16 0.00034 -0.00036 0.00121

I15 moved by 0.01500 -0.00001 -0.00002
Au1 0.00010 -0.00008 -0.00028
Au2 -0.00013 0.00000 0.00020
Au3 -0.00047 -0.00064 -0.00021
Au4 0.00103 -0.00135 0.00140
Au5 -0.00061 -0.00024 0.00040
Au6 -0.00036 0.00021 0.00020
Au7 0.00026 0.00023 -0.00058
Au8 0.00006 0.00069 0.00080
Au9 0.00058 -0.00008 0.00024
Au10 0.00003 0.00001 0.00003
Au11 0.00094 -0.00168 -0.00183
Au12 -0.00019 0.00016 -0.00082
Au13 -0.00014 0.00057 -0.00051
Au14 -0.00037 0.00021 0.00005
Au15 0.00340 0.00027 0.00174
Au16 0.00328 0.00882 0.01158
Au17 0.00071 -0.00014 0.00064
Au18 -0.00006 0.00000 0.00007
Au19 0.00515 0.01011 -0.01284
Au20 0.00303 0.00022 -0.00144
Cl1 -0.00038 -0.00037 -0.00187
Cl2 0.00045 -0.00106 -0.00129
Cl3 0.00027 0.00037 0.00219
Cl4 -0.00312 -0.00012 -0.00314
I1 0.00053 0.00000 -0.00092
I2 0.00464 0.00278 0.00195
I3 -0.00009 -0.00020 0.00179
I4 0.00059 0.00035 -0.00182
I5 -0.00185 0.00087 -0.00093
I6 0.00130 -0.00288 0.00143
I7 -0.00005 0.00003 0.00156
I8 0.00108 -0.00055 -0.00115
I9 0.00086 -0.00023 -0.00238
I10 0.00070 -0.00308 0.00253
I11 0.00035 0.00028 0.00166
I12 0.00120 -0.00025 -0.00327
I13 0.00549 0.00305 0.00164
I14 0.00004 0.00089 -0.00173
I15 -0.02838 -0.01631 0.00295
I16 0.00013 -0.00086 0.00196

I15 moved by -0.01500 0.00001 0.00002
Au1 0.00035 -0.00008 0.00001
Au2 -0.00018 -0.00002 0.00016
Au3 0.00027 -0.00043 -0.00064
Au4 -0.00095 0.00142 -0.00088
Au5 -0.00054 -0.00009 0.00023
Au6 -0.00023 0.00038 0.00039
Au7 -0.00026 -0.00107 -0.00065
Au8 -0.00048 -0.00087 0.00068
Au9 0.00052 -0.00008 0.00030
Au10 0.00029 0.00000 -0.00035
Au11 -0.00090 0.00065 0.00069
Au12 0.00053 0.00039 -0.00037
Au13 -0.00016 0.00037 -0.00052
Au14 -0.00038 0.00023 0.00057
Au15 -0.00249 0.00073 -0.00215
Au16 -0.00348 -0.00790 -0.01280
Au17 0.00066 -0.00012 0.00005
Au18 -0.00006 -0.00023 0.00010
Au19 -0.00536 -0.00976 0.01420
Au20 -0.00257 0.00063 0.00240
Cl1 -0.00028 -0.00050 -0.00189
Cl2 -0.00086 -0.00112 -0.00274
Cl3 0.00015 0.00044 0.00198
Cl4 0.00210 -0.00054 -0.00152
I1 0.00011 0.00029 -0.00094
I2 -0.00531 -0.00273 -0.00002
I3 -0.00034 -0.00008 0.00200
I4 0.00004 -0.00042 -0.00093
I5 0.00147 -0.00034 -0.00291
I6 -0.00054 0.00267 0.00261
I7 -0.00001 0.00001 0.00157
I8 -0.00146 0.00028 -0.00275
I9 -0.00087 0.00023 -0.00075
I10 -0.00106 0.00242 0.00147
I11 0.00026 0.00010 0.00149
I12 -0.00171 0.00067 -0.00100
I13 -0.00459 -0.00230 0.00313
I14 -0.00054 -0.00025 -0.00310
I15 0.02876 0.01780 0.00075
I16 0.00014 -0.00081 0.00213

I15 moved by 0.00004 0.01500 0.00000
Au1 0.00026 -0.00012 -0.00010
Au2 -0.00016 -0.00002 0.00021
Au3 -0.00008 -0.00088 -0.00021
Au4 -0.00281 0.00132 -0.00118
Au5 -0.00054 -0.00004 0.00047
Au6 -0.00031 0.00040 0.00014
Au7 0.00062 0.00084 -0.00001
Au8 0.00058 0.00148 0.00031
Au9 0.00057 -0.00009 0.00022
Au10 0.00020 -0.00005 -0.00020
Au11 -0.00275 0.00042 0.00106
Au12 0.00009 -0.00002 -0.00081
Au13 -0.00010 0.00052 -0.00067
Au14 -0.00040 0.00020 0.00031
Au15 0.00181 -0.00029 0.00036
Au16 0.00844 0.02658 0.03622
Au17 0.00066 -0.00014 0.00028
Au18 -0.00002 0.00000 0.00023
Au19 0.00928 0.03196 -0.04041
Au20 0.00165 -0.00033 -0.00019
Cl1 -0.00039 -0.00048 -0.00186
Cl2 -0.00035 -0.00113 -0.00242
Cl3 0.00016 0.00042 0.00208
Cl4 -0.00014 -0.00157 -0.00524
I1 0.00016 0.00060 -0.00094
I2 0.00235 0.00108 0.00158
I3 -0.00028 -0.00017 0.00189
I4 0.00077 0.00119 -0.00261
I5 0.00040 0.00004 0.00134
I6 -0.00230 0.00469 0.00298
I7 -0.00003 -0.00001 0.00155
I8 -0.00065 0.00010 -0.00232
I9 -0.00008 0.00006 -0.00138
I10 -0.00291 0.00477 0.00114
I11 0.00035 0.00037 0.00184
I12 -0.00076 0.00044 -0.00172
I13 0.00310 0.00120 0.00194
I14 0.00036 0.00194 -0.00060
I15 -0.01696 -0.07449 0.00459
I16 0.00019 -0.00079 0.00211

I15 moved by -0.00004 -0.01500 0.00000
Au1 0.00019 -0.00004 -0.00016
Au2 -0.00015 0.00001 0.00015
Au3 -0.00012 -0.00020 -0.00064
Au4 0.00291 -0.00123 0.00170
Au5 -0.00062 -0.00029 0.00016
Au6 -0.00028 0.00019 0.00044
Au7 -0.00061 -0.00167 -0.00122
Au8 -0.00101 -0.00168 0.00116
Au9 0.00052 -0.00007 0.00032
Au10 0.00011 0.00006 -0.00011
Au11 0.00277 -0.00146 -0.00220
Au12 0.00025 0.00058 -0.00038
Au13 -0.00020 0.00043 -0.00036
Au14 -0.00035 0.00024 0.00031
Au15 -0.00096 0.00129 -0.00084
Au16 -0.00811 -0.02507 -0.03571
Au17 0.00071 -0.00012 0.00041
Au18 -0.00010 -0.00023 -0.00007
Au19 -0.01007 -0.03238 0.04382
Au20 -0.00113 0.00119 0.00108
Cl1 -0.00027 -0.00040 -0.00190
Cl2 -0.00006 -0.00104 -0.00162
Cl3 0.00027 0.00039 0.00209
Cl4 -0.00095 0.00087 0.00073
I1 0.00047 -0.00030 -0.00092
I2 -0.00292 -0.00093 0.00039
I3 -0.00016 -0.00011 0.00190
I4 -0.00013 -0.00123 -0.00018
I5 -0.00073 0.00053 -0.00506
I6 0.00314 -0.00499 0.00106
I7 -0.00003 0.00005 0.00158
I8 0.00030 -0.00039 -0.00155
I9 0.00007 -0.00008 -0.00177
I10 0.00248 -0.00533 0.00287
I11 0.00025 0.00002 0.00131
I12 0.00021 0.00000 -0.00251
I13 -0.00231 -0.00054 0.00285
I14 -0.00088 -0.00133 -0.00428
I15 0.01743 0.07615 -0.00487
I16 0.00008 -0.00088 0.00199

I15 moved by 0.00392 0.00186 0.01436
Au1 0.00027 -0.00004 -0.00090
Au2 -0.00014 -0.00003 0.00013
Au3 0.00002 -0.00047 -0.00015
Au4 0.00293 -0.00247 0.00145
Au5 -0.00030 0.00002 0.00027
Au6 -0.00056 0.00018 0.00012
Au7 0.00059 0.00156 -0.00042
Au8 -0.00056 -0.00196 0.00081
Au9 0.00057 -0.00003 0.00017
Au10 0.00005 -0.00002 -0.00082
Au11 -0.00298 0.00136 0.00064
Au12 -0.00028 0.00005 -0.00052
Au13 0.00000 0.00014 -0.00062
Au14 -0.00023 0.00016 0.00000
Au15 0.00508 0.00041 0.00149
Au16 0.01887 0.05554 0.06854
Au17 0.00056 -0.00007 0.00011
Au18 -0.00019 0.00028 0.00001
Au19 -0.01544 -0.04914 0.06114
Au20 -0.00246 0.00018 0.00099
Cl1 -0.00035 -0.00043 -0.00214
Cl2 0.00025 -0.00119 -0.00083
Cl3 0.00034 0.00043 0.00255
Cl4 -0.00178 -0.00203 -0.00103
I1 0.00037 0.00018 -0.00074
I2 0.00079 0.00049 -0.00009
I3 -0.00033 -0.00015 0.00228
I4 0.00009 -0.00055 -0.00010
I5 0.00035 0.00359 0.00280
I6 0.00083 -0.00110 0.00061
I7 -0.00004 -0.00004 0.00174
I8 0.00132 -0.00061 -0.00013
I9 -0.00055 0.00037 -0.00054
I10 -0.00087 0.00050 0.00057
I11 0.00042 0.00049 0.00222
I12 -0.00150 0.00059 -0.00042
I13 0.00288 0.00178 0.00058
I14 0.00043 0.00198 0.00011
I15 -0.00855 -0.00913 -0.14218
I16 0.00009 -0.00082 0.00228

I15 moved by -0.00392 -0.00186 -0.01436
Au1 0.00018 -0.00011 0.00066
Au2 -0.00018 0.00002 0.00023
Au3 -0.00023 -0.00060 -0.00070
Au4 -0.00283 0.00252 -0.00095
Au5 -0.00086 -0.00035 0.00036
Au6 -0.00003 0.00041 0.00046
Au7 -0.00058 -0.00236 -0.00081
Au8 0.00013 0.00176 0.00066
Au9 0.00053 -0.00013 0.00037
Au10 0.00027 0.00003 0.00054
Au11 0.00300 -0.00239 -0.00181
Au12 0.00061 0.00050 -0.00066
Au13 -0.00030 0.00080 -0.00041
Au14 -0.00053 0.00028 0.00063
Au15 -0.00414 0.00060 -0.00193
Au16 -0.01791 -0.05117 -0.06549
Au17 0.00081 -0.00019 0.00059
Au18 0.00008 -0.00052 0.00016
Au19 0.01417 0.04719 -0.05747
Au20 0.00295 0.00067 -0.00010
Cl1 -0.00031 -0.00045 -0.00161
Cl2 -0.00064 -0.00099 -0.00320
Cl3 0.00008 0.00039 0.00159
Cl4 0.00068 0.00127 -0.00355
I1 0.00026 0.00012 -0.00112
I2 -0.00132 -0.00034 0.00207
I3 -0.00011 -0.00013 0.00150
I4 0.00055 0.00050 -0.00267
I5 -0.00066 -0.00286 -0.00638
I6 -0.00007 0.00094 0.00342
I7 -0.00003 0.00007 0.00138
I8 -0.00173 0.00035 -0.00383
I9 0.00053 -0.00038 -0.00260
I10 0.00051 -0.00121 0.00345
I11 0.00018 -0.00010 0.00093
I12 0.00098 -0.00016 -0.00386
I13 -0.00212 -0.00111 0.00418
I14 -0.00096 -0.00141 -0.00502
I15 0.00886 0.00941 0.13916
I16 0.00018 -0.00084 0.00181

I16 moved by 0.01500 -0.00001 -0.00002
Au1 0.00170 -0.00095 0.00049
Au2 -0.00054 0.00008 -0.00006
Au3 -0.00021 -0.00054 -0.00044
Au4 0.00004 0.00007 0.00026
Au5 -0.00137 -0.00125 0.00088
Au6 -0.00107 -0.00106 -0.00032
Au7 0.00004 -0.00046 -0.00055
Au8 -0.00024 -0.00013 0.00072
Au9 0.00020 0.00014 0.00060
Au10 0.00144 -0.00064 -0.00073
Au11 0.00022 -0.00058 -0.00074
Au12 0.00016 0.00030 -0.00067
Au13 0.00041 0.00298 0.00117
Au14 0.02704 -0.00887 0.03964
Au15 0.00042 0.00049 -0.00019
Au16 0.00013 0.00054 -0.00039
Au17 0.02933 -0.00916 -0.03719
Au18 0.00102 0.00253 -0.00150
Au19 -0.00023 0.00006 0.00080
Au20 0.00046 0.00035 0.00023
Cl1 0.00028 -0.00045 -0.00189
Cl2 -0.00008 -0.00097 -0.00195
Cl3 0.00351 0.00156 0.00130
Cl4 -0.00056 -0.00025 -0.00226
I1 0.00059 0.00087 -0.00153
I2 -0.00012 0.00005 0.00106
I3 0.00483 0.00242 0.00287
I4 0.00041 0.00020 -0.00088
I5 0.00197 -0.00050 0.00005
I6 0.00036 -0.00011 0.00211
I7 0.00070 -0.00234 0.00112
I8 -0.00032 -0.00060 -0.00499
I9 0.00267 -0.00106 -0.00467
I10 -0.00021 -0.00034 0.00198
I11 0.00111 -0.00223 0.00212
I12 -0.00039 -0.00048 0.00130
I13 0.00052 0.00027 0.00227
I14 -0.00009 0.00037 -0.00266
I15 0.00021 0.00081 0.00162
I16 -0.07427 0.01889 0.00102

I16 moved by -0.01500 0.00001 0.00002
Au1 -0.00125 0.00079 -0.00075
Au2 0.00022 -0.00010 0.00041
Au3 0.00001 -0.00053 -0.00041
Au4 0.00004 0.00002 0.00025
Au5 0.00021 0.00094 -0.00026
Au6 0.00048 0.00163 0.00088
Au7 -0.00004 -0.00038 -0.00069
Au8 -0.00018 -0.00007 0.00075
Au9 0.00090 -0.00030 -0.00005
Au10 -0.00113 0.00066 0.00043
Au11 -0.00017 -0.00047 -0.00041
Au12 0.00018 0.00026 -0.00052
Au13 -0.00071 -0.00202 -0.00218
Au14 -0.02741 0.00898 -0.03739
Au15 0.00045 0.00051 -0.00027
Au16 -0.00011 0.00059 -0.00067
Au17 -0.02848 0.00924 0.03963
Au18 -0.00115 -0.00278 0.00167
Au19 -0.00022 0.00004 0.00078
Au20 0.00005 0.00051 0.00068
Cl1 -0.00093 -0.00043 -0.00188
Cl2 -0.00032 -0.00121 -0.00208
Cl3 -0.00299 -0.00071 0.00287
Cl4 -0.00048 -0.00035 -0.00243
I1 0.00004 -0.00059 -0.00032
I2 -0.00042 0.00010 0.00088
I3 -0.00540 -0.00277 0.00092
I4 0.00021 -0.00026 -0.00184
I5 -0.00239 0.00104 -0.00399
I6 0.00042 -0.00006 0.00193
I7 -0.00077 0.00236 0.00202
I8 -0.00009 0.00036 0.00125
I9 -0.00262 0.00102 0.00141
I10 -0.00016 -0.00036 0.00202
I11 -0.00050 0.00263 0.00105
I12 -0.00010 0.00087 -0.00541
I13 0.00025 0.00040 0.00251
I14 -0.00041 0.00028 -0.00214
I15 0.00021 0.00069 0.00173
I16 0.07474 -0.02052 -0.00041

I16 moved by 0.00004 0.01500 0.00000
Au1 -0.00052 0.00019 -0.00012
Au2 -0.00007 -0.00042 0.00037
Au3 -0.00014 -0.00071 -0.00048
Au4 0.00006 0.00011 0.00046
Au5 -0.00019 0.00220 -0.00151
Au6 -0.00006 0.00284 0.00221
Au7 -0.00012 -0.00041 -0.00062
Au8 -0.00023 -0.00009 0.00075
Au9 0.00070 -0.00048 0.00014
Au10 -0.00053 0.00029 -0.00011
Au11 0.00009 -0.00056 -0.00043
Au12 0.00015 0.00022 -0.00086
Au13 0.00064 0.00125 0.00064
Au14 -0.00990 0.00457 -0.01338
Au15 0.00045 0.00050 0.00004
Au16 0.00009 0.00053 -0.00062
Au17 -0.00805 0.00350 0.01277
Au18 0.00103 0.00069 -0.00104
Au19 -0.00023 0.00006 0.00076
Au20 0.00011 0.00046 0.00043
Cl1 -0.00014 -0.00024 -0.00190
Cl2 -0.00011 -0.00080 -0.00210
Cl3 0.00213 0.00081 0.00140
Cl4 -0.00056 -0.00033 -0.00233
I1 0.00103 0.00235 -0.00267
I2 -0.00027 0.00023 0.00073
I3 0.00245 0.00073 0.00247
I4 0.00037 0.00090 -0.00046
I5 -0.00094 0.00059 -0.00264
I6 0.00043 -0.00009 0.00213
I7 -0.00246 0.00458 0.00211
I8 -0.00087 -0.00175 -0.00083
I9 -0.00089 0.00030 -0.00052
I10 -0.00019 -0.00037 0.00195
I11 -0.00227 0.00454 0.00081
I12 -0.00087 -0.00146 -0.00334
I13 0.00033 0.00033 0.00245
I14 -0.00022 0.00116 -0.00301
I15 0.00019 0.00080 0.00169
I16 0.01960 -0.02704 0.00466

I16 moved by -0.00004 -0.01500 0.00000
Au1 0.00095 -0.00034 -0.00013
Au2 -0.00024 0.00040 -0.00002
Au3 -0.00006 -0.00037 -0.00038
Au4 0.00001 -0.00003 0.00003
Au5 -0.00096 -0.00256 0.00218
Au6 -0.00053 -0.00221 -0.00158
Au7 0.00012 -0.00042 -0.00061
Au8 -0.00019 -0.00011 0.00071
Au9 0.00040 0.00032 0.00040
Au10 0.00086 -0.00028 -0.00019
Au11 -0.00004 -0.00049 -0.00071
Au12 0.00019 0.00033 -0.00033
Au13 -0.00093 -0.00032 -0.00166
Au14 0.00895 -0.00389 0.01385
Au15 0.00042 0.00051 -0.00050
Au16 -0.00006 0.00060 -0.00044
Au17 0.00962 -0.00401 -0.01225
Au18 -0.00116 -0.00091 0.00121
Au19 -0.00023 0.00004 0.00082
Au20 0.00040 0.00039 0.00048
Cl1 -0.00051 -0.00064 -0.00187
Cl2 -0.00029 -0.00139 -0.00194
Cl3 -0.00167 0.00000 0.00276
Cl4 -0.00048 -0.00028 -0.00236
I1 -0.00037 -0.00201 0.00077
I2 -0.00027 -0.00008 0.00121
I3 -0.00293 -0.00100 0.00132
I4 0.00026 -0.00097 -0.00225
I5 0.00056 -0.00008 -0.00125
I6 0.00035 -0.00009 0.00191
I7 0.00248 -0.00467 0.00101
I8 0.00050 0.00147 -0.00304
I9 0.00089 -0.00031 -0.00266
I10 -0.00018 -0.00033 0.00206
I11 0.00279 -0.00405 0.00233
I12 0.00035 0.00190 -0.00089
I13 0.00044 0.00033 0.00233
I14 -0.00028 -0.00052 -0.00178
I15 0.00023 0.00070 0.00167
I16 -0.01936 0.02535 -0.00023

I16 moved by 0.00392 0.00186 0.01436
Au1 0.00244 -0.00078 0.00023
Au2 -0.00040 0.00027 0.00034
Au3 -0.00010 -0.00050 -0.00133
Au4 0.00001 -0.00004 -0.00012
Au5 -0.00078 -0.00349 0.00137
Au6 -0.00056 0.00368 0.00149
Au7 0.00029 -0.00029 -0.00075
Au8 -0.00017 -0.00007 0.00067
Au9 0.00061 -0.00041 0.00052
Au10 -0.00110 0.00029 -0.00026
Au11 -0.00017 -0.00018 -0.00075
Au12 0.00018 0.00045 -0.00094
Au13 0.00209 0.00411 0.00153
Au14 0.05682 -0.01961 0.07400
Au15 0.00041 0.00049 -0.00053
Au16 0.00029 0.00029 -0.00064
Au17 -0.04288 0.01441 0.05312
Au18 -0.00171 -0.00201 0.00075
Au19 -0.00019 0.00003 0.00071
Au20 -0.00022 0.00017 0.00023
Cl1 -0.00012 -0.00041 -0.00173
Cl2 0.00010 -0.00034 -0.00109
Cl3 0.00206 0.00088 0.00068
Cl4 -0.00060 -0.00032 -0.00252
I1 -0.00013 -0.00136 0.00104
I2 0.00000 -0.00002 0.00181
I3 0.00066 0.00018 0.00096
I4 0.00057 0.00094 0.00015
I5 0.00191 -0.00052 0.00070
I6 0.00036 -0.00005 0.00228
I7 0.00038 -0.00083 0.00025
I8 -0.00342 0.00053 0.00120
I9 -0.00171 0.00064 0.00107
I10 -0.00015 -0.00047 0.00221
I11 -0.00032 0.00085 0.00035
I12 0.00270 -0.00138 0.00276
I13 0.00029 0.00029 0.00275
I14 -0.00041 -0.00013 -0.00157
I15 0.00013 0.00083 0.00191
I16 -0.01714 0.00390 -0.14286

I16 moved by -0.00392 -0.00186 -0.01436
Au1 -0.00197 0.00061 -0.00048
Au2 0.00008 -0.00030 0.00002
Au3 -0.00010 -0.00057 0.00050
Au4 0.00006 0.00013 0.00064
Au5 -0.00038 0.00314 -0.00075
Au6 -0.00004 -0.00306 -0.00091
Au7 -0.00030 -0.00055 -0.00048
Au8 -0.00025 -0.00014 0.00080
Au9 0.00049 0.00025 0.00002
Au10 0.00143 -0.00028 -0.00004
Au11 0.00022 -0.00087 -0.00039
Au12 0.00016 0.00010 -0.00024
Au13 -0.00235 -0.00312 -0.00254
Au14 -0.05429 0.01868 -0.06901
Au15 0.00046 0.00052 0.00008
Au16 -0.00027 0.00085 -0.00041
Au17 0.04235 -0.01420 -0.05072
Au18 0.00158 0.00179 -0.00062
Au19 -0.00027 0.00008 0.00087
Au20 0.00073 0.00069 0.00068
Cl1 -0.00053 -0.00046 -0.00205
Cl2 -0.00052 -0.00188 -0.00300
Cl3 -0.00162 -0.00007 0.00348
Cl4 -0.00043 -0.00028 -0.00216
I1 0.00078 0.00168 -0.00294
I2 -0.00054 0.00017 0.00013
I3 -0.00110 -0.00045 0.00286
I4 0.00006 -0.00100 -0.00285
I5 -0.00237 0.00107 -0.00466
I6 0.00041 -0.00013 0.00175
I7 -0.00046 0.00088 0.00288
I8 0.00293 -0.00077 -0.00495
I9 0.00174 -0.00066 -0.00428
I10 -0.00022 -0.00023 0.00179
I11 0.00093 -0.00048 0.00281
I12 -0.00304 0.00172 -0.00673
I13 0.00047 0.00038 0.00202
I14 -0.00009 0.00078 -0.00323
I15 0.00030 0.00067 0.00143
I16 0.01594 -0.00468 0.14067
```

### The modes' shifts

Each relaxed mode's eigenvector was applied to the two cells' dynamical matrices, which gives its frequency in each to first order and keeps the modes paired. The bulk modulus from the two cells is 0.4058/0.02400 = 16.9 GPa. For the highest mode the slope is (284.89 − 284.59)/0.4058 = 0.74 cm⁻¹ per GPa, and its Grüneisen parameter, the modulus times the slope over the frequency, is 16.9 × 0.74/284.7 = 0.04. An error bar is half the difference between the slopes from squeezing and from stretching, so it holds both the noise and the curvature.

| cm⁻¹ | Symmetry | Squeezed | Stretched | Slope (cm⁻¹ per GPa) | Grüneisen parameter | Kinetic energy and motion |
| --- | --- | --- | --- | --- | --- | --- |
| 16.87 | A | 17.71 | 16.10 | 3.99 ± 0.01 | 4.00 | Au 76%, I 22% |
| 17.24 | A | 18.06 | 16.48 | 3.89 ± 0.02 | 3.81 | Au 77%, I 20% |
| 23.61 | A | 24.92 | 22.35 | 6.32 ± 0.15 | 4.53 | Au 72%, I 24% |
| 25.49 | A | 26.18 | 24.84 | 3.33 ± 0.03 | 2.21 | Au 63%, I 34% |
| 25.83 | A | 26.75 | 24.98 | 4.36 ± 0.04 | 2.85 | Au 60%, I 37% |
| 26.51 | A | 27.29 | 25.79 | 3.72 ± 0.03 | 2.37 | Au 65%, I 31% |
| 26.80 | A | 27.57 | 26.08 | 3.67 ± 0.03 | 2.32 | Au 62%, I 36% |
| 27.66 | A | 28.41 | 26.96 | 3.57 ± 0.03 | 2.18 | Au 66%, I 32% |
| 27.83 | A | 28.51 | 27.18 | 3.27 ± 0.05 | 1.99 | Au 65%, I 31% |
| 28.18 | A | 28.92 | 27.48 | 3.56 ± 0.03 | 2.14 | Au 63%, I 35% |
| 29.01 | A | 29.70 | 28.35 | 3.32 ± 0.06 | 1.93 | Au 64%, I 34% |
| 31.11 | A | 32.58 | 29.72 | 7.06 ± 0.12 | 3.84 | Au 69%, I 29% |
| 31.77 | A | 32.57 | 31.00 | 3.88 ± 0.06 | 2.06 | Au 53%, I 45% |
| 32.04 | A | 32.75 | 31.37 | 3.39 ± 0.03 | 1.79 | Au 69%, I 30% |
| 32.42 | A | 33.01 | 31.86 | 2.82 ± 0.02 | 1.47 | Au 59%, I 39% |
| 32.90 | A | 33.73 | 32.12 | 3.98 ± 0.04 | 2.04 | Au 73%, I 26% |
| 33.64 | A | 34.28 | 33.04 | 3.05 ± 0.03 | 1.53 | Au 60%, I 38% |
| 33.96 | A | 34.60 | 33.36 | 3.06 ± 0.04 | 1.52 | Au 62%, I 37% |
| 34.21 | A | 34.84 | 33.61 | 3.04 ± 0.05 | 1.50 | Au 67%, I 32% |
| 35.03 | A | 35.60 | 34.49 | 2.73 ± 0.03 | 1.32 | Au 59%, I 39% |
| 35.55 | A | 36.18 | 34.95 | 3.04 ± 0.05 | 1.44 | Au 71%, I 27% |
| 36.34 | A | 37.02 | 35.70 | 3.25 ± 0.04 | 1.51 | Au 51%, I 47% |
| 37.10 | A | 37.88 | 36.38 | 3.69 ± 0.03 | 1.68 | I 52%, Au 45% |
| 37.93 | A | 38.71 | 37.21 | 3.69 ± 0.01 | 1.65 | I 64%, Au 32% |
| 38.04 | A | 38.90 | 37.24 | 4.10 ± 0.02 | 1.82 | I 67%, Au 29% |
| 39.80 | A | 40.68 | 39.01 | 4.12 ± 0.05 | 1.75 | Au 93% |
| 39.91 | A | 40.89 | 39.03 | 4.56 ± 0.05 | 1.93 | Au 90% |
| 40.74 | A | 41.89 | 39.68 | 5.44 ± 0.02 | 2.26 | Au 86% |
| 40.81 | A | 41.41 | 40.25 | 2.86 ± 0.02 | 1.19 | Au 91% |
| 42.00 | A | 42.93 | 41.13 | 4.44 ± 0.03 | 1.79 | Au 91% |
| 42.65 | A | 43.95 | 41.43 | 6.21 ± 0.04 | 2.46 | Au 90% |
| 43.56 | A | 43.70 | 43.46 | 0.59 ± 0.05 | 0.23 | Au 69%, I 30% |
| 43.74 | A | 43.86 | 43.65 | 0.51 ± 0.06 | 0.20 | Au 72%, I 28% |
| 44.61 | A | 45.36 | 43.90 | 3.61 ± 0.06 | 1.37 | Au 79%, I 20% |
| 45.79 | A | 46.71 | 44.92 | 4.40 ± 0.07 | 1.63 | Au 84%, I 15% |
| 45.91 | A | 46.41 | 45.46 | 2.33 ± 0.02 | 0.86 | Au 78%, I 21% |
| 46.36 | A | 46.80 | 45.94 | 2.11 ± 0.02 | 0.77 | Au 74%, I 25% |
| 47.35 | A | 47.42 | 47.31 | 0.26 ± 0.04 | 0.09 | Au 59%, I 40% |
| 47.39 | A | 48.07 | 46.75 | 3.25 ± 0.05 | 1.16 | Au 76%, I 23% |
| 48.02 | A | 48.56 | 47.50 | 2.62 ± 0.05 | 0.92 | Au 75%, I 24% |
| 48.39 | A | 49.05 | 47.75 | 3.21 ± 0.07 | 1.12 | Au 84%, I 15% |
| 48.77 | A | 49.76 | 47.81 | 4.80 ± 0.12 | 1.66 | Au 90% |
| 49.46 | A | 50.35 | 48.59 | 4.33 ± 0.11 | 1.48 | Au 92% |
| 51.13 | A | 51.45 | 50.85 | 1.47 ± 0.06 | 0.49 | I 55%, Au 44% |
| 52.23 | A | 52.65 | 51.86 | 1.95 ± 0.05 | 0.63 | I 56%, Au 43% |
| 53.25 | A | 54.24 | 52.32 | 4.74 ± 0.05 | 1.50 | I 61%, Au 39% |
| 54.59 | A | 55.56 | 53.67 | 4.67 ± 0.05 | 1.45 | I 69%, Au 29% |
| 55.59 | A | 56.69 | 54.56 | 5.26 ± 0.06 | 1.60 | I 73%, Au 26% |
| 56.01 | A | 57.21 | 54.88 | 5.72 ± 0.09 | 1.73 | I 65%, Au 33% |
| 57.69 | A | 58.72 | 56.71 | 4.94 ± 0.07 | 1.45 | I 74%, Au 25% |
| 58.68 | A | 59.70 | 57.72 | 4.89 ± 0.05 | 1.41 | I 81%, Au 18% |
| 60.39 | A | 61.55 | 59.29 | 5.57 ± 0.08 | 1.56 | I 70%, Au 29% |
| 61.24 | A | 62.59 | 59.95 | 6.50 ± 0.10 | 1.80 | I 58%, Au 41% |
| 61.38 | A | 62.20 | 60.61 | 3.93 ± 0.03 | 1.08 | I 92% |
| 62.20 | A | 63.02 | 61.43 | 3.94 ± 0.05 | 1.07 | I 87% |
| 62.43 | A | 63.40 | 61.52 | 4.65 ± 0.04 | 1.26 | I 86% |
| 62.74 | A | 63.92 | 61.62 | 5.67 ± 0.10 | 1.53 | I 71%, Au 29% |
| 64.50 | A | 66.20 | 62.84 | 8.28 ± 0.23 | 2.17 | Au 55%, I 44% |
| 65.21 | A | 66.91 | 63.56 | 8.25 ± 0.24 | 2.14 | Au 89% |
| 65.34 | A | 66.95 | 63.78 | 7.83 ± 0.24 | 2.03 | Au 76%, I 23% |
| 65.60 | A | 67.15 | 64.10 | 7.51 ± 0.19 | 1.94 | Au 74%, I 25% |
| 65.82 | A | 67.40 | 64.28 | 7.70 ± 0.22 | 1.98 | Au 72%, I 27% |
| 67.12 | A | 69.05 | 65.24 | 9.40 ± 0.28 | 2.37 | Au 88% |
| 67.31 | A | 69.09 | 65.59 | 8.63 ± 0.23 | 2.17 | Au 65%, I 33% |
| 68.35 | A | 70.14 | 66.64 | 8.63 ± 0.20 | 2.13 | Au 83%, I 15% |
| 69.20 | A | 71.06 | 67.40 | 9.03 ± 0.21 | 2.21 | Au 83%, I 15% |
| 73.28 | A | 75.30 | 71.33 | 9.79 ± 0.23 | 2.26 | Au 85% |
| 76.81 | A | 78.96 | 74.68 | 10.55 ± 0.37 | 2.32 | Au 95% |
| 77.37 | A | 79.70 | 75.07 | 11.42 ± 0.40 | 2.50 | Au 98% |
| 77.55 | A | 79.91 | 75.23 | 11.53 ± 0.38 | 2.51 | Au 97% |
| 78.09 | A | 80.37 | 75.83 | 11.18 ± 0.40 | 2.42 | Au 99% |
| 78.56 | A | 80.93 | 76.24 | 11.56 ± 0.39 | 2.49 | Au 96% |
| 79.97 | A | 82.52 | 77.46 | 12.48 ± 0.42 | 2.64 | Au 99% |
| 93.90 | A | 94.53 | 93.35 | 2.91 ± 0.06 | 0.52 | Cl 90% |
| 96.13 | A | 96.58 | 95.74 | 2.09 ± 0.04 | 0.37 | Cl 89% |
| 97.89 | A | 98.51 | 97.33 | 2.90 ± 0.04 | 0.50 | Cl 89% |
| 97.96 | A | 98.66 | 97.34 | 3.25 ± 0.05 | 0.56 | Cl 90% |
| 102.28 | A | 102.43 | 102.16 | 0.66 ± 0.07 | 0.11 | I 94% |
| 102.43 | A | 102.59 | 102.30 | 0.69 ± 0.06 | 0.11 | I 95% |
| 113.83 | A | 114.31 | 113.38 | 2.29 ± 0.01 | 0.34 | I 94% |
| 115.28 | A | 115.61 | 114.98 | 1.54 ± 0.03 | 0.23 | I 92% |
| 115.74 | A | 115.91 | 115.60 | 0.75 ± 0.07 | 0.11 | I 90% |
| 117.84 | A | 118.14 | 117.58 | 1.38 ± 0.04 | 0.20 | I 92% |
| 121.17 | A | 121.39 | 120.97 | 1.03 ± 0.04 | 0.14 | I 90% |
| 125.09 | A | 125.33 | 124.88 | 1.12 ± 0.03 | 0.15 | I 87% |
| 128.31 | A | 128.62 | 128.03 | 1.45 ± 0.01 | 0.19 | I 84% |
| 129.07 | A | 129.48 | 128.69 | 1.95 ± 0.01 | 0.26 | I 85% |
| 138.52 | A | 138.63 | 138.43 | 0.49 ± 0.04 | 0.06 | I 80%, Au 16% |
| 140.75 | A | 141.00 | 140.52 | 1.17 ± 0.01 | 0.14 | I 77%, Au 19% |
| 146.21 | A | 145.90 | 146.52 | -1.54 ± 0.07 | -0.18 | I 51%, Au 39% |
| 146.70 | A | 146.56 | 146.85 | -0.70 ± 0.06 | -0.08 | I 52%, Au 39% |
| 151.97 | A | 151.91 | 152.03 | -0.27 ± 0.03 | -0.03 | I 54%, Au 42% |
| 152.66 | A | 152.72 | 152.62 | 0.25 ± 0.01 | 0.03 | I 51%, Au 46% |
| 157.16 | A | 157.17 | 157.15 | 0.03 ± 0.01 | 0.00 | I 73% |
| 159.58 | A | 159.91 | 159.28 | 1.56 ± 0.01 | 0.16 | I 74% |
| 164.64 | A | 164.78 | 164.50 | 0.70 ± 0.03 | 0.07 | I 73%, Au 20% |
| 168.54 | A | 168.96 | 168.13 | 2.05 ± 0.05 | 0.21 | I 60%, Au 30% |
| 169.07 | A | 169.54 | 168.62 | 2.25 ± 0.06 | 0.22 | I 69%, Au 23% |
| 169.80 | A | 170.24 | 169.38 | 2.12 ± 0.05 | 0.21 | I 56%, Au 34% |
| 179.22 | A | 179.85 | 178.60 | 3.08 ± 0.11 | 0.29 | I 55%, Au 41% |
| 180.51 | A | 181.07 | 179.96 | 2.74 ± 0.08 | 0.26 | I 53%, Au 40% |
| 181.61 | A | 182.27 | 180.97 | 3.20 ± 0.10 | 0.30 | I 52%, Au 43% |
| 184.83 | A | 185.33 | 184.36 | 2.39 ± 0.05 | 0.22 | I 49%, Au 39% |
| 186.75 | A | 187.47 | 186.04 | 3.51 ± 0.12 | 0.32 | I 53%, Au 44% |
| 190.72 | A | 191.55 | 189.90 | 4.07 ± 0.13 | 0.36 | I 52%, Au 46% |
| 193.14 | A | 194.04 | 192.26 | 4.39 ± 0.15 | 0.38 | I 51%, Au 48% |
| 194.53 | A | 195.36 | 193.72 | 4.06 ± 0.15 | 0.35 | I 49%, Au 48% |
| 196.82 | A | 197.64 | 196.01 | 4.02 ± 0.14 | 0.35 | Au 51%, I 48% |
| 200.19 | A | 201.16 | 199.24 | 4.73 ± 0.16 | 0.40 | I 51%, Au 48% |
| 210.04 | A | 209.34 | 210.76 | -3.50 ± 0.21 | -0.28 | Cl 57%, Au 31%; stretches Au–Cl |
| 212.67 | A | 211.75 | 213.63 | -4.63 ± 0.28 | -0.37 | Cl 63%, Au 29%; stretches Au–Cl |
| 214.51 | A | 214.06 | 215.01 | -2.32 ± 0.23 | -0.18 | Cl 63%, Au 28%; stretches Au–Cl |
| 215.70 | A | 214.79 | 216.63 | -4.54 ± 0.27 | -0.36 | Cl 66%, Au 28%; stretches Au–Cl |
| 280.65 | A | 280.64 | 280.69 | -0.12 ± 0.08 | -0.01 | Cl 82%, Au 17%; stretches Au–Cl |
| 281.28 | A | 281.20 | 281.37 | -0.42 ± 0.07 | -0.03 | Cl 82%, Au 17%; stretches Au–Cl |
| 283.35 | A | 283.36 | 283.36 | 0.01 ± 0.07 | 0.00 | Cl 83%, Au 17%; stretches Au–Cl |
| 284.72 | A | 284.89 | 284.59 | 0.74 ± 0.06 | 0.04 | Cl 83%, Au 17%; stretches Au–Cl |

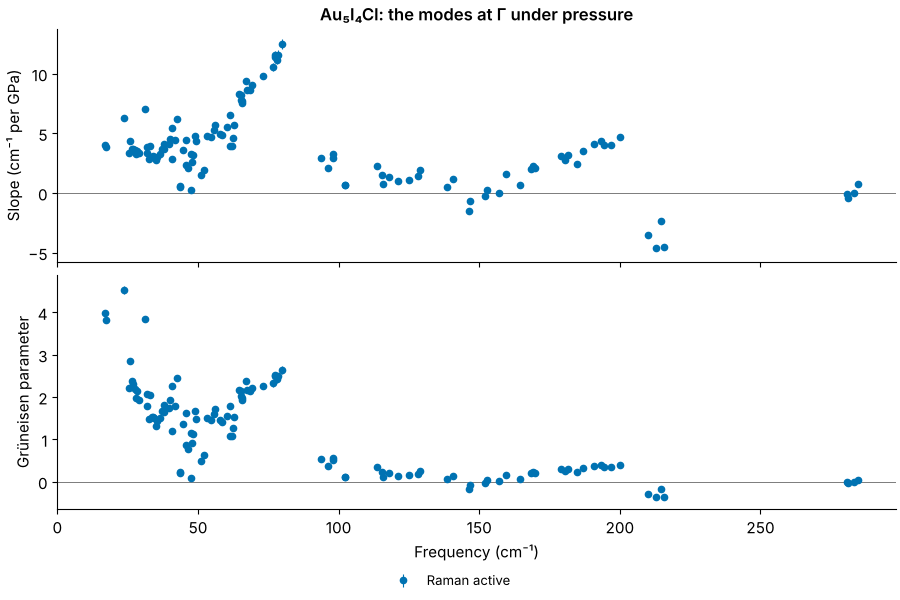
The slope with pressure (top) and the Grüneisen parameter (bottom) of each mode at Γ of ordering F1-219 (P1). An error bar is half the difference between the slopes from squeezing and from stretching.

The error bars are numerical, and rounded up. They leave out the functional's own error, which is usually the larger, and all effects of temperature.


```
Our DFT code, r²SCAN+rVV10, the forces in the squeezed cell: 40 atoms (P1 at rest), 3×3×2 k-points, 500 eV, 5 s (median of 241 runs) on one NVIDIA H100 GPU
Our DFT code, r²SCAN+rVV10, the forces in the stretched cell: 40 atoms (P1 at rest), 3×3×2 k-points, 500 eV, 5 s (median of 241 runs) on one NVIDIA H100 GPU
```

## Thermal expansion and heat capacity of polymorph F1

The phonons here are calculated in the learned interatomic potential that was used for the structure search.

A harmonic crystal doesn't expand. A real one does because its frequencies change with strain, so that straining it can lower the phonons' free energy at the cost of some elastic energy. Two routes are taken. The first expands to first order about the static structure, which gives every direction. The second finds the least of the free energy over several volumes, which also gives the bulk modulus against temperature, but it keeps the static shape of the cell at each volume. Neither includes the change of frequency that the phonons' own amplitudes bring.

Polymorph F1 is an ensemble of orderings. The values are for ordering F1-219 (P1, 40 atoms), ordering F1-58 (P1, 40 atoms), ordering F1-128 (P1, 40 atoms) and ordering F1-1 (P1, 40 atoms), which stand for 35%, 33%, 19% and 13% of its weight at 300 K, each for itself and for any uncalculated orderings that are assigned to it. Its values are their averages with those weights, scaled to add up to one, at every temperature, and a spread is their weighted standard deviation. Each is a periodic ordering, so disorder within a crystal isn't included.

### Ordering F1-219

The ordering (P1, 40 atoms) was taken from DFT and relaxed again in the learned potential, since phonons need a structure at rest in the forces that are used. Its volume went from 31.058 to 30.190 Å³ per atom, a change of −2.8%, and the furthest that an atom moved within the cell was 0.054 Å. The conventional cell is then a = 9.502, b = 9.510 and c = 14.015 Å, with α = 82.5°, β = 74.2° and γ = 89.9°.

The force constants come from moving each of the 40 atoms of the primitive cell by ±0.02 Å along three axes, in a supercell of 1480 atoms whose shortest repeat is 36.8 Å. On a mesh of 8×8×6 wave vectors, which avoids Γ, the frequencies reach 9.11 THz and average 2.80 THz. The lowest is 0.08 THz, so none is imaginary.

The mesh's modes are spread as follows, per atom of the crystal. Each mode is divided among the elements by their shares of its kinetic energy.

| Frequency (THz) | All | Au | Cl | I |
| --- | --- | --- | --- | --- |
| 0.00 to 0.30 | 0.0147 | 0.0094 | 0.0004 | 0.0050 |
| 0.30 to 0.61 | 0.1163 | 0.0754 | 0.0033 | 0.0376 |
| 0.61 to 0.91 | 0.3172 | 0.2057 | 0.0087 | 0.1028 |
| 0.91 to 1.21 | 0.3327 | 0.2433 | 0.0039 | 0.0854 |
| 1.21 to 1.52 | 0.3923 | 0.2633 | 0.0058 | 0.1233 |
| 1.52 to 1.82 | 0.3344 | 0.1485 | 0.0036 | 0.1823 |
| 1.82 to 2.13 | 0.2779 | 0.1829 | 0.0033 | 0.0916 |
| 2.13 to 2.43 | 0.1146 | 0.1068 | 0.0007 | 0.0071 |
| 2.73 to 3.04 | 0.1000 | 0.0061 | 0.0880 | 0.0059 |
| 3.34 to 3.64 | 0.0553 | 0.0016 | 0.0004 | 0.0533 |
| 3.64 to 3.95 | 0.1197 | 0.0074 | 0.0017 | 0.1106 |
| 3.95 to 4.25 | 0.0750 | 0.0093 | 0.0016 | 0.0641 |
| 4.25 to 4.56 | 0.0500 | 0.0070 | 0.0012 | 0.0418 |
| 4.56 to 4.86 | 0.0501 | 0.0168 | 0.0052 | 0.0281 |
| 4.86 to 5.16 | 0.1120 | 0.0306 | 0.0090 | 0.0724 |
| 5.16 to 5.47 | 0.0734 | 0.0222 | 0.0052 | 0.0461 |
| 5.47 to 5.77 | 0.0492 | 0.0209 | 0.0019 | 0.0264 |
| 5.77 to 6.07 | 0.1152 | 0.0515 | 0.0038 | 0.0599 |
| 6.07 to 6.38 | 0.1000 | 0.0486 | 0.0010 | 0.0504 |
| 6.68 to 6.99 | 0.0254 | 0.0072 | 0.0165 | 0.0017 |
| 6.99 to 7.29 | 0.0746 | 0.0193 | 0.0519 | 0.0034 |
| 8.81 to 9.11 | 0.1000 | 0.0164 | 0.0831 | 0.0005 |

#### Heat capacity and entropy

With x = hν/kT, a mode adds k·x²eˣ/(eˣ − 1)² to the heat capacity, k[x/(eˣ − 1) − ln(1 − e⁻ˣ)] to the entropy, and hν/2 + kT ln(1 − e⁻ˣ) to the free energy. These are averaged over the mesh, and given per atom. The mean square frequency is 12.65 THz², which corresponds to a Debye temperature of (h/k)·√(5⟨ν²⟩/3) = 220 K.

| T (K) | Free energy (meV) | Energy (meV) | Entropy (k) | Cv (k) | Cv (J/(g K)) |
| --- | --- | --- | --- | --- | --- |
| 0 | 17.36 | 17.36 | 0.0000 | 0.0000 | 0.0000 |
| 30 | 16.44 | 18.94 | 0.9671 | 1.3504 | 0.0735 |
| 40 | 15.42 | 20.24 | 1.3990 | 1.6498 | 0.0898 |
| 50 | 14.04 | 21.76 | 1.7923 | 1.8745 | 0.1020 |
| 75 | 9.24 | 26.25 | 2.6318 | 2.2592 | 0.1229 |
| 100 | 2.81 | 31.39 | 3.3162 | 2.4912 | 0.1356 |
| 125 | −4.97 | 36.92 | 3.8889 | 2.6357 | 0.1434 |
| 150 | −13.89 | 42.71 | 4.3783 | 2.7291 | 0.1485 |
| 200 | −34.55 | 54.72 | 5.1798 | 2.8357 | 0.1543 |
| 250 | −58.29 | 67.07 | 5.8191 | 2.8908 | 0.1573 |
| 300 | −84.54 | 79.60 | 6.3492 | 2.9224 | 0.1590 |
| 350 | −112.89 | 92.24 | 6.8013 | 2.9421 | 0.1601 |
| 400 | −143.07 | 104.94 | 7.1951 | 2.9552 | 0.1608 |
| 450 | −174.83 | 117.70 | 7.5437 | 2.9643 | 0.1613 |
| 500 | −208.02 | 130.49 | 7.8564 | 2.9709 | 0.1617 |
| 600 | −278.13 | 156.13 | 8.3989 | 2.9795 | 0.1621 |
| 700 | −352.54 | 181.83 | 8.8586 | 2.9848 | 0.1624 |
| 800 | −430.63 | 207.56 | 9.2574 | 2.9882 | 0.1626 |
| 900 | −511.95 | 233.32 | 9.6095 | 2.9905 | 0.1627 |
| 1000 | −596.14 | 259.10 | 9.9247 | 2.9922 | 0.1628 |

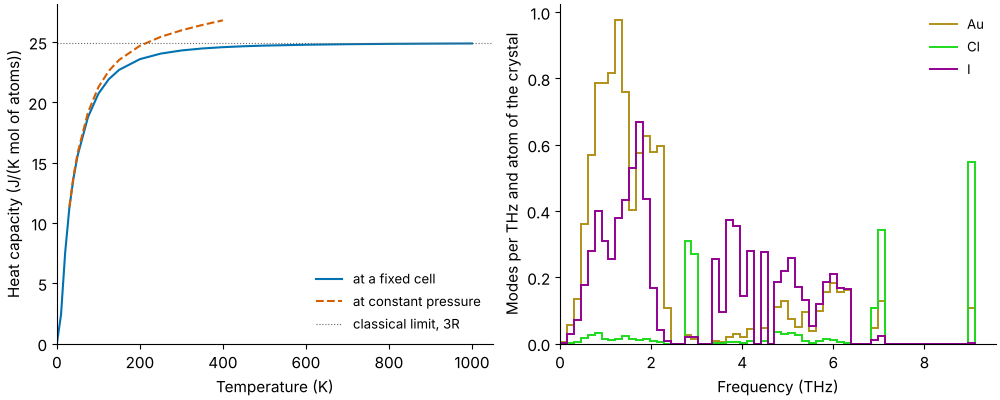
The lattice's heat capacity in ordering F1-219 (left), and the density of the phonons from which it comes, divided among the elements by their shares of each mode's kinetic energy (right). The curve at constant pressure ends before the strain from warming passes 1.7% in the mean or 3% in one direction.

#### Stiffness

The cell was strained by ±0.6% in each of the six Voigt directions, with shears as engineering strains, and its atoms were relaxed each time. x, y and z are the Cartesian axes in which the conventional cell's unit vectors are a = (1.000, 0.001, 0.000), b = (0.002, 1.000, −0.003), c = (0.272, 0.133, 0.953). Stresses are in GPa, and positive in tension.

| Strain | xx | yy | zz | yz | xz | xy | Energy (meV/atom) | Largest shift (Å) |
| --- | --- | --- | --- | --- | --- | --- | --- | --- |
| +xx | 0.136 | 0.065 | 0.072 | 0.001 | −0.001 | 0.000 | 0.079 | 0.012 |
| −xx | −0.149 | −0.069 | −0.076 | −0.001 | 0.001 | 0.002 | 0.084 | 0.011 |
| +yy | 0.065 | 0.135 | 0.074 | 0.000 | 0.001 | 0.000 | 0.078 | 0.012 |
| −yy | −0.069 | −0.148 | −0.078 | 0.000 | −0.001 | −0.001 | 0.083 | 0.011 |
| +zz | 0.070 | 0.072 | 0.130 | 0.001 | 0.001 | 0.001 | 0.076 | 0.017 |
| −zz | −0.078 | −0.080 | −0.142 | −0.002 | −0.001 | −0.001 | 0.080 | 0.017 |
| +yz | 0.001 | −0.001 | 0.001 | 0.051 | 0.001 | 0.000 | 0.029 | 0.014 |
| −yz | −0.001 | −0.001 | −0.002 | −0.051 | −0.001 | −0.001 | 0.029 | 0.014 |
| +xz | −0.002 | 0.001 | 0.000 | 0.001 | 0.048 | 0.000 | 0.028 | 0.017 |
| −xz | 0.000 | −0.002 | −0.002 | −0.001 | −0.048 | 0.001 | 0.028 | 0.017 |
| +xy | −0.001 | 0.000 | 0.001 | 0.000 | −0.001 | 0.037 | 0.022 | 0.005 |
| −xy | 0.000 | −0.001 | −0.001 | 0.000 | 0.000 | −0.037 | 0.022 | 0.005 |

Each column of the stiffness is the difference between two such stresses over 0.012. So C₁₁ = (0.136 − (−0.149))/0.012 = 23.8 GPa. Making the matrix symmetric and giving it the relaxed structure's symmetry changes no entry by more than 0.1 GPa.

| C (GPa) | xx | yy | zz | yz | xz | xy |
| --- | --- | --- | --- | --- | --- | --- |
| xx | 23.8 | 11.2 | 12.3 | 0.2 | −0.1 | −0.1 |
| yy | 11.2 | 23.6 | 12.7 | 0.0 | 0.2 | 0.1 |
| zz | 12.3 | 12.7 | 22.7 | 0.3 | 0.2 | 0.2 |
| yz | 0.2 | 0.0 | 0.3 | 8.5 | 0.2 | 0.1 |
| xz | −0.1 | 0.2 | 0.2 | 0.2 | 8.0 | −0.1 |
| xy | −0.1 | 0.1 | 0.2 | 0.1 | −0.1 | 6.2 |

Its least eigenvalue is 6.2 GPa, so it resists every strain. Its inverse is the compliance S, and one over the sum of S's upper left nine entries is the static bulk modulus under even pressure, 15.8 GPa.

#### Grüneisen parameters

The force constants were calculated again in each of the twelve strained cells. A mode with eigenvector e and angular frequency ω then has γᵢ = −⟨e|∂D/∂εᵢ|e⟩/(2ω²) = −∂ln ω/∂εᵢ, where D is the dynamical matrix, and its volume parameter is the mean of γ along x, y and z. The optical modes at Γ are these. Modes within 0.005 THz share their mean. No separate long-range electric term is added to the phonons, so the splitting of longitudinal from transverse optical modes is missing at Γ and rough near it.

| Mode | THz | Mostly | γ xx | γ yy | γ zz | γ volume |
| --- | --- | --- | --- | --- | --- | --- |
| 4 | 0.55 | Au 77% | 2.82 | 2.75 | 6.14 | 3.90 |
| 5 | 0.56 | Au 78% | 2.57 | 2.63 | 5.99 | 3.73 |
| 6 | 0.69 | Au 70% | 4.10 | 4.59 | 4.58 | 4.42 |
| 7 | 0.71 | Au 62% | 2.84 | 3.17 | 2.54 | 2.85 |
| 8 | 0.72 | Au 62% | 3.51 | 2.93 | 2.15 | 2.86 |
| 9 | 0.74 | Au 64% | 4.01 | 3.54 | 2.21 | 3.25 |
| 10 | 0.76 | Au 60% | 2.55 | 2.59 | 2.54 | 2.56 |
| 11 | 0.77 | Au 65% | 2.78 | 5.05 | 1.81 | 3.21 |
| 12 | 0.78 | Au 64% | 4.25 | 2.59 | 1.06 | 2.63 |
| 13 | 0.80 | Au 62% | 2.87 | 4.07 | 2.26 | 3.07 |
| 14 | 0.81 | Au 65% | 2.98 | 3.48 | 1.08 | 2.51 |
| 15 | 0.88 | Au 55% | 4.90 | 3.29 | 1.45 | 3.21 |
| 16 | 0.88 | Au 63% | 4.90 | 3.29 | 1.45 | 3.21 |
| 17 | 0.91 | Au 60% | 2.77 | 3.49 | 1.49 | 2.58 |
| 18 | 0.92 | Au 71% | 2.55 | 2.52 | 1.21 | 2.09 |
| 19 | 0.95 | Au 77% | 3.02 | 2.10 | 1.05 | 2.06 |
| 20 | 0.96 | Au 60% | 2.39 | 2.56 | 1.96 | 2.30 |
| 21 | 0.98 | Au 75% | 1.96 | 2.33 | 1.17 | 1.82 |
| 22 | 0.99 | Au 61% | 2.35 | 2.07 | 1.32 | 1.91 |
| 23 | 1.01 | Au 58% | 2.67 | 2.48 | 1.43 | 2.19 |
| 24 | 1.03 | Au 68% | 1.87 | 2.10 | 1.38 | 1.79 |
| 25 | 1.06 | I 50% | 2.89 | 1.53 | 2.01 | 2.14 |
| 26 | 1.09 | I 55% | 2.25 | 2.09 | 2.00 | 2.11 |
| 27 | 1.12 | I 63% | 3.34 | 1.71 | 2.24 | 2.43 |
| 28 | 1.14 | I 50% | 2.38 | 2.19 | 2.14 | 2.24 |
| 29 | 1.16 | Au 85% | 3.04 | 2.32 | 0.41 | 1.93 |
| 30 | 1.17 | Au 88% | 2.32 | 3.89 | 0.74 | 2.32 |
| 31 | 1.18 | Au 85% | 1.92 | 1.31 | 0.26 | 1.16 |
| 32 | 1.19 | Au 89% | 1.01 | 2.09 | −0.08 | 1.01 |
| 33 | 1.22 | Au 93% | 5.16 | 1.83 | −0.03 | 2.32 |
| 34 | 1.22 | Au 89% | 1.84 | 5.40 | −0.07 | 2.39 |
| 35 | 1.27 | Au 83% | 5.06 | 2.53 | −0.40 | 2.40 |
| 36 | 1.30 | Au 72% | 0.47 | 0.68 | 0.16 | 0.44 |
| 37 | 1.31 | Au 73% | 0.81 | 2.72 | 0.21 | 1.25 |
| 38 | 1.31 | Au 76% | 0.97 | 2.56 | −0.08 | 1.15 |
| 39 | 1.35 | Au 83% | 2.10 | 2.76 | 0.10 | 1.65 |
| 40 | 1.35 | Au 84% | 2.10 | 2.76 | 0.10 | 1.65 |
| 41 | 1.37 | Au 84% | 1.90 | 2.53 | −0.04 | 1.46 |
| 42 | 1.38 | Au 79% | 1.56 | 1.06 | 0.06 | 0.89 |
| 43 | 1.39 | Au 86% | 2.97 | 2.50 | −0.05 | 1.81 |
| 44 | 1.40 | Au 62% | 0.14 | −0.48 | −0.13 | −0.16 |
| 45 | 1.42 | Au 66% | 0.04 | −0.16 | 0.01 | −0.04 |
| 46 | 1.43 | Au 81% | 1.61 | 0.41 | −0.03 | 0.66 |
| 47 | 1.52 | I 58% | 1.52 | 0.87 | 0.95 | 1.11 |
| 48 | 1.54 | I 61% | 2.25 | 1.49 | 0.81 | 1.52 |
| 49 | 1.57 | I 62% | 1.38 | 1.36 | 1.06 | 1.27 |
| 50 | 1.60 | I 63% | 1.00 | 1.13 | 1.66 | 1.26 |
| 51 | 1.62 | I 64% | 1.72 | 2.51 | 1.26 | 1.83 |
| 52 | 1.64 | I 71% | 1.54 | 1.70 | 1.87 | 1.70 |
| 53 | 1.69 | I 71% | 1.62 | 2.07 | 1.23 | 1.64 |
| 54 | 1.72 | I 70% | 2.38 | 1.69 | 1.26 | 1.78 |
| 55 | 1.74 | Au 56% | 4.77 | 1.68 | 0.23 | 2.23 |
| 56 | 1.78 | I 52% | 1.61 | 4.40 | 0.78 | 2.26 |
| 57 | 1.79 | Au 73% | 1.54 | 5.93 | 0.63 | 2.70 |
| 58 | 1.80 | Au 64% | 4.21 | 2.41 | 0.98 | 2.53 |
| 59 | 1.81 | Au 58% | 2.51 | 3.98 | 0.75 | 2.42 |
| 60 | 1.83 | I 79% | 1.94 | 1.73 | 1.19 | 1.62 |
| 61 | 1.85 | Au 51% | 1.33 | 3.57 | 0.33 | 1.74 |
| 62 | 1.85 | Au 60% | 3.71 | 2.35 | 0.50 | 2.19 |
| 63 | 1.87 | I 72% | 1.88 | 2.05 | 1.28 | 1.74 |
| 64 | 1.88 | Au 62% | 3.41 | 2.35 | 0.34 | 2.03 |
| 65 | 1.90 | I 52% | 2.44 | 2.08 | 0.91 | 1.81 |
| 66 | 1.91 | I 62% | 2.13 | 1.84 | 0.86 | 1.61 |
| 67 | 1.98 | Au 73% | 1.72 | 3.79 | 0.75 | 2.09 |
| 68 | 1.99 | I 56% | 1.80 | 2.66 | 1.10 | 1.85 |
| 69 | 2.03 | Au 82% | 3.79 | 1.93 | 1.01 | 2.24 |
| 70 | 2.09 | Au 96% | 1.41 | 7.38 | −0.05 | 2.91 |
| 71 | 2.11 | Au 98% | 1.23 | 8.12 | 0.21 | 3.19 |
| 72 | 2.13 | Au 97% | 7.80 | 1.35 | −0.13 | 3.01 |
| 73 | 2.16 | Au 92% | 2.67 | 4.86 | 0.51 | 2.68 |
| 74 | 2.17 | Au 91% | 5.11 | 2.95 | 0.35 | 2.80 |
| 75 | 2.17 | Au 96% | 5.11 | 2.95 | 0.35 | 2.80 |
| 76 | 2.23 | Au 98% | 8.26 | 1.06 | 0.19 | 3.17 |
| 77 | 2.79 | Cl 89% | 0.59 | 0.49 | 0.62 | 0.57 |
| 78 | 2.82 | Cl 89% | 0.50 | 0.70 | 0.18 | 0.46 |
| 79 | 2.88 | Cl 89% | 0.51 | 1.04 | 0.33 | 0.63 |
| 80 | 2.91 | Cl 90% | 1.08 | 0.48 | 0.79 | 0.78 |
| 81 | 3.39 | I 97% | −0.43 | −0.79 | 1.15 | −0.02 |
| 82 | 3.40 | I 97% | −0.78 | −0.48 | 1.23 | −0.01 |
| 83 | 3.70 | I 94% | −0.23 | −0.54 | 1.18 | 0.14 |
| 84 | 3.74 | I 94% | −0.70 | −0.15 | 1.10 | 0.08 |
| 85 | 3.78 | I 91% | −0.91 | −0.30 | 0.97 | −0.08 |
| 86 | 3.82 | I 93% | −0.10 | −0.81 | 1.04 | 0.05 |
| 87 | 3.93 | I 91% | −0.66 | −0.19 | 0.89 | 0.01 |
| 88 | 4.05 | I 88% | −0.26 | −0.54 | 0.88 | 0.03 |
| 89 | 4.16 | I 86% | −0.31 | −0.34 | 0.83 | 0.06 |
| 90 | 4.18 | I 86% | −0.29 | −0.25 | 0.93 | 0.13 |
| 91 | 4.44 | I 85% | −0.18 | −0.43 | 0.67 | 0.02 |
| 92 | 4.51 | I 82% | −0.29 | −0.18 | 0.74 | 0.09 |
| 93 | 4.74 | I 54% | −0.82 | −0.56 | 0.48 | −0.30 |
| 94 | 4.77 | I 55% | −0.50 | −0.65 | 0.61 | −0.18 |
| 95 | 4.91 | I 56% | −0.39 | −0.54 | 0.55 | −0.12 |
| 96 | 4.95 | I 54% | −0.52 | −0.32 | 0.63 | −0.07 |
| 97 | 5.00 | I 71% | −0.28 | −0.29 | 0.40 | −0.05 |
| 98 | 5.07 | I 74% | −0.18 | −0.13 | 0.59 | 0.10 |
| 99 | 5.20 | I 72% | −0.17 | −0.08 | 0.34 | 0.03 |
| 100 | 5.33 | I 72% | 0.14 | −0.12 | 0.53 | 0.18 |
| 101 | 5.39 | I 55% | 0.03 | −0.19 | 0.67 | 0.17 |
| 102 | 5.43 | I 54% | −0.20 | 0.09 | 0.68 | 0.19 |
| 103 | 5.71 | I 53% | 0.15 | −0.14 | 0.72 | 0.24 |
| 104 | 5.76 | I 52% | −0.18 | 0.18 | 0.69 | 0.23 |
| 105 | 5.80 | I 52% | −0.10 | 0.19 | 0.71 | 0.27 |
| 106 | 5.91 | I 50% | 0.17 | −0.15 | 0.61 | 0.21 |
| 107 | 5.94 | I 53% | 0.28 | −0.08 | 0.63 | 0.28 |
| 108 | 6.06 | I 52% | −0.05 | 0.37 | 0.67 | 0.33 |
| 109 | 6.14 | I 51% | 0.41 | −0.06 | 0.66 | 0.34 |
| 110 | 6.17 | I 50% | 0.01 | 0.37 | 0.58 | 0.32 |
| 111 | 6.23 | Au 50% | 0.08 | 0.27 | 0.57 | 0.31 |
| 112 | 6.33 | I 51% | 0.29 | 0.19 | 0.62 | 0.37 |
| 113 | 6.86 | Cl 65% | −0.60 | −0.59 | 0.08 | −0.37 |
| 114 | 6.99 | Cl 69% | −0.71 | −0.74 | 0.10 | −0.45 |
| 115 | 7.04 | Cl 69% | −0.55 | −0.58 | 0.35 | −0.26 |
| 116 | 7.07 | Cl 70% | −0.60 | −0.79 | 0.11 | −0.43 |
| 117 | 8.98 | Cl 83% | −0.31 | 0.02 | 0.30 | 0.00 |
| 118 | 8.99 | Cl 83% | −0.15 | −0.17 | 0.26 | −0.02 |
| 119 | 9.05 | Cl 83% | −0.18 | −0.07 | 0.29 | 0.01 |
| 120 | 9.10 | Cl 83% | 0.04 | −0.28 | 0.33 | 0.03 |

Over the whole mesh, with the branches numbered by frequency at each wave vector:

| Branch | Range (THz) | Mean γ | Its standard deviation | Heat capacity at 300 K (k) | Mostly |
| --- | --- | --- | --- | --- | --- |
| 1 | 0.08 to 0.50 | 4.45 | 1.34 | 0.989 | Au 63% |
| 2 | 0.09 to 0.55 | 3.13 | 0.96 | 0.989 | Au 63% |
| 3 | 0.17 to 0.57 | 3.77 | 0.85 | 0.999 | Au 64% |
| 4 | 0.43 to 0.60 | 3.49 | 0.60 | 0.999 | Au 66% |
| 5 | 0.48 to 0.62 | 3.55 | 0.72 | 0.999 | Au 67% |
| 6 | 0.56 to 0.68 | 3.39 | 0.74 | 0.999 | Au 66% |
| 7 | 0.59 to 0.70 | 3.10 | 0.56 | 0.999 | Au 65% |
| 8 | 0.63 to 0.72 | 3.07 | 0.58 | 0.999 | Au 66% |
| 9 | 0.67 to 0.74 | 3.03 | 0.57 | 0.999 | Au 65% |
| 10 | 0.69 to 0.77 | 2.85 | 0.47 | 0.999 | Au 64% |
| 11 | 0.71 to 0.80 | 2.86 | 0.52 | 0.999 | Au 64% |
| 12 | 0.74 to 0.82 | 2.87 | 0.45 | 0.999 | Au 64% |
| 13 | 0.76 to 0.83 | 2.84 | 0.46 | 0.999 | Au 63% |
| 14 | 0.79 to 0.85 | 2.71 | 0.54 | 0.999 | Au 64% |
| 15 | 0.81 to 0.88 | 2.63 | 0.52 | 0.998 | Au 65% |
| 16 | 0.84 to 0.89 | 2.60 | 0.48 | 0.998 | Au 64% |
| 17 | 0.86 to 0.91 | 2.53 | 0.47 | 0.998 | Au 66% |
| 18 | 0.88 to 0.93 | 2.43 | 0.52 | 0.998 | Au 67% |
| 19 | 0.89 to 0.95 | 2.38 | 0.52 | 0.998 | Au 67% |
| 20 | 0.91 to 0.97 | 2.09 | 0.62 | 0.998 | Au 69% |
| 21 | 0.93 to 0.99 | 1.94 | 0.76 | 0.998 | Au 70% |
| 22 | 0.96 to 1.02 | 1.89 | 0.78 | 0.998 | Au 71% |
| 23 | 0.98 to 1.05 | 2.03 | 0.81 | 0.998 | Au 72% |
| 24 | 0.99 to 1.07 | 2.08 | 0.53 | 0.998 | Au 72% |
| 25 | 1.02 to 1.11 | 2.07 | 0.84 | 0.998 | Au 74% |
| 26 | 1.03 to 1.13 | 2.03 | 0.71 | 0.997 | Au 77% |
| 27 | 1.06 to 1.15 | 2.29 | 0.38 | 0.997 | Au 73% |
| 28 | 1.09 to 1.17 | 2.28 | 0.42 | 0.997 | Au 74% |
| 29 | 1.14 to 1.20 | 2.05 | 0.43 | 0.997 | Au 74% |
| 30 | 1.16 to 1.22 | 1.90 | 0.42 | 0.997 | Au 77% |
| 31 | 1.18 to 1.23 | 1.67 | 0.45 | 0.997 | Au 79% |
| 32 | 1.19 to 1.25 | 1.50 | 0.45 | 0.997 | Au 78% |
| 33 | 1.21 to 1.27 | 1.49 | 0.42 | 0.997 | Au 72% |
| 34 | 1.22 to 1.28 | 1.26 | 0.48 | 0.997 | Au 72% |
| 35 | 1.24 to 1.30 | 1.29 | 0.53 | 0.997 | Au 74% |
| 36 | 1.26 to 1.31 | 1.39 | 0.49 | 0.996 | Au 71% |
| 37 | 1.28 to 1.33 | 1.32 | 0.52 | 0.996 | Au 70% |
| 38 | 1.28 to 1.35 | 1.30 | 0.45 | 0.996 | Au 67% |
| 39 | 1.31 to 1.38 | 1.63 | 0.51 | 0.996 | Au 67% |
| 40 | 1.32 to 1.39 | 1.50 | 0.62 | 0.996 | Au 69% |
| 41 | 1.37 to 1.42 | 0.90 | 0.66 | 0.996 | Au 67% |
| 42 | 1.38 to 1.43 | 1.05 | 0.56 | 0.996 | Au 68% |
| 43 | 1.40 to 1.46 | 0.91 | 0.61 | 0.996 | Au 66% |
| 44 | 1.41 to 1.47 | 1.05 | 0.54 | 0.996 | Au 62% |
| 45 | 1.42 to 1.50 | 1.11 | 0.54 | 0.995 | Au 59% |
| 46 | 1.44 to 1.51 | 1.32 | 0.53 | 0.995 | Au 58% |
| 47 | 1.47 to 1.55 | 1.64 | 0.57 | 0.995 | Au 55% |
| 48 | 1.50 to 1.57 | 1.72 | 0.32 | 0.995 | I 53% |
| 49 | 1.52 to 1.61 | 1.65 | 0.36 | 0.995 | I 57% |
| 50 | 1.56 to 1.63 | 1.67 | 0.37 | 0.995 | I 56% |
| 51 | 1.58 to 1.64 | 1.70 | 0.35 | 0.994 | I 56% |
| 52 | 1.61 to 1.68 | 1.71 | 0.28 | 0.994 | I 58% |
| 53 | 1.64 to 1.69 | 1.77 | 0.30 | 0.994 | I 58% |
| 54 | 1.65 to 1.72 | 1.84 | 0.21 | 0.994 | I 57% |
| 55 | 1.68 to 1.73 | 1.83 | 0.23 | 0.994 | I 58% |
| 56 | 1.70 to 1.75 | 1.91 | 0.25 | 0.994 | I 54% |
| 57 | 1.71 to 1.77 | 1.98 | 0.25 | 0.994 | I 51% |
| 58 | 1.73 to 1.80 | 1.99 | 0.28 | 0.993 | I 50% |
| 59 | 1.76 to 1.83 | 1.89 | 0.29 | 0.993 | I 53% |
| 60 | 1.78 to 1.85 | 1.92 | 0.24 | 0.993 | Au 50% |
| 61 | 1.79 to 1.86 | 1.89 | 0.29 | 0.993 | I 55% |
| 62 | 1.81 to 1.89 | 1.94 | 0.26 | 0.993 | Au 50% |
| 63 | 1.83 to 1.92 | 2.12 | 0.38 | 0.993 | Au 61% |
| 64 | 1.85 to 1.94 | 2.15 | 0.42 | 0.992 | Au 64% |
| 65 | 1.90 to 1.96 | 2.18 | 0.37 | 0.992 | Au 66% |
| 66 | 1.92 to 1.97 | 2.00 | 0.31 | 0.992 | Au 56% |
| 67 | 1.94 to 1.99 | 2.15 | 0.26 | 0.992 | Au 65% |
| 68 | 1.95 to 2.02 | 2.23 | 0.34 | 0.992 | Au 63% |
| 69 | 1.99 to 2.05 | 2.15 | 0.28 | 0.991 | Au 63% |
| 70 | 2.01 to 2.09 | 2.47 | 0.37 | 0.991 | Au 83% |
| 71 | 2.03 to 2.13 | 2.87 | 0.21 | 0.991 | Au 91% |
| 72 | 2.09 to 2.15 | 2.73 | 0.38 | 0.990 | Au 93% |
| 73 | 2.14 to 2.19 | 2.53 | 0.36 | 0.990 | Au 90% |
| 74 | 2.15 to 2.24 | 3.02 | 0.07 | 0.990 | Au 96% |
| 75 | 2.17 to 2.29 | 3.05 | 0.07 | 0.989 | Au 94% |
| 76 | 2.24 to 2.34 | 3.08 | 0.04 | 0.989 | Au 95% |
| 77 | 2.79 to 2.84 | 0.51 | 0.04 | 0.983 | Cl 87% |
| 78 | 2.82 to 2.86 | 0.46 | 0.04 | 0.983 | Cl 88% |
| 79 | 2.88 to 2.90 | 0.62 | 0.01 | 0.982 | Cl 88% |
| 80 | 2.91 to 2.92 | 0.78 | 0.02 | 0.982 | Cl 89% |
| 81 | 3.39 to 3.49 | 0.04 | 0.03 | 0.975 | I 97% |
| 82 | 3.40 to 3.53 | 0.09 | 0.05 | 0.975 | I 97% |
| 83 | 3.62 to 3.70 | 0.01 | 0.05 | 0.972 | I 94% |
| 84 | 3.66 to 3.74 | 0.09 | 0.04 | 0.971 | I 94% |
| 85 | 3.75 to 3.82 | 0.01 | 0.07 | 0.970 | I 93% |
| 86 | 3.79 to 3.86 | 0.03 | 0.05 | 0.969 | I 92% |
| 87 | 3.87 to 3.93 | 0.00 | 0.03 | 0.968 | I 90% |
| 88 | 4.04 to 4.06 | −0.01 | 0.04 | 0.966 | I 87% |
| 89 | 4.11 to 4.17 | 0.04 | 0.02 | 0.964 | I 85% |
| 90 | 4.17 to 4.21 | 0.10 | 0.03 | 0.964 | I 85% |
| 91 | 4.43 to 4.45 | 0.03 | 0.01 | 0.959 | I 84% |
| 92 | 4.49 to 4.51 | 0.12 | 0.02 | 0.958 | I 83% |
| 93 | 4.72 to 4.75 | −0.30 | 0.01 | 0.953 | I 55% |
| 94 | 4.77 to 4.85 | −0.15 | 0.02 | 0.952 | I 57% |
| 95 | 4.86 to 4.92 | −0.15 | 0.02 | 0.950 | I 57% |
| 96 | 4.90 to 4.97 | −0.09 | 0.02 | 0.950 | I 57% |
| 97 | 4.98 to 5.06 | 0.00 | 0.02 | 0.948 | I 70% |
| 98 | 5.03 to 5.11 | 0.06 | 0.02 | 0.947 | I 71% |
| 99 | 5.13 to 5.22 | 0.07 | 0.01 | 0.945 | I 73% |
| 100 | 5.24 to 5.32 | 0.07 | 0.02 | 0.943 | I 67% |
| 101 | 5.40 to 5.44 | 0.19 | 0.01 | 0.940 | I 56% |
| 102 | 5.43 to 5.51 | 0.23 | 0.02 | 0.939 | I 56% |
| 103 | 5.70 to 5.72 | 0.23 | 0.01 | 0.933 | I 53% |
| 104 | 5.75 to 5.79 | 0.24 | 0.01 | 0.932 | I 52% |
| 105 | 5.79 to 5.82 | 0.28 | 0.01 | 0.931 | I 53% |
| 106 | 5.91 to 5.93 | 0.22 | 0.01 | 0.928 | I 51% |
| 107 | 5.94 to 5.96 | 0.27 | 0.01 | 0.928 | I 53% |
| 108 | 6.06 to 6.07 | 0.32 | 0.00 | 0.925 | I 52% |
| 109 | 6.12 to 6.14 | 0.33 | 0.01 | 0.923 | I 51% |
| 110 | 6.17 to 6.21 | 0.35 | 0.01 | 0.922 | I 51% |
| 111 | 6.23 to 6.28 | 0.32 | 0.01 | 0.921 | Au 50% |
| 112 | 6.27 to 6.33 | 0.35 | 0.01 | 0.920 | I 50% |
| 113 | 6.86 to 6.88 | −0.37 | 0.00 | 0.905 | Cl 65% |
| 114 | 6.98 to 7.03 | −0.45 | 0.01 | 0.902 | Cl 69% |
| 115 | 7.04 to 7.06 | −0.27 | 0.01 | 0.900 | Cl 69% |
| 116 | 7.07 to 7.09 | −0.42 | 0.00 | 0.900 | Cl 70% |
| 117 | 8.98 to 8.98 | 0.00 | 0.00 | 0.844 | Cl 83% |
| 118 | 9.00 to 9.02 | −0.01 | 0.00 | 0.844 | Cl 83% |
| 119 | 9.02 to 9.06 | 0.00 | 0.00 | 0.843 | Cl 83% |
| 120 | 9.10 to 9.11 | 0.04 | 0.00 | 0.841 | Cl 83% |

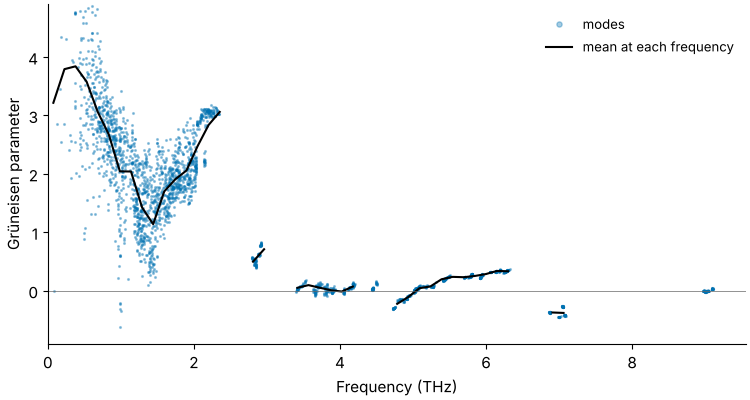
The volume Grüneisen parameters of 2,500 modes of ordering F1-219 picked at random from the mesh, of which 11 lie outside the plot. A positive one softens as the crystal swells. Modes with a negative one hold 10.9% of the heat capacity at 300 K.

#### Expansion to first order

Warming at a fixed cell builds up a thermal pressure, positive in compression, whose slope with temperature is Σ c·γᵢ/V over the modes, where c is a mode's heat capacity. Letting the cell yield turns that into α = S·Σ c·γ/V. At 300 K, Cv = 2.9224 k per atom and V = 30.190 Å³ per atom, so Cv/V = 1.3365 MPa/K.

| Direction | γ, weighted by heat capacity | Thermal pressure's slope (MPa/K) | α (10⁻⁶/K) |
| --- | --- | --- | --- |
| xx | 1.707 | 2.282 | 75.64 |
| yy | 1.684 | 2.250 | 74.74 |
| zz | 0.927 | 1.239 | −28.30 |
| yz | −0.003 | −0.004 | −0.93 |
| xz | 0.007 | 0.009 | 1.13 |
| xy | −0.005 | −0.007 | −0.44 |

The first three add up to a volume coefficient of 122.1×10⁻⁶/K, and the shears are engineering strains. The tensor's principal values are −28.3, 74.7, 75.7×10⁻⁶/K. Zero-point motion alone swells the static cell by 0.40% in volume. The heat capacity at constant pressure adds T·V·α·C·α, which is 0.2006 k per atom at 300 K.

| T (K) | γ = αBV/Cv | α along a (10⁻⁶/K) | along b | along c | α volume | Volume over the static one (%) | Cp (J/(K mol of atoms)) |
| --- | --- | --- | --- | --- | --- | --- | --- |
| 30 | 2.163 | 57.23 | 56.74 | −21.54 | 84.41 | 0.520 | 11.316 |
| 40 | 2.045 | 66.55 | 66.19 | −25.79 | 97.52 | 0.611 | 13.876 |
| 50 | 1.940 | 71.30 | 70.94 | −27.06 | 105.12 | 0.713 | 15.814 |
| 75 | 1.746 | 75.37 | 74.87 | −25.85 | 114.05 | 0.989 | 19.175 |
| 100 | 1.633 | 76.12 | 75.49 | −23.78 | 117.62 | 1.279 | 21.255 |
| 125 | 1.567 | 76.17 | 75.46 | −22.20 | 119.38 | 1.575 | 22.600 |
| 150 | 1.526 | 76.08 | 75.30 | −21.09 | 120.36 | 1.875 | 23.519 |
| 200 | 1.480 | 75.87 | 75.03 | −19.77 | 121.35 | 2.480 | 24.687 |
| 250 | 1.458 | 75.73 | 74.85 | −19.06 | 121.82 | 3.088 | 25.424 |
| 300 | 1.445 | 75.64 | 74.74 | −18.66 | 122.08 | 3.698 | 25.966 |
| 350 | 1.437 | 75.58 | 74.67 | −18.40 | 122.23 | 4.308 | 26.409 |
| 400 | 1.432 | 75.54 | 74.62 | −18.23 | 122.33 | 4.920 | 26.796 |

Under 30 K the mesh is too coarse for the few modes that count. By 450 K the strain from warming has passed 1.7% in the mean or 3% in one direction, and a theory of first order gives no value.

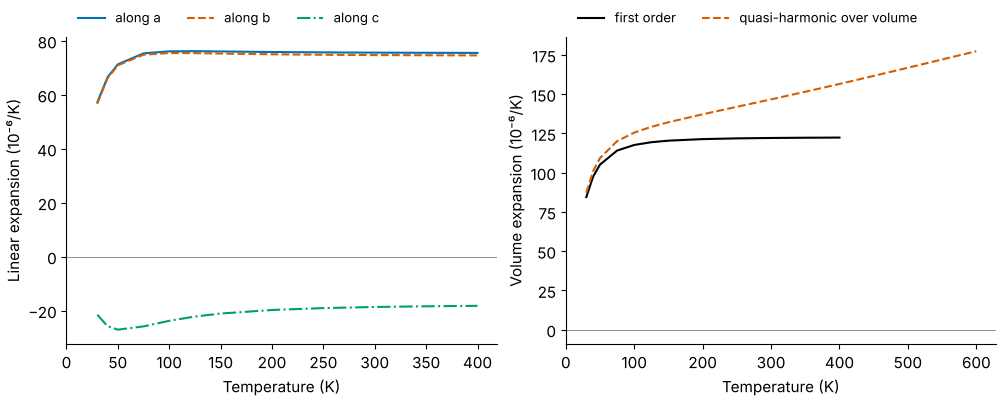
The coefficients of thermal expansion of ordering F1-219, along the conventional cell's axes to first order (left) and of its volume (right). The first-order curves end before the strain from warming passes 1.7% in the mean or 3% in one direction. The quasi-harmonic curve ends where its least free energy leaves the volumes in the fit, or at 1,000 K.

#### The quasi-harmonic approximation over volume

At each of these volumes the cell's shape and the atoms were relaxed in the static potential, and the phonons were calculated again. Energies are in meV per atom, the static one being measured from the static minimum.

| Change (%) | Volume (Å³/atom) | Static energy | Static pressure (GPa) | Lowest mode (THz) | Mean (THz) | Phonons' free energy at 0 K | 300 K | 600 K | 900 K | In the fit |
| --- | --- | --- | --- | --- | --- | --- | --- | --- | --- | --- |
| −3.5 | 29.133 | 2.07 | 0.670 | 0.09 | 2.872 | 17.82 | −80.65 | −270.39 | −500.36 | yes |
| −2.0 | 29.586 | 0.64 | 0.352 | 0.09 | 2.838 | 17.61 | −82.34 | −273.74 | −505.38 | yes |
| −1.0 | 29.888 | 0.15 | 0.167 | 0.09 | 2.817 | 17.48 | −83.44 | −275.94 | −508.68 | yes |
| 0.0 | 30.190 | 0.00 | 0.000 | 0.08 | 2.798 | 17.36 | −84.54 | −278.13 | −511.96 | yes |
| 1.0 | 30.491 | 0.14 | −0.150 | 0.08 | 2.779 | 17.24 | −85.61 | −280.25 | −515.12 | yes |
| 2.0 | 30.793 | 0.55 | −0.284 | 0.08 | 2.762 | 17.13 | −86.71 | −282.45 | −518.42 | yes |
| 3.5 | 31.246 | 1.61 | −0.456 | 0.07 | 2.737 | 16.98 | −88.34 | −285.70 | −523.29 | yes |
| 5.0 | 31.699 | 3.11 | −0.598 | 0.07 | 2.716 | 16.85 | −89.89 | −288.79 | −527.92 | yes |
| 7.0 | 32.303 | 5.66 | −0.749 | 0.06 | 2.693 | 16.70 | −91.75 | −292.50 | −533.48 | yes |
| 9.5 | 33.058 | 9.53 | −0.886 | 0.06 | 2.671 | 16.57 | −93.64 | −296.28 | −539.16 | yes |

The static energy is fitted by a third-order Birch–Murnaghan curve, which gives the calculated pressures within 0.01 GPa, and the phonons' free energy by a parabola, which misses it at 300 K by at most 0.129 meV per atom. Their sum F is least at the equilibrium volume. There B = V·∂²F/∂V², α = (∂s/∂V)/B with s the entropy, and Cp = Cv + T·V·B·α².

| T (K) | Volume (Å³/atom) | B (GPa) | α volume (10⁻⁶/K) | The same to first order | Cp (J/(K mol of atoms)) |
| --- | --- | --- | --- | --- | --- |
| 0 | 30.3093 | 15.6 | 0.0 | 0.0 | 0.000 |
| 50 | 30.4094 | 15.1 | 109.3 | 105.1 | 15.810 |
| 75 | 30.4977 | 14.8 | 120.1 | 114.0 | 19.119 |
| 100 | 30.5909 | 14.4 | 125.5 | 117.6 | 21.164 |
| 125 | 30.6890 | 14.1 | 129.2 | 119.4 | 22.483 |
| 150 | 30.7891 | 13.7 | 132.1 | 120.4 | 23.379 |
| 200 | 30.9971 | 13.1 | 137.2 | 121.4 | 24.510 |
| 250 | 31.2149 | 12.4 | 141.9 | 121.8 | 25.220 |
| 300 | 31.4406 | 11.8 | 146.7 | 122.1 | 25.742 |
| 350 | 31.6760 | 11.1 | 151.5 | 122.2 | 26.172 |
| 400 | 31.9204 | 10.5 | 156.5 | 122.3 | 26.552 |
| 450 | 32.1755 | 9.9 | 161.6 | none | 26.903 |
| 500 | 32.4404 | 9.3 | 166.8 | none | 27.235 |
| 600 | 33.0036 | 8.2 | 177.3 | none | 27.854 |

By 700 K the least free energy has left the volumes in the fit, and no value is given.

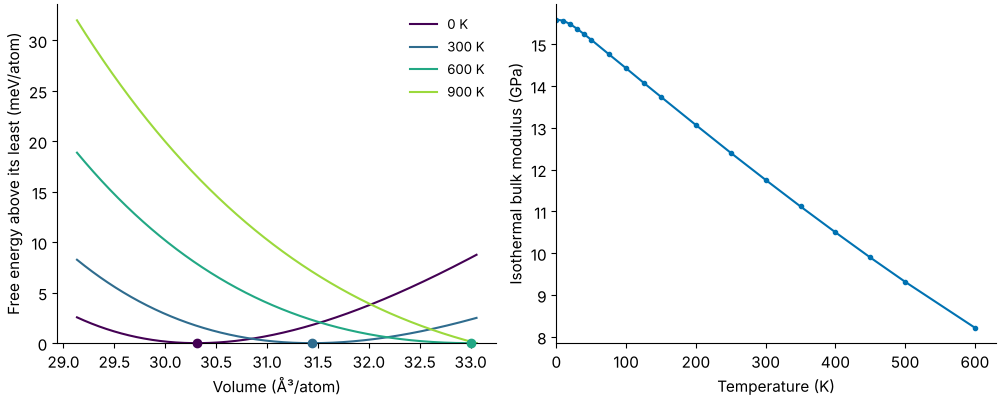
The fitted quasi-harmonic free energy of ordering F1-219 against volume, each curve measured from its own lowest value, with a dot on each minimum that lies inside the range (left). The bulk modulus is the curvature at the minimum (right).

#### Error bars

The first-order calculation was repeated with a supercell of 560 atoms, a mesh of 6×6×4 and strains of ±1.0%. Its lowest mode is 0.11 THz. At 300 K the two runs give the following.

| Run | α along a (10⁻⁶/K) | along b | along c | α volume | γ = αBV/Cv | Static B (GPa) | Cp (J/(K mol of atoms)) | Entropy (J/(K mol of atoms)) |
| --- | --- | --- | --- | --- | --- | --- | --- | --- |
| Main | 75.64 | 74.74 | −18.66 | 122.08 | 1.45 | 15.82 | 25.97 | 52.79 |
| Repeated | 76.42 | 75.86 | −19.61 | 122.92 | 1.46 | 15.86 | 26.01 | 52.81 |

The fit over volume was repeated without an outer volume.

| Fit | B (GPa) | α volume (10⁻⁶/K) |
| --- | --- | --- |
| All volumes | 11.75 | 146.65 |
| Without the smallest | 12.05 | 143.31 |
| Without the largest | 10.78 | 166.09 |

The potential was tested against r²SCAN+rVV10 in a cell of 40 atoms of ordering F1-219, at rest and with every atom moved at random by about 0.06 Å along each axis, one way and then the opposite way. The part of the forces that changes sign is harmonic, and the part that keeps its sign is anharmonic.

| Part | DFT's rms force (eV/Å) | The potential's over DFT's, by least squares | Rms miss |
| --- | --- | --- | --- |
| Harmonic | 0.5567 | 1.00 | 2% |
| Anharmonic | 0.1354 | 1.03 | 4% |

Scaling each set of constants to match DFT gives a further row. The expansion goes as the cubic constants over the square of the harmonic ones, γ as their plain ratio, B as the harmonic ones, and the entropy as −1.5R times their logarithm.

| Value | Source | Arithmetic | Change |
| --- | --- | --- | --- |
| Volume expansion, first order (10⁻⁶/K) | supercell, mesh and strain | 122.92 − 122.08 | 0.84 |
| Volume expansion, first order (10⁻⁶/K) | the two theories | 146.65 − 122.08 | 24.57 |
| Volume expansion, first order (10⁻⁶/K) | the overall force ratio to DFT | 122.08 × (1.00²/1.03 − 1) | −3.56 |
| Volume expansion, quasi-harmonic over volume (10⁻⁶/K) | the two theories | 122.08 − 146.65 | −24.57 |
| Volume expansion, quasi-harmonic over volume (10⁻⁶/K) | the fit's range | 166.09 − 146.65 | 19.44 |
| Volume expansion, quasi-harmonic over volume (10⁻⁶/K) | the overall force ratio to DFT | 146.65 × (1.00²/1.03 − 1) | −4.27 |
| Grüneisen parameter, αBV/Cv | supercell, mesh and strain | 1.46 − 1.45 | 0.01 |
| Grüneisen parameter, αBV/Cv | the two theories | 24.57 × 0.0118, which is BV/Cv in 10⁶ K | 0.29 |
| Grüneisen parameter, αBV/Cv | the overall force ratio to DFT | 1.45 × (1.00/1.03 − 1) | −0.04 |
| Cp (J/(K mol of atoms)) | supercell, mesh and strain | 26.01 − 25.97 | 0.04 |
| Cp (J/(K mol of atoms)) | the expansion's bar | 2 × 24.84/178.69 × 1.67, which is Cp − Cv; 178.69 is the sum of the principal expansions without their signs | 0.46 |
| Vibrational entropy (J/(K mol of atoms)) | supercell, mesh and strain | 52.81 − 52.79 | 0.02 |
| Vibrational entropy (J/(K mol of atoms)) | the overall force ratio to DFT | 1.5R × ln 1.00 | 0.00 |
| Static bulk modulus (GPa) | supercell, mesh and strain | 15.86 − 15.82 | 0.04 |
| Static bulk modulus (GPa) | the overall force ratio to DFT | 15.82 × (1/1.00 − 1) | 0.00 |
| Bulk modulus, quasi-harmonic over volume (GPa) | the fit's range | 10.78 − 11.75 | −0.97 |
| Bulk modulus, quasi-harmonic over volume (GPa) | the overall force ratio to DFT | 11.75 × (1/1.00 − 1) | 0.00 |

A value's bar is the root of the sum of the squares of its changes, and at least one in the last place that is printed.

### Ordering F1-58

The ordering (P1, 40 atoms) was taken from DFT and relaxed again in the learned potential, since phonons need a structure at rest in the forces that are used. Its volume went from 31.037 to 30.138 Å³ per atom, a change of −2.9%, and the furthest that an atom moved within the cell was 0.073 Å. The conventional cell is then a = 9.490, b = 9.541 and c = 13.987 Å, with α = 105.9°, β = 97.9° and γ = 90.2°.

The force constants come from moving each of the 40 atoms of the primitive cell by ±0.02 Å along three axes, in a supercell of 1480 atoms whose shortest repeat is 38.2 Å. On a mesh of 8×8×6 wave vectors, which avoids Γ, the frequencies reach 9.23 THz and average 2.80 THz. The lowest is 0.08 THz, so none is imaginary.

The mesh's modes are spread as follows, per atom of the crystal. Each mode is divided among the elements by their shares of its kinetic energy.

| Frequency (THz) | All | Au | I | Cl |
| --- | --- | --- | --- | --- |
| 0.00 to 0.31 | 0.0148 | 0.0095 | 0.0050 | 0.0004 |
| 0.31 to 0.62 | 0.1156 | 0.0751 | 0.0374 | 0.0031 |
| 0.62 to 0.92 | 0.3301 | 0.2158 | 0.1056 | 0.0086 |
| 0.92 to 1.23 | 0.3375 | 0.2487 | 0.0845 | 0.0042 |
| 1.23 to 1.54 | 0.3827 | 0.2495 | 0.1271 | 0.0061 |
| 1.54 to 1.85 | 0.3552 | 0.1596 | 0.1920 | 0.0036 |
| 1.85 to 2.15 | 0.2977 | 0.2151 | 0.0790 | 0.0035 |
| 2.15 to 2.46 | 0.0664 | 0.0620 | 0.0042 | 0.0002 |
| 2.46 to 2.77 | 0.0163 | 0.0015 | 0.0006 | 0.0142 |
| 2.77 to 3.08 | 0.0837 | 0.0047 | 0.0054 | 0.0737 |
| 3.08 to 3.38 | 0.0188 | 0.0004 | 0.0182 | 0.0002 |
| 3.38 to 3.69 | 0.0760 | 0.0027 | 0.0728 | 0.0005 |
| 3.69 to 4.00 | 0.0957 | 0.0075 | 0.0867 | 0.0015 |
| 4.00 to 4.31 | 0.0345 | 0.0040 | 0.0301 | 0.0004 |
| 4.31 to 4.61 | 0.0750 | 0.0093 | 0.0642 | 0.0015 |
| 4.61 to 4.92 | 0.0695 | 0.0219 | 0.0401 | 0.0075 |
| 4.92 to 5.23 | 0.0861 | 0.0251 | 0.0545 | 0.0065 |
| 5.23 to 5.54 | 0.0944 | 0.0292 | 0.0579 | 0.0073 |
| 5.54 to 5.84 | 0.0750 | 0.0327 | 0.0402 | 0.0021 |
| 5.84 to 6.15 | 0.1000 | 0.0460 | 0.0514 | 0.0026 |
| 6.15 to 6.46 | 0.0750 | 0.0370 | 0.0375 | 0.0005 |
| 6.77 to 7.07 | 0.0651 | 0.0174 | 0.0035 | 0.0441 |
| 7.07 to 7.38 | 0.0349 | 0.0089 | 0.0015 | 0.0246 |
| 8.92 to 9.23 | 0.1000 | 0.0164 | 0.0005 | 0.0831 |

#### Heat capacity and entropy

With x = hν/kT, a mode adds k·x²eˣ/(eˣ − 1)² to the heat capacity, k[x/(eˣ − 1) − ln(1 − e⁻ˣ)] to the entropy, and hν/2 + kT ln(1 − e⁻ˣ) to the free energy. These are averaged over the mesh, and given per atom. The mean square frequency is 12.70 THz², which corresponds to a Debye temperature of (h/k)·√(5⟨ν²⟩/3) = 221 K.

| T (K) | Free energy (meV) | Energy (meV) | Entropy (k) | Cv (k) | Cv (J/(g K)) |
| --- | --- | --- | --- | --- | --- |
| 0 | 17.38 | 17.38 | 0.0000 | 0.0000 | 0.0000 |
| 30 | 16.46 | 18.96 | 0.9648 | 1.3501 | 0.0735 |
| 40 | 15.44 | 20.26 | 1.3967 | 1.6498 | 0.0898 |
| 50 | 14.07 | 21.78 | 1.7900 | 1.8744 | 0.1020 |
| 75 | 9.27 | 26.27 | 2.6294 | 2.2586 | 0.1229 |
| 100 | 2.85 | 31.40 | 3.3136 | 2.4904 | 0.1355 |
| 125 | −4.93 | 36.93 | 3.8861 | 2.6349 | 0.1434 |
| 150 | −13.84 | 42.72 | 4.3753 | 2.7283 | 0.1485 |
| 200 | −34.49 | 54.73 | 5.1766 | 2.8351 | 0.1543 |
| 250 | −58.21 | 67.08 | 5.8158 | 2.8903 | 0.1573 |
| 300 | −84.45 | 79.60 | 6.3458 | 2.9220 | 0.1590 |
| 350 | −112.79 | 92.24 | 6.7979 | 2.9418 | 0.1601 |
| 400 | −142.94 | 104.95 | 7.1916 | 2.9549 | 0.1608 |
| 450 | −174.70 | 117.70 | 7.5402 | 2.9640 | 0.1613 |
| 500 | −207.87 | 130.48 | 7.8528 | 2.9706 | 0.1617 |
| 600 | −277.95 | 156.12 | 8.3953 | 2.9793 | 0.1621 |
| 700 | −352.32 | 181.82 | 8.8550 | 2.9846 | 0.1624 |
| 800 | −430.38 | 207.56 | 9.2538 | 2.9880 | 0.1626 |
| 900 | −511.67 | 233.32 | 9.6058 | 2.9904 | 0.1627 |
| 1000 | −595.83 | 259.09 | 9.9210 | 2.9921 | 0.1628 |

#### Stiffness

The cell was strained by ±0.6% in each of the six Voigt directions, with shears as engineering strains, and its atoms were relaxed each time. x, y and z are the Cartesian axes in which the conventional cell's unit vectors are a = (−0.001, 1.000, 0.002), b = (1.000, −0.002, 0.000), c = (−0.273, −0.137, −0.952). Stresses are in GPa, and positive in tension.

| Strain | xx | yy | zz | yz | xz | xy | Energy (meV/atom) | Largest shift (Å) |
| --- | --- | --- | --- | --- | --- | --- | --- | --- |
| +xx | 0.128 | 0.065 | 0.072 | −0.001 | 0.001 | 0.002 | 0.074 | 0.014 |
| −xx | −0.140 | −0.069 | −0.077 | 0.001 | −0.001 | −0.001 | 0.079 | 0.013 |
| +yy | 0.065 | 0.141 | 0.074 | 0.000 | 0.000 | 0.002 | 0.081 | 0.009 |
| −yy | −0.069 | −0.153 | −0.078 | 0.000 | 0.001 | −0.004 | 0.086 | 0.009 |
| +zz | 0.071 | 0.072 | 0.128 | −0.001 | 0.000 | 0.000 | 0.074 | 0.021 |
| −zz | −0.078 | −0.080 | −0.139 | 0.001 | 0.000 | 0.000 | 0.078 | 0.021 |
| +yz | −0.001 | −0.001 | −0.002 | 0.052 | 0.002 | 0.000 | 0.030 | 0.015 |
| −yz | 0.001 | −0.001 | 0.000 | −0.052 | −0.002 | −0.001 | 0.030 | 0.016 |
| +xz | 0.000 | −0.001 | −0.001 | 0.002 | 0.048 | 0.001 | 0.028 | 0.014 |
| −xz | −0.002 | 0.000 | −0.001 | −0.002 | −0.048 | 0.000 | 0.028 | 0.014 |
| +xy | 0.001 | 0.002 | 0.001 | 0.000 | 0.000 | 0.037 | 0.022 | 0.004 |
| −xy | −0.003 | −0.003 | −0.001 | 0.000 | 0.000 | −0.037 | 0.022 | 0.004 |

Each column of the stiffness is the difference between two such stresses over 0.012. So C₁₁ = (0.128 − (−0.140))/0.012 = 22.4 GPa. Making the matrix symmetric and giving it the relaxed structure's symmetry changes no entry by more than 0.1 GPa.

| C (GPa) | xx | yy | zz | yz | xz | xy |
| --- | --- | --- | --- | --- | --- | --- |
| xx | 22.4 | 11.1 | 12.4 | −0.2 | 0.2 | 0.3 |
| yy | 11.1 | 24.5 | 12.7 | 0.1 | −0.1 | 0.5 |
| zz | 12.4 | 12.7 | 22.3 | −0.2 | 0.0 | 0.1 |
| yz | −0.2 | 0.1 | −0.2 | 8.6 | 0.3 | 0.0 |
| xz | 0.2 | −0.1 | 0.0 | 0.3 | 7.9 | 0.0 |
| xy | 0.3 | 0.5 | 0.1 | 0.0 | 0.0 | 6.2 |

Its least eigenvalue is 6.2 GPa, so it resists every strain. Its inverse is the compliance S, and one over the sum of S's upper left nine entries is the static bulk modulus under even pressure, 15.7 GPa.

#### Grüneisen parameters

The force constants were calculated again in each of the twelve strained cells. A mode with eigenvector e and angular frequency ω then has γᵢ = −⟨e|∂D/∂εᵢ|e⟩/(2ω²) = −∂ln ω/∂εᵢ, where D is the dynamical matrix, and its volume parameter is the mean of γ along x, y and z. The optical modes at Γ are these. Modes within 0.005 THz share their mean. No separate long-range electric term is added to the phonons, so the splitting of longitudinal from transverse optical modes is missing at Γ and rough near it.

| Mode | THz | Mostly | γ xx | γ yy | γ zz | γ volume |
| --- | --- | --- | --- | --- | --- | --- |
| 4 | 0.57 | Au 78% | 3.51 | 1.12 | 6.04 | 3.56 |
| 5 | 0.58 | Au 79% | 1.37 | 3.51 | 5.68 | 3.52 |
| 6 | 0.68 | Au 68% | 4.66 | 3.51 | 2.88 | 3.69 |
| 7 | 0.70 | Au 61% | 3.02 | 2.04 | 2.36 | 2.47 |
| 8 | 0.72 | Au 66% | 4.30 | 2.86 | 1.89 | 3.02 |
| 9 | 0.73 | Au 62% | 3.48 | 2.22 | 2.78 | 2.83 |
| 10 | 0.76 | Au 61% | 4.64 | 2.55 | 2.58 | 3.26 |
| 11 | 0.78 | Au 63% | 2.17 | 2.88 | 2.19 | 2.41 |
| 12 | 0.80 | Au 63% | 2.55 | 3.71 | 2.04 | 2.77 |
| 13 | 0.81 | Au 62% | 4.07 | 3.92 | 1.52 | 3.17 |
| 14 | 0.83 | Au 61% | 2.91 | 3.53 | 0.94 | 2.46 |
| 15 | 0.85 | Au 62% | 4.36 | 3.73 | 2.62 | 3.57 |
| 16 | 0.89 | Au 59% | 2.62 | 2.39 | 1.51 | 2.17 |
| 17 | 0.90 | Au 60% | 2.41 | 2.76 | 1.29 | 2.16 |
| 18 | 0.92 | Au 77% | 2.94 | 2.61 | 1.19 | 2.25 |
| 19 | 0.94 | Au 70% | 2.63 | 2.99 | 1.53 | 2.38 |
| 20 | 0.97 | Au 74% | 1.66 | 2.19 | 0.80 | 1.55 |
| 21 | 0.97 | Au 75% | 2.36 | 1.60 | 1.08 | 1.68 |
| 22 | 0.98 | Au 74% | 1.30 | 2.62 | 1.17 | 1.70 |
| 23 | 1.01 | I 50% | 2.09 | 2.51 | 2.04 | 2.21 |
| 24 | 1.03 | Au 51% | 2.20 | 1.32 | 1.94 | 1.82 |
| 25 | 1.04 | Au 61% | 3.00 | 2.31 | 2.24 | 2.51 |
| 26 | 1.09 | Au 51% | 1.88 | 1.65 | 1.49 | 1.68 |
| 27 | 1.11 | I 54% | 2.21 | 1.62 | 1.99 | 1.94 |
| 28 | 1.14 | Au 82% | 3.65 | 1.08 | −0.22 | 1.50 |
| 29 | 1.15 | Au 87% | 0.73 | 3.13 | 0.37 | 1.41 |
| 30 | 1.17 | Au 86% | 0.88 | 0.55 | 0.00 | 0.48 |
| 31 | 1.19 | Au 71% | 0.96 | 4.33 | 0.58 | 1.96 |
| 32 | 1.20 | Au 51% | 0.76 | 2.47 | 1.14 | 1.46 |
| 33 | 1.22 | Au 92% | 4.03 | 0.68 | −0.41 | 1.43 |
| 34 | 1.24 | Au 94% | 0.89 | 6.33 | −0.27 | 2.32 |
| 35 | 1.29 | Au 72% | 1.52 | 0.33 | 0.27 | 0.70 |
| 36 | 1.29 | Au 79% | 4.18 | 1.57 | 0.33 | 2.03 |
| 37 | 1.32 | Au 69% | 0.38 | 0.37 | 0.32 | 0.36 |
| 38 | 1.33 | Au 72% | 2.18 | 0.71 | 0.13 | 1.01 |
| 39 | 1.33 | Au 83% | 2.18 | 0.71 | 0.13 | 1.01 |
| 40 | 1.37 | Au 82% | 1.47 | 3.83 | 0.02 | 1.77 |
| 41 | 1.38 | Au 73% | 0.45 | 3.52 | 0.25 | 1.41 |
| 42 | 1.40 | Au 75% | −0.12 | 0.23 | 0.03 | 0.04 |
| 43 | 1.41 | Au 76% | 0.19 | 1.27 | −0.03 | 0.48 |
| 44 | 1.43 | Au 65% | 0.04 | 1.81 | 0.13 | 0.66 |
| 45 | 1.45 | Au 70% | 0.77 | 3.13 | 0.40 | 1.43 |
| 46 | 1.50 | Au 82% | 4.07 | 1.82 | −0.65 | 1.74 |
| 47 | 1.51 | I 54% | 1.91 | 2.79 | 0.69 | 1.80 |
| 48 | 1.53 | Au 56% | 1.19 | 4.06 | 0.69 | 1.98 |
| 49 | 1.56 | I 62% | 1.01 | 1.84 | 1.33 | 1.39 |
| 50 | 1.60 | I 54% | 0.65 | 1.69 | 1.24 | 1.20 |
| 51 | 1.64 | I 64% | 1.82 | 1.83 | 1.32 | 1.66 |
| 52 | 1.66 | I 70% | 1.82 | 1.48 | 1.08 | 1.46 |
| 53 | 1.70 | I 80% | 2.67 | 2.26 | 1.16 | 2.03 |
| 54 | 1.71 | I 54% | 2.67 | 2.26 | 1.16 | 2.03 |
| 55 | 1.74 | Au 76% | 6.39 | 1.46 | 0.46 | 2.77 |
| 56 | 1.75 | Au 62% | 4.71 | 2.36 | 0.61 | 2.56 |
| 57 | 1.78 | I 75% | 2.02 | 1.78 | 1.34 | 1.71 |
| 58 | 1.80 | I 63% | 1.78 | 3.73 | 1.17 | 2.23 |
| 59 | 1.80 | I 56% | 2.45 | 3.13 | 1.04 | 2.21 |
| 60 | 1.83 | I 63% | 1.48 | 2.94 | 0.83 | 1.75 |
| 61 | 1.83 | I 61% | 1.92 | 2.72 | 0.59 | 1.74 |
| 62 | 1.86 | Au 57% | 1.20 | 4.47 | 0.61 | 2.09 |
| 63 | 1.87 | Au 86% | 1.06 | 6.48 | 0.10 | 2.55 |
| 64 | 1.89 | I 68% | 1.57 | 2.96 | 1.05 | 1.86 |
| 65 | 1.90 | I 51% | 1.57 | 2.96 | 1.05 | 1.86 |
| 66 | 1.93 | I 50% | 2.16 | 1.95 | 0.90 | 1.67 |
| 67 | 1.94 | I 54% | 2.14 | 1.66 | 0.91 | 1.57 |
| 68 | 1.99 | Au 72% | 2.06 | 3.46 | 0.88 | 2.13 |
| 69 | 2.02 | Au 88% | 5.18 | 1.39 | 0.48 | 2.35 |
| 70 | 2.04 | Au 88% | 6.32 | 1.21 | 0.34 | 2.62 |
| 71 | 2.06 | Au 86% | 6.90 | 1.48 | 0.26 | 2.88 |
| 72 | 2.11 | Au 99% | 8.39 | 1.21 | 0.22 | 3.27 |
| 73 | 2.14 | Au 87% | 3.45 | 2.30 | 1.16 | 2.30 |
| 74 | 2.16 | Au 97% | 1.43 | 7.32 | 0.14 | 2.96 |
| 75 | 2.18 | Au 97% | 1.18 | 7.23 | −0.07 | 2.78 |
| 76 | 2.24 | Au 99% | 0.99 | 7.97 | −0.13 | 2.94 |
| 77 | 2.76 | Cl 86% | 0.50 | 0.71 | 0.66 | 0.62 |
| 78 | 2.82 | Cl 92% | 0.55 | 1.03 | 0.63 | 0.74 |
| 79 | 2.89 | Cl 87% | 0.44 | 0.98 | 0.54 | 0.65 |
| 80 | 2.90 | Cl 90% | 1.03 | 0.69 | 0.69 | 0.80 |
| 81 | 3.25 | I 98% | −0.42 | −1.04 | 1.01 | −0.15 |
| 82 | 3.54 | I 95% | −0.67 | −0.34 | 1.25 | 0.08 |
| 83 | 3.56 | I 97% | −0.05 | −0.64 | 1.01 | 0.11 |
| 84 | 3.68 | I 94% | −0.13 | −0.73 | 0.89 | 0.01 |
| 85 | 3.86 | I 91% | −0.65 | −0.24 | 1.09 | 0.06 |
| 86 | 3.89 | I 92% | −0.32 | −0.45 | 1.01 | 0.08 |
| 87 | 3.93 | I 91% | −0.45 | −0.33 | 0.93 | 0.05 |
| 88 | 3.99 | I 90% | −0.35 | −0.27 | 1.05 | 0.14 |
| 89 | 4.17 | I 88% | −0.33 | −0.31 | 0.84 | 0.07 |
| 90 | 4.35 | I 83% | −0.30 | −0.21 | 0.84 | 0.11 |
| 91 | 4.36 | I 86% | −0.22 | −0.27 | 0.68 | 0.06 |
| 92 | 4.61 | I 88% | −0.18 | −0.03 | 0.67 | 0.15 |
| 93 | 4.66 | I 60% | −1.50 | −0.68 | 0.37 | −0.60 |
| 94 | 4.81 | I 55% | −0.76 | −0.44 | 0.59 | −0.20 |
| 95 | 4.86 | I 54% | −0.48 | −0.56 | 0.56 | −0.16 |
| 96 | 4.92 | I 55% | −0.52 | −0.35 | 0.69 | −0.06 |
| 97 | 5.07 | I 67% | −0.27 | −0.22 | 0.46 | −0.01 |
| 98 | 5.16 | I 71% | −0.02 | −0.25 | 0.55 | 0.09 |
| 99 | 5.19 | I 57% | −0.26 | −0.17 | 0.57 | 0.04 |
| 100 | 5.32 | I 68% | 0.13 | −0.29 | 0.55 | 0.13 |
| 101 | 5.47 | I 55% | −0.13 | 0.08 | 0.60 | 0.18 |
| 102 | 5.50 | I 67% | 0.55 | −0.22 | 0.56 | 0.30 |
| 103 | 5.60 | I 54% | 0.13 | −0.16 | 0.65 | 0.21 |
| 104 | 5.64 | I 52% | −0.10 | 0.05 | 0.63 | 0.19 |
| 105 | 5.82 | I 52% | −0.10 | 0.19 | 0.63 | 0.24 |
| 106 | 5.96 | I 51% | −0.03 | 0.18 | 0.58 | 0.25 |
| 107 | 6.00 | I 52% | 0.20 | 0.01 | 0.65 | 0.29 |
| 108 | 6.00 | I 52% | 0.28 | −0.04 | 0.65 | 0.29 |
| 109 | 6.11 | I 51% | −0.08 | 0.38 | 0.60 | 0.30 |
| 110 | 6.20 | Au 50% | −0.07 | 0.39 | 0.52 | 0.28 |
| 111 | 6.22 | Au 50% | 0.17 | 0.19 | 0.53 | 0.30 |
| 112 | 6.32 | I 51% | 0.24 | 0.23 | 0.58 | 0.35 |
| 113 | 6.90 | Cl 65% | −0.66 | −0.58 | 0.08 | −0.39 |
| 114 | 6.97 | Cl 68% | −0.62 | −0.74 | −0.02 | −0.46 |
| 115 | 7.05 | Cl 71% | −0.65 | −0.60 | 0.41 | −0.28 |
| 116 | 7.16 | Cl 70% | −0.52 | −0.52 | 0.41 | −0.21 |
| 117 | 8.98 | Cl 83% | −0.33 | −0.01 | 0.24 | −0.03 |
| 118 | 9.08 | Cl 83% | 0.00 | −0.25 | 0.42 | 0.06 |
| 119 | 9.08 | Cl 83% | 0.05 | −0.29 | 0.43 | 0.06 |
| 120 | 9.21 | Cl 83% | 0.04 | −0.25 | 0.38 | 0.05 |

Over the whole mesh, with the branches numbered by frequency at each wave vector:

| Branch | Range (THz) | Mean γ | Its standard deviation | Heat capacity at 300 K (k) | Mostly |
| --- | --- | --- | --- | --- | --- |
| 1 | 0.08 to 0.49 | 4.07 | 1.22 | 0.984 | Au 64% |
| 2 | 0.09 to 0.55 | 3.15 | 0.88 | 0.989 | Au 63% |
| 3 | 0.17 to 0.58 | 3.58 | 0.81 | 0.999 | Au 65% |
| 4 | 0.43 to 0.61 | 3.41 | 0.64 | 0.999 | Au 66% |
| 5 | 0.48 to 0.63 | 3.26 | 0.65 | 0.999 | Au 66% |
| 6 | 0.56 to 0.68 | 3.18 | 0.63 | 0.999 | Au 66% |
| 7 | 0.59 to 0.70 | 3.12 | 0.58 | 0.999 | Au 66% |
| 8 | 0.63 to 0.73 | 3.00 | 0.61 | 0.999 | Au 66% |
| 9 | 0.67 to 0.75 | 2.91 | 0.53 | 0.999 | Au 65% |
| 10 | 0.69 to 0.77 | 2.90 | 0.54 | 0.999 | Au 64% |
| 11 | 0.71 to 0.79 | 2.84 | 0.48 | 0.999 | Au 64% |
| 12 | 0.73 to 0.81 | 2.72 | 0.47 | 0.999 | Au 64% |
| 13 | 0.76 to 0.84 | 2.53 | 0.45 | 0.999 | Au 64% |
| 14 | 0.79 to 0.85 | 2.45 | 0.47 | 0.999 | Au 66% |
| 15 | 0.81 to 0.87 | 2.44 | 0.42 | 0.998 | Au 65% |
| 16 | 0.83 to 0.89 | 2.41 | 0.41 | 0.998 | Au 65% |
| 17 | 0.86 to 0.92 | 2.33 | 0.48 | 0.998 | Au 67% |
| 18 | 0.88 to 0.93 | 2.25 | 0.46 | 0.998 | Au 67% |
| 19 | 0.90 to 0.95 | 2.20 | 0.44 | 0.998 | Au 68% |
| 20 | 0.92 to 0.97 | 1.92 | 0.60 | 0.998 | Au 70% |
| 21 | 0.93 to 0.99 | 1.70 | 0.83 | 0.998 | Au 73% |
| 22 | 0.95 to 1.01 | 1.97 | 0.51 | 0.998 | Au 70% |
| 23 | 0.98 to 1.04 | 1.86 | 0.71 | 0.998 | Au 71% |
| 24 | 1.00 to 1.05 | 1.85 | 0.65 | 0.998 | Au 71% |
| 25 | 1.00 to 1.10 | 1.96 | 0.59 | 0.998 | Au 72% |
| 26 | 1.02 to 1.12 | 1.74 | 0.69 | 0.998 | Au 77% |
| 27 | 1.07 to 1.17 | 1.81 | 0.50 | 0.997 | Au 76% |
| 28 | 1.09 to 1.18 | 1.82 | 0.35 | 0.997 | Au 76% |
| 29 | 1.13 to 1.20 | 1.72 | 0.39 | 0.997 | Au 74% |
| 30 | 1.17 to 1.21 | 1.64 | 0.40 | 0.997 | Au 78% |
| 31 | 1.18 to 1.24 | 1.40 | 0.44 | 0.997 | Au 78% |
| 32 | 1.19 to 1.25 | 1.32 | 0.40 | 0.997 | Au 76% |
| 33 | 1.21 to 1.27 | 1.29 | 0.38 | 0.997 | Au 71% |
| 34 | 1.23 to 1.29 | 1.11 | 0.47 | 0.997 | Au 72% |
| 35 | 1.25 to 1.31 | 1.18 | 0.46 | 0.997 | Au 70% |
| 36 | 1.25 to 1.32 | 1.08 | 0.50 | 0.996 | Au 70% |
| 37 | 1.27 to 1.34 | 1.01 | 0.52 | 0.996 | Au 68% |
| 38 | 1.31 to 1.36 | 0.99 | 0.57 | 0.996 | Au 66% |
| 39 | 1.33 to 1.38 | 0.98 | 0.46 | 0.996 | Au 61% |
| 40 | 1.35 to 1.40 | 1.32 | 0.52 | 0.996 | Au 61% |
| 41 | 1.37 to 1.42 | 1.14 | 0.65 | 0.996 | Au 64% |
| 42 | 1.40 to 1.44 | 0.94 | 0.57 | 0.996 | Au 63% |
| 43 | 1.41 to 1.47 | 1.34 | 0.56 | 0.996 | Au 62% |
| 44 | 1.42 to 1.50 | 1.31 | 0.60 | 0.996 | Au 64% |
| 45 | 1.44 to 1.51 | 1.30 | 0.61 | 0.995 | Au 64% |
| 46 | 1.47 to 1.52 | 1.48 | 0.63 | 0.995 | Au 64% |
| 47 | 1.49 to 1.55 | 1.74 | 0.52 | 0.995 | Au 59% |
| 48 | 1.52 to 1.59 | 1.86 | 0.37 | 0.995 | Au 57% |
| 49 | 1.54 to 1.60 | 1.98 | 0.40 | 0.995 | Au 56% |
| 50 | 1.57 to 1.64 | 1.98 | 0.37 | 0.995 | Au 54% |
| 51 | 1.59 to 1.67 | 1.93 | 0.35 | 0.994 | Au 51% |
| 52 | 1.61 to 1.68 | 1.88 | 0.32 | 0.994 | I 52% |
| 53 | 1.64 to 1.69 | 1.83 | 0.34 | 0.994 | I 55% |
| 54 | 1.67 to 1.72 | 1.79 | 0.21 | 0.994 | I 61% |
| 55 | 1.69 to 1.73 | 1.86 | 0.26 | 0.994 | I 61% |
| 56 | 1.71 to 1.77 | 1.85 | 0.28 | 0.994 | I 62% |
| 57 | 1.72 to 1.78 | 1.84 | 0.31 | 0.994 | I 62% |
| 58 | 1.74 to 1.80 | 1.85 | 0.35 | 0.993 | I 60% |
| 59 | 1.75 to 1.82 | 1.88 | 0.27 | 0.993 | I 61% |
| 60 | 1.77 to 1.84 | 1.95 | 0.36 | 0.993 | I 54% |
| 61 | 1.78 to 1.87 | 2.10 | 0.40 | 0.993 | I 51% |
| 62 | 1.82 to 1.89 | 2.19 | 0.42 | 0.993 | Au 54% |
| 63 | 1.83 to 1.90 | 2.20 | 0.40 | 0.993 | Au 53% |
| 64 | 1.85 to 1.92 | 1.99 | 0.35 | 0.992 | I 50% |
| 65 | 1.88 to 1.94 | 2.01 | 0.38 | 0.992 | Au 64% |
| 66 | 1.90 to 1.97 | 2.03 | 0.34 | 0.992 | Au 70% |
| 67 | 1.92 to 1.98 | 2.36 | 0.33 | 0.992 | Au 77% |
| 68 | 1.96 to 2.01 | 2.47 | 0.28 | 0.992 | Au 79% |
| 69 | 1.98 to 2.04 | 2.12 | 0.44 | 0.991 | Au 72% |
| 70 | 2.01 to 2.05 | 1.88 | 0.40 | 0.991 | Au 74% |
| 71 | 2.03 to 2.11 | 2.67 | 0.38 | 0.991 | Au 87% |
| 72 | 2.05 to 2.14 | 2.69 | 0.34 | 0.991 | Au 85% |
| 73 | 2.11 to 2.15 | 2.69 | 0.38 | 0.990 | Au 90% |
| 74 | 2.13 to 2.23 | 2.78 | 0.35 | 0.990 | Au 90% |
| 75 | 2.16 to 2.26 | 2.96 | 0.08 | 0.990 | Au 92% |
| 76 | 2.24 to 2.35 | 2.96 | 0.02 | 0.989 | Au 97% |
| 77 | 2.72 to 2.81 | 0.61 | 0.02 | 0.984 | Cl 88% |
| 78 | 2.82 to 2.89 | 0.63 | 0.04 | 0.983 | Cl 88% |
| 79 | 2.88 to 2.91 | 0.65 | 0.04 | 0.982 | Cl 87% |
| 80 | 2.90 to 2.93 | 0.78 | 0.02 | 0.982 | Cl 89% |
| 81 | 3.26 to 3.43 | −0.08 | 0.04 | 0.977 | I 97% |
| 82 | 3.50 to 3.56 | 0.06 | 0.03 | 0.974 | I 97% |
| 83 | 3.54 to 3.62 | 0.14 | 0.04 | 0.973 | I 96% |
| 84 | 3.59 to 3.73 | 0.05 | 0.03 | 0.972 | I 94% |
| 85 | 3.78 to 3.86 | 0.03 | 0.02 | 0.969 | I 92% |
| 86 | 3.84 to 3.89 | 0.08 | 0.02 | 0.969 | I 90% |
| 87 | 3.88 to 3.97 | 0.10 | 0.02 | 0.968 | I 90% |
| 88 | 3.96 to 4.01 | 0.06 | 0.03 | 0.967 | I 89% |
| 89 | 4.15 to 4.20 | 0.05 | 0.03 | 0.964 | I 87% |
| 90 | 4.33 to 4.35 | 0.07 | 0.02 | 0.961 | I 83% |
| 91 | 4.36 to 4.39 | 0.07 | 0.01 | 0.960 | I 85% |
| 92 | 4.55 to 4.61 | 0.15 | 0.04 | 0.957 | I 89% |
| 93 | 4.65 to 4.67 | −0.59 | 0.02 | 0.955 | I 61% |
| 94 | 4.79 to 4.81 | −0.20 | 0.02 | 0.952 | I 55% |
| 95 | 4.87 to 4.94 | −0.10 | 0.03 | 0.950 | I 58% |
| 96 | 4.92 to 4.95 | −0.06 | 0.01 | 0.950 | I 59% |
| 97 | 4.98 to 5.08 | −0.05 | 0.03 | 0.948 | I 62% |
| 98 | 5.11 to 5.16 | 0.07 | 0.01 | 0.946 | I 71% |
| 99 | 5.19 to 5.27 | 0.07 | 0.02 | 0.943 | I 56% |
| 100 | 5.31 to 5.33 | 0.12 | 0.01 | 0.942 | I 69% |
| 101 | 5.42 to 5.46 | 0.16 | 0.02 | 0.939 | I 56% |
| 102 | 5.47 to 5.51 | 0.26 | 0.01 | 0.938 | I 63% |
| 103 | 5.60 to 5.65 | 0.22 | 0.01 | 0.935 | I 54% |
| 104 | 5.63 to 5.68 | 0.24 | 0.02 | 0.934 | I 55% |
| 105 | 5.81 to 5.83 | 0.22 | 0.01 | 0.931 | I 52% |
| 106 | 5.96 to 5.98 | 0.26 | 0.01 | 0.927 | I 51% |
| 107 | 5.98 to 6.00 | 0.29 | 0.01 | 0.927 | I 52% |
| 108 | 6.00 to 6.04 | 0.31 | 0.01 | 0.926 | I 52% |
| 109 | 6.10 to 6.12 | 0.30 | 0.01 | 0.924 | I 51% |
| 110 | 6.19 to 6.21 | 0.28 | 0.01 | 0.922 | Au 50% |
| 111 | 6.22 to 6.27 | 0.30 | 0.01 | 0.921 | Au 50% |
| 112 | 6.27 to 6.32 | 0.35 | 0.01 | 0.920 | I 51% |
| 113 | 6.91 to 6.93 | −0.38 | 0.00 | 0.904 | Cl 66% |
| 114 | 6.97 to 6.99 | −0.47 | 0.00 | 0.902 | Cl 69% |
| 115 | 7.05 to 7.09 | −0.27 | 0.01 | 0.900 | Cl 70% |
| 116 | 7.15 to 7.16 | −0.22 | 0.01 | 0.898 | Cl 71% |
| 117 | 8.98 to 9.00 | −0.03 | 0.00 | 0.844 | Cl 83% |
| 118 | 9.07 to 9.08 | 0.06 | 0.00 | 0.842 | Cl 83% |
| 119 | 9.08 to 9.10 | 0.05 | 0.00 | 0.841 | Cl 83% |
| 120 | 9.20 to 9.23 | 0.05 | 0.00 | 0.837 | Cl 83% |

#### Expansion to first order

Warming at a fixed cell builds up a thermal pressure, positive in compression, whose slope with temperature is Σ c·γᵢ/V over the modes, where c is a mode's heat capacity. Letting the cell yield turns that into α = S·Σ c·γ/V. At 300 K, Cv = 2.9220 k per atom and V = 30.138 Å³ per atom, so Cv/V = 1.3386 MPa/K.

| Direction | γ, weighted by heat capacity | Thermal pressure's slope (MPa/K) | α (10⁻⁶/K) |
| --- | --- | --- | --- |
| xx | 1.561 | 2.089 | 71.85 |
| yy | 1.680 | 2.249 | 72.70 |
| zz | 0.922 | 1.234 | −26.07 |
| yz | 0.000 | 0.000 | 0.36 |
| xz | 0.014 | 0.018 | 1.48 |
| xy | 0.015 | 0.020 | −5.11 |

The first three add up to a volume coefficient of 118.5×10⁻⁶/K, and the shears are engineering strains. The tensor's principal values are −26.1, 69.7, 74.9×10⁻⁶/K. Zero-point motion alone swells the static cell by 0.39% in volume. The heat capacity at constant pressure adds T·V·α·C·α, which is 0.1843 k per atom at 300 K.

| T (K) | γ = αBV/Cv | α along a (10⁻⁶/K) | along b | along c | α volume | Volume over the static one (%) | Cp (J/(K mol of atoms)) |
| --- | --- | --- | --- | --- | --- | --- | --- |
| 30 | 2.063 | 53.07 | 56.09 | −19.96 | 81.32 | 0.509 | 11.305 |
| 40 | 1.956 | 62.80 | 65.00 | −24.30 | 94.20 | 0.597 | 13.862 |
| 50 | 1.859 | 67.83 | 69.38 | −25.59 | 101.69 | 0.695 | 15.794 |
| 75 | 1.676 | 72.25 | 72.74 | −24.29 | 110.49 | 0.962 | 19.138 |
| 100 | 1.569 | 73.13 | 73.06 | −22.11 | 114.03 | 1.244 | 21.203 |
| 125 | 1.505 | 73.23 | 72.86 | −20.43 | 115.77 | 1.531 | 22.537 |
| 150 | 1.466 | 73.15 | 72.61 | −19.26 | 116.75 | 1.822 | 23.445 |
| 200 | 1.423 | 72.95 | 72.23 | −17.86 | 117.75 | 2.408 | 24.592 |
| 250 | 1.401 | 72.80 | 72.00 | −17.11 | 118.22 | 2.999 | 25.307 |
| 300 | 1.389 | 72.71 | 71.86 | −16.68 | 118.48 | 3.590 | 25.827 |
| 350 | 1.382 | 72.65 | 71.77 | −16.40 | 118.64 | 4.183 | 26.248 |
| 400 | 1.377 | 72.60 | 71.71 | −16.22 | 118.74 | 4.777 | 26.612 |

Under 30 K the mesh is too coarse for the few modes that count. By 450 K the strain from warming has passed 1.7% in the mean or 3% in one direction, and a theory of first order gives no value.

#### The quasi-harmonic approximation over volume

At each of these volumes the cell's shape and the atoms were relaxed in the static potential, and the phonons were calculated again. Energies are in meV per atom, the static one being measured from the static minimum.

| Change (%) | Volume (Å³/atom) | Static energy | Static pressure (GPa) | Lowest mode (THz) | Mean (THz) | Phonons' free energy at 0 K | 300 K | 600 K | 900 K | In the fit |
| --- | --- | --- | --- | --- | --- | --- | --- | --- | --- | --- |
| −3.5 | 29.084 | 2.05 | 0.664 | 0.09 | 2.875 | 17.83 | −80.62 | −270.34 | −500.29 | yes |
| −2.0 | 29.536 | 0.63 | 0.350 | 0.09 | 2.841 | 17.62 | −82.28 | −273.63 | −505.20 | yes |
| −1.0 | 29.837 | 0.15 | 0.166 | 0.08 | 2.820 | 17.49 | −83.37 | −275.81 | −508.47 | yes |
| 0.0 | 30.138 | 0.00 | 0.000 | 0.08 | 2.801 | 17.38 | −84.45 | −277.95 | −511.67 | yes |
| 1.0 | 30.440 | 0.14 | −0.149 | 0.08 | 2.783 | 17.27 | −85.47 | −279.98 | −514.72 | yes |
| 2.0 | 30.741 | 0.55 | −0.282 | 0.07 | 2.766 | 17.16 | −86.48 | −281.98 | −517.71 | yes |
| 3.5 | 31.193 | 1.60 | −0.454 | 0.07 | 2.743 | 17.02 | −87.96 | −284.94 | −522.15 | yes |
| 5.0 | 31.645 | 3.09 | −0.599 | 0.07 | 2.723 | 16.89 | −89.38 | −287.77 | −526.39 | yes |
| 7.0 | 32.248 | 5.64 | −0.752 | 0.06 | 2.698 | 16.74 | −91.18 | −291.36 | −531.78 | yes |
| 9.5 | 33.002 | 9.52 | −0.888 | 0.05 | 2.675 | 16.60 | −93.07 | −295.13 | −537.43 | yes |

The static energy is fitted by a third-order Birch–Murnaghan curve, which gives the calculated pressures within 0.01 GPa, and the phonons' free energy by a parabola, which misses it at 300 K by at most 0.080 meV per atom. Their sum F is least at the equilibrium volume. There B = V·∂²F/∂V², α = (∂s/∂V)/B with s the entropy, and Cp = Cv + T·V·B·α².

| T (K) | Volume (Å³/atom) | B (GPa) | α volume (10⁻⁶/K) | The same to first order | Cp (J/(K mol of atoms)) |
| --- | --- | --- | --- | --- | --- |
| 0 | 30.2571 | 15.5 | 0.0 | 0.0 | 0.000 |
| 50 | 30.3511 | 15.1 | 103.8 | 101.7 | 15.787 |
| 75 | 30.4343 | 14.7 | 114.1 | 110.5 | 19.082 |
| 100 | 30.5235 | 14.4 | 119.2 | 114.0 | 21.114 |
| 125 | 30.6156 | 14.1 | 122.4 | 115.8 | 22.420 |
| 150 | 30.7106 | 13.8 | 125.0 | 116.8 | 23.304 |
| 200 | 30.9065 | 13.2 | 129.2 | 117.8 | 24.409 |
| 250 | 31.1102 | 12.6 | 133.0 | 118.2 | 25.088 |
| 300 | 31.3198 | 12.0 | 136.7 | 118.5 | 25.576 |
| 350 | 31.5382 | 11.5 | 140.3 | 118.6 | 25.968 |
| 400 | 31.7625 | 10.9 | 143.9 | 118.7 | 26.306 |
| 450 | 31.9947 | 10.4 | 147.5 | none | 26.611 |
| 500 | 32.2347 | 9.9 | 151.0 | none | 26.892 |
| 600 | 32.7362 | 8.9 | 157.6 | none | 27.401 |

By 700 K the least free energy has left the volumes in the fit, and no value is given.

#### Error bars

The first-order calculation was repeated with a supercell of 600 atoms, a mesh of 6×6×4 and strains of ±1.0%. Its lowest mode is 0.12 THz. At 300 K the two runs give the following.

| Run | α along a (10⁻⁶/K) | along b | along c | α volume | γ = αBV/Cv | Static B (GPa) | Cp (J/(K mol of atoms)) | Entropy (J/(K mol of atoms)) |
| --- | --- | --- | --- | --- | --- | --- | --- | --- |
| Main | 72.71 | 71.86 | −16.68 | 118.48 | 1.39 | 15.69 | 25.83 | 52.76 |
| Repeated | 74.44 | 72.34 | −17.93 | 119.23 | 1.40 | 15.74 | 25.87 | 52.79 |

The fit over volume was repeated without an outer volume.

| Fit | B (GPa) | α volume (10⁻⁶/K) |
| --- | --- | --- |
| All volumes | 12.05 | 136.66 |
| Without the smallest | 12.15 | 135.71 |
| Without the largest | 11.64 | 143.83 |

The potential was tested against r²SCAN+rVV10 in a cell of 40 atoms of ordering F1-58, at rest and with every atom moved at random by about 0.06 Å along each axis, one way and then the opposite way. The part of the forces that changes sign is harmonic, and the part that keeps its sign is anharmonic.

| Part | DFT's rms force (eV/Å) | The potential's over DFT's, by least squares | Rms miss |
| --- | --- | --- | --- |
| Harmonic | 0.5613 | 1.00 | 2% |
| Anharmonic | 0.1352 | 1.03 | 4% |

Scaling each set of constants to match DFT gives a further row. The expansion goes as the cubic constants over the square of the harmonic ones, γ as their plain ratio, B as the harmonic ones, and the entropy as −1.5R times their logarithm.

| Value | Source | Arithmetic | Change |
| --- | --- | --- | --- |
| Volume expansion, first order (10⁻⁶/K) | supercell, mesh and strain | 119.23 − 118.48 | 0.75 |
| Volume expansion, first order (10⁻⁶/K) | the two theories | 136.66 − 118.48 | 18.18 |
| Volume expansion, first order (10⁻⁶/K) | the overall force ratio to DFT | 118.48 × (1.00²/1.03 − 1) | −3.45 |
| Volume expansion, quasi-harmonic over volume (10⁻⁶/K) | the two theories | 118.48 − 136.66 | −18.18 |
| Volume expansion, quasi-harmonic over volume (10⁻⁶/K) | the fit's range | 143.83 − 136.66 | 7.17 |
| Volume expansion, quasi-harmonic over volume (10⁻⁶/K) | the overall force ratio to DFT | 136.66 × (1.00²/1.03 − 1) | −3.98 |
| Grüneisen parameter, αBV/Cv | supercell, mesh and strain | 1.40 − 1.39 | 0.01 |
| Grüneisen parameter, αBV/Cv | the two theories | 18.18 × 0.0117, which is BV/Cv in 10⁶ K | 0.21 |
| Grüneisen parameter, αBV/Cv | the overall force ratio to DFT | 1.39 × (1.00/1.03 − 1) | −0.04 |
| Cp (J/(K mol of atoms)) | supercell, mesh and strain | 25.87 − 25.83 | 0.04 |
| Cp (J/(K mol of atoms)) | the expansion's bar | 2 × 18.52/170.64 × 1.53, which is Cp − Cv; 170.64 is the sum of the principal expansions without their signs | 0.33 |
| Vibrational entropy (J/(K mol of atoms)) | supercell, mesh and strain | 52.79 − 52.76 | 0.03 |
| Vibrational entropy (J/(K mol of atoms)) | the overall force ratio to DFT | 1.5R × ln 1.00 | 0.00 |
| Static bulk modulus (GPa) | supercell, mesh and strain | 15.74 − 15.69 | 0.05 |
| Static bulk modulus (GPa) | the overall force ratio to DFT | 15.69 × (1/1.00 − 1) | 0.00 |
| Bulk modulus, quasi-harmonic over volume (GPa) | the fit's range | 11.64 − 12.05 | −0.41 |
| Bulk modulus, quasi-harmonic over volume (GPa) | the overall force ratio to DFT | 12.05 × (1/1.00 − 1) | 0.00 |

A value's bar is the root of the sum of the squares of its changes, and at least one in the last place that is printed.

### Ordering F1-128

The ordering (P1, 40 atoms) was taken from DFT and relaxed again in the learned potential, since phonons need a structure at rest in the forces that are used. Its volume went from 31.103 to 30.193 Å³ per atom, a change of −2.9%, and the furthest that an atom moved within the cell was 0.056 Å. The conventional cell is then a = 9.504, b = 9.514 and c = 14.042 Å, with α = 106.0°, β = 97.9° and γ = 90.2°.

The force constants come from moving each of the 40 atoms of the primitive cell by ±0.02 Å along three axes, in a supercell of 1480 atoms whose shortest repeat is 38.3 Å. On a mesh of 8×8×6 wave vectors, which avoids Γ, the frequencies reach 9.16 THz and average 2.80 THz. The lowest is 0.09 THz, so none is imaginary.

The mesh's modes are spread as follows, per atom of the crystal. Each mode is divided among the elements by their shares of its kinetic energy.

| Frequency (THz) | All | Au | I | Cl |
| --- | --- | --- | --- | --- |
| 0.00 to 0.31 | 0.0151 | 0.0096 | 0.0051 | 0.0004 |
| 0.31 to 0.61 | 0.1215 | 0.0796 | 0.0379 | 0.0039 |
| 0.61 to 0.92 | 0.3113 | 0.2030 | 0.1005 | 0.0079 |
| 0.92 to 1.22 | 0.3227 | 0.2324 | 0.0861 | 0.0042 |
| 1.22 to 1.53 | 0.4033 | 0.2702 | 0.1268 | 0.0063 |
| 1.53 to 1.83 | 0.3600 | 0.1606 | 0.1961 | 0.0033 |
| 1.83 to 2.14 | 0.2576 | 0.1788 | 0.0757 | 0.0031 |
| 2.14 to 2.44 | 0.1086 | 0.1011 | 0.0069 | 0.0006 |
| 2.44 to 2.75 | 0.0134 | 0.0011 | 0.0006 | 0.0117 |
| 2.75 to 3.05 | 0.0866 | 0.0049 | 0.0054 | 0.0763 |
| 3.36 to 3.66 | 0.0914 | 0.0029 | 0.0878 | 0.0007 |
| 3.66 to 3.97 | 0.0848 | 0.0062 | 0.0773 | 0.0013 |
| 3.97 to 4.27 | 0.0685 | 0.0083 | 0.0591 | 0.0011 |
| 4.27 to 4.58 | 0.0553 | 0.0078 | 0.0462 | 0.0013 |
| 4.58 to 4.89 | 0.0500 | 0.0145 | 0.0295 | 0.0060 |
| 4.89 to 5.19 | 0.1000 | 0.0293 | 0.0634 | 0.0073 |
| 5.19 to 5.50 | 0.1000 | 0.0312 | 0.0606 | 0.0082 |
| 5.50 to 5.80 | 0.0500 | 0.0213 | 0.0272 | 0.0015 |
| 5.80 to 6.11 | 0.1000 | 0.0450 | 0.0519 | 0.0031 |
| 6.11 to 6.41 | 0.1000 | 0.0489 | 0.0503 | 0.0008 |
| 6.72 to 7.02 | 0.0750 | 0.0205 | 0.0044 | 0.0501 |
| 7.02 to 7.33 | 0.0250 | 0.0062 | 0.0009 | 0.0178 |
| 8.85 to 9.16 | 0.1000 | 0.0165 | 0.0005 | 0.0830 |

#### Heat capacity and entropy

With x = hν/kT, a mode adds k·x²eˣ/(eˣ − 1)² to the heat capacity, k[x/(eˣ − 1) − ln(1 − e⁻ˣ)] to the entropy, and hν/2 + kT ln(1 − e⁻ˣ) to the free energy. These are averaged over the mesh, and given per atom. The mean square frequency is 12.66 THz², which corresponds to a Debye temperature of (h/k)·√(5⟨ν²⟩/3) = 220 K.

| T (K) | Free energy (meV) | Energy (meV) | Entropy (k) | Cv (k) | Cv (J/(g K)) |
| --- | --- | --- | --- | --- | --- |
| 0 | 17.37 | 17.37 | 0.0000 | 0.0000 | 0.0000 |
| 30 | 16.45 | 18.95 | 0.9662 | 1.3486 | 0.0734 |
| 40 | 15.43 | 20.24 | 1.3977 | 1.6487 | 0.0897 |
| 50 | 14.05 | 21.77 | 1.7908 | 1.8738 | 0.1020 |
| 75 | 9.25 | 26.25 | 2.6301 | 2.2588 | 0.1229 |
| 100 | 2.83 | 31.39 | 3.3145 | 2.4909 | 0.1355 |
| 125 | −4.95 | 36.92 | 3.8870 | 2.6354 | 0.1434 |
| 150 | −13.86 | 42.71 | 4.3764 | 2.7288 | 0.1485 |
| 200 | −34.51 | 54.72 | 5.1778 | 2.8355 | 0.1543 |
| 250 | −58.25 | 67.07 | 5.8171 | 2.8906 | 0.1573 |
| 300 | −84.49 | 79.60 | 6.3471 | 2.9222 | 0.1590 |
| 350 | −112.83 | 92.24 | 6.7992 | 2.9420 | 0.1601 |
| 400 | −142.99 | 104.94 | 7.1929 | 2.9550 | 0.1608 |
| 450 | −174.75 | 117.69 | 7.5415 | 2.9641 | 0.1613 |
| 500 | −207.93 | 130.48 | 7.8542 | 2.9707 | 0.1617 |
| 600 | −278.02 | 156.12 | 8.3967 | 2.9793 | 0.1621 |
| 700 | −352.41 | 181.82 | 8.8564 | 2.9846 | 0.1624 |
| 800 | −430.48 | 207.55 | 9.2551 | 2.9880 | 0.1626 |
| 900 | −511.78 | 233.31 | 9.6072 | 2.9904 | 0.1627 |
| 1000 | −595.95 | 259.09 | 9.9224 | 2.9921 | 0.1628 |

#### Stiffness

The cell was strained by ±0.6% in each of the six Voigt directions, with shears as engineering strains, and its atoms were relaxed each time. x, y and z are the Cartesian axes in which the conventional cell's unit vectors are a = (−0.001, 1.000, 0.002), b = (1.000, −0.002, 0.002), c = (−0.274, −0.136, −0.952). Stresses are in GPa, and positive in tension.

| Strain | xx | yy | zz | yz | xz | xy | Energy (meV/atom) | Largest shift (Å) |
| --- | --- | --- | --- | --- | --- | --- | --- | --- |
| +xx | 0.132 | 0.064 | 0.073 | 0.000 | 0.000 | 0.001 | 0.077 | 0.010 |
| −xx | −0.145 | −0.067 | −0.077 | 0.000 | 0.000 | 0.001 | 0.082 | 0.010 |
| +yy | 0.064 | 0.136 | 0.072 | 0.001 | −0.002 | 0.000 | 0.078 | 0.016 |
| −yy | −0.067 | −0.146 | −0.077 | −0.001 | 0.002 | −0.001 | 0.082 | 0.015 |
| +zz | 0.071 | 0.071 | 0.131 | 0.000 | −0.002 | 0.000 | 0.076 | 0.021 |
| −zz | −0.078 | −0.078 | −0.142 | 0.000 | 0.002 | 0.000 | 0.080 | 0.021 |
| +yz | 0.000 | 0.000 | −0.001 | 0.050 | 0.001 | 0.001 | 0.029 | 0.016 |
| −yz | −0.001 | −0.002 | −0.001 | −0.050 | −0.001 | −0.002 | 0.029 | 0.017 |
| +xz | −0.001 | −0.002 | −0.003 | 0.001 | 0.048 | 0.001 | 0.028 | 0.015 |
| −xz | −0.001 | 0.001 | 0.001 | −0.001 | −0.047 | 0.000 | 0.028 | 0.015 |
| +xy | 0.000 | 0.000 | 0.000 | 0.002 | 0.000 | 0.037 | 0.021 | 0.005 |
| −xy | −0.001 | −0.001 | 0.000 | −0.002 | 0.000 | −0.036 | 0.021 | 0.005 |

Each column of the stiffness is the difference between two such stresses over 0.012. So C₁₁ = (0.132 − (−0.145))/0.012 = 23.1 GPa. Making the matrix symmetric and giving it the relaxed structure's symmetry changes no entry by more than 0.1 GPa.

| C (GPa) | xx | yy | zz | yz | xz | xy |
| --- | --- | --- | --- | --- | --- | --- |
| xx | 23.1 | 10.9 | 12.5 | 0.0 | 0.0 | 0.0 |
| yy | 10.9 | 23.4 | 12.4 | 0.2 | −0.3 | 0.1 |
| zz | 12.5 | 12.4 | 22.7 | 0.1 | −0.4 | 0.0 |
| yz | 0.0 | 0.2 | 0.1 | 8.3 | 0.1 | 0.3 |
| xz | 0.0 | −0.3 | −0.4 | 0.1 | 7.9 | 0.0 |
| xy | 0.0 | 0.1 | 0.0 | 0.3 | 0.0 | 6.1 |

Its least eigenvalue is 6.1 GPa, so it resists every strain. Its inverse is the compliance S, and one over the sum of S's upper left nine entries is the static bulk modulus under even pressure, 15.6 GPa.

#### Grüneisen parameters

The force constants were calculated again in each of the twelve strained cells. A mode with eigenvector e and angular frequency ω then has γᵢ = −⟨e|∂D/∂εᵢ|e⟩/(2ω²) = −∂ln ω/∂εᵢ, where D is the dynamical matrix, and its volume parameter is the mean of γ along x, y and z. The optical modes at Γ are these. Modes within 0.005 THz share their mean. No separate long-range electric term is added to the phonons, so the splitting of longitudinal from transverse optical modes is missing at Γ and rough near it.

| Mode | THz | Mostly | γ xx | γ yy | γ zz | γ volume |
| --- | --- | --- | --- | --- | --- | --- |
| 4 | 0.55 | Au 77% | 1.35 | 3.86 | 5.84 | 3.68 |
| 5 | 0.57 | Au 79% | 3.47 | 1.18 | 5.77 | 3.47 |
| 6 | 0.65 | Au 67% | 3.67 | 4.42 | 3.14 | 3.74 |
| 7 | 0.68 | Au 71% | 3.92 | 3.71 | 5.04 | 4.22 |
| 8 | 0.73 | Au 60% | 2.62 | 2.81 | 1.91 | 2.45 |
| 9 | 0.74 | Au 62% | 3.24 | 1.83 | 1.78 | 2.28 |
| 10 | 0.76 | Au 65% | 5.17 | 2.33 | 1.77 | 3.09 |
| 11 | 0.77 | Au 60% | 3.74 | 2.23 | 1.78 | 2.58 |
| 12 | 0.79 | Au 62% | 3.35 | 2.13 | 1.45 | 2.31 |
| 13 | 0.81 | Au 64% | 3.25 | 2.74 | 1.64 | 2.54 |
| 14 | 0.83 | Au 62% | 4.91 | 3.40 | 1.35 | 3.22 |
| 15 | 0.85 | Au 58% | 3.69 | 2.58 | 1.11 | 2.46 |
| 16 | 0.88 | Au 62% | 3.55 | 2.53 | 1.40 | 2.49 |
| 17 | 0.91 | Au 55% | 2.13 | 3.04 | 1.19 | 2.12 |
| 18 | 0.93 | Au 70% | 2.78 | 2.02 | 1.09 | 1.96 |
| 19 | 0.95 | Au 80% | 2.18 | 1.92 | 0.78 | 1.62 |
| 20 | 0.96 | Au 73% | 2.04 | 1.99 | 1.31 | 1.78 |
| 21 | 0.97 | Au 76% | 2.31 | 2.09 | 1.48 | 1.96 |
| 22 | 0.98 | Au 63% | 2.19 | 2.25 | 1.72 | 2.05 |
| 23 | 0.99 | Au 68% | 2.02 | 2.41 | 1.74 | 2.06 |
| 24 | 1.04 | Au 53% | 2.29 | 1.76 | 1.55 | 1.87 |
| 25 | 1.08 | I 59% | 2.52 | 1.50 | 2.40 | 2.14 |
| 26 | 1.09 | Au 53% | 1.42 | 2.03 | 2.59 | 2.01 |
| 27 | 1.11 | Au 58% | 2.53 | 1.57 | 1.60 | 1.90 |
| 28 | 1.14 | Au 66% | 2.70 | 1.44 | 0.87 | 1.67 |
| 29 | 1.15 | I 56% | 2.34 | 0.85 | 1.65 | 1.62 |
| 30 | 1.17 | Au 80% | 1.44 | 0.99 | 0.09 | 0.84 |
| 31 | 1.17 | Au 91% | 1.44 | 0.99 | 0.09 | 0.84 |
| 32 | 1.20 | Au 94% | 4.92 | 0.55 | −0.09 | 1.80 |
| 33 | 1.28 | Au 76% | 3.60 | 2.27 | 0.22 | 2.03 |
| 34 | 1.29 | Au 85% | 1.26 | 3.06 | 0.03 | 1.45 |
| 35 | 1.29 | Au 79% | 1.26 | 3.06 | 0.03 | 1.45 |
| 36 | 1.30 | Au 73% | 0.71 | 1.57 | −0.05 | 0.74 |
| 37 | 1.30 | Au 86% | 0.71 | 1.57 | −0.05 | 0.74 |
| 38 | 1.33 | Au 71% | 1.77 | 0.75 | 0.40 | 0.97 |
| 39 | 1.35 | Au 80% | 2.20 | 1.64 | −0.05 | 1.26 |
| 40 | 1.36 | Au 80% | 1.52 | 3.27 | 0.00 | 1.60 |
| 41 | 1.38 | Au 81% | 2.13 | 0.71 | 0.08 | 0.97 |
| 42 | 1.39 | Au 83% | 2.06 | 1.08 | 0.11 | 1.08 |
| 43 | 1.39 | Au 93% | 2.69 | 2.88 | −0.28 | 1.76 |
| 44 | 1.43 | Au 66% | 0.16 | −0.13 | −0.01 | 0.01 |
| 45 | 1.45 | Au 62% | 0.12 | 0.28 | 0.15 | 0.18 |
| 46 | 1.48 | Au 77% | 0.93 | 4.57 | 0.02 | 1.84 |
| 47 | 1.53 | Au 49% | 1.23 | 2.04 | 0.72 | 1.33 |
| 48 | 1.56 | I 55% | 1.54 | 2.15 | 0.97 | 1.55 |
| 49 | 1.56 | I 58% | 1.54 | 2.15 | 0.97 | 1.55 |
| 50 | 1.58 | I 60% | 1.80 | 1.90 | 1.15 | 1.61 |
| 51 | 1.65 | I 69% | 2.01 | 1.55 | 1.53 | 1.70 |
| 52 | 1.65 | I 56% | 2.36 | 2.46 | 0.78 | 1.87 |
| 53 | 1.69 | I 70% | 2.14 | 2.29 | 1.25 | 1.89 |
| 54 | 1.71 | I 69% | 2.35 | 1.57 | 1.02 | 1.65 |
| 55 | 1.73 | I 71% | 2.59 | 1.77 | 0.86 | 1.74 |
| 56 | 1.76 | I 67% | 2.07 | 3.27 | 1.29 | 2.21 |
| 57 | 1.79 | Au 69% | 5.37 | 2.05 | 0.66 | 2.70 |
| 58 | 1.81 | Au 56% | 3.21 | 2.83 | 0.75 | 2.26 |
| 59 | 1.82 | I 52% | 3.06 | 3.13 | 0.91 | 2.37 |
| 60 | 1.82 | Au 54% | 3.06 | 3.13 | 0.91 | 2.37 |
| 61 | 1.83 | Au 61% | 3.81 | 2.32 | 0.50 | 2.21 |
| 62 | 1.84 | Au 50% | 1.66 | 4.39 | 0.97 | 2.34 |
| 63 | 1.85 | I 60% | 1.20 | 3.00 | 0.61 | 1.60 |
| 64 | 1.87 | I 65% | 1.18 | 2.74 | 0.71 | 1.54 |
| 65 | 1.88 | I 57% | 1.00 | 3.04 | 0.63 | 1.56 |
| 66 | 1.91 | I 77% | 1.86 | 1.52 | 0.97 | 1.45 |
| 67 | 1.99 | Au 73% | 1.25 | 3.44 | 0.59 | 1.76 |
| 68 | 2.02 | Au 85% | 3.56 | 1.50 | 1.34 | 2.13 |
| 69 | 2.09 | Au 88% | 3.74 | 2.55 | 0.47 | 2.25 |
| 70 | 2.11 | Au 94% | 7.71 | 1.39 | 0.12 | 3.07 |
| 71 | 2.11 | Au 91% | 5.35 | 2.11 | 0.23 | 2.56 |
| 72 | 2.12 | Au 96% | 1.38 | 7.62 | 0.05 | 3.02 |
| 73 | 2.15 | Au 98% | 8.11 | 1.34 | 0.14 | 3.19 |
| 74 | 2.16 | Au 94% | 1.80 | 5.96 | 0.36 | 2.71 |
| 75 | 2.19 | Au 98% | 1.45 | 7.18 | 0.06 | 2.90 |
| 76 | 2.20 | Au 90% | 2.53 | 3.98 | 0.79 | 2.44 |
| 77 | 2.75 | Cl 86% | 0.71 | 0.29 | 0.27 | 0.42 |
| 78 | 2.86 | Cl 89% | 0.57 | 0.78 | 0.39 | 0.58 |
| 79 | 2.87 | Cl 90% | 1.13 | 0.53 | 0.99 | 0.88 |
| 80 | 2.90 | Cl 89% | 0.62 | 0.98 | 0.34 | 0.65 |
| 81 | 3.36 | I 97% | −0.36 | −0.89 | 1.22 | −0.01 |
| 82 | 3.41 | I 97% | −0.83 | −0.43 | 1.26 | 0.00 |
| 83 | 3.62 | I 95% | 0.02 | −0.71 | 1.03 | 0.11 |
| 84 | 3.70 | I 94% | −0.81 | −0.09 | 0.95 | 0.02 |
| 85 | 3.78 | I 91% | −0.79 | −0.41 | 1.07 | −0.04 |
| 86 | 3.83 | I 91% | −0.06 | −0.58 | 1.09 | 0.15 |
| 87 | 3.96 | I 92% | −0.51 | −0.23 | 0.99 | 0.08 |
| 88 | 4.00 | I 88% | −0.15 | −0.21 | 0.97 | 0.21 |
| 89 | 4.19 | I 88% | −0.33 | −0.21 | 0.94 | 0.13 |
| 90 | 4.24 | I 85% | −0.18 | −0.25 | 0.91 | 0.16 |
| 91 | 4.51 | I 86% | −0.16 | −0.14 | 0.73 | 0.14 |
| 92 | 4.53 | I 81% | −0.22 | −0.17 | 0.72 | 0.11 |
| 93 | 4.68 | I 62% | −0.87 | −1.60 | 0.30 | −0.72 |
| 94 | 4.75 | I 54% | −0.90 | −0.51 | 0.49 | −0.31 |
| 95 | 4.90 | I 56% | −0.34 | −0.48 | 0.64 | −0.06 |
| 96 | 4.96 | I 54% | −0.55 | −0.33 | 0.63 | −0.08 |
| 97 | 4.99 | I 69% | −0.26 | −0.34 | 0.38 | −0.07 |
| 98 | 5.10 | I 74% | −0.06 | −0.12 | 0.63 | 0.15 |
| 99 | 5.30 | I 69% | 0.04 | −0.21 | 0.37 | 0.07 |
| 100 | 5.33 | I 56% | −0.25 | −0.06 | 0.68 | 0.12 |
| 101 | 5.39 | I 55% | 0.09 | −0.24 | 0.69 | 0.18 |
| 102 | 5.44 | I 65% | −0.29 | 0.54 | 0.45 | 0.23 |
| 103 | 5.62 | I 54% | −0.08 | 0.09 | 0.64 | 0.21 |
| 104 | 5.70 | I 54% | 0.15 | −0.07 | 0.67 | 0.25 |
| 105 | 5.85 | I 51% | −0.05 | 0.12 | 0.72 | 0.26 |
| 106 | 5.89 | I 51% | 0.22 | −0.25 | 0.59 | 0.18 |
| 107 | 5.93 | I 52% | 0.32 | −0.13 | 0.65 | 0.28 |
| 108 | 6.05 | I 52% | −0.01 | 0.34 | 0.67 | 0.33 |
| 109 | 6.12 | I 51% | 0.34 | −0.02 | 0.66 | 0.33 |
| 110 | 6.18 | I 50% | −0.01 | 0.40 | 0.65 | 0.35 |
| 111 | 6.23 | Au 51% | 0.19 | 0.18 | 0.54 | 0.30 |
| 112 | 6.34 | I 51% | 0.23 | 0.26 | 0.62 | 0.37 |
| 113 | 6.82 | Cl 64% | −0.61 | −0.61 | 0.00 | −0.40 |
| 114 | 6.96 | Cl 69% | −0.66 | −0.73 | 0.09 | −0.43 |
| 115 | 6.99 | Cl 68% | −0.61 | −0.66 | 0.01 | −0.42 |
| 116 | 7.14 | Cl 71% | −0.64 | −0.59 | 0.28 | −0.32 |
| 117 | 8.99 | Cl 83% | −0.04 | −0.30 | 0.29 | −0.02 |
| 118 | 9.06 | Cl 83% | −0.27 | −0.12 | 0.25 | −0.05 |
| 119 | 9.07 | Cl 83% | −0.17 | −0.20 | 0.27 | −0.03 |
| 120 | 9.15 | Cl 83% | −0.26 | −0.04 | 0.31 | 0.00 |

Over the whole mesh, with the branches numbered by frequency at each wave vector:

| Branch | Range (THz) | Mean γ | Its standard deviation | Heat capacity at 300 K (k) | Mostly |
| --- | --- | --- | --- | --- | --- |
| 1 | 0.09 to 0.48 | 4.14 | 1.22 | 0.984 | Au 64% |
| 2 | 0.09 to 0.54 | 3.10 | 0.89 | 0.989 | Au 64% |
| 3 | 0.17 to 0.57 | 3.67 | 0.79 | 1.000 | Au 65% |
| 4 | 0.43 to 0.59 | 3.56 | 0.60 | 0.999 | Au 67% |
| 5 | 0.47 to 0.61 | 3.36 | 0.66 | 0.999 | Au 67% |
| 6 | 0.56 to 0.66 | 3.32 | 0.65 | 0.999 | Au 66% |
| 7 | 0.60 to 0.68 | 3.11 | 0.55 | 0.999 | Au 65% |
| 8 | 0.63 to 0.72 | 2.95 | 0.51 | 0.999 | Au 66% |
| 9 | 0.66 to 0.74 | 2.70 | 0.57 | 0.999 | Au 65% |
| 10 | 0.69 to 0.76 | 2.64 | 0.48 | 0.999 | Au 64% |
| 11 | 0.71 to 0.79 | 2.67 | 0.50 | 0.999 | Au 64% |
| 12 | 0.73 to 0.81 | 2.55 | 0.40 | 0.999 | Au 63% |
| 13 | 0.76 to 0.83 | 2.55 | 0.41 | 0.999 | Au 64% |
| 14 | 0.78 to 0.85 | 2.39 | 0.45 | 0.999 | Au 65% |
| 15 | 0.81 to 0.87 | 2.33 | 0.50 | 0.998 | Au 65% |
| 16 | 0.83 to 0.90 | 2.26 | 0.48 | 0.998 | Au 66% |
| 17 | 0.85 to 0.92 | 2.17 | 0.43 | 0.998 | Au 67% |
| 18 | 0.88 to 0.93 | 2.12 | 0.51 | 0.998 | Au 68% |
| 19 | 0.89 to 0.95 | 2.08 | 0.55 | 0.998 | Au 68% |
| 20 | 0.92 to 0.97 | 1.84 | 0.66 | 0.998 | Au 70% |
| 21 | 0.94 to 0.99 | 1.70 | 0.75 | 0.998 | Au 72% |
| 22 | 0.96 to 1.02 | 1.76 | 0.68 | 0.998 | Au 72% |
| 23 | 0.98 to 1.05 | 1.82 | 0.65 | 0.998 | Au 72% |
| 24 | 0.98 to 1.07 | 1.97 | 0.43 | 0.998 | Au 70% |
| 25 | 1.00 to 1.10 | 1.87 | 0.82 | 0.998 | Au 71% |
| 26 | 1.02 to 1.13 | 1.85 | 0.67 | 0.997 | Au 75% |
| 27 | 1.06 to 1.16 | 2.06 | 0.46 | 0.997 | Au 72% |
| 28 | 1.09 to 1.18 | 1.80 | 0.49 | 0.997 | Au 72% |
| 29 | 1.13 to 1.22 | 1.61 | 0.50 | 0.997 | Au 72% |
| 30 | 1.16 to 1.24 | 1.28 | 0.50 | 0.997 | Au 73% |
| 31 | 1.18 to 1.26 | 1.19 | 0.41 | 0.997 | Au 73% |
| 32 | 1.20 to 1.26 | 1.32 | 0.35 | 0.997 | Au 73% |
| 33 | 1.22 to 1.28 | 1.19 | 0.44 | 0.997 | Au 69% |
| 34 | 1.24 to 1.29 | 1.28 | 0.44 | 0.997 | Au 72% |
| 35 | 1.26 to 1.31 | 1.24 | 0.42 | 0.996 | Au 76% |
| 36 | 1.28 to 1.32 | 1.08 | 0.43 | 0.996 | Au 74% |
| 37 | 1.29 to 1.34 | 1.06 | 0.39 | 0.996 | Au 70% |
| 38 | 1.30 to 1.36 | 1.06 | 0.39 | 0.996 | Au 67% |
| 39 | 1.32 to 1.37 | 1.16 | 0.54 | 0.996 | Au 67% |
| 40 | 1.35 to 1.39 | 1.04 | 0.57 | 0.996 | Au 67% |
| 41 | 1.36 to 1.41 | 0.86 | 0.50 | 0.996 | Au 67% |
| 42 | 1.38 to 1.43 | 1.22 | 0.52 | 0.996 | Au 62% |
| 43 | 1.40 to 1.46 | 1.42 | 0.57 | 0.996 | Au 61% |
| 44 | 1.42 to 1.49 | 1.30 | 0.58 | 0.996 | Au 61% |
| 45 | 1.44 to 1.50 | 1.17 | 0.58 | 0.995 | Au 63% |
| 46 | 1.46 to 1.53 | 1.44 | 0.62 | 0.995 | Au 66% |
| 47 | 1.48 to 1.56 | 1.70 | 0.52 | 0.995 | Au 60% |
| 48 | 1.51 to 1.58 | 1.91 | 0.37 | 0.995 | Au 55% |
| 49 | 1.54 to 1.61 | 1.86 | 0.36 | 0.995 | I 51% |
| 50 | 1.58 to 1.64 | 1.87 | 0.32 | 0.995 | I 51% |
| 51 | 1.60 to 1.65 | 1.82 | 0.25 | 0.994 | I 56% |
| 52 | 1.62 to 1.67 | 1.85 | 0.26 | 0.994 | I 55% |
| 53 | 1.63 to 1.69 | 1.88 | 0.24 | 0.994 | I 53% |
| 54 | 1.66 to 1.71 | 1.83 | 0.23 | 0.994 | I 58% |
| 55 | 1.68 to 1.72 | 1.87 | 0.20 | 0.994 | I 57% |
| 56 | 1.70 to 1.75 | 1.93 | 0.23 | 0.994 | I 55% |
| 57 | 1.71 to 1.77 | 1.93 | 0.24 | 0.994 | I 57% |
| 58 | 1.73 to 1.78 | 1.94 | 0.25 | 0.993 | I 57% |
| 59 | 1.74 to 1.81 | 1.92 | 0.29 | 0.993 | I 58% |
| 60 | 1.76 to 1.82 | 1.87 | 0.27 | 0.993 | I 59% |
| 61 | 1.77 to 1.85 | 1.85 | 0.31 | 0.993 | I 60% |
| 62 | 1.79 to 1.88 | 1.99 | 0.35 | 0.993 | I 51% |
| 63 | 1.81 to 1.92 | 2.08 | 0.44 | 0.993 | Au 53% |
| 64 | 1.84 to 1.94 | 2.20 | 0.57 | 0.992 | Au 61% |
| 65 | 1.90 to 1.96 | 1.81 | 0.51 | 0.992 | I 54% |
| 66 | 1.91 to 1.99 | 2.05 | 0.48 | 0.992 | Au 66% |
| 67 | 1.96 to 2.01 | 2.04 | 0.36 | 0.992 | Au 70% |
| 68 | 1.98 to 2.03 | 2.14 | 0.26 | 0.991 | Au 75% |
| 69 | 2.01 to 2.07 | 2.41 | 0.39 | 0.991 | Au 81% |
| 70 | 2.02 to 2.10 | 2.46 | 0.39 | 0.991 | Au 90% |
| 71 | 2.07 to 2.12 | 2.23 | 0.49 | 0.991 | Au 87% |
| 72 | 2.09 to 2.17 | 2.87 | 0.29 | 0.990 | Au 93% |
| 73 | 2.13 to 2.19 | 2.67 | 0.37 | 0.990 | Au 92% |
| 74 | 2.16 to 2.23 | 2.74 | 0.36 | 0.990 | Au 93% |
| 75 | 2.18 to 2.28 | 2.90 | 0.28 | 0.990 | Au 93% |
| 76 | 2.20 to 2.32 | 3.01 | 0.10 | 0.989 | Au 94% |
| 77 | 2.72 to 2.79 | 0.49 | 0.03 | 0.984 | Cl 87% |
| 78 | 2.86 to 2.90 | 0.55 | 0.03 | 0.983 | Cl 89% |
| 79 | 2.87 to 2.92 | 0.76 | 0.06 | 0.982 | Cl 88% |
| 80 | 2.90 to 2.93 | 0.68 | 0.05 | 0.982 | Cl 88% |
| 81 | 3.36 to 3.50 | 0.04 | 0.02 | 0.975 | I 97% |
| 82 | 3.41 to 3.55 | 0.09 | 0.04 | 0.974 | I 97% |
| 83 | 3.57 to 3.62 | 0.11 | 0.03 | 0.973 | I 96% |
| 84 | 3.61 to 3.70 | 0.02 | 0.05 | 0.972 | I 94% |
| 85 | 3.73 to 3.82 | 0.05 | 0.07 | 0.970 | I 91% |
| 86 | 3.79 to 3.86 | 0.04 | 0.07 | 0.969 | I 92% |
| 87 | 3.89 to 3.96 | 0.05 | 0.04 | 0.968 | I 90% |
| 88 | 3.96 to 4.01 | 0.17 | 0.03 | 0.967 | I 87% |
| 89 | 4.19 to 4.22 | 0.09 | 0.03 | 0.963 | I 87% |
| 90 | 4.24 to 4.29 | 0.17 | 0.02 | 0.962 | I 85% |
| 91 | 4.48 to 4.51 | 0.13 | 0.02 | 0.958 | I 84% |
| 92 | 4.50 to 4.53 | 0.14 | 0.03 | 0.958 | I 83% |
| 93 | 4.68 to 4.69 | −0.73 | 0.02 | 0.954 | I 62% |
| 94 | 4.73 to 4.77 | −0.31 | 0.01 | 0.953 | I 56% |
| 95 | 4.90 to 4.96 | −0.04 | 0.04 | 0.950 | I 58% |
| 96 | 4.92 to 4.99 | −0.07 | 0.03 | 0.949 | I 57% |
| 97 | 4.98 to 5.05 | 0.04 | 0.03 | 0.948 | I 69% |
| 98 | 5.03 to 5.12 | 0.06 | 0.04 | 0.947 | I 70% |
| 99 | 5.23 to 5.29 | 0.01 | 0.02 | 0.943 | I 67% |
| 100 | 5.33 to 5.39 | 0.13 | 0.02 | 0.941 | I 55% |
| 101 | 5.40 to 5.45 | 0.19 | 0.01 | 0.940 | I 60% |
| 102 | 5.43 to 5.48 | 0.23 | 0.02 | 0.939 | I 60% |
| 103 | 5.60 to 5.64 | 0.20 | 0.01 | 0.935 | I 55% |
| 104 | 5.69 to 5.71 | 0.24 | 0.01 | 0.933 | I 54% |
| 105 | 5.84 to 5.86 | 0.26 | 0.01 | 0.930 | I 52% |
| 106 | 5.89 to 5.92 | 0.21 | 0.01 | 0.929 | I 51% |
| 107 | 5.92 to 5.94 | 0.28 | 0.01 | 0.928 | I 53% |
| 108 | 6.04 to 6.06 | 0.33 | 0.00 | 0.926 | I 52% |
| 109 | 6.12 to 6.13 | 0.32 | 0.00 | 0.924 | I 51% |
| 110 | 6.17 to 6.20 | 0.35 | 0.01 | 0.922 | I 50% |
| 111 | 6.23 to 6.29 | 0.33 | 0.01 | 0.920 | Au 50% |
| 112 | 6.28 to 6.34 | 0.36 | 0.01 | 0.919 | I 51% |
| 113 | 6.82 to 6.84 | −0.40 | 0.00 | 0.906 | Cl 64% |
| 114 | 6.96 to 6.99 | −0.43 | 0.01 | 0.902 | Cl 68% |
| 115 | 6.99 to 7.01 | −0.43 | 0.00 | 0.902 | Cl 68% |
| 116 | 7.14 to 7.15 | −0.32 | 0.01 | 0.898 | Cl 71% |
| 117 | 8.99 to 9.01 | −0.02 | 0.00 | 0.844 | Cl 83% |
| 118 | 9.05 to 9.06 | −0.05 | 0.01 | 0.842 | Cl 83% |
| 119 | 9.07 to 9.09 | −0.03 | 0.00 | 0.841 | Cl 83% |
| 120 | 9.13 to 9.16 | 0.00 | 0.00 | 0.839 | Cl 83% |

#### Expansion to first order

Warming at a fixed cell builds up a thermal pressure, positive in compression, whose slope with temperature is Σ c·γᵢ/V over the modes, where c is a mode's heat capacity. Letting the cell yield turns that into α = S·Σ c·γ/V. At 300 K, Cv = 2.9222 k per atom and V = 30.193 Å³ per atom, so Cv/V = 1.3363 MPa/K.

| Direction | γ, weighted by heat capacity | Thermal pressure's slope (MPa/K) | α (10⁻⁶/K) |
| --- | --- | --- | --- |
| xx | 1.651 | 2.206 | 78.68 |
| yy | 1.529 | 2.043 | 63.55 |
| zz | 0.910 | 1.216 | −24.45 |
| yz | 0.014 | 0.018 | 1.28 |
| xz | −0.022 | −0.029 | −2.35 |
| xy | −0.064 | −0.085 | −15.82 |

The first three add up to a volume coefficient of 117.8×10⁻⁶/K, and the shears are engineering strains. The tensor's principal values are −24.5, 60.2, 82.1×10⁻⁶/K. Zero-point motion alone swells the static cell by 0.38% in volume. The heat capacity at constant pressure adds T·V·α·C·α, which is 0.1805 k per atom at 300 K.

| T (K) | γ = αBV/Cv | α along a (10⁻⁶/K) | along b | along c | α volume | Volume over the static one (%) | Cp (J/(K mol of atoms)) |
| --- | --- | --- | --- | --- | --- | --- | --- |
| 30 | 2.051 | 46.36 | 60.74 | −19.30 | 80.86 | 0.500 | 11.292 |
| 40 | 1.946 | 55.29 | 70.14 | −23.37 | 93.77 | 0.588 | 13.850 |
| 50 | 1.849 | 59.85 | 74.87 | −24.54 | 101.27 | 0.686 | 15.785 |
| 75 | 1.667 | 63.66 | 78.81 | −23.25 | 110.05 | 0.952 | 19.133 |
| 100 | 1.559 | 64.28 | 79.44 | −21.18 | 113.53 | 1.232 | 21.198 |
| 125 | 1.496 | 64.25 | 79.41 | −19.61 | 115.22 | 1.518 | 22.529 |
| 150 | 1.456 | 64.10 | 79.27 | −18.52 | 116.16 | 1.807 | 23.434 |
| 200 | 1.413 | 63.84 | 78.99 | −17.23 | 117.10 | 2.391 | 24.574 |
| 250 | 1.391 | 63.67 | 78.82 | −16.54 | 117.54 | 2.978 | 25.283 |
| 300 | 1.379 | 63.57 | 78.70 | −16.14 | 117.78 | 3.566 | 25.798 |
| 350 | 1.371 | 63.50 | 78.63 | −15.89 | 117.92 | 4.155 | 26.212 |

Under 30 K the mesh is too coarse for the few modes that count. By 400 K the strain from warming has passed 1.7% in the mean or 3% in one direction, and a theory of first order gives no value.

#### The quasi-harmonic approximation over volume

At each of these volumes the cell's shape and the atoms were relaxed in the static potential, and the phonons were calculated again. Energies are in meV per atom, the static one being measured from the static minimum.

| Change (%) | Volume (Å³/atom) | Static energy | Static pressure (GPa) | Lowest mode (THz) | Mean (THz) | Phonons' free energy at 0 K | 300 K | 600 K | 900 K | In the fit |
| --- | --- | --- | --- | --- | --- | --- | --- | --- | --- | --- |
| −3.5 | 29.136 | 2.04 | 0.659 | 0.09 | 2.871 | 17.81 | −80.71 | −270.52 | −500.55 | yes |
| −2.0 | 29.589 | 0.63 | 0.347 | 0.09 | 2.838 | 17.60 | −82.37 | −273.81 | −505.48 | yes |
| −1.0 | 29.891 | 0.15 | 0.165 | 0.09 | 2.818 | 17.48 | −83.45 | −275.95 | −508.67 | yes |
| 0.0 | 30.193 | 0.00 | 0.000 | 0.09 | 2.799 | 17.37 | −84.49 | −278.02 | −511.78 | yes |
| 1.0 | 30.495 | 0.14 | −0.149 | 0.08 | 2.782 | 17.26 | −85.53 | −280.10 | −514.90 | yes |
| 2.0 | 30.797 | 0.55 | −0.282 | 0.08 | 2.765 | 17.15 | −86.53 | −282.09 | −517.87 | yes |
| 3.5 | 31.250 | 1.60 | −0.455 | 0.07 | 2.742 | 17.01 | −88.03 | −285.09 | −522.37 | yes |
| 5.0 | 31.703 | 3.10 | −0.600 | 0.07 | 2.721 | 16.88 | −89.52 | −288.05 | −526.81 | yes |
| 7.0 | 32.306 | 5.66 | −0.755 | 0.06 | 2.697 | 16.73 | −91.36 | −291.72 | −532.31 | yes |
| 9.5 | 33.061 | 9.57 | −0.895 | 0.06 | 2.673 | 16.58 | −93.32 | −295.64 | −538.18 | yes |

The static energy is fitted by a third-order Birch–Murnaghan curve, which gives the calculated pressures within 0.01 GPa, and the phonons' free energy by a parabola, which misses it at 300 K by at most 0.087 meV per atom. Their sum F is least at the equilibrium volume. There B = V·∂²F/∂V², α = (∂s/∂V)/B with s the entropy, and Cp = Cv + T·V·B·α².

| T (K) | Volume (Å³/atom) | B (GPa) | α volume (10⁻⁶/K) | The same to first order | Cp (J/(K mol of atoms)) |
| --- | --- | --- | --- | --- | --- |
| 0 | 30.3088 | 15.4 | 0.0 | 0.0 | 0.000 |
| 50 | 30.4040 | 15.0 | 104.7 | 101.3 | 15.785 |
| 75 | 30.4884 | 14.7 | 115.3 | 110.1 | 19.089 |
| 100 | 30.5787 | 14.3 | 120.6 | 113.5 | 21.125 |
| 125 | 30.6719 | 14.0 | 124.2 | 115.2 | 22.435 |
| 150 | 30.7690 | 13.7 | 127.2 | 116.2 | 23.324 |
| 200 | 30.9692 | 13.0 | 132.3 | 117.1 | 24.441 |
| 250 | 31.1782 | 12.4 | 137.2 | 117.5 | 25.138 |
| 300 | 31.3970 | 11.8 | 142.1 | 117.8 | 25.653 |
| 350 | 31.6247 | 11.1 | 147.3 | 117.9 | 26.079 |
| 400 | 31.8631 | 10.5 | 152.9 | none | 26.461 |
| 450 | 32.1124 | 9.9 | 158.7 | none | 26.822 |
| 500 | 32.3734 | 9.3 | 165.0 | none | 27.174 |
| 600 | 32.9337 | 8.2 | 178.6 | none | 27.872 |

By 700 K the least free energy has left the volumes in the fit, and no value is given.

#### Error bars

The first-order calculation was repeated with a supercell of 600 atoms, a mesh of 6×6×4 and strains of ±1.0%. Its lowest mode is 0.11 THz. At 300 K the two runs give the following.

| Run | α along a (10⁻⁶/K) | along b | along c | α volume | γ = αBV/Cv | Static B (GPa) | Cp (J/(K mol of atoms)) | Entropy (J/(K mol of atoms)) |
| --- | --- | --- | --- | --- | --- | --- | --- | --- |
| Main | 63.57 | 78.70 | −16.14 | 117.78 | 1.38 | 15.64 | 25.80 | 52.77 |
| Repeated | 66.67 | 78.24 | −17.38 | 118.89 | 1.40 | 15.68 | 25.84 | 52.80 |

The fit over volume was repeated without an outer volume.

| Fit | B (GPa) | α volume (10⁻⁶/K) |
| --- | --- | --- |
| All volumes | 11.76 | 142.15 |
| Without the smallest | 11.86 | 141.17 |
| Without the largest | 11.29 | 151.23 |

The potential was tested against r²SCAN+rVV10 in a cell of 40 atoms of ordering F1-128, at rest and with every atom moved at random by about 0.06 Å along each axis, one way and then the opposite way. The part of the forces that changes sign is harmonic, and the part that keeps its sign is anharmonic.

| Part | DFT's rms force (eV/Å) | The potential's over DFT's, by least squares | Rms miss |
| --- | --- | --- | --- |
| Harmonic | 0.5742 | 1.00 | 2% |
| Anharmonic | 0.1383 | 1.03 | 4% |

Scaling each set of constants to match DFT gives a further row. The expansion goes as the cubic constants over the square of the harmonic ones, γ as their plain ratio, B as the harmonic ones, and the entropy as −1.5R times their logarithm.

| Value | Source | Arithmetic | Change |
| --- | --- | --- | --- |
| Volume expansion, first order (10⁻⁶/K) | supercell, mesh and strain | 118.89 − 117.78 | 1.11 |
| Volume expansion, first order (10⁻⁶/K) | the two theories | 142.15 − 117.78 | 24.37 |
| Volume expansion, first order (10⁻⁶/K) | the overall force ratio to DFT | 117.78 × (1.00²/1.03 − 1) | −3.43 |
| Volume expansion, quasi-harmonic over volume (10⁻⁶/K) | the two theories | 117.78 − 142.15 | −24.37 |
| Volume expansion, quasi-harmonic over volume (10⁻⁶/K) | the fit's range | 151.23 − 142.15 | 9.08 |
| Volume expansion, quasi-harmonic over volume (10⁻⁶/K) | the overall force ratio to DFT | 142.15 × (1.00²/1.03 − 1) | −4.14 |
| Grüneisen parameter, αBV/Cv | supercell, mesh and strain | 1.40 − 1.38 | 0.02 |
| Grüneisen parameter, αBV/Cv | the two theories | 24.37 × 0.0117, which is BV/Cv in 10⁶ K | 0.29 |
| Grüneisen parameter, αBV/Cv | the overall force ratio to DFT | 1.38 × (1.00/1.03 − 1) | −0.04 |
| Cp (J/(K mol of atoms)) | supercell, mesh and strain | 25.84 − 25.80 | 0.04 |
| Cp (J/(K mol of atoms)) | the expansion's bar | 2 × 24.64/166.72 × 1.50, which is Cp − Cv; 166.72 is the sum of the principal expansions without their signs | 0.44 |
| Vibrational entropy (J/(K mol of atoms)) | supercell, mesh and strain | 52.80 − 52.77 | 0.03 |
| Vibrational entropy (J/(K mol of atoms)) | the overall force ratio to DFT | 1.5R × ln 1.00 | 0.00 |
| Static bulk modulus (GPa) | supercell, mesh and strain | 15.68 − 15.64 | 0.04 |
| Static bulk modulus (GPa) | the overall force ratio to DFT | 15.64 × (1/1.00 − 1) | 0.00 |
| Bulk modulus, quasi-harmonic over volume (GPa) | the fit's range | 11.29 − 11.76 | −0.47 |
| Bulk modulus, quasi-harmonic over volume (GPa) | the overall force ratio to DFT | 11.76 × (1/1.00 − 1) | 0.00 |

A value's bar is the root of the sum of the squares of its changes, and at least one in the last place that is printed.

### Ordering F1-1

The ordering (P1, 40 atoms) was taken from DFT and relaxed again in the learned potential, since phonons need a structure at rest in the forces that are used. Its volume went from 31.066 to 30.161 Å³ per atom, a change of −2.9%, and the furthest that an atom moved within the cell was 0.055 Å. The conventional cell is then a = 9.439, b = 9.594 and c = 13.983 Å, with α = 105.8°, β = 97.5° and γ = 90.6°.

The force constants come from moving each of the 40 atoms of the primitive cell by ±0.02 Å along three axes, in a supercell of 1400 atoms whose shortest repeat is 36.5 Å. On a mesh of 8×8×6 wave vectors, which avoids Γ, the frequencies reach 9.17 THz and average 2.81 THz. The lowest is 0.09 THz, so none is imaginary.

The mesh's modes are spread as follows, per atom of the crystal. Each mode is divided among the elements by their shares of its kinetic energy.

| Frequency (THz) | All | Cl | I | Au |
| --- | --- | --- | --- | --- |
| 0.00 to 0.31 | 0.0141 | 0.0003 | 0.0047 | 0.0090 |
| 0.31 to 0.61 | 0.1146 | 0.0033 | 0.0364 | 0.0748 |
| 0.61 to 0.92 | 0.3197 | 0.0082 | 0.1028 | 0.2087 |
| 0.92 to 1.22 | 0.3141 | 0.0042 | 0.0833 | 0.2266 |
| 1.22 to 1.53 | 0.4051 | 0.0061 | 0.1306 | 0.2684 |
| 1.53 to 1.83 | 0.3411 | 0.0035 | 0.1861 | 0.1515 |
| 1.83 to 2.14 | 0.3142 | 0.0033 | 0.0887 | 0.2221 |
| 2.14 to 2.45 | 0.0678 | 0.0003 | 0.0022 | 0.0654 |
| 2.45 to 2.75 | 0.0094 | 0.0000 | 0.0002 | 0.0092 |
| 2.75 to 3.06 | 0.1000 | 0.0881 | 0.0061 | 0.0058 |
| 3.06 to 3.36 | 0.0187 | 0.0003 | 0.0181 | 0.0003 |
| 3.36 to 3.67 | 0.0813 | 0.0006 | 0.0777 | 0.0029 |
| 3.67 to 3.97 | 0.0932 | 0.0014 | 0.0839 | 0.0079 |
| 3.97 to 4.28 | 0.0318 | 0.0003 | 0.0278 | 0.0037 |
| 4.28 to 4.59 | 0.0641 | 0.0011 | 0.0548 | 0.0081 |
| 4.59 to 4.89 | 0.0633 | 0.0065 | 0.0397 | 0.0170 |
| 4.89 to 5.20 | 0.0977 | 0.0070 | 0.0596 | 0.0310 |
| 5.20 to 5.50 | 0.1000 | 0.0078 | 0.0620 | 0.0302 |
| 5.50 to 5.81 | 0.0552 | 0.0018 | 0.0305 | 0.0229 |
| 5.81 to 6.11 | 0.1198 | 0.0028 | 0.0622 | 0.0548 |
| 6.11 to 6.42 | 0.0750 | 0.0004 | 0.0373 | 0.0373 |
| 6.72 to 7.03 | 0.0500 | 0.0340 | 0.0026 | 0.0134 |
| 7.03 to 7.34 | 0.0500 | 0.0355 | 0.0020 | 0.0125 |
| 8.86 to 9.17 | 0.1000 | 0.0830 | 0.0005 | 0.0165 |

#### Heat capacity and entropy

With x = hν/kT, a mode adds k·x²eˣ/(eˣ − 1)² to the heat capacity, k[x/(eˣ − 1) − ln(1 − e⁻ˣ)] to the entropy, and hν/2 + kT ln(1 − e⁻ˣ) to the free energy. These are averaged over the mesh, and given per atom. The mean square frequency is 12.72 THz², which corresponds to a Debye temperature of (h/k)·√(5⟨ν²⟩/3) = 221 K.

| T (K) | Free energy (meV) | Energy (meV) | Entropy (k) | Cv (k) | Cv (J/(g K)) |
| --- | --- | --- | --- | --- | --- |
| 0 | 17.41 | 17.41 | 0.0000 | 0.0000 | 0.0000 |
| 30 | 16.50 | 18.98 | 0.9609 | 1.3461 | 0.0733 |
| 40 | 15.48 | 20.28 | 1.3917 | 1.6466 | 0.0896 |
| 50 | 14.11 | 21.80 | 1.7844 | 1.8719 | 0.1019 |
| 75 | 9.33 | 26.28 | 2.6230 | 2.2571 | 0.1228 |
| 100 | 2.92 | 31.41 | 3.3068 | 2.4894 | 0.1355 |
| 125 | −4.84 | 36.94 | 3.8791 | 2.6341 | 0.1433 |
| 150 | −13.74 | 42.73 | 4.3682 | 2.7278 | 0.1484 |
| 200 | −34.36 | 54.74 | 5.1694 | 2.8348 | 0.1543 |
| 250 | −58.05 | 67.08 | 5.8086 | 2.8901 | 0.1573 |
| 300 | −84.25 | 79.61 | 6.3385 | 2.9219 | 0.1590 |
| 350 | −112.56 | 92.24 | 6.7905 | 2.9417 | 0.1601 |
| 400 | −142.69 | 104.95 | 7.1843 | 2.9548 | 0.1608 |
| 450 | −174.41 | 117.70 | 7.5329 | 2.9640 | 0.1613 |
| 500 | −207.55 | 130.49 | 7.8455 | 2.9706 | 0.1617 |
| 600 | −277.56 | 156.13 | 8.3879 | 2.9793 | 0.1621 |
| 700 | −351.88 | 181.82 | 8.8476 | 2.9845 | 0.1624 |
| 800 | −429.88 | 207.56 | 9.2464 | 2.9880 | 0.1626 |
| 900 | −511.10 | 233.32 | 9.5985 | 2.9904 | 0.1627 |
| 1000 | −595.20 | 259.09 | 9.9136 | 2.9921 | 0.1628 |

#### Stiffness

The cell was strained by ±0.6% in each of the six Voigt directions, with shears as engineering strains, and its atoms were relaxed each time. x, y and z are the Cartesian axes in which the conventional cell's unit vectors are a = (1.000, 0.000, 0.000), b = (−0.011, 1.000, 0.000), c = (−0.130, −0.274, 0.953). Stresses are in GPa, and positive in tension.

| Strain | xx | yy | zz | yz | xz | xy | Energy (meV/atom) | Largest shift (Å) |
| --- | --- | --- | --- | --- | --- | --- | --- | --- |
| +xx | 0.145 | 0.064 | 0.072 | 0.000 | 0.000 | 0.004 | 0.084 | 0.009 |
| −xx | −0.160 | −0.068 | −0.077 | 0.000 | 0.000 | −0.007 | 0.090 | 0.009 |
| +yy | 0.064 | 0.128 | 0.075 | 0.000 | 0.000 | 0.003 | 0.074 | 0.013 |
| −yy | −0.068 | −0.137 | −0.080 | 0.000 | 0.000 | −0.002 | 0.077 | 0.014 |
| +zz | 0.071 | 0.074 | 0.133 | 0.000 | 0.000 | −0.001 | 0.077 | 0.020 |
| −zz | −0.078 | −0.081 | −0.145 | 0.000 | 0.000 | 0.000 | 0.082 | 0.020 |
| +yz | 0.000 | −0.001 | −0.001 | 0.048 | 0.002 | 0.000 | 0.028 | 0.016 |
| −yz | 0.000 | −0.001 | −0.001 | −0.048 | −0.002 | 0.000 | 0.028 | 0.015 |
| +xz | −0.001 | −0.001 | −0.001 | 0.002 | 0.052 | 0.000 | 0.030 | 0.014 |
| −xz | −0.001 | 0.000 | −0.001 | −0.002 | −0.052 | −0.001 | 0.030 | 0.014 |
| +xy | 0.005 | 0.002 | 0.000 | 0.000 | 0.000 | 0.037 | 0.022 | 0.004 |
| −xy | −0.006 | −0.003 | 0.001 | 0.000 | 0.000 | −0.037 | 0.022 | 0.004 |

Each column of the stiffness is the difference between two such stresses over 0.012. So C₁₁ = (0.145 − (−0.160))/0.012 = 25.4 GPa. Making the matrix symmetric and giving it the relaxed structure's symmetry changes no entry by more than 0.1 GPa.

| C (GPa) | xx | yy | zz | yz | xz | xy |
| --- | --- | --- | --- | --- | --- | --- |
| xx | 25.4 | 11.0 | 12.4 | 0.0 | 0.1 | 0.9 |
| yy | 11.0 | 22.1 | 12.9 | 0.0 | −0.1 | 0.4 |
| zz | 12.4 | 12.9 | 23.2 | 0.0 | 0.0 | −0.1 |
| yz | 0.0 | 0.0 | 0.0 | 8.0 | 0.3 | 0.0 |
| xz | 0.1 | −0.1 | 0.0 | 0.3 | 8.7 | 0.1 |
| xy | 0.9 | 0.4 | −0.1 | 0.0 | 0.1 | 6.2 |

Its least eigenvalue is 6.1 GPa, so it resists every strain. Its inverse is the compliance S, and one over the sum of S's upper left nine entries is the static bulk modulus under even pressure, 15.8 GPa.

#### Grüneisen parameters

The force constants were calculated again in each of the twelve strained cells. A mode with eigenvector e and angular frequency ω then has γᵢ = −⟨e|∂D/∂εᵢ|e⟩/(2ω²) = −∂ln ω/∂εᵢ, where D is the dynamical matrix, and its volume parameter is the mean of γ along x, y and z. The optical modes at Γ are these. Modes within 0.005 THz share their mean. No separate long-range electric term is added to the phonons, so the splitting of longitudinal from transverse optical modes is missing at Γ and rough near it.

| Mode | THz | Mostly | γ xx | γ yy | γ zz | γ volume |
| --- | --- | --- | --- | --- | --- | --- |
| 4 | 0.57 | Au 77% | 3.41 | 1.86 | 6.18 | 3.82 |
| 5 | 0.58 | Au 80% | 1.53 | 2.72 | 5.24 | 3.16 |
| 6 | 0.66 | Au 71% | 2.94 | 1.00 | 2.31 | 2.08 |
| 7 | 0.70 | Au 59% | 2.55 | 3.33 | 1.79 | 2.55 |
| 8 | 0.72 | Au 64% | 2.43 | 3.71 | 2.01 | 2.71 |
| 9 | 0.73 | Au 59% | 2.34 | 3.03 | 1.72 | 2.36 |
| 10 | 0.76 | Au 62% | 3.56 | 2.61 | 2.56 | 2.91 |
| 11 | 0.77 | Au 64% | 2.77 | 2.18 | 2.33 | 2.42 |
| 12 | 0.79 | Au 65% | 3.12 | 3.18 | 2.61 | 2.97 |
| 13 | 0.83 | Au 62% | 3.58 | 3.24 | 1.44 | 2.75 |
| 14 | 0.85 | Au 63% | 2.46 | 3.75 | 1.44 | 2.55 |
| 15 | 0.87 | Au 64% | 3.68 | 2.23 | 1.57 | 2.49 |
| 16 | 0.88 | Au 69% | 3.97 | 2.67 | 1.55 | 2.73 |
| 17 | 0.91 | Au 70% | 1.65 | 2.82 | 0.86 | 1.78 |
| 18 | 0.92 | Au 68% | 2.98 | 2.07 | 0.86 | 1.97 |
| 19 | 0.94 | Au 67% | 2.59 | 2.21 | 1.42 | 2.07 |
| 20 | 0.96 | Au 59% | 2.09 | 2.25 | 2.00 | 2.11 |
| 21 | 0.98 | Au 66% | 2.19 | 1.85 | 1.20 | 1.75 |
| 22 | 0.99 | Au 73% | 2.86 | 1.70 | 1.40 | 1.99 |
| 23 | 0.99 | Au 70% | 2.49 | 1.53 | 1.32 | 1.78 |
| 24 | 1.01 | Au 61% | 2.53 | 2.19 | 1.63 | 2.11 |
| 25 | 1.06 | Au 51% | 1.40 | 2.00 | 2.09 | 1.83 |
| 26 | 1.09 | Au 54% | 1.60 | 1.37 | 1.94 | 1.64 |
| 27 | 1.11 | I 56% | 1.01 | 1.97 | 1.65 | 1.54 |
| 28 | 1.15 | Au 78% | 0.63 | 1.39 | 0.58 | 0.87 |
| 29 | 1.15 | Au 59% | 2.72 | 1.38 | 0.70 | 1.60 |
| 30 | 1.19 | Au 85% | 2.25 | 1.38 | 0.48 | 1.37 |
| 31 | 1.19 | Au 52% | 2.25 | 1.38 | 0.48 | 1.37 |
| 32 | 1.23 | Au 89% | 0.70 | 3.37 | −0.28 | 1.27 |
| 33 | 1.25 | Au 92% | 1.05 | 5.46 | −0.10 | 2.14 |
| 34 | 1.25 | Au 91% | 2.87 | 2.91 | 0.01 | 1.93 |
| 35 | 1.26 | Au 86% | 2.87 | 2.91 | 0.01 | 1.93 |
| 36 | 1.29 | Au 77% | 1.18 | 0.96 | −0.11 | 0.68 |
| 37 | 1.30 | Au 76% | 2.31 | 0.30 | 0.02 | 0.88 |
| 38 | 1.32 | Au 70% | 0.32 | −0.11 | −0.07 | 0.05 |
| 39 | 1.34 | Au 79% | 4.90 | 0.72 | 0.03 | 1.88 |
| 40 | 1.40 | Au 63% | 2.93 | 0.97 | 0.44 | 1.45 |
| 41 | 1.41 | Au 74% | 1.01 | 0.25 | 0.28 | 0.51 |
| 42 | 1.41 | Au 59% | 1.01 | 0.25 | 0.28 | 0.51 |
| 43 | 1.44 | Au 70% | 1.11 | −0.07 | 0.06 | 0.37 |
| 44 | 1.45 | Au 77% | 3.61 | 0.41 | 0.08 | 1.37 |
| 45 | 1.47 | Au 76% | 6.63 | 1.01 | 0.64 | 2.76 |
| 46 | 1.52 | Au 68% | 1.94 | 2.05 | 0.24 | 1.41 |
| 47 | 1.56 | I 61% | 1.69 | 1.04 | 1.20 | 1.31 |
| 48 | 1.56 | Au 56% | 3.20 | 1.00 | 0.62 | 1.61 |
| 49 | 1.59 | Au 50% | 1.37 | 2.69 | 0.74 | 1.60 |
| 50 | 1.61 | I 51% | 2.30 | 3.12 | 1.00 | 2.14 |
| 51 | 1.63 | Au 82% | 1.44 | 7.32 | 0.41 | 3.06 |
| 52 | 1.64 | I 62% | 1.34 | 2.35 | 1.00 | 1.56 |
| 53 | 1.67 | Au 85% | 1.22 | 7.09 | 0.35 | 2.88 |
| 54 | 1.69 | I 69% | 1.42 | 1.27 | 1.76 | 1.48 |
| 55 | 1.70 | I 76% | 2.24 | 1.54 | 1.27 | 1.68 |
| 56 | 1.75 | I 82% | 2.25 | 1.67 | 1.59 | 1.84 |
| 57 | 1.77 | I 80% | 2.12 | 1.76 | 1.35 | 1.74 |
| 58 | 1.78 | I 72% | 1.99 | 1.40 | 1.20 | 1.53 |
| 59 | 1.82 | I 78% | 1.55 | 1.97 | 0.84 | 1.45 |
| 60 | 1.83 | I 67% | 1.39 | 2.53 | 0.75 | 1.56 |
| 61 | 1.85 | I 69% | 1.34 | 2.89 | 0.89 | 1.71 |
| 62 | 1.89 | Au 70% | 1.84 | 3.60 | 0.80 | 2.08 |
| 63 | 1.91 | Au 56% | 1.95 | 4.16 | 0.86 | 2.32 |
| 64 | 1.92 | Au 76% | 2.27 | 4.29 | 0.61 | 2.39 |
| 65 | 1.93 | Au 75% | 3.13 | 4.21 | 0.87 | 2.74 |
| 66 | 1.95 | Au 91% | 1.86 | 7.19 | 0.17 | 3.07 |
| 67 | 1.95 | Au 59% | 3.23 | 3.35 | 0.67 | 2.42 |
| 68 | 1.96 | Au 69% | 3.23 | 3.35 | 0.67 | 2.42 |
| 69 | 1.97 | Au 72% | 4.40 | 2.41 | 0.53 | 2.45 |
| 70 | 1.98 | Au 84% | 6.15 | 1.44 | 0.26 | 2.62 |
| 71 | 2.00 | Au 80% | 3.88 | 2.02 | 0.79 | 2.23 |
| 72 | 2.05 | Au 83% | 3.37 | 1.96 | 0.35 | 1.89 |
| 73 | 2.12 | Au 82% | 3.94 | 2.15 | 0.89 | 2.33 |
| 74 | 2.27 | Au 98% | 8.04 | 1.27 | 0.08 | 3.13 |
| 75 | 2.34 | Au 99% | 7.42 | 1.00 | −0.10 | 2.77 |
| 76 | 2.37 | Au 100% | 7.97 | 0.90 | −0.18 | 2.89 |
| 77 | 2.80 | Cl 88% | 0.48 | 0.71 | −0.20 | 0.33 |
| 78 | 2.82 | Cl 89% | 0.89 | 0.66 | 0.83 | 0.79 |
| 79 | 2.91 | Cl 87% | 1.09 | 0.55 | 0.65 | 0.76 |
| 80 | 2.93 | Cl 91% | 1.20 | 0.63 | 0.87 | 0.90 |
| 81 | 3.22 | I 97% | −1.04 | −0.42 | 1.05 | −0.14 |
| 82 | 3.50 | I 96% | −0.65 | 0.12 | 1.02 | 0.16 |
| 83 | 3.54 | I 95% | −0.29 | −0.62 | 1.31 | 0.14 |
| 84 | 3.62 | I 94% | −0.94 | −0.08 | 0.81 | −0.07 |
| 85 | 3.83 | I 92% | −0.62 | −0.17 | 0.87 | 0.03 |
| 86 | 3.89 | I 91% | −0.33 | −0.41 | 1.29 | 0.19 |
| 87 | 3.93 | I 90% | −0.45 | −0.27 | 0.95 | 0.07 |
| 88 | 3.96 | I 89% | −0.21 | −0.46 | 1.11 | 0.15 |
| 89 | 4.14 | I 88% | −0.36 | −0.22 | 0.87 | 0.10 |
| 90 | 4.35 | I 86% | −0.24 | −0.34 | 0.81 | 0.07 |
| 91 | 4.41 | I 85% | −0.23 | −0.22 | 0.88 | 0.14 |
| 92 | 4.62 | I 86% | −0.09 | −0.20 | 0.70 | 0.14 |
| 93 | 4.70 | I 61% | −0.69 | −1.29 | 0.32 | −0.56 |
| 94 | 4.84 | I 55% | −0.50 | −0.62 | 0.65 | −0.16 |
| 95 | 4.87 | I 50% | −0.62 | −0.44 | 0.64 | −0.14 |
| 96 | 4.93 | I 56% | −0.34 | −0.59 | 0.64 | −0.10 |
| 97 | 5.08 | I 66% | −0.28 | −0.24 | 0.48 | −0.01 |
| 98 | 5.17 | I 70% | −0.23 | −0.05 | 0.56 | 0.09 |
| 99 | 5.22 | I 60% | −0.13 | −0.25 | 0.60 | 0.08 |
| 100 | 5.28 | I 67% | −0.38 | 0.19 | 0.49 | 0.10 |
| 101 | 5.44 | I 69% | −0.20 | 0.51 | 0.55 | 0.29 |
| 102 | 5.48 | I 57% | 0.15 | −0.11 | 0.63 | 0.22 |
| 103 | 5.58 | I 55% | −0.21 | 0.21 | 0.68 | 0.23 |
| 104 | 5.62 | I 53% | 0.03 | −0.11 | 0.57 | 0.16 |
| 105 | 5.82 | I 53% | 0.21 | −0.08 | 0.59 | 0.24 |
| 106 | 5.97 | I 51% | 0.12 | 0.09 | 0.63 | 0.28 |
| 107 | 5.98 | I 52% | −0.02 | 0.30 | 0.72 | 0.33 |
| 108 | 6.00 | I 52% | −0.01 | 0.25 | 0.69 | 0.31 |
| 109 | 6.09 | I 51% | 0.30 | −0.02 | 0.57 | 0.29 |
| 110 | 6.21 | Au 50% | 0.22 | 0.11 | 0.57 | 0.30 |
| 111 | 6.22 | Au 50% | 0.22 | 0.11 | 0.57 | 0.30 |
| 112 | 6.33 | I 51% | 0.31 | 0.13 | 0.61 | 0.35 |
| 113 | 6.94 | Cl 68% | −0.73 | −0.69 | 0.13 | −0.43 |
| 114 | 7.00 | Cl 68% | −0.62 | −0.67 | 0.21 | −0.36 |
| 115 | 7.12 | Cl 70% | −0.58 | −0.74 | 0.17 | −0.38 |
| 116 | 7.17 | Cl 71% | −0.53 | −0.67 | 0.25 | −0.32 |
| 117 | 9.01 | Cl 83% | −0.32 | −0.02 | 0.37 | 0.01 |
| 118 | 9.05 | Cl 83% | −0.32 | 0.03 | 0.40 | 0.04 |
| 119 | 9.12 | Cl 83% | −0.06 | −0.19 | 0.32 | 0.02 |
| 120 | 9.16 | Cl 83% | −0.08 | −0.14 | 0.35 | 0.05 |

Over the whole mesh, with the branches numbered by frequency at each wave vector:

| Branch | Range (THz) | Mean γ | Its standard deviation | Heat capacity at 300 K (k) | Mostly |
| --- | --- | --- | --- | --- | --- |
| 1 | 0.09 to 0.48 | 2.79 | 0.76 | 0.984 | Au 64% |
| 2 | 0.10 to 0.53 | 2.74 | 0.58 | 0.989 | Au 63% |
| 3 | 0.17 to 0.58 | 3.07 | 0.67 | 0.999 | Au 65% |
| 4 | 0.44 to 0.61 | 3.03 | 0.54 | 0.999 | Au 66% |
| 5 | 0.49 to 0.63 | 3.01 | 0.61 | 0.999 | Au 67% |
| 6 | 0.57 to 0.66 | 2.84 | 0.53 | 0.999 | Au 67% |
| 7 | 0.60 to 0.70 | 2.74 | 0.42 | 0.999 | Au 65% |
| 8 | 0.64 to 0.73 | 2.70 | 0.43 | 0.999 | Au 65% |
| 9 | 0.68 to 0.74 | 2.71 | 0.47 | 0.999 | Au 65% |
| 10 | 0.70 to 0.77 | 2.75 | 0.49 | 0.999 | Au 64% |
| 11 | 0.71 to 0.79 | 2.65 | 0.54 | 0.999 | Au 64% |
| 12 | 0.73 to 0.80 | 2.66 | 0.49 | 0.999 | Au 64% |
| 13 | 0.76 to 0.83 | 2.61 | 0.51 | 0.999 | Au 64% |
| 14 | 0.78 to 0.85 | 2.43 | 0.52 | 0.999 | Au 66% |
| 15 | 0.82 to 0.88 | 2.34 | 0.45 | 0.998 | Au 65% |
| 16 | 0.84 to 0.89 | 2.27 | 0.45 | 0.998 | Au 66% |
| 17 | 0.86 to 0.91 | 2.16 | 0.52 | 0.998 | Au 66% |
| 18 | 0.88 to 0.94 | 2.08 | 0.39 | 0.998 | Au 67% |
| 19 | 0.89 to 0.96 | 1.87 | 0.54 | 0.998 | Au 70% |
| 20 | 0.92 to 0.97 | 1.73 | 0.59 | 0.998 | Au 71% |
| 21 | 0.93 to 1.00 | 1.69 | 0.78 | 0.998 | Au 71% |
| 22 | 0.96 to 1.01 | 1.83 | 0.56 | 0.998 | Au 71% |
| 23 | 0.97 to 1.03 | 1.95 | 0.64 | 0.998 | Au 70% |
| 24 | 0.99 to 1.06 | 1.77 | 0.79 | 0.998 | Au 74% |
| 25 | 0.99 to 1.09 | 1.91 | 0.68 | 0.998 | Au 72% |
| 26 | 1.02 to 1.12 | 1.92 | 0.67 | 0.998 | Au 72% |
| 27 | 1.08 to 1.16 | 1.75 | 0.59 | 0.997 | Au 74% |
| 28 | 1.11 to 1.19 | 1.71 | 0.48 | 0.997 | Au 75% |
| 29 | 1.14 to 1.22 | 1.55 | 0.41 | 0.997 | Au 73% |
| 30 | 1.17 to 1.23 | 1.47 | 0.37 | 0.997 | Au 75% |
| 31 | 1.19 to 1.26 | 1.38 | 0.40 | 0.997 | Au 75% |
| 32 | 1.20 to 1.27 | 1.31 | 0.37 | 0.997 | Au 75% |
| 33 | 1.23 to 1.29 | 1.25 | 0.42 | 0.997 | Au 76% |
| 34 | 1.24 to 1.31 | 1.27 | 0.47 | 0.997 | Au 70% |
| 35 | 1.25 to 1.31 | 1.05 | 0.42 | 0.996 | Au 69% |
| 36 | 1.27 to 1.33 | 1.08 | 0.53 | 0.996 | Au 71% |
| 37 | 1.28 to 1.34 | 1.21 | 0.48 | 0.996 | Au 67% |
| 38 | 1.31 to 1.36 | 1.31 | 0.53 | 0.996 | Au 67% |
| 39 | 1.33 to 1.38 | 1.23 | 0.51 | 0.996 | Au 64% |
| 40 | 1.35 to 1.40 | 1.47 | 0.57 | 0.996 | Au 64% |
| 41 | 1.38 to 1.43 | 1.27 | 0.67 | 0.996 | Au 61% |
| 42 | 1.40 to 1.44 | 1.05 | 0.53 | 0.996 | Au 60% |
| 43 | 1.42 to 1.47 | 1.15 | 0.77 | 0.996 | Au 64% |
| 44 | 1.44 to 1.49 | 1.13 | 0.68 | 0.995 | Au 65% |
| 45 | 1.45 to 1.51 | 1.41 | 0.62 | 0.995 | Au 63% |
| 46 | 1.47 to 1.53 | 1.75 | 0.52 | 0.995 | Au 60% |
| 47 | 1.50 to 1.56 | 1.93 | 0.48 | 0.995 | Au 57% |
| 48 | 1.51 to 1.59 | 2.03 | 0.53 | 0.995 | Au 59% |
| 49 | 1.52 to 1.61 | 2.07 | 0.39 | 0.995 | Au 57% |
| 50 | 1.59 to 1.63 | 1.79 | 0.31 | 0.994 | I 52% |
| 51 | 1.61 to 1.66 | 1.77 | 0.41 | 0.994 | I 57% |
| 52 | 1.63 to 1.68 | 1.77 | 0.40 | 0.994 | I 56% |
| 53 | 1.65 to 1.70 | 1.79 | 0.37 | 0.994 | I 60% |
| 54 | 1.66 to 1.72 | 1.84 | 0.43 | 0.994 | I 58% |
| 55 | 1.68 to 1.75 | 1.86 | 0.42 | 0.994 | I 58% |
| 56 | 1.71 to 1.76 | 1.85 | 0.42 | 0.994 | I 60% |
| 57 | 1.73 to 1.77 | 1.80 | 0.38 | 0.993 | I 61% |
| 58 | 1.75 to 1.80 | 1.83 | 0.33 | 0.993 | I 63% |
| 59 | 1.76 to 1.82 | 1.89 | 0.40 | 0.993 | I 62% |
| 60 | 1.77 to 1.85 | 2.06 | 0.46 | 0.993 | Au 52% |
| 61 | 1.78 to 1.87 | 1.98 | 0.39 | 0.993 | Au 51% |
| 62 | 1.82 to 1.89 | 2.03 | 0.44 | 0.993 | Au 56% |
| 63 | 1.86 to 1.91 | 2.12 | 0.39 | 0.992 | Au 62% |
| 64 | 1.88 to 1.92 | 2.13 | 0.28 | 0.992 | Au 69% |
| 65 | 1.90 to 1.93 | 2.43 | 0.31 | 0.992 | Au 71% |
| 66 | 1.90 to 1.95 | 2.53 | 0.34 | 0.992 | Au 73% |
| 67 | 1.94 to 1.98 | 2.48 | 0.33 | 0.992 | Au 75% |
| 68 | 1.96 to 2.00 | 2.37 | 0.26 | 0.992 | Au 77% |
| 69 | 1.97 to 2.03 | 2.41 | 0.36 | 0.992 | Au 78% |
| 70 | 1.98 to 2.05 | 2.29 | 0.35 | 0.991 | Au 78% |
| 71 | 2.02 to 2.07 | 2.34 | 0.38 | 0.991 | Au 79% |
| 72 | 2.04 to 2.11 | 2.20 | 0.48 | 0.991 | Au 75% |
| 73 | 2.07 to 2.17 | 2.31 | 0.42 | 0.991 | Au 66% |
| 74 | 2.12 to 2.27 | 2.96 | 0.14 | 0.990 | Au 97% |
| 75 | 2.31 to 2.41 | 2.86 | 0.06 | 0.988 | Au 99% |
| 76 | 2.37 to 2.48 | 2.89 | 0.02 | 0.988 | Au 99% |
| 77 | 2.80 to 2.83 | 0.45 | 0.19 | 0.983 | Cl 87% |
| 78 | 2.81 to 2.91 | 0.71 | 0.19 | 0.983 | Cl 89% |
| 79 | 2.89 to 2.92 | 0.69 | 0.06 | 0.982 | Cl 88% |
| 80 | 2.94 to 3.00 | 0.89 | 0.02 | 0.981 | Cl 89% |
| 81 | 3.23 to 3.39 | −0.06 | 0.05 | 0.977 | I 97% |
| 82 | 3.43 to 3.51 | 0.08 | 0.06 | 0.975 | I 96% |
| 83 | 3.51 to 3.60 | 0.11 | 0.07 | 0.973 | I 95% |
| 84 | 3.55 to 3.66 | 0.06 | 0.11 | 0.973 | I 95% |
| 85 | 3.73 to 3.83 | 0.01 | 0.02 | 0.970 | I 92% |
| 86 | 3.86 to 3.91 | 0.15 | 0.04 | 0.968 | I 89% |
| 87 | 3.92 to 3.97 | 0.10 | 0.06 | 0.968 | I 89% |
| 88 | 3.95 to 4.01 | 0.14 | 0.05 | 0.967 | I 89% |
| 89 | 4.11 to 4.16 | 0.06 | 0.03 | 0.964 | I 87% |
| 90 | 4.35 to 4.38 | 0.10 | 0.02 | 0.960 | I 85% |
| 91 | 4.39 to 4.43 | 0.11 | 0.02 | 0.960 | I 85% |
| 92 | 4.55 to 4.62 | 0.15 | 0.03 | 0.956 | I 86% |
| 93 | 4.68 to 4.70 | −0.55 | 0.01 | 0.954 | I 61% |
| 94 | 4.82 to 4.84 | −0.17 | 0.02 | 0.952 | I 56% |
| 95 | 4.87 to 4.95 | −0.11 | 0.02 | 0.950 | I 54% |
| 96 | 4.94 to 4.98 | −0.07 | 0.02 | 0.949 | I 56% |
| 97 | 4.99 to 5.09 | −0.02 | 0.03 | 0.948 | I 62% |
| 98 | 5.12 to 5.17 | 0.05 | 0.01 | 0.946 | I 70% |
| 99 | 5.21 to 5.28 | 0.07 | 0.01 | 0.943 | I 58% |
| 100 | 5.28 to 5.32 | 0.11 | 0.01 | 0.942 | I 68% |
| 101 | 5.38 to 5.44 | 0.24 | 0.01 | 0.940 | I 65% |
| 102 | 5.43 to 5.49 | 0.21 | 0.02 | 0.939 | I 57% |
| 103 | 5.58 to 5.64 | 0.24 | 0.02 | 0.936 | I 56% |
| 104 | 5.62 to 5.66 | 0.22 | 0.02 | 0.935 | I 55% |
| 105 | 5.80 to 5.82 | 0.23 | 0.01 | 0.931 | I 53% |
| 106 | 5.95 to 5.98 | 0.30 | 0.01 | 0.927 | I 52% |
| 107 | 5.97 to 6.00 | 0.30 | 0.02 | 0.927 | I 52% |
| 108 | 6.00 to 6.04 | 0.34 | 0.01 | 0.926 | I 52% |
| 109 | 6.07 to 6.10 | 0.28 | 0.01 | 0.925 | I 51% |
| 110 | 6.20 to 6.23 | 0.30 | 0.01 | 0.921 | Au 50% |
| 111 | 6.22 to 6.26 | 0.33 | 0.01 | 0.921 | I 50% |
| 112 | 6.27 to 6.33 | 0.34 | 0.01 | 0.920 | I 50% |
| 113 | 6.95 to 6.99 | −0.42 | 0.01 | 0.903 | Cl 68% |
| 114 | 6.99 to 7.01 | −0.35 | 0.01 | 0.902 | Cl 68% |
| 115 | 7.11 to 7.12 | −0.40 | 0.01 | 0.899 | Cl 71% |
| 116 | 7.17 to 7.19 | −0.31 | 0.00 | 0.897 | Cl 71% |
| 117 | 9.01 to 9.02 | 0.01 | 0.00 | 0.843 | Cl 83% |
| 118 | 9.05 to 9.06 | 0.04 | 0.00 | 0.842 | Cl 83% |
| 119 | 9.12 to 9.15 | 0.02 | 0.01 | 0.840 | Cl 83% |
| 120 | 9.15 to 9.17 | 0.05 | 0.00 | 0.839 | Cl 83% |

#### Expansion to first order

Warming at a fixed cell builds up a thermal pressure, positive in compression, whose slope with temperature is Σ c·γᵢ/V over the modes, where c is a mode's heat capacity. Letting the cell yield turns that into α = S·Σ c·γ/V. At 300 K, Cv = 2.9219 k per atom and V = 30.161 Å³ per atom, so Cv/V = 1.3375 MPa/K.

| Direction | γ, weighted by heat capacity | Thermal pressure's slope (MPa/K) | α (10⁻⁶/K) |
| --- | --- | --- | --- |
| xx | 1.689 | 2.259 | 71.41 |
| yy | 1.459 | 1.951 | 66.16 |
| zz | 0.905 | 1.210 | −22.78 |
| yz | −0.001 | −0.002 | −0.07 |
| xz | −0.010 | −0.013 | −1.39 |
| xy | 0.080 | 0.108 | 2.10 |

The first three add up to a volume coefficient of 114.8×10⁻⁶/K, and the shears are engineering strains. The tensor's principal values are −22.8, 66.0, 71.6×10⁻⁶/K. Zero-point motion alone swells the static cell by 0.38% in volume. The heat capacity at constant pressure adds T·V·α·C·α, which is 0.1724 k per atom at 300 K.

| T (K) | γ = αBV/Cv | α along a (10⁻⁶/K) | along b | along c | α volume | Volume over the static one (%) | Cp (J/(K mol of atoms)) |
| --- | --- | --- | --- | --- | --- | --- | --- |
| 30 | 1.995 | 50.81 | 51.48 | −17.51 | 77.65 | 0.495 | 11.264 |
| 40 | 1.902 | 60.40 | 60.23 | −21.58 | 90.56 | 0.579 | 13.823 |
| 50 | 1.812 | 65.51 | 64.44 | −22.79 | 98.08 | 0.674 | 15.757 |
| 75 | 1.638 | 70.25 | 67.52 | −21.54 | 106.91 | 0.932 | 19.100 |
| 100 | 1.534 | 71.36 | 67.67 | −19.45 | 110.43 | 1.204 | 21.161 |
| 125 | 1.472 | 71.61 | 67.36 | −17.85 | 112.15 | 1.483 | 22.489 |
| 150 | 1.434 | 71.63 | 67.04 | −16.72 | 113.11 | 1.765 | 23.390 |
| 200 | 1.392 | 71.55 | 66.58 | −15.37 | 114.08 | 2.333 | 24.522 |
| 250 | 1.371 | 71.47 | 66.31 | −14.65 | 114.54 | 2.905 | 25.223 |
| 300 | 1.359 | 71.41 | 66.14 | −14.24 | 114.79 | 3.478 | 25.727 |
| 350 | 1.351 | 71.37 | 66.04 | −13.97 | 114.94 | 4.052 | 26.132 |
| 400 | 1.346 | 71.34 | 65.97 | −13.80 | 115.04 | 4.627 | 26.480 |

Under 30 K the mesh is too coarse for the few modes that count. By 450 K the strain from warming has passed 1.7% in the mean or 3% in one direction, and a theory of first order gives no value.

#### The quasi-harmonic approximation over volume

At each of these volumes the cell's shape and the atoms were relaxed in the static potential, and the phonons were calculated again. Energies are in meV per atom, the static one being measured from the static minimum.

| Change (%) | Volume (Å³/atom) | Static energy | Static pressure (GPa) | Lowest mode (THz) | Mean (THz) | Phonons' free energy at 0 K | 300 K | 600 K | 900 K | In the fit |
| --- | --- | --- | --- | --- | --- | --- | --- | --- | --- | --- |
| −3.5 | 29.106 | 2.07 | 0.667 | 0.09 | 2.878 | 17.85 | −80.54 | −270.18 | −500.05 | yes |
| −2.0 | 29.558 | 0.64 | 0.352 | 0.09 | 2.845 | 17.65 | −82.15 | −273.38 | −504.84 | yes |
| −1.0 | 29.860 | 0.15 | 0.167 | 0.09 | 2.825 | 17.53 | −83.21 | −275.49 | −507.99 | yes |
| 0.0 | 30.161 | 0.00 | 0.000 | 0.08 | 2.806 | 17.41 | −84.26 | −277.57 | −511.10 | yes |
| 1.0 | 30.463 | 0.14 | −0.150 | 0.08 | 2.788 | 17.30 | −85.25 | −279.55 | −514.07 | yes |
| 2.0 | 30.764 | 0.56 | −0.286 | 0.08 | 2.772 | 17.19 | −86.24 | −281.51 | −517.01 | yes |
| 3.5 | 31.217 | 1.62 | −0.463 | 0.08 | 2.749 | 17.05 | −87.71 | −284.46 | −521.43 | yes |
| 5.0 | 31.669 | 3.14 | −0.611 | 0.07 | 2.728 | 16.92 | −89.10 | −287.21 | −525.55 | yes |
| 7.0 | 32.272 | 5.76 | −0.770 | 0.07 | 2.703 | 16.77 | −90.91 | −290.83 | −530.98 | yes |
| 9.5 | 33.027 | 9.74 | −0.915 | 0.06 | 2.678 | 16.61 | −92.95 | −294.91 | −537.09 | yes |

The static energy is fitted by a third-order Birch–Murnaghan curve, which gives the calculated pressures within 0.01 GPa, and the phonons' free energy by a parabola, which misses it at 300 K by at most 0.037 meV per atom. Their sum F is least at the equilibrium volume. There B = V·∂²F/∂V², α = (∂s/∂V)/B with s the entropy, and Cp = Cv + T·V·B·α².

| T (K) | Volume (Å³/atom) | B (GPa) | α volume (10⁻⁶/K) | The same to first order | Cp (J/(K mol of atoms)) |
| --- | --- | --- | --- | --- | --- |
| 0 | 30.2760 | 15.6 | 0.0 | 0.0 | 0.000 |
| 50 | 30.3661 | 15.2 | 100.1 | 98.1 | 15.756 |
| 75 | 30.4465 | 14.9 | 110.6 | 106.9 | 19.055 |
| 100 | 30.5328 | 14.6 | 115.9 | 110.4 | 21.087 |
| 125 | 30.6230 | 14.2 | 119.4 | 112.1 | 22.394 |
| 150 | 30.7161 | 13.9 | 122.3 | 113.1 | 23.278 |
| 200 | 30.9082 | 13.3 | 127.4 | 114.1 | 24.386 |
| 250 | 31.1092 | 12.7 | 132.2 | 114.5 | 25.075 |
| 300 | 31.3199 | 12.0 | 137.2 | 114.8 | 25.581 |
| 350 | 31.5395 | 11.4 | 142.4 | 114.9 | 26.000 |
| 400 | 31.7689 | 10.8 | 148.0 | 115.0 | 26.377 |
| 450 | 32.0100 | 10.2 | 154.0 | none | 26.736 |
| 500 | 32.2619 | 9.5 | 160.5 | none | 27.089 |
| 600 | 32.8069 | 8.4 | 175.1 | none | 27.811 |

By 700 K the least free energy has left the volumes in the fit, and no value is given.

#### Error bars

The first-order calculation was repeated with a supercell of 560 atoms, a mesh of 6×6×4 and strains of ±1.0%. Its lowest mode is 0.11 THz. At 300 K the two runs give the following.

| Run | α along a (10⁻⁶/K) | along b | along c | α volume | γ = αBV/Cv | Static B (GPa) | Cp (J/(K mol of atoms)) | Entropy (J/(K mol of atoms)) |
| --- | --- | --- | --- | --- | --- | --- | --- | --- |
| Main | 71.41 | 66.14 | −14.24 | 114.79 | 1.36 | 15.83 | 25.73 | 52.70 |
| Repeated | 71.17 | 66.35 | −14.13 | 114.76 | 1.36 | 15.88 | 25.74 | 52.73 |

The fit over volume was repeated without an outer volume.

| Fit | B (GPa) | α volume (10⁻⁶/K) |
| --- | --- | --- |
| All volumes | 12.02 | 137.16 |
| Without the smallest | 12.06 | 136.73 |
| Without the largest | 11.85 | 140.09 |

The potential was tested against r²SCAN+rVV10 in a cell of 40 atoms of ordering F1-1, at rest and with every atom moved at random by about 0.06 Å along each axis, one way and then the opposite way. The part of the forces that changes sign is harmonic, and the part that keeps its sign is anharmonic.

| Part | DFT's rms force (eV/Å) | The potential's over DFT's, by least squares | Rms miss |
| --- | --- | --- | --- |
| Harmonic | 0.5911 | 1.01 | 2% |
| Anharmonic | 0.1702 | 1.03 | 3% |

Scaling each set of constants to match DFT gives a further row. The expansion goes as the cubic constants over the square of the harmonic ones, γ as their plain ratio, B as the harmonic ones, and the entropy as −1.5R times their logarithm.

| Value | Source | Arithmetic | Change |
| --- | --- | --- | --- |
| Volume expansion, first order (10⁻⁶/K) | supercell, mesh and strain | 114.76 − 114.79 | −0.03 |
| Volume expansion, first order (10⁻⁶/K) | the two theories | 137.16 − 114.79 | 22.37 |
| Volume expansion, first order (10⁻⁶/K) | the overall force ratio to DFT | 114.79 × (1.01²/1.03 − 1) | −1.10 |
| Volume expansion, quasi-harmonic over volume (10⁻⁶/K) | the two theories | 114.79 − 137.16 | −22.37 |
| Volume expansion, quasi-harmonic over volume (10⁻⁶/K) | the fit's range | 140.09 − 137.16 | 2.93 |
| Volume expansion, quasi-harmonic over volume (10⁻⁶/K) | the overall force ratio to DFT | 137.16 × (1.01²/1.03 − 1) | −1.32 |
| Grüneisen parameter, αBV/Cv | supercell, mesh and strain | 1.36 − 1.36 | 0.00 |
| Grüneisen parameter, αBV/Cv | the two theories | 22.37 × 0.0118, which is BV/Cv in 10⁶ K | 0.26 |
| Grüneisen parameter, αBV/Cv | the overall force ratio to DFT | 1.36 × (1.01/1.03 − 1) | −0.03 |
| Cp (J/(K mol of atoms)) | supercell, mesh and strain | 25.74 − 25.73 | 0.01 |
| Cp (J/(K mol of atoms)) | the expansion's bar | 2 × 22.40/160.37 × 1.43, which is Cp − Cv; 160.37 is the sum of the principal expansions without their signs | 0.40 |
| Vibrational entropy (J/(K mol of atoms)) | supercell, mesh and strain | 52.73 − 52.70 | 0.03 |
| Vibrational entropy (J/(K mol of atoms)) | the overall force ratio to DFT | 1.5R × ln 1.01 | 0.12 |
| Static bulk modulus (GPa) | supercell, mesh and strain | 15.88 − 15.83 | 0.05 |
| Static bulk modulus (GPa) | the overall force ratio to DFT | 15.83 × (1/1.01 − 1) | −0.16 |
| Bulk modulus, quasi-harmonic over volume (GPa) | the fit's range | 11.85 − 12.02 | −0.17 |
| Bulk modulus, quasi-harmonic over volume (GPa) | the overall force ratio to DFT | 12.02 × (1/1.01 − 1) | −0.12 |

A value's bar is the root of the sum of the squares of its changes, and at least one in the last place that is printed.

### The polymorph's values

| At 300 K | Value | Error bar | The bar covers | Spread among orderings |
| --- | --- | --- | --- | --- |
| Volume expansion, first order (10⁻⁶/K) | 119.1 | ±22.4 | supercell, mesh and strain; the two theories; the overall force ratio to DFT | 2.4 |
| Volume expansion, quasi-harmonic over volume (10⁻⁶/K) | 141.2 | ±25.6 | the two theories; the fit's range; the overall force ratio to DFT | 4.4 |
| Grüneisen parameter, αBV/Cv | 1.40 | ±0.26 | supercell, mesh and strain; the two theories; the overall force ratio to DFT | 0.03 |
| Cp (J/(K mol of atoms)) | 25.86 | ±0.41 | supercell, mesh and strain; the expansion's bar | 0.09 |
| Vibrational entropy (J/(K mol of atoms)) | 52.77 | ±0.04 | supercell, mesh and strain; the overall force ratio to DFT | 0.03 |
| Static bulk modulus (GPa) | 15.7 | ±0.1 | supercell, mesh and strain; the overall force ratio to DFT | 0.1 |
| Bulk modulus, quasi-harmonic over volume (GPa) | 11.9 | ±0.6 | the fit's range; the overall force ratio to DFT | 0.1 |
| Cp (J/(g K)) | 0.169 | ±0.003 | supercell, mesh and strain; the expansion's bar | 0.001 |
| Debye temperature of the hot limit, from the mean square frequency (K) | 221 | not calculated | nothing | 0 |

The linear expansion of ordering F1-219 at 300 K, to first order and in 10⁻⁶/K, is:

| Run | Along a | Along b | Along c | Least principal value | Middle | Greatest |
| --- | --- | --- | --- | --- | --- | --- |
| Main | 75.6 | 74.7 | −18.7 | −28.3 | 74.7 | 75.7 |
| Repeated with other settings | 76.4 | 75.9 | −19.6 | −29.4 | 75.8 | 76.4 |

As a test, six supercells were drawn from the harmonic phonons' own distribution of displacements, with zero-point motion. This is the rms force that the harmonic constants miss in them, as a share of the whole, at the first of 100, 300 and 600 K where it passes 40%. The test's supercell is smaller than the phonons', and has harmonic constants of its own. A large share need not shift an element's mean frequency much.

| T (K) | All atoms of ordering F1-219 | Au | Cl | I |
| --- | --- | --- | --- | --- |
| 300 | 36% | 40% | 28% | 30% |
| 600 | 67% | 75% | 43% | 42% |

| T (K) | All atoms of ordering F1-58 | Au | I | Cl |
| --- | --- | --- | --- | --- |
| 300 | 36% | 41% | 29% | 33% |
| 600 | 63% | 71% | 46% | 41% |

| T (K) | All atoms of ordering F1-128 | Au | I | Cl |
| --- | --- | --- | --- | --- |
| 300 | 41% | 47% | 32% | 30% |

| T (K) | All atoms of ordering F1-1 | Cl | I | Au |
| --- | --- | --- | --- | --- |
| 600 | 54% | 44% | 45% | 60% |

Each error bar is the weighted mean of the orderings' own. No bar covers anharmonicity beyond the quasi-harmonic level or the functional's error. The test against DFT enters only as overall ratios of the forces in a fixed cell, and strains nothing, so the potential's error can be far over these bars, most of all in the bulk modulus. In ordering F1-219 67% of the rms force at 600 K isn't harmonic, so its values at that temperature and above are rough. For Au in ordering F1-219 40% of the rms force isn't harmonic at 300 K, so that element's motion is rough from there. In ordering F1-58 63% of the rms force at 600 K isn't harmonic, so its values at that temperature and above are rough. For Au in ordering F1-58 41% of the rms force isn't harmonic at 300 K, so that element's motion is rough from there. In ordering F1-128 41% of the rms force at 300 K isn't harmonic, so its values at that temperature and above are rough. In ordering F1-1 54% of the rms force at 600 K isn't harmonic, so its values at that temperature and above are rough. No separate long-range electric term is added to the phonons, so the splitting of longitudinal from transverse optical modes is missing at Γ and rough near it. Values above room temperature assume that the phase survives.

## Thermal conductivity of the lattice of polymorph F1

The phonons here are calculated in the learned interatomic potential that was used for the structure search.

Phonons carry heat in two ways. Each mode travels as a particle until it is scattered, which gives κ = Σ c·v·v·τ/V from its heat capacity c, group velocity v and lifetime τ. Where branches lie closer together than their widths, heat also passes between them like a wave. That second part, the coherence, comes from the terms of the Green–Kubo formula that join two different branches at one wave vector, each weighted by a Lorentzian of their difference in frequency with the sum of their widths. It is negligible in simple crystals, but its share grows with temperature, and it can dominate in large or soft cells. Both need the modes' widths, and so the cubic part of the energy.

Polymorph F1 is an ensemble of orderings. The values are for ordering F1-219 (P1, 40 atoms), ordering F1-58 (P1, 40 atoms), ordering F1-128 (P1, 40 atoms) and ordering F1-1 (P1, 40 atoms), which stand for 35%, 33%, 19% and 13% of its weight at 300 K, each for itself and for any uncalculated orderings that are assigned to it. Its values are their averages with those weights, scaled to add up to one, at every temperature, and a spread is their weighted standard deviation. Each is a periodic ordering, so disorder within a crystal isn't included.

### Ordering F1-219

The structure (40 atoms in the primitive cell) is at rest in the potential, and its harmonic constants come from a supercell of 1480 atoms.

#### How anharmonic it is

Six supercells were drawn at each temperature from the harmonic phonons' own distribution of displacements, with zero-point motion and without modes under 0.3 THz. The measure is the rms of the force that the harmonic constants miss, over the rms of the whole force. The test's supercell is smaller than the phonons', and has harmonic constants of its own. Perturbation theory is taken here to be rough where that passes 0.4.

| T (K) | All atoms | Au | Cl | I |
| --- | --- | --- | --- | --- |
| 100 | 0.204 | 0.228 | 0.188 | 0.173 |
| 300 | 0.361 | 0.405 | 0.279 | 0.302 |
| 600 | 0.671 | 0.749 | 0.431 | 0.419 |

#### Third-order force constants

Each atom of the primitive cell was moved by ±0.03 Å along each axis, together with each atom within 6.84 Å of it, in a supercell of 160 atoms. That took 63,288 supercells. From the force F on a third atom, Φ = −[F(+,+) − F(+,−) − F(−,+) + F(−,−)]/(4h²), where h is the step. The constants were kept for the 38,062 ordered sets of three atoms, the first in the primitive cell, that all lie within that range of one another. They should not depend on the order of the three, and averaging over the orders changed them by 0.45%. They should also sum to zero over any one atom, since moving the whole crystal costs nothing. The cut-off breaks that rule slightly, and restoring it changed them by 0.35%.

#### Widths

A mode decays into two others, or merges with one, at a rate given by the golden rule, and its width is that rate over 2π. The sum runs over a mesh of 100 wave vectors, of which 51 are distinct, with tetrahedra for the conservation of energy. Natural isotopes add a width that doesn't depend on temperature. Widths here are full widths in THz, and a lifetime is τ = 1/(2π × width). These are the optical modes at Γ. The rule fails for a mode that is wider than its frequency, and overstates the isotopes' width in a flat branch. No separate long-range electric term is added to the phonons, so the splitting of longitudinal from transverse optical modes is missing at Γ and rough near it.

| Mode | THz | Width at 100 K | 300 K | 600 K | From isotopes | Lifetime at 300 K (ps) |
| --- | --- | --- | --- | --- | --- | --- |
| 4 | 0.55 | 0.0065 | 0.0199 | 0.0400 | 0.0000 | 7.98 |
| 5 | 0.56 | 0.0064 | 0.0195 | 0.0391 | 0.0000 | 8.16 |
| 6 | 0.69 | 0.0208 | 0.0635 | 0.1273 | 0.0000 | 2.50 |
| 7 | 0.71 | 0.0163 | 0.0500 | 0.1001 | 0.0000 | 3.19 |
| 8 | 0.72 | 0.0168 | 0.0518 | 0.1039 | 0.0000 | 3.07 |
| 9 | 0.74 | 0.0223 | 0.0685 | 0.1374 | 0.0000 | 2.32 |
| 10 | 0.76 | 0.0127 | 0.0390 | 0.0782 | 0.0000 | 4.08 |
| 11 | 0.77 | 0.0284 | 0.0873 | 0.1751 | 0.0000 | 1.82 |
| 12 | 0.78 | 0.0296 | 0.0912 | 0.1829 | 0.0000 | 1.74 |
| 13 | 0.80 | 0.0249 | 0.0763 | 0.1529 | 0.0000 | 2.09 |
| 14 | 0.81 | 0.0244 | 0.0748 | 0.1499 | 0.0000 | 2.13 |
| 15 | 0.88 | 0.0427 | 0.1309 | 0.2623 | 0.0000 | 1.22 |
| 16 | 0.88 | 0.0582 | 0.1783 | 0.3574 | 0.0000 | 0.893 |
| 17 | 0.91 | 0.0290 | 0.0888 | 0.1780 | 0.0000 | 1.79 |
| 18 | 0.92 | 0.0196 | 0.0602 | 0.1206 | 0.0000 | 2.64 |
| 19 | 0.95 | 0.0229 | 0.0705 | 0.1414 | 0.0000 | 2.26 |
| 20 | 0.96 | 0.0206 | 0.0634 | 0.1271 | 0.0000 | 2.51 |
| 21 | 0.98 | 0.0162 | 0.0500 | 0.1002 | 0.0000 | 3.19 |
| 22 | 0.99 | 0.0174 | 0.0533 | 0.1068 | 0.0000 | 2.99 |
| 23 | 1.01 | 0.0232 | 0.0714 | 0.1432 | 0.0000 | 2.23 |
| 24 | 1.03 | 0.0168 | 0.0518 | 0.1039 | 0.0000 | 3.07 |
| 25 | 1.06 | 0.0189 | 0.0579 | 0.1161 | 0.0000 | 2.75 |
| 26 | 1.09 | 0.0208 | 0.0635 | 0.1273 | 0.0000 | 2.51 |
| 27 | 1.12 | 0.0337 | 0.1027 | 0.2057 | 0.0000 | 1.55 |
| 28 | 1.14 | 0.0296 | 0.0900 | 0.1801 | 0.0000 | 1.77 |
| 29 | 1.16 | 0.0665 | 0.2018 | 0.4040 | 0.0000 | 0.789 |
| 30 | 1.17 | 0.0688 | 0.2093 | 0.4193 | 0.0000 | 0.760 |
| 31 | 1.18 | 0.0331 | 0.1012 | 0.2029 | 0.0000 | 1.57 |
| 32 | 1.19 | 0.0304 | 0.0922 | 0.1847 | 0.0000 | 1.73 |
| 33 | 1.22 | 0.0831 | 0.2520 | 0.5045 | 0.0000 | 0.632 |
| 34 | 1.22 | 0.0885 | 0.2681 | 0.5367 | 0.0000 | 0.594 |
| 35 | 1.27 | 0.0737 | 0.2239 | 0.4485 | 0.0000 | 0.711 |
| 36 | 1.30 | 0.0143 | 0.0434 | 0.0869 | 0.0000 | 3.67 |
| 37 | 1.31 | 0.0260 | 0.0786 | 0.1574 | 0.0000 | 2.02 |
| 38 | 1.31 | 0.0381 | 0.1150 | 0.2301 | 0.0000 | 1.38 |
| 39 | 1.35 | 0.0285 | 0.0864 | 0.1730 | 0.0000 | 1.84 |
| 40 | 1.35 | 0.0230 | 0.0701 | 0.1404 | 0.0000 | 2.27 |
| 41 | 1.37 | 0.0366 | 0.1105 | 0.2211 | 0.0000 | 1.44 |
| 42 | 1.38 | 0.0152 | 0.0469 | 0.0941 | 0.0000 | 3.39 |
| 43 | 1.39 | 0.0374 | 0.1135 | 0.2272 | 0.0000 | 1.40 |
| 44 | 1.40 | 0.0069 | 0.0212 | 0.0424 | 0.0000 | 7.52 |
| 45 | 1.42 | 0.0083 | 0.0254 | 0.0509 | 0.0000 | 6.27 |
| 46 | 1.43 | 0.0178 | 0.0549 | 0.1101 | 0.0000 | 2.90 |
| 47 | 1.52 | 0.0170 | 0.0520 | 0.1042 | 0.0000 | 3.06 |
| 48 | 1.54 | 0.0222 | 0.0670 | 0.1340 | 0.0000 | 2.38 |
| 49 | 1.57 | 0.0241 | 0.0723 | 0.1446 | 0.0000 | 2.20 |
| 50 | 1.60 | 0.0179 | 0.0541 | 0.1083 | 0.0000 | 2.94 |
| 51 | 1.62 | 0.0277 | 0.0836 | 0.1674 | 0.0000 | 1.90 |
| 52 | 1.64 | 0.0283 | 0.0855 | 0.1712 | 0.0000 | 1.86 |
| 53 | 1.69 | 0.0383 | 0.1150 | 0.2301 | 0.0000 | 1.38 |
| 54 | 1.72 | 0.0330 | 0.0987 | 0.1973 | 0.0000 | 1.61 |
| 55 | 1.74 | 0.0753 | 0.2245 | 0.4488 | 0.0000 | 0.709 |
| 56 | 1.78 | 0.0329 | 0.0986 | 0.1973 | 0.0000 | 1.61 |
| 57 | 1.79 | 0.0318 | 0.0957 | 0.1914 | 0.0000 | 1.66 |
| 58 | 1.80 | 0.0475 | 0.1420 | 0.2840 | 0.0000 | 1.12 |
| 59 | 1.81 | 0.0313 | 0.0940 | 0.1881 | 0.0000 | 1.69 |
| 60 | 1.83 | 0.0348 | 0.1044 | 0.2088 | 0.0000 | 1.52 |
| 61 | 1.85 | 0.0359 | 0.1074 | 0.2147 | 0.0000 | 1.48 |
| 62 | 1.85 | 0.0416 | 0.1243 | 0.2484 | 0.0000 | 1.28 |
| 63 | 1.87 | 0.0419 | 0.1252 | 0.2504 | 0.0000 | 1.27 |
| 64 | 1.88 | 0.0551 | 0.1646 | 0.3291 | 0.0000 | 0.967 |
| 65 | 1.90 | 0.0458 | 0.1396 | 0.2801 | 0.0000 | 1.14 |
| 66 | 1.91 | 0.0366 | 0.1095 | 0.2190 | 0.0000 | 1.45 |
| 67 | 1.98 | 0.1558 | 0.4624 | 0.9240 | 0.0000 | 0.344 |
| 68 | 1.99 | 0.0771 | 0.2295 | 0.4588 | 0.0000 | 0.693 |
| 69 | 2.03 | 0.1553 | 0.4615 | 0.9223 | 0.0000 | 0.345 |
| 70 | 2.09 | 0.0329 | 0.0978 | 0.1954 | 0.0000 | 1.63 |
| 71 | 2.11 | 0.0334 | 0.0997 | 0.1994 | 0.0000 | 1.60 |
| 72 | 2.13 | 0.0255 | 0.0762 | 0.1524 | 0.0000 | 2.09 |
| 73 | 2.16 | 0.0642 | 0.1900 | 0.3796 | 0.0000 | 0.837 |
| 74 | 2.17 | 0.0625 | 0.1854 | 0.3704 | 0.0000 | 0.858 |
| 75 | 2.17 | 0.0400 | 0.1197 | 0.2393 | 0.0000 | 1.33 |
| 76 | 2.23 | 0.0190 | 0.0574 | 0.1148 | 0.0000 | 2.77 |
| 77 | 2.79 | 0.0113 | 0.0335 | 0.0670 | 0.0006 | 4.66 |
| 78 | 2.82 | 0.0126 | 0.0377 | 0.0753 | 0.0286 | 2.40 |
| 79 | 2.88 | 0.0108 | 0.0324 | 0.0648 | 0.0000 | 4.92 |
| 80 | 2.91 | 0.0121 | 0.0358 | 0.0715 | the rule fails | none |
| 81 | 3.39 | 0.0312 | 0.0954 | 0.1913 | 0.0000 | 1.67 |
| 82 | 3.40 | 0.0343 | 0.1062 | 0.2131 | 0.0000 | 1.50 |
| 83 | 3.70 | 0.0372 | 0.1152 | 0.2312 | 0.0000 | 1.38 |
| 84 | 3.74 | 0.0462 | 0.1439 | 0.2889 | 0.0000 | 1.11 |
| 85 | 3.78 | 0.0530 | 0.1658 | 0.3330 | 0.0000 | 0.960 |
| 86 | 3.82 | 0.0541 | 0.1677 | 0.3367 | 0.0000 | 0.949 |
| 87 | 3.93 | 0.0337 | 0.1041 | 0.2089 | 0.0000 | 1.53 |
| 88 | 4.05 | 0.0369 | 0.1138 | 0.2283 | 0.0001 | 1.40 |
| 89 | 4.16 | 0.0365 | 0.1151 | 0.2314 | 0.0000 | 1.38 |
| 90 | 4.18 | 0.0422 | 0.1307 | 0.2625 | 0.0001 | 1.22 |
| 91 | 4.44 | 0.0449 | 0.1342 | 0.2685 | 0.0002 | 1.18 |
| 92 | 4.51 | 0.0487 | 0.1453 | 0.2905 | 0.0000 | 1.10 |
| 93 | 4.74 | 0.1019 | 0.3218 | 0.6477 | 0.0029 | 0.490 |
| 94 | 4.77 | 0.0507 | 0.1502 | 0.3002 | 0.0000 | 1.06 |
| 95 | 4.91 | 0.0896 | 0.2595 | 0.5173 | 0.0002 | 0.613 |
| 96 | 4.95 | 0.1036 | 0.2996 | 0.5970 | 0.0004 | 0.531 |
| 97 | 5.00 | 0.0427 | 0.1284 | 0.2569 | 0.0006 | 1.23 |
| 98 | 5.07 | 0.0415 | 0.1277 | 0.2563 | 0.0009 | 1.24 |
| 99 | 5.20 | 0.0247 | 0.0723 | 0.1444 | 0.0002 | 2.19 |
| 100 | 5.33 | 0.0309 | 0.0900 | 0.1796 | 0.0000 | 1.77 |
| 101 | 5.39 | 0.0311 | 0.0888 | 0.1768 | 0.0000 | 1.79 |
| 102 | 5.43 | 0.0308 | 0.0886 | 0.1764 | 0.0004 | 1.79 |
| 103 | 5.71 | 0.0284 | 0.0812 | 0.1616 | 0.0004 | 1.95 |
| 104 | 5.76 | 0.0441 | 0.1229 | 0.2440 | 0.0006 | 1.29 |
| 105 | 5.80 | 0.0300 | 0.0843 | 0.1674 | 0.0002 | 1.88 |
| 106 | 5.91 | 0.0168 | 0.0482 | 0.0961 | 0.0000 | 3.30 |
| 107 | 5.94 | 0.0258 | 0.0734 | 0.1461 | 0.0004 | 2.16 |
| 108 | 6.06 | 0.0181 | 0.0506 | 0.1004 | 0.0010 | 3.09 |
| 109 | 6.14 | 0.0228 | 0.0634 | 0.1257 | 0.0003 | 2.50 |
| 110 | 6.17 | 0.0110 | 0.0313 | 0.0623 | 0.0000 | 5.09 |
| 111 | 6.23 | 0.0118 | 0.0328 | 0.0651 | 0.0000 | 4.85 |
| 112 | 6.33 | 0.0152 | 0.0424 | 0.0841 | 0.0000 | 3.76 |
| 113 | 6.86 | 0.0888 | 0.2327 | 0.4586 | 0.1357 | 0.432 |
| 114 | 6.99 | 0.0264 | 0.0724 | 0.1435 | 0.4496 | 0.305 |
| 115 | 7.04 | 0.0398 | 0.1048 | 0.2068 | the rule fails | none |
| 116 | 7.07 | 0.0169 | 0.0495 | 0.0990 | the rule fails | none |
| 117 | 8.98 | 0.0088 | 0.0219 | 0.0429 | the rule fails | none |
| 118 | 8.99 | 0.0058 | 0.0145 | 0.0283 | the rule fails | none |
| 119 | 9.05 | 0.0068 | 0.0168 | 0.0328 | the rule fails | none |
| 120 | 9.10 | 0.0055 | 0.0133 | 0.0259 | the rule fails | none |

Over the whole mesh at 300 K, with the branches numbered by frequency and the means weighted by heat capacity:

| Branch | Mean THz | Heat capacity (kJ/(m³ K)) | Mean speed (km/s) | Mean width (THz) | Particle conductivity (mW/(m K)) |
| --- | --- | --- | --- | --- | --- |
| 1 | 0.33 | 11.3 | 0.656 | 0.0735 | 9.2 |
| 2 | 0.40 | 11.3 | 0.710 | 0.0384 | 24.2 |
| 3 | 0.48 | 11.3 | 0.553 | 0.0635 | 10.8 |
| 4 | 0.54 | 11.4 | 0.329 | 0.0463 | 2.8 |
| 5 | 0.58 | 11.4 | 0.344 | 0.0544 | 2.9 |
| 6 | 0.62 | 11.4 | 0.287 | 0.0605 | 1.5 |
| 7 | 0.65 | 11.4 | 0.296 | 0.0555 | 1.7 |
| 8 | 0.68 | 11.4 | 0.266 | 0.0659 | 0.8 |
| 9 | 0.71 | 11.4 | 0.195 | 0.0667 | 0.5 |
| 10 | 0.73 | 11.4 | 0.214 | 0.0684 | 0.6 |
| 11 | 0.76 | 11.4 | 0.208 | 0.0724 | 0.5 |
| 12 | 0.78 | 11.4 | 0.230 | 0.0772 | 0.6 |
| 13 | 0.80 | 11.4 | 0.184 | 0.0807 | 0.4 |
| 14 | 0.82 | 11.4 | 0.209 | 0.0731 | 0.6 |
| 15 | 0.84 | 11.4 | 0.235 | 0.0733 | 0.7 |
| 16 | 0.86 | 11.4 | 0.163 | 0.0768 | 0.4 |
| 17 | 0.88 | 11.4 | 0.148 | 0.0804 | 0.3 |
| 18 | 0.90 | 11.4 | 0.154 | 0.0694 | 0.3 |
| 19 | 0.92 | 11.4 | 0.166 | 0.0683 | 0.4 |
| 20 | 0.94 | 11.4 | 0.211 | 0.0684 | 0.8 |
| 21 | 0.96 | 11.4 | 0.201 | 0.0601 | 0.6 |
| 22 | 0.98 | 11.4 | 0.193 | 0.0671 | 0.5 |
| 23 | 1.01 | 11.4 | 0.207 | 0.0650 | 0.6 |
| 24 | 1.03 | 11.4 | 0.215 | 0.0727 | 0.5 |
| 25 | 1.07 | 11.4 | 0.263 | 0.0866 | 1.1 |
| 26 | 1.09 | 11.4 | 0.341 | 0.0963 | 2.3 |
| 27 | 1.12 | 11.4 | 0.332 | 0.1241 | 2.0 |
| 28 | 1.14 | 11.4 | 0.266 | 0.1497 | 1.2 |
| 29 | 1.17 | 11.4 | 0.175 | 0.1547 | 0.2 |
| 30 | 1.18 | 11.4 | 0.280 | 0.1480 | 1.3 |
| 31 | 1.20 | 11.4 | 0.241 | 0.1363 | 0.6 |
| 32 | 1.22 | 11.4 | 0.196 | 0.1168 | 0.4 |
| 33 | 1.24 | 11.4 | 0.154 | 0.1303 | 0.2 |
| 34 | 1.25 | 11.4 | 0.203 | 0.1167 | 0.5 |
| 35 | 1.27 | 11.4 | 0.252 | 0.1096 | 0.8 |
| 36 | 1.29 | 11.4 | 0.196 | 0.1077 | 0.4 |
| 37 | 1.31 | 11.4 | 0.188 | 0.0976 | 0.3 |
| 38 | 1.32 | 11.4 | 0.196 | 0.1038 | 0.4 |
| 39 | 1.34 | 11.4 | 0.213 | 0.1085 | 0.6 |
| 40 | 1.36 | 11.4 | 0.195 | 0.1177 | 0.3 |
| 41 | 1.39 | 11.4 | 0.171 | 0.0764 | 0.5 |
| 42 | 1.41 | 11.4 | 0.283 | 0.0823 | 1.2 |
| 43 | 1.42 | 11.4 | 0.188 | 0.0714 | 0.6 |
| 44 | 1.44 | 11.4 | 0.206 | 0.0688 | 0.6 |
| 45 | 1.46 | 11.4 | 0.197 | 0.0742 | 0.5 |
| 46 | 1.48 | 11.4 | 0.211 | 0.0812 | 0.6 |
| 47 | 1.51 | 11.4 | 0.426 | 0.1015 | 2.2 |
| 48 | 1.54 | 11.4 | 0.291 | 0.0958 | 1.0 |
| 49 | 1.56 | 11.4 | 0.222 | 0.0982 | 0.6 |
| 50 | 1.59 | 11.4 | 0.362 | 0.0986 | 1.4 |
| 51 | 1.62 | 11.4 | 0.360 | 0.0941 | 1.3 |
| 52 | 1.64 | 11.4 | 0.192 | 0.0903 | 0.4 |
| 53 | 1.66 | 11.4 | 0.198 | 0.1015 | 0.3 |
| 54 | 1.69 | 11.4 | 0.204 | 0.1087 | 0.4 |
| 55 | 1.71 | 11.4 | 0.228 | 0.1275 | 0.4 |
| 56 | 1.73 | 11.4 | 0.261 | 0.1406 | 0.5 |
| 57 | 1.74 | 11.4 | 0.180 | 0.1516 | 0.3 |
| 58 | 1.76 | 11.4 | 0.209 | 0.1423 | 0.3 |
| 59 | 1.78 | 11.4 | 0.203 | 0.1425 | 0.3 |
| 60 | 1.81 | 11.4 | 0.167 | 0.1794 | 0.1 |
| 61 | 1.83 | 11.4 | 0.236 | 0.1373 | 0.5 |
| 62 | 1.85 | 11.4 | 0.286 | 0.1415 | 0.6 |
| 63 | 1.87 | 11.3 | 0.436 | 0.1390 | 1.7 |
| 64 | 1.90 | 11.3 | 0.300 | 0.1643 | 0.8 |
| 65 | 1.93 | 11.3 | 0.255 | 0.1815 | 0.6 |
| 66 | 1.95 | 11.3 | 0.212 | 0.1933 | 0.5 |
| 67 | 1.97 | 11.3 | 0.149 | 0.2954 | 0.1 |
| 68 | 1.99 | 11.3 | 0.305 | 0.1664 | 0.6 |
| 69 | 2.02 | 11.3 | 0.156 | 0.2556 | 0.1 |
| 70 | 2.04 | 11.3 | 0.350 | 0.2013 | 0.9 |
| 71 | 2.08 | 11.3 | 0.491 | 0.1112 | 1.8 |
| 72 | 2.13 | 11.3 | 0.258 | 0.1745 | 0.7 |
| 73 | 2.16 | 11.3 | 0.120 | 0.1789 | 0.2 |
| 74 | 2.18 | 11.3 | 0.316 | 0.0922 | 0.8 |
| 75 | 2.23 | 11.3 | 0.221 | 0.0772 | 0.5 |
| 76 | 2.29 | 11.3 | 0.193 | 0.0741 | 0.4 |
| 77 | 2.82 | 11.2 | 0.079 | 0.1151 | 0.0 |
| 78 | 2.84 | 11.2 | 0.059 | 0.1747 | 0.0 |
| 79 | 2.89 | 11.2 | 0.035 | 0.2931 | 0.0 |
| 80 | 2.91 | 11.2 | 0.019 | the rule fails | 0.0 |
| 81 | 3.43 | 11.2 | 0.157 | 0.0973 | 0.2 |
| 82 | 3.48 | 11.1 | 0.278 | 0.1026 | 0.5 |
| 83 | 3.66 | 11.1 | 0.159 | 0.1631 | 0.1 |
| 84 | 3.71 | 11.1 | 0.164 | 0.1459 | 0.1 |
| 85 | 3.79 | 11.1 | 0.144 | 0.1533 | 0.1 |
| 86 | 3.83 | 11.1 | 0.134 | 0.1455 | 0.1 |
| 87 | 3.90 | 11.1 | 0.106 | 0.1145 | 0.1 |
| 88 | 4.05 | 11.0 | 0.038 | 0.1303 | 0.0 |
| 89 | 4.14 | 11.0 | 0.098 | 0.1061 | 0.1 |
| 90 | 4.18 | 11.0 | 0.059 | 0.1259 | 0.0 |
| 91 | 4.45 | 11.0 | 0.034 | 0.1442 | 0.0 |
| 92 | 4.50 | 11.0 | 0.050 | 0.1408 | 0.0 |
| 93 | 4.74 | 10.9 | 0.063 | 0.3121 | 0.0 |
| 94 | 4.82 | 10.9 | 0.169 | 0.1501 | 0.1 |
| 95 | 4.90 | 10.9 | 0.180 | 0.2195 | 0.1 |
| 96 | 4.94 | 10.9 | 0.154 | 0.2524 | 0.1 |
| 97 | 5.02 | 10.8 | 0.156 | 0.1616 | 0.1 |
| 98 | 5.07 | 10.8 | 0.184 | 0.1458 | 0.2 |
| 99 | 5.17 | 10.8 | 0.144 | 0.0861 | 0.2 |
| 100 | 5.27 | 10.8 | 0.115 | 0.1052 | 0.1 |
| 101 | 5.42 | 10.7 | 0.092 | 0.1010 | 0.1 |
| 102 | 5.47 | 10.7 | 0.118 | 0.0853 | 0.1 |
| 103 | 5.71 | 10.7 | 0.047 | 0.0726 | 0.0 |
| 104 | 5.78 | 10.7 | 0.067 | 0.0994 | 0.0 |
| 105 | 5.80 | 10.6 | 0.046 | 0.0838 | 0.0 |
| 106 | 5.92 | 10.6 | 0.069 | 0.0664 | 0.1 |
| 107 | 5.95 | 10.6 | 0.065 | 0.0661 | 0.1 |
| 108 | 6.06 | 10.6 | 0.022 | 0.0485 | 0.0 |
| 109 | 6.13 | 10.6 | 0.039 | 0.0528 | 0.0 |
| 110 | 6.19 | 10.5 | 0.053 | 0.0407 | 0.0 |
| 111 | 6.25 | 10.5 | 0.083 | 0.0358 | 0.1 |
| 112 | 6.30 | 10.5 | 0.095 | 0.0360 | 0.2 |
| 113 | 6.87 | 10.3 | 0.026 | 1.5561 | 0.0 |
| 114 | 7.00 | 10.3 | 0.063 | 0.3983 | 0.0 |
| 115 | 7.05 | 10.3 | 0.030 | the rule fails | 0.0 |
| 116 | 7.08 | 10.3 | 0.030 | the rule fails | 0.0 |
| 117 | 8.98 | 9.7 | 0.013 | the rule fails | 0.0 |
| 118 | 9.01 | 9.6 | 0.045 | the rule fails | 0.0 |
| 119 | 9.03 | 9.6 | 0.057 | the rule fails | 0.0 |
| 120 | 9.10 | 9.6 | 0.017 | the rule fails | 0.0 |

The heat capacity comes to 1.34 MJ/(m³ K), and the last column to 0.102 W/(m K). The mean mode moves at 0.20 km/s and has a width of 0.24 THz, against a mean spacing between branches of 9.11/120 = 0.076 THz. Weighted by the particle conductivity, the median speed is 0.74 km/s, the median lifetime 3.7 ps and the median mean free path 2.6 nm.

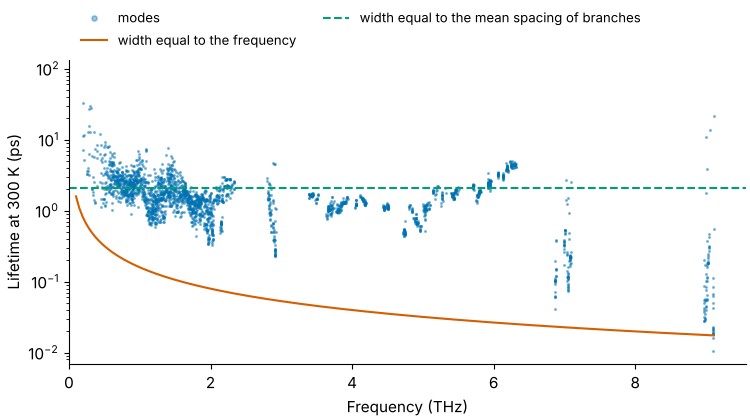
The lifetimes at 300 K of 2,500 modes of ordering F1-219, picked at random from the mesh's distinct wave vectors. Modes below the dashed line overlap their neighbours, as do some above it where branches crowd. Below the solid line a mode would hardly oscillate, and 2 of those drawn lie there. The short lifetimes in flat branches from 2.9 THz up are probably artefacts of the rule for isotopes, which fails there.

#### The conductivity

Conductivities are in W/(m K). x, y and z are the Cartesian axes in which the conventional cell's unit vectors are a = (1.000, 0.001, 0.000), b = (0.002, 1.000, −0.003), c = (0.272, 0.133, 0.953).

| T (K) | xx | yy | zz | yz | xz | xy | Mean as particles | Mean between branches | Mean in total | Width ÷ frequency, capped at 100%, mean by heat capacity |
| --- | --- | --- | --- | --- | --- | --- | --- | --- | --- | --- |
| 50 | 0.863 | 0.875 | 0.444 | 0.011 | −0.001 | 0.018 | 0.597 | 0.130 | 0.727 | 1.2% |
| 100 | 0.563 | 0.568 | 0.257 | 0.004 | −0.001 | 0.009 | 0.303 | 0.160 | 0.463 | 2.2% |
| 150 | 0.448 | 0.448 | 0.204 | 0.003 | 0.000 | 0.005 | 0.203 | 0.164 | 0.367 | 3.2% |
| 200 | 0.383 | 0.381 | 0.181 | 0.002 | 0.000 | 0.003 | 0.153 | 0.162 | 0.315 | 4.2% |
| 300 | 0.312 | 0.306 | 0.162 | 0.001 | −0.001 | 0.000 | 0.102 | 0.158 | 0.260 | 6.2% |
| 400 | 0.272 | 0.266 | 0.157 | 0.001 | −0.001 | −0.001 | 0.077 | 0.155 | 0.232 | 8.2% |
| 500 | 0.247 | 0.240 | 0.157 | 0.000 | −0.001 | −0.002 | 0.061 | 0.153 | 0.215 | 10.2% |
| 600 | 0.229 | 0.222 | 0.160 | 0.000 | −0.001 | −0.002 | 0.051 | 0.152 | 0.203 | 12.3% |
| 750 | 0.210 | 0.203 | 0.166 | 0.000 | −0.001 | −0.002 | 0.041 | 0.152 | 0.193 | 15.3% |
| 900 | 0.196 | 0.190 | 0.174 | 0.000 | −0.001 | −0.002 | 0.034 | 0.153 | 0.187 | 18.4% |

At 300 K the principal values are 0.162, 0.306 and 0.312, and the terms between branches give 61% of the mean. From 300 to 600 K the mean goes as T to the power −0.35, where particles with a classical heat capacity would give −1. The value at 50 K hangs on few modes, and is the least sure.

With the heat capacity C, the mean conductivity gives the diffusivity κ/C, which sets how fast a change of temperature spreads, and the effusivity √(κC), which sets how much heat a surface takes up.

| T (K) | κ (W/(m K)) | C (MJ/(m³ K)) | Diffusivity (mm²/s) | Effusivity (W √s/(m² K)) |
| --- | --- | --- | --- | --- |
| 100 | 0.463 | 1.14 | 0.406 | 730 |
| 300 | 0.260 | 1.34 | 0.195 | 590 |
| 600 | 0.203 | 1.36 | 0.149 | 530 |

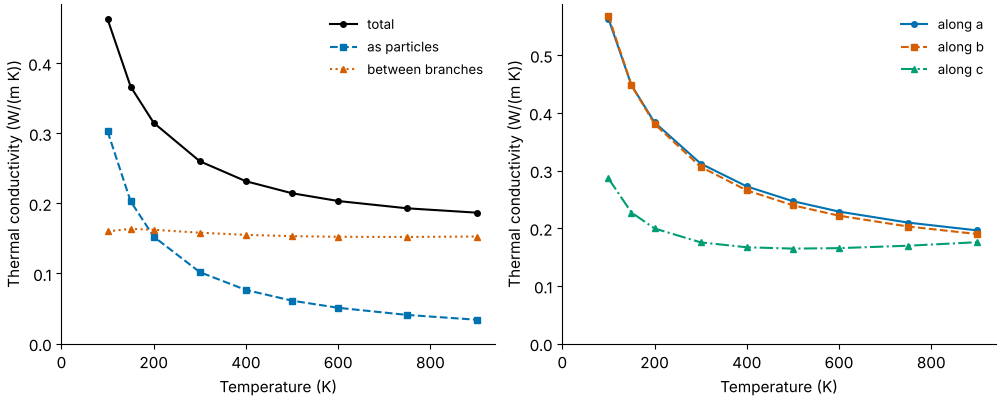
The lattice's thermal conductivity of ordering F1-219, from the first run (on a mesh, with Lorentzian lines), as the mean over directions with its two parts (left), and in total along the conventional cell's axes (right).

#### Which phonons carry it

| Frequency (THz) | Particle conductivity at 300 K (mW/(m K)) |
| --- | --- |
| 0.00 to 0.46 | 40.9 |
| 0.46 to 0.91 | 18.0 |
| 0.91 to 1.37 | 15.9 |
| 1.37 to 1.82 | 13.9 |
| 1.82 to 2.28 | 10.0 |
| 2.28 to 2.73 | 0.3 |
| 2.73 to 3.19 | 0.1 |
| 3.19 to 3.65 | 0.7 |
| 3.65 to 4.10 | 0.5 |
| 4.10 to 4.56 | 0.1 |
| 4.56 to 5.01 | 0.4 |
| 5.01 to 5.47 | 0.7 |
| 5.47 to 5.92 | 0.1 |
| 5.92 to 6.38 | 0.5 |
| 6.38 to 6.83 | 0.0 |
| 6.83 to 7.29 | 0.0 |
| 7.29 to 7.75 | 0.0 |
| 7.75 to 8.20 | 0.0 |
| 8.20 to 8.66 | 0.0 |
| 8.66 to 9.11 | 0.0 |

| Mean free path up to (nm) | Share of the particle conductivity |
| --- | --- |
| 0.12 | 0.5% |
| 0.24 | 2.8% |
| 0.48 | 9.6% |
| 0.96 | 24.7% |
| 1.9 | 44.0% |
| 3.9 | 58.9% |
| 7.7 | 73.5% |
| 15 | 83.0% |
| 31 | 86.0% |

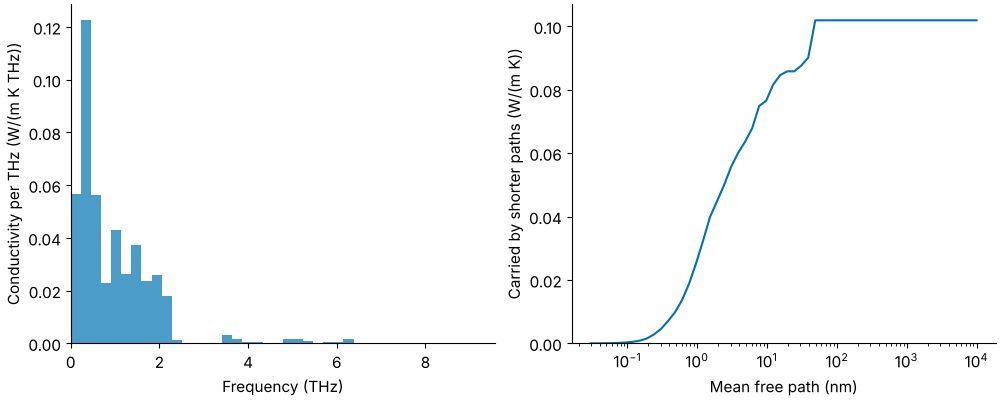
Which phonons of ordering F1-219 carry the particle part of the conductivity at 300 K, by frequency (left) and accumulated over mean free path (right). Half of it comes from under 0.6 THz, and half from paths shorter than 2.6 nm.

Walls a distance L apart add a rate of about v/L to each mode. This is the mean conductivity with them, taking the terms between branches as unchanged, beside that of an isotopically pure crystal.

| T (K) | Large crystal | L = 10 nm | L = 30 nm | L = 100 nm | L = 1,000 nm | No isotopes |
| --- | --- | --- | --- | --- | --- | --- |
| 100 | 0.463 | 0.315 | 0.367 | 0.413 | 0.455 | 0.464 |
| 300 | 0.260 | 0.229 | 0.243 | 0.253 | 0.259 | 0.261 |
| 600 | 0.203 | 0.192 | 0.198 | 0.201 | 0.203 | 0.204 |

#### Convergence

At 300 K, as means over directions in W/(m K):

| Run | Wave vectors | Range of the constants (Å) | As particles | Between branches | Total |
| --- | --- | --- | --- | --- | --- |
| Main | 100 | 6.84 | 0.102 | 0.158 | 0.260 |
| Coarser mesh | 48 | 6.84 | 0.090 | 0.168 | 0.258 |
| Coarser mesh and shorter range | 48 | 5.61 | 0.081 | 0.164 | 0.246 |

The bar below also uses the test against r²SCAN+rVV10 that was made for the thermal expansion, in which the potential's harmonic forces were 1.00 times DFT's, and its anharmonic ones 1.03 times.

The runs' differences give an error bar on the mean at 300 K. Where the finer mesh gives more, what a mesh misses is taken to go as its spacing. The particle part goes as the harmonic constants to the power 3.5, over the square of the cubic ones, and the coherence roughly as the root of the harmonic ones. Scaling each set to match DFT's forces gives the last two rows.

| Source | Arithmetic | Change (W/(m K)) |
| --- | --- | --- |
| Mesh, carried on to an endless one | (0.260 − 0.258)/(∛(100/48) − 1) | 0.007 |
| Range of the constants | 0.246 − 0.258 | −0.012 |
| The potential against DFT, in the particle part | 0.102 × (1.03²/1.00^3.5 − 1) | 0.006 |
| The potential against DFT, in the coherence | 0.158 × (1/√1.00 − 1) | 0.000 |

The root of the sum of their squares is 0.015 W/(m K).

A finite mesh misses the longest sound waves, and relaxation times treat collisions that keep the crystal momentum as if they resisted the flow. Both tend to make the value too low, and leaving out four-phonon scattering and defects makes it too high.

### Ordering F1-58

The structure (40 atoms in the primitive cell) is at rest in the potential, and its harmonic constants come from a supercell of 1480 atoms.

#### How anharmonic it is

Six supercells were drawn at each temperature from the harmonic phonons' own distribution of displacements, with zero-point motion and without modes under 0.3 THz. The measure is the rms of the force that the harmonic constants miss, over the rms of the whole force. The test's supercell is smaller than the phonons', and has harmonic constants of its own. Perturbation theory is taken here to be rough where that passes 0.4.

| T (K) | All atoms | Au | I | Cl |
| --- | --- | --- | --- | --- |
| 100 | 0.193 | 0.212 | 0.166 | 0.191 |
| 300 | 0.363 | 0.411 | 0.289 | 0.329 |
| 600 | 0.635 | 0.714 | 0.457 | 0.408 |

#### Third-order force constants

Each atom of the primitive cell was moved by ±0.03 Å along each axis, together with each atom within 6.60 Å of it, in a supercell of 160 atoms. That took 55,800 supercells. From the force F on a third atom, Φ = −[F(+,+) − F(+,−) − F(−,+) + F(−,−)]/(4h²), where h is the step. The constants were kept for the 28,858 ordered sets of three atoms, the first in the primitive cell, that all lie within that range of one another. They should not depend on the order of the three, and averaging over the orders changed them by 0.39%. They should also sum to zero over any one atom, since moving the whole crystal costs nothing. The cut-off breaks that rule slightly, and restoring it changed them by 0.34%.

#### Widths

A mode decays into two others, or merges with one, at a rate given by the golden rule, and its width is that rate over 2π. The sum runs over a mesh of 100 wave vectors, of which 51 are distinct, with tetrahedra for the conservation of energy. Natural isotopes add a width that doesn't depend on temperature. Widths here are full widths in THz, and a lifetime is τ = 1/(2π × width). These are the optical modes at Γ. The rule fails for a mode that is wider than its frequency, and overstates the isotopes' width in a flat branch. No separate long-range electric term is added to the phonons, so the splitting of longitudinal from transverse optical modes is missing at Γ and rough near it.

| Mode | THz | Width at 100 K | 300 K | 600 K | From isotopes | Lifetime at 300 K (ps) |
| --- | --- | --- | --- | --- | --- | --- |
| 4 | 0.57 | 0.0054 | 0.0166 | 0.0332 | 0.0000 | 9.60 |
| 5 | 0.58 | 0.0065 | 0.0199 | 0.0398 | 0.0000 | 8.01 |
| 6 | 0.68 | 0.0158 | 0.0486 | 0.0974 | 0.0000 | 3.28 |
| 7 | 0.70 | 0.0110 | 0.0339 | 0.0680 | 0.0000 | 4.69 |
| 8 | 0.72 | 0.0235 | 0.0724 | 0.1453 | 0.0000 | 2.20 |
| 9 | 0.73 | 0.0101 | 0.0312 | 0.0625 | 0.0000 | 5.11 |
| 10 | 0.76 | 0.0199 | 0.0611 | 0.1225 | 0.0000 | 2.60 |
| 11 | 0.78 | 0.0120 | 0.0373 | 0.0748 | 0.0000 | 4.27 |
| 12 | 0.80 | 0.0220 | 0.0678 | 0.1359 | 0.0000 | 2.35 |
| 13 | 0.81 | 0.0377 | 0.1163 | 0.2333 | 0.0000 | 1.37 |
| 14 | 0.83 | 0.0246 | 0.0754 | 0.1511 | 0.0000 | 2.11 |
| 15 | 0.85 | 0.0271 | 0.0831 | 0.1665 | 0.0000 | 1.92 |
| 16 | 0.89 | 0.0181 | 0.0560 | 0.1123 | 0.0000 | 2.84 |
| 17 | 0.90 | 0.0224 | 0.0693 | 0.1389 | 0.0000 | 2.30 |
| 18 | 0.92 | 0.0219 | 0.0676 | 0.1355 | 0.0000 | 2.36 |
| 19 | 0.94 | 0.0251 | 0.0772 | 0.1549 | 0.0000 | 2.06 |
| 20 | 0.97 | 0.0126 | 0.0388 | 0.0778 | 0.0000 | 4.10 |
| 21 | 0.97 | 0.0157 | 0.0481 | 0.0965 | 0.0000 | 3.31 |
| 22 | 0.98 | 0.0130 | 0.0401 | 0.0803 | 0.0000 | 3.97 |
| 23 | 1.01 | 0.0190 | 0.0583 | 0.1169 | 0.0000 | 2.73 |
| 24 | 1.03 | 0.0135 | 0.0414 | 0.0829 | 0.0000 | 3.84 |
| 25 | 1.04 | 0.0259 | 0.0823 | 0.1658 | 0.0000 | 1.93 |
| 26 | 1.09 | 0.0173 | 0.0528 | 0.1058 | 0.0000 | 3.01 |
| 27 | 1.11 | 0.0190 | 0.0577 | 0.1155 | 0.0000 | 2.76 |
| 28 | 1.14 | 0.0616 | 0.1864 | 0.3732 | 0.0000 | 0.854 |
| 29 | 1.15 | 0.0450 | 0.1372 | 0.2748 | 0.0000 | 1.16 |
| 30 | 1.17 | 0.0209 | 0.0636 | 0.1273 | 0.0000 | 2.50 |
| 31 | 1.19 | 0.0458 | 0.1399 | 0.2804 | 0.0000 | 1.14 |
| 32 | 1.20 | 0.0256 | 0.0785 | 0.1575 | 0.0000 | 2.03 |
| 33 | 1.22 | 0.0644 | 0.1949 | 0.3901 | 0.0000 | 0.817 |
| 34 | 1.24 | 0.0878 | 0.2657 | 0.5318 | 0.0000 | 0.599 |
| 35 | 1.29 | 0.0114 | 0.0352 | 0.0706 | 0.0000 | 4.52 |
| 36 | 1.29 | 0.0237 | 0.0726 | 0.1455 | 0.0000 | 2.19 |
| 37 | 1.32 | 0.0102 | 0.0310 | 0.0620 | 0.0000 | 5.14 |
| 38 | 1.33 | 0.0153 | 0.0474 | 0.0952 | 0.0000 | 3.36 |
| 39 | 1.33 | 0.0176 | 0.0536 | 0.1075 | 0.0000 | 2.97 |
| 40 | 1.37 | 0.0248 | 0.0753 | 0.1508 | 0.0000 | 2.11 |
| 41 | 1.38 | 0.0203 | 0.0618 | 0.1238 | 0.0000 | 2.58 |
| 42 | 1.40 | 0.0087 | 0.0263 | 0.0526 | 0.0000 | 6.06 |
| 43 | 1.41 | 0.0126 | 0.0382 | 0.0765 | 0.0000 | 4.16 |
| 44 | 1.43 | 0.0180 | 0.0544 | 0.1089 | 0.0000 | 2.92 |
| 45 | 1.45 | 0.0292 | 0.0882 | 0.1765 | 0.0000 | 1.81 |
| 46 | 1.50 | 0.0413 | 0.1239 | 0.2479 | 0.0000 | 1.28 |
| 47 | 1.51 | 0.0273 | 0.0820 | 0.1640 | 0.0000 | 1.94 |
| 48 | 1.53 | 0.0452 | 0.1356 | 0.2713 | 0.0000 | 1.17 |
| 49 | 1.56 | 0.0201 | 0.0603 | 0.1206 | 0.0000 | 2.64 |
| 50 | 1.60 | 0.0208 | 0.0627 | 0.1255 | 0.0000 | 2.54 |
| 51 | 1.64 | 0.0293 | 0.0881 | 0.1762 | 0.0000 | 1.81 |
| 52 | 1.66 | 0.0320 | 0.0959 | 0.1918 | 0.0000 | 1.66 |
| 53 | 1.70 | 0.0255 | 0.0763 | 0.1525 | 0.0000 | 2.09 |
| 54 | 1.71 | 0.0381 | 0.1144 | 0.2289 | 0.0000 | 1.39 |
| 55 | 1.74 | 0.0303 | 0.0911 | 0.1822 | 0.0000 | 1.75 |
| 56 | 1.75 | 0.0447 | 0.1337 | 0.2674 | 0.0000 | 1.19 |
| 57 | 1.78 | 0.0236 | 0.0707 | 0.1415 | 0.0000 | 2.25 |
| 58 | 1.80 | 0.0449 | 0.1349 | 0.2699 | 0.0000 | 1.18 |
| 59 | 1.80 | 0.0309 | 0.0928 | 0.1856 | 0.0000 | 1.72 |
| 60 | 1.83 | 0.0438 | 0.1312 | 0.2625 | 0.0000 | 1.21 |
| 61 | 1.83 | 0.0468 | 0.1398 | 0.2796 | 0.0000 | 1.14 |
| 62 | 1.86 | 0.0455 | 0.1368 | 0.2736 | 0.0000 | 1.16 |
| 63 | 1.87 | 0.0354 | 0.1063 | 0.2126 | 0.0000 | 1.50 |
| 64 | 1.89 | 0.0307 | 0.0921 | 0.1843 | 0.0000 | 1.73 |
| 65 | 1.90 | 0.0633 | 0.1905 | 0.3812 | 0.0000 | 0.835 |
| 66 | 1.93 | 0.0863 | 0.2573 | 0.5143 | 0.0000 | 0.619 |
| 67 | 1.94 | 0.0522 | 0.1562 | 0.3123 | 0.0000 | 1.02 |
| 68 | 1.99 | 0.1226 | 0.3654 | 0.7306 | 0.0000 | 0.436 |
| 69 | 2.02 | 0.0620 | 0.1841 | 0.3680 | 0.0000 | 0.864 |
| 70 | 2.04 | 0.0421 | 0.1253 | 0.2504 | 0.0000 | 1.27 |
| 71 | 2.06 | 0.0578 | 0.1725 | 0.3449 | 0.0000 | 0.923 |
| 72 | 2.11 | 0.0185 | 0.0557 | 0.1116 | 0.0000 | 2.85 |
| 73 | 2.14 | 0.0620 | 0.1835 | 0.3665 | 0.0000 | 0.867 |
| 74 | 2.16 | 0.0370 | 0.1107 | 0.2216 | 0.0000 | 1.44 |
| 75 | 2.18 | 0.0319 | 0.0950 | 0.1899 | 0.0000 | 1.68 |
| 76 | 2.24 | 0.0182 | 0.0547 | 0.1094 | 0.0000 | 2.91 |
| 77 | 2.76 | 0.0118 | 0.0352 | 0.0704 | 0.0290 | 2.48 |
| 78 | 2.82 | 0.0110 | 0.0330 | 0.0660 | 0.0070 | 3.98 |
| 79 | 2.89 | 0.0101 | 0.0303 | 0.0606 | 0.0381 | 2.33 |
| 80 | 2.90 | 0.0136 | 0.0417 | 0.0836 | 0.0075 | 3.24 |
| 81 | 3.25 | 0.0332 | 0.1032 | 0.2072 | 0.0000 | 1.54 |
| 82 | 3.54 | 0.0347 | 0.1077 | 0.2161 | 0.0000 | 1.48 |
| 83 | 3.56 | 0.0516 | 0.1659 | 0.3343 | 0.0000 | 0.959 |
| 84 | 3.68 | 0.0357 | 0.1111 | 0.2232 | 0.0000 | 1.43 |
| 85 | 3.86 | 0.0541 | 0.1697 | 0.3410 | 0.0001 | 0.937 |
| 86 | 3.89 | 0.0417 | 0.1293 | 0.2595 | 0.0000 | 1.23 |
| 87 | 3.93 | 0.0376 | 0.1172 | 0.2354 | 0.0000 | 1.36 |
| 88 | 3.99 | 0.0357 | 0.1100 | 0.2207 | 0.0000 | 1.45 |
| 89 | 4.17 | 0.0374 | 0.1141 | 0.2286 | 0.0000 | 1.40 |
| 90 | 4.35 | 0.0517 | 0.1559 | 0.3120 | 0.0001 | 1.02 |
| 91 | 4.36 | 0.0408 | 0.1236 | 0.2476 | 0.0000 | 1.29 |
| 92 | 4.61 | 0.0308 | 0.0918 | 0.1835 | 0.0000 | 1.73 |
| 93 | 4.66 | 0.0237 | 0.0723 | 0.1450 | 0.0148 | 1.83 |
| 94 | 4.81 | 0.0839 | 0.2508 | 0.5018 | 0.0059 | 0.620 |
| 95 | 4.86 | 0.0634 | 0.1855 | 0.3701 | 0.0000 | 0.858 |
| 96 | 4.92 | 0.0619 | 0.1804 | 0.3599 | 0.0005 | 0.880 |
| 97 | 5.07 | 0.0604 | 0.1744 | 0.3475 | 0.0000 | 0.913 |
| 98 | 5.16 | 0.0445 | 0.1302 | 0.2598 | 0.0000 | 1.22 |
| 99 | 5.19 | 0.1143 | 0.3192 | 0.6338 | 0.0000 | 0.499 |
| 100 | 5.32 | 0.0219 | 0.0648 | 0.1295 | 0.0087 | 2.17 |
| 101 | 5.47 | 0.0301 | 0.0846 | 0.1682 | 0.0000 | 1.88 |
| 102 | 5.50 | 0.0212 | 0.0609 | 0.1213 | 0.0000 | 2.61 |
| 103 | 5.60 | 0.0245 | 0.0703 | 0.1399 | 0.0000 | 2.26 |
| 104 | 5.64 | 0.0343 | 0.0962 | 0.1911 | 0.0003 | 1.65 |
| 105 | 5.82 | 0.0290 | 0.0812 | 0.1612 | 0.0000 | 1.96 |
| 106 | 5.96 | 0.0211 | 0.0593 | 0.1178 | 0.0000 | 2.68 |
| 107 | 6.00 | 0.0213 | 0.0610 | 0.1214 | 0.0000 | 2.61 |
| 108 | 6.00 | 0.0197 | 0.0572 | 0.1141 | 0.0000 | 2.78 |
| 109 | 6.11 | 0.0195 | 0.0539 | 0.1070 | 0.0000 | 2.95 |
| 110 | 6.20 | 0.0144 | 0.0402 | 0.0797 | 0.0001 | 3.95 |
| 111 | 6.22 | 0.0119 | 0.0331 | 0.0657 | 0.0000 | 4.81 |
| 112 | 6.32 | 0.0149 | 0.0415 | 0.0824 | 0.0000 | 3.83 |
| 113 | 6.90 | 0.1554 | 0.4048 | 0.7975 | 0.0000 | 0.393 |
| 114 | 6.97 | 0.0369 | 0.0996 | 0.1971 | the rule fails | none |
| 115 | 7.05 | 0.0263 | 0.0704 | 0.1392 | 0.0000 | 2.26 |
| 116 | 7.16 | 0.0139 | 0.0385 | 0.0763 | the rule fails | none |
| 117 | 8.98 | 0.0058 | 0.0144 | 0.0281 | the rule fails | none |
| 118 | 9.08 | 0.0018 | 0.0043 | 0.0084 | the rule fails | none |
| 119 | 9.08 | 0.0063 | 0.0155 | 0.0303 | the rule fails | none |
| 120 | 9.21 | 0.0036 | 0.0088 | 0.0172 | the rule fails | none |

Over the whole mesh at 300 K, with the branches numbered by frequency and the means weighted by heat capacity:

| Branch | Mean THz | Heat capacity (kJ/(m³ K)) | Mean speed (km/s) | Mean width (THz) | Particle conductivity (mW/(m K)) |
| --- | --- | --- | --- | --- | --- |
| 1 | 0.33 | 11.3 | 0.648 | 0.0555 | 9.9 |
| 2 | 0.40 | 11.3 | 0.683 | 0.0358 | 23.8 |
| 3 | 0.48 | 11.3 | 0.588 | 0.0440 | 13.6 |
| 4 | 0.54 | 11.4 | 0.339 | 0.0407 | 3.2 |
| 5 | 0.59 | 11.4 | 0.392 | 0.0414 | 3.9 |
| 6 | 0.62 | 11.4 | 0.267 | 0.0445 | 1.5 |
| 7 | 0.65 | 11.4 | 0.290 | 0.0466 | 2.0 |
| 8 | 0.69 | 11.4 | 0.265 | 0.0557 | 1.0 |
| 9 | 0.71 | 11.4 | 0.230 | 0.0532 | 0.9 |
| 10 | 0.74 | 11.4 | 0.218 | 0.0625 | 0.7 |
| 11 | 0.76 | 11.4 | 0.206 | 0.0665 | 0.6 |
| 12 | 0.78 | 11.4 | 0.244 | 0.0634 | 0.8 |
| 13 | 0.80 | 11.4 | 0.253 | 0.0580 | 0.9 |
| 14 | 0.82 | 11.4 | 0.249 | 0.0617 | 1.0 |
| 15 | 0.84 | 11.4 | 0.230 | 0.0593 | 0.7 |
| 16 | 0.87 | 11.4 | 0.222 | 0.0609 | 0.8 |
| 17 | 0.89 | 11.4 | 0.176 | 0.0590 | 0.5 |
| 18 | 0.90 | 11.4 | 0.180 | 0.0593 | 0.6 |
| 19 | 0.92 | 11.4 | 0.150 | 0.0605 | 0.3 |
| 20 | 0.94 | 11.4 | 0.201 | 0.0517 | 0.8 |
| 21 | 0.96 | 11.4 | 0.196 | 0.0525 | 0.7 |
| 22 | 0.98 | 11.4 | 0.148 | 0.0594 | 0.4 |
| 23 | 1.00 | 11.4 | 0.159 | 0.0598 | 0.4 |
| 24 | 1.03 | 11.4 | 0.194 | 0.0626 | 0.6 |
| 25 | 1.06 | 11.4 | 0.259 | 0.0693 | 0.9 |
| 26 | 1.08 | 11.4 | 0.352 | 0.0702 | 3.6 |
| 27 | 1.11 | 11.4 | 0.368 | 0.0955 | 2.4 |
| 28 | 1.14 | 11.4 | 0.293 | 0.1211 | 1.2 |
| 29 | 1.17 | 11.4 | 0.205 | 0.1404 | 0.4 |
| 30 | 1.19 | 11.4 | 0.184 | 0.1242 | 0.3 |
| 31 | 1.21 | 11.4 | 0.218 | 0.1157 | 0.5 |
| 32 | 1.22 | 11.4 | 0.255 | 0.0940 | 0.8 |
| 33 | 1.24 | 11.4 | 0.235 | 0.0951 | 0.7 |
| 34 | 1.26 | 11.4 | 0.181 | 0.0915 | 0.4 |
| 35 | 1.28 | 11.4 | 0.240 | 0.0773 | 1.1 |
| 36 | 1.29 | 11.4 | 0.265 | 0.0697 | 1.1 |
| 37 | 1.31 | 11.4 | 0.202 | 0.0502 | 0.7 |
| 38 | 1.34 | 11.4 | 0.184 | 0.0504 | 0.7 |
| 39 | 1.36 | 11.4 | 0.208 | 0.0596 | 0.8 |
| 40 | 1.38 | 11.4 | 0.218 | 0.0733 | 0.5 |
| 41 | 1.40 | 11.4 | 0.262 | 0.0686 | 1.0 |
| 42 | 1.42 | 11.4 | 0.187 | 0.0561 | 0.7 |
| 43 | 1.43 | 11.4 | 0.197 | 0.0803 | 0.5 |
| 44 | 1.45 | 11.4 | 0.223 | 0.0780 | 0.8 |
| 45 | 1.47 | 11.4 | 0.266 | 0.0842 | 0.9 |
| 46 | 1.50 | 11.4 | 0.169 | 0.0917 | 0.3 |
| 47 | 1.52 | 11.4 | 0.246 | 0.1055 | 0.6 |
| 48 | 1.55 | 11.4 | 0.264 | 0.1228 | 0.6 |
| 49 | 1.57 | 11.4 | 0.355 | 0.1199 | 1.1 |
| 50 | 1.60 | 11.4 | 0.251 | 0.1146 | 0.6 |
| 51 | 1.63 | 11.4 | 0.314 | 0.1278 | 0.9 |
| 52 | 1.65 | 11.4 | 0.257 | 0.1045 | 0.7 |
| 53 | 1.67 | 11.4 | 0.197 | 0.1056 | 0.4 |
| 54 | 1.69 | 11.4 | 0.160 | 0.1131 | 0.2 |
| 55 | 1.71 | 11.4 | 0.177 | 0.1042 | 0.3 |
| 56 | 1.73 | 11.4 | 0.191 | 0.1111 | 0.4 |
| 57 | 1.74 | 11.4 | 0.176 | 0.1037 | 0.3 |
| 58 | 1.76 | 11.4 | 0.246 | 0.1005 | 0.6 |
| 59 | 1.78 | 11.4 | 0.191 | 0.1097 | 0.3 |
| 60 | 1.80 | 11.4 | 0.249 | 0.1060 | 0.6 |
| 61 | 1.82 | 11.4 | 0.294 | 0.1359 | 0.7 |
| 62 | 1.85 | 11.4 | 0.241 | 0.1660 | 0.6 |
| 63 | 1.87 | 11.4 | 0.205 | 0.1670 | 0.3 |
| 64 | 1.89 | 11.4 | 0.205 | 0.1635 | 0.3 |
| 65 | 1.91 | 11.4 | 0.152 | 0.1652 | 0.2 |
| 66 | 1.93 | 11.4 | 0.250 | 0.1928 | 0.5 |
| 67 | 1.95 | 11.4 | 0.307 | 0.1953 | 0.9 |
| 68 | 1.98 | 11.4 | 0.319 | 0.2368 | 0.7 |
| 69 | 2.01 | 11.4 | 0.220 | 0.1472 | 0.5 |
| 70 | 2.03 | 11.4 | 0.140 | 0.1408 | 0.4 |
| 71 | 2.06 | 11.3 | 0.397 | 0.1128 | 1.2 |
| 72 | 2.10 | 11.3 | 0.287 | 0.1220 | 0.8 |
| 73 | 2.13 | 11.3 | 0.168 | 0.1326 | 0.3 |
| 74 | 2.17 | 11.3 | 0.313 | 0.0982 | 0.9 |
| 75 | 2.21 | 11.3 | 0.271 | 0.0788 | 0.7 |
| 76 | 2.29 | 11.3 | 0.190 | 0.0685 | 0.4 |
| 77 | 2.76 | 11.3 | 0.147 | 0.0704 | 0.3 |
| 78 | 2.86 | 11.3 | 0.103 | 0.0759 | 0.1 |
| 79 | 2.90 | 11.2 | 0.036 | 0.1994 | 0.0 |
| 80 | 2.91 | 11.2 | 0.048 | 0.2492 | 0.0 |
| 81 | 3.34 | 11.2 | 0.347 | 0.1305 | 0.6 |
| 82 | 3.52 | 11.2 | 0.235 | 0.1315 | 0.3 |
| 83 | 3.58 | 11.1 | 0.148 | 0.1352 | 0.1 |
| 84 | 3.66 | 11.1 | 0.258 | 0.1376 | 0.4 |
| 85 | 3.82 | 11.1 | 0.187 | 0.1622 | 0.2 |
| 86 | 3.87 | 11.1 | 0.111 | 0.1629 | 0.1 |
| 87 | 3.93 | 11.1 | 0.129 | 0.1355 | 0.1 |
| 88 | 3.99 | 11.1 | 0.127 | 0.1127 | 0.1 |
| 89 | 4.18 | 11.0 | 0.124 | 0.1160 | 0.1 |
| 90 | 4.34 | 11.0 | 0.055 | 0.1386 | 0.0 |
| 91 | 4.38 | 11.0 | 0.104 | 0.1225 | 0.1 |
| 92 | 4.57 | 11.0 | 0.129 | 0.0947 | 0.1 |
| 93 | 4.66 | 10.9 | 0.030 | 0.0807 | 0.0 |
| 94 | 4.80 | 10.9 | 0.047 | 0.3907 | 0.0 |
| 95 | 4.91 | 10.9 | 0.176 | 0.1878 | 0.2 |
| 96 | 4.94 | 10.9 | 0.117 | 0.1858 | 0.1 |
| 97 | 5.02 | 10.9 | 0.281 | 0.2583 | 0.3 |
| 98 | 5.13 | 10.8 | 0.078 | 0.1330 | 0.0 |
| 99 | 5.24 | 10.8 | 0.185 | 0.2471 | 0.1 |
| 100 | 5.32 | 10.8 | 0.036 | 0.0808 | 0.0 |
| 101 | 5.44 | 10.8 | 0.120 | 0.0924 | 0.1 |
| 102 | 5.48 | 10.7 | 0.065 | 0.0679 | 0.0 |
| 103 | 5.63 | 10.7 | 0.096 | 0.0827 | 0.1 |
| 104 | 5.66 | 10.7 | 0.090 | 0.0916 | 0.1 |
| 105 | 5.82 | 10.7 | 0.062 | 0.0848 | 0.0 |
| 106 | 5.97 | 10.6 | 0.045 | 0.0540 | 0.0 |
| 107 | 5.99 | 10.6 | 0.044 | 0.0644 | 0.0 |
| 108 | 6.02 | 10.6 | 0.062 | 0.0653 | 0.0 |
| 109 | 6.11 | 10.6 | 0.056 | 0.0501 | 0.0 |
| 110 | 6.20 | 10.6 | 0.050 | 0.0439 | 0.0 |
| 111 | 6.24 | 10.5 | 0.087 | 0.0311 | 0.2 |
| 112 | 6.29 | 10.5 | 0.068 | 0.0386 | 0.1 |
| 113 | 6.92 | 10.4 | 0.035 | 1.3633 | 0.0 |
| 114 | 6.98 | 10.3 | 0.028 | the rule fails | 0.0 |
| 115 | 7.07 | 10.3 | 0.060 | 0.4184 | 0.0 |
| 116 | 7.16 | 10.3 | 0.021 | the rule fails | 0.0 |
| 117 | 8.99 | 9.7 | 0.023 | the rule fails | 0.0 |
| 118 | 9.07 | 9.6 | 0.016 | the rule fails | 0.0 |
| 119 | 9.08 | 9.6 | 0.027 | the rule fails | 0.0 |
| 120 | 9.20 | 9.6 | 0.033 | the rule fails | 0.0 |

The heat capacity comes to 1.34 MJ/(m³ K), and the last column to 0.111 W/(m K). The mean mode moves at 0.20 km/s and has a width of 0.27 THz, against a mean spacing between branches of 9.23/120 = 0.077 THz. Weighted by the particle conductivity, the median speed is 0.71 km/s, the median lifetime 4.7 ps and the median mean free path 2.8 nm.

#### The conductivity

Conductivities are in W/(m K). x, y and z are the Cartesian axes in which the conventional cell's unit vectors are a = (−0.001, 1.000, 0.002), b = (1.000, −0.002, 0.000), c = (−0.273, −0.137, −0.952).

| T (K) | xx | yy | zz | yz | xz | xy | Mean as particles | Mean between branches | Mean in total | Width ÷ frequency, capped at 100%, mean by heat capacity |
| --- | --- | --- | --- | --- | --- | --- | --- | --- | --- | --- |
| 50 | 0.888 | 1.002 | 0.486 | 0.006 | 0.030 | 0.051 | 0.652 | 0.140 | 0.792 | 1.0% |
| 100 | 0.573 | 0.652 | 0.279 | 0.003 | 0.014 | 0.036 | 0.329 | 0.172 | 0.501 | 1.9% |
| 150 | 0.453 | 0.520 | 0.221 | 0.002 | 0.009 | 0.030 | 0.220 | 0.178 | 0.398 | 2.8% |
| 200 | 0.387 | 0.448 | 0.194 | 0.001 | 0.007 | 0.027 | 0.166 | 0.178 | 0.343 | 3.6% |
| 300 | 0.314 | 0.367 | 0.173 | 0.001 | 0.005 | 0.024 | 0.111 | 0.174 | 0.285 | 5.4% |
| 400 | 0.273 | 0.322 | 0.166 | 0.001 | 0.004 | 0.021 | 0.083 | 0.171 | 0.254 | 7.1% |
| 500 | 0.247 | 0.291 | 0.165 | 0.001 | 0.003 | 0.019 | 0.066 | 0.168 | 0.234 | 8.9% |
| 600 | 0.229 | 0.268 | 0.167 | 0.000 | 0.003 | 0.017 | 0.055 | 0.166 | 0.221 | 10.7% |
| 750 | 0.209 | 0.243 | 0.173 | 0.000 | 0.003 | 0.014 | 0.044 | 0.164 | 0.208 | 13.3% |
| 900 | 0.196 | 0.224 | 0.180 | 0.000 | 0.003 | 0.012 | 0.037 | 0.163 | 0.200 | 16.0% |

At 300 K the principal values are 0.173, 0.305 and 0.377, and the terms between branches give 61% of the mean. From 300 to 600 K the mean goes as T to the power −0.36, where particles with a classical heat capacity would give −1. The value at 50 K hangs on few modes, and is the least sure.

With the heat capacity C, the mean conductivity gives the diffusivity κ/C, which sets how fast a change of temperature spreads, and the effusivity √(κC), which sets how much heat a surface takes up.

| T (K) | κ (W/(m K)) | C (MJ/(m³ K)) | Diffusivity (mm²/s) | Effusivity (W √s/(m² K)) |
| --- | --- | --- | --- | --- |
| 100 | 0.501 | 1.14 | 0.440 | 760 |
| 300 | 0.285 | 1.34 | 0.213 | 620 |
| 600 | 0.221 | 1.36 | 0.162 | 550 |

#### Which phonons carry it

| Frequency (THz) | Particle conductivity at 300 K (mW/(m K)) |
| --- | --- |
| 0.00 to 0.46 | 43.4 |
| 0.46 to 0.92 | 23.0 |
| 0.92 to 1.38 | 19.2 |
| 1.38 to 1.85 | 12.5 |
| 1.85 to 2.31 | 8.4 |
| 2.31 to 2.77 | 0.2 |
| 2.77 to 3.23 | 0.3 |
| 3.23 to 3.69 | 1.4 |
| 3.69 to 4.15 | 0.5 |
| 4.15 to 4.62 | 0.3 |
| 4.62 to 5.08 | 0.5 |
| 5.08 to 5.54 | 0.3 |
| 5.54 to 6.00 | 0.2 |
| 6.00 to 6.46 | 0.4 |
| 6.46 to 6.92 | 0.0 |
| 6.92 to 7.38 | 0.0 |
| 7.38 to 7.85 | 0.0 |
| 7.85 to 8.31 | 0.0 |
| 8.31 to 8.77 | 0.0 |
| 8.77 to 9.23 | 0.0 |

| Mean free path up to (nm) | Share of the particle conductivity |
| --- | --- |
| 0.12 | 0.4% |
| 0.24 | 2.2% |
| 0.48 | 8.3% |
| 0.96 | 23.6% |
| 1.9 | 43.0% |
| 3.9 | 58.3% |
| 7.7 | 71.6% |
| 15 | 84.5% |
| 31 | 87.2% |

Walls a distance L apart add a rate of about v/L to each mode. This is the mean conductivity with them, taking the terms between branches as unchanged, beside that of an isotopically pure crystal.

| T (K) | Large crystal | L = 10 nm | L = 30 nm | L = 100 nm | L = 1,000 nm | No isotopes |
| --- | --- | --- | --- | --- | --- | --- |
| 100 | 0.501 | 0.339 | 0.398 | 0.448 | 0.493 | 0.503 |
| 300 | 0.285 | 0.251 | 0.266 | 0.277 | 0.284 | 0.285 |
| 600 | 0.221 | 0.209 | 0.215 | 0.219 | 0.221 | 0.221 |

#### Convergence

At 300 K, as means over directions in W/(m K):

| Run | Wave vectors | Range of the constants (Å) | As particles | Between branches | Total |
| --- | --- | --- | --- | --- | --- |
| Main | 100 | 6.60 | 0.111 | 0.174 | 0.285 |
| Coarser mesh | 48 | 6.60 | 0.102 | 0.183 | 0.284 |
| Coarser mesh and shorter range | 48 | 5.37 | 0.092 | 0.179 | 0.271 |

The bar below also uses the test against r²SCAN+rVV10 that was made for the thermal expansion, in which the potential's harmonic forces were 1.00 times DFT's, and its anharmonic ones 1.03 times.

The runs' differences give an error bar on the mean at 300 K. Where the finer mesh gives more, what a mesh misses is taken to go as its spacing. The particle part goes as the harmonic constants to the power 3.5, over the square of the cubic ones, and the coherence roughly as the root of the harmonic ones. Scaling each set to match DFT's forces gives the last two rows.

| Source | Arithmetic | Change (W/(m K)) |
| --- | --- | --- |
| Mesh, carried on to an endless one | (0.285 − 0.284)/(∛(100/48) − 1) | 0.004 |
| Range of the constants | 0.271 − 0.284 | −0.013 |
| The potential against DFT, in the particle part | 0.111 × (1.03²/1.00^3.5 − 1) | 0.007 |
| The potential against DFT, in the coherence | 0.174 × (1/√1.00 − 1) | 0.000 |

The root of the sum of their squares is 0.015 W/(m K).

A finite mesh misses the longest sound waves, and relaxation times treat collisions that keep the crystal momentum as if they resisted the flow. Both tend to make the value too low, and leaving out four-phonon scattering and defects makes it too high.

### Ordering F1-128

The structure (40 atoms in the primitive cell) is at rest in the potential, and its harmonic constants come from a supercell of 1480 atoms.

#### How anharmonic it is

Six supercells were drawn at each temperature from the harmonic phonons' own distribution of displacements, with zero-point motion and without modes under 0.3 THz. The measure is the rms of the force that the harmonic constants miss, over the rms of the whole force. The test's supercell is smaller than the phonons', and has harmonic constants of its own. Perturbation theory is taken here to be rough where that passes 0.4.

| T (K) | All atoms | Au | I | Cl |
| --- | --- | --- | --- | --- |
| 100 | 0.205 | 0.228 | 0.175 | 0.192 |
| 300 | 0.411 | 0.472 | 0.322 | 0.297 |
| 600 | 0.503 | 0.550 | 0.424 | 0.475 |

#### Third-order force constants

Each atom of the primitive cell was moved by ±0.03 Å along each axis, together with each atom within 7.03 Å of it, in a supercell of 160 atoms. That took 67,608 supercells. From the force F on a third atom, Φ = −[F(+,+) − F(+,−) − F(−,+) + F(−,−)]/(4h²), where h is the step. The constants were kept for the 43,108 ordered sets of three atoms, the first in the primitive cell, that all lie within that range of one another. They should not depend on the order of the three, and averaging over the orders changed them by 0.48%. They should also sum to zero over any one atom, since moving the whole crystal costs nothing. The cut-off breaks that rule slightly, and restoring it changed them by 0.33%.

#### Widths

A mode decays into two others, or merges with one, at a rate given by the golden rule, and its width is that rate over 2π. The sum runs over a mesh of 100 wave vectors, of which 51 are distinct, with tetrahedra for the conservation of energy. Natural isotopes add a width that doesn't depend on temperature. Widths here are full widths in THz, and a lifetime is τ = 1/(2π × width). These are the optical modes at Γ. The rule fails for a mode that is wider than its frequency, and overstates the isotopes' width in a flat branch. No separate long-range electric term is added to the phonons, so the splitting of longitudinal from transverse optical modes is missing at Γ and rough near it.

| Mode | THz | Width at 100 K | 300 K | 600 K | From isotopes | Lifetime at 300 K (ps) |
| --- | --- | --- | --- | --- | --- | --- |
| 4 | 0.55 | 0.0058 | 0.0177 | 0.0354 | 0.0000 | 9.00 |
| 5 | 0.57 | 0.0057 | 0.0175 | 0.0350 | 0.0000 | 9.11 |
| 6 | 0.65 | 0.0151 | 0.0465 | 0.0932 | 0.0000 | 3.42 |
| 7 | 0.68 | 0.0116 | 0.0357 | 0.0716 | 0.0000 | 4.45 |
| 8 | 0.73 | 0.0123 | 0.0377 | 0.0756 | 0.0000 | 4.22 |
| 9 | 0.74 | 0.0113 | 0.0352 | 0.0707 | 0.0000 | 4.52 |
| 10 | 0.76 | 0.0243 | 0.0747 | 0.1498 | 0.0000 | 2.13 |
| 11 | 0.77 | 0.0158 | 0.0482 | 0.0966 | 0.0000 | 3.30 |
| 12 | 0.79 | 0.0161 | 0.0496 | 0.0995 | 0.0000 | 3.21 |
| 13 | 0.81 | 0.0250 | 0.0770 | 0.1544 | 0.0000 | 2.07 |
| 14 | 0.83 | 0.0403 | 0.1234 | 0.2472 | 0.0000 | 1.29 |
| 15 | 0.85 | 0.0209 | 0.0642 | 0.1287 | 0.0000 | 2.48 |
| 16 | 0.88 | 0.0264 | 0.0807 | 0.1616 | 0.0000 | 1.97 |
| 17 | 0.91 | 0.0200 | 0.0615 | 0.1232 | 0.0000 | 2.59 |
| 18 | 0.93 | 0.0187 | 0.0575 | 0.1154 | 0.0000 | 2.77 |
| 19 | 0.95 | 0.0157 | 0.0483 | 0.0968 | 0.0000 | 3.30 |
| 20 | 0.96 | 0.0128 | 0.0394 | 0.0791 | 0.0000 | 4.04 |
| 21 | 0.97 | 0.0204 | 0.0626 | 0.1254 | 0.0000 | 2.54 |
| 22 | 0.98 | 0.0174 | 0.0534 | 0.1071 | 0.0000 | 2.98 |
| 23 | 0.99 | 0.0155 | 0.0477 | 0.0957 | 0.0000 | 3.33 |
| 24 | 1.04 | 0.0164 | 0.0502 | 0.1006 | 0.0000 | 3.17 |
| 25 | 1.08 | 0.0161 | 0.0492 | 0.0985 | 0.0000 | 3.24 |
| 26 | 1.09 | 0.0161 | 0.0493 | 0.0988 | 0.0000 | 3.23 |
| 27 | 1.11 | 0.0294 | 0.0897 | 0.1797 | 0.0000 | 1.77 |
| 28 | 1.14 | 0.0439 | 0.1335 | 0.2675 | 0.0000 | 1.19 |
| 29 | 1.15 | 0.0227 | 0.0693 | 0.1388 | 0.0000 | 2.30 |
| 30 | 1.17 | 0.0463 | 0.1405 | 0.2813 | 0.0000 | 1.13 |
| 31 | 1.17 | 0.0235 | 0.0713 | 0.1427 | 0.0000 | 2.23 |
| 32 | 1.20 | 0.0479 | 0.1452 | 0.2906 | 0.0000 | 1.10 |
| 33 | 1.28 | 0.0439 | 0.1340 | 0.2685 | 0.0000 | 1.19 |
| 34 | 1.29 | 0.0563 | 0.1717 | 0.3438 | 0.0000 | 0.927 |
| 35 | 1.29 | 0.0439 | 0.1337 | 0.2678 | 0.0000 | 1.19 |
| 36 | 1.30 | 0.0112 | 0.0342 | 0.0685 | 0.0000 | 4.66 |
| 37 | 1.30 | 0.0469 | 0.1424 | 0.2852 | 0.0000 | 1.12 |
| 38 | 1.33 | 0.0189 | 0.0576 | 0.1153 | 0.0000 | 2.77 |
| 39 | 1.35 | 0.0200 | 0.0614 | 0.1231 | 0.0000 | 2.59 |
| 40 | 1.36 | 0.0235 | 0.0714 | 0.1430 | 0.0000 | 2.23 |
| 41 | 1.38 | 0.0209 | 0.0634 | 0.1269 | 0.0000 | 2.51 |
| 42 | 1.39 | 0.0153 | 0.0464 | 0.0928 | 0.0000 | 3.43 |
| 43 | 1.39 | 0.0431 | 0.1302 | 0.2605 | 0.0000 | 1.22 |
| 44 | 1.43 | 0.0079 | 0.0243 | 0.0486 | 0.0000 | 6.56 |
| 45 | 1.45 | 0.0087 | 0.0266 | 0.0532 | 0.0000 | 5.99 |
| 46 | 1.48 | 0.0474 | 0.1431 | 0.2864 | 0.0000 | 1.11 |
| 47 | 1.53 | 0.0210 | 0.0636 | 0.1272 | 0.0000 | 2.50 |
| 48 | 1.56 | 0.0275 | 0.0831 | 0.1662 | 0.0000 | 1.92 |
| 49 | 1.56 | 0.0293 | 0.0880 | 0.1760 | 0.0000 | 1.81 |
| 50 | 1.58 | 0.0290 | 0.0871 | 0.1743 | 0.0000 | 1.83 |
| 51 | 1.65 | 0.0219 | 0.0659 | 0.1319 | 0.0000 | 2.41 |
| 52 | 1.65 | 0.0407 | 0.1218 | 0.2436 | 0.0000 | 1.31 |
| 53 | 1.69 | 0.0350 | 0.1046 | 0.2091 | 0.0000 | 1.52 |
| 54 | 1.71 | 0.0362 | 0.1083 | 0.2166 | 0.0000 | 1.47 |
| 55 | 1.73 | 0.0252 | 0.0761 | 0.1523 | 0.0000 | 2.09 |
| 56 | 1.76 | 0.0329 | 0.0991 | 0.1982 | 0.0000 | 1.61 |
| 57 | 1.79 | 0.0331 | 0.0994 | 0.1988 | 0.0000 | 1.60 |
| 58 | 1.81 | 0.0393 | 0.1178 | 0.2356 | 0.0000 | 1.35 |
| 59 | 1.82 | 0.0352 | 0.1056 | 0.2111 | 0.0000 | 1.51 |
| 60 | 1.82 | 0.0600 | 0.1790 | 0.3578 | 0.0000 | 0.889 |
| 61 | 1.83 | 0.0355 | 0.1064 | 0.2127 | 0.0000 | 1.50 |
| 62 | 1.84 | 0.0375 | 0.1121 | 0.2243 | 0.0000 | 1.42 |
| 63 | 1.85 | 0.0370 | 0.1110 | 0.2219 | 0.0000 | 1.43 |
| 64 | 1.87 | 0.0322 | 0.0964 | 0.1927 | 0.0000 | 1.65 |
| 65 | 1.88 | 0.0287 | 0.0861 | 0.1723 | 0.0000 | 1.85 |
| 66 | 1.91 | 0.0391 | 0.1170 | 0.2340 | 0.0000 | 1.36 |
| 67 | 1.99 | 0.0956 | 0.2838 | 0.5670 | 0.0000 | 0.561 |
| 68 | 2.02 | 0.0634 | 0.1879 | 0.3755 | 0.0000 | 0.847 |
| 69 | 2.09 | 0.0869 | 0.2582 | 0.5161 | 0.0000 | 0.616 |
| 70 | 2.11 | 0.0421 | 0.1256 | 0.2511 | 0.0000 | 1.27 |
| 71 | 2.11 | 0.0596 | 0.1767 | 0.3529 | 0.0000 | 0.901 |
| 72 | 2.12 | 0.0412 | 0.1225 | 0.2449 | 0.0000 | 1.30 |
| 73 | 2.15 | 0.0176 | 0.0530 | 0.1061 | 0.0000 | 3.00 |
| 74 | 2.16 | 0.0530 | 0.1574 | 0.3144 | 0.0000 | 1.01 |
| 75 | 2.19 | 0.0241 | 0.0724 | 0.1449 | 0.0000 | 2.20 |
| 76 | 2.20 | 0.0601 | 0.1777 | 0.3548 | 0.0000 | 0.896 |
| 77 | 2.75 | 0.0106 | 0.0315 | 0.0629 | 0.0723 | 1.53 |
| 78 | 2.86 | 0.0128 | 0.0379 | 0.0758 | 0.0068 | 3.55 |
| 79 | 2.87 | 0.0120 | 0.0360 | 0.0719 | 0.0078 | 3.64 |
| 80 | 2.90 | 0.0119 | 0.0354 | 0.0707 | 0.0487 | 1.89 |
| 81 | 3.36 | 0.0360 | 0.1128 | 0.2268 | 0.0000 | 1.41 |
| 82 | 3.41 | 0.0361 | 0.1121 | 0.2250 | 0.0000 | 1.42 |
| 83 | 3.62 | 0.0343 | 0.1073 | 0.2156 | 0.0000 | 1.48 |
| 84 | 3.70 | 0.0451 | 0.1427 | 0.2871 | 0.0000 | 1.11 |
| 85 | 3.78 | 0.0439 | 0.1374 | 0.2760 | 0.0000 | 1.16 |
| 86 | 3.83 | 0.0250 | 0.0762 | 0.1527 | 0.0000 | 2.09 |
| 87 | 3.96 | 0.0380 | 0.1163 | 0.2332 | 0.0000 | 1.37 |
| 88 | 4.00 | 0.0281 | 0.0851 | 0.1705 | 0.0000 | 1.87 |
| 89 | 4.19 | 0.0510 | 0.1573 | 0.3156 | 0.0000 | 1.01 |
| 90 | 4.24 | 0.0397 | 0.1238 | 0.2486 | 0.0000 | 1.29 |
| 91 | 4.51 | 0.0363 | 0.1085 | 0.2169 | 0.0001 | 1.47 |
| 92 | 4.53 | 0.0403 | 0.1218 | 0.2439 | 0.0000 | 1.31 |
| 93 | 4.68 | 0.0180 | 0.0554 | 0.1111 | 0.0003 | 2.86 |
| 94 | 4.75 | 0.0837 | 0.2428 | 0.4841 | 0.0065 | 0.638 |
| 95 | 4.90 | 0.0513 | 0.1506 | 0.3007 | 0.0001 | 1.06 |
| 96 | 4.96 | 0.1257 | 0.3623 | 0.7218 | 0.0004 | 0.439 |
| 97 | 4.99 | 0.0678 | 0.2235 | 0.4519 | 0.0004 | 0.711 |
| 98 | 5.10 | 0.0396 | 0.1155 | 0.2305 | 0.0003 | 1.37 |
| 99 | 5.30 | 0.0338 | 0.0998 | 0.1993 | 0.0000 | 1.60 |
| 100 | 5.33 | 0.0376 | 0.1079 | 0.2149 | 0.0006 | 1.47 |
| 101 | 5.39 | 0.0286 | 0.0831 | 0.1657 | 0.0000 | 1.92 |
| 102 | 5.44 | 0.0203 | 0.0589 | 0.1174 | 0.0037 | 2.54 |
| 103 | 5.62 | 0.0396 | 0.1114 | 0.2215 | 0.0003 | 1.42 |
| 104 | 5.70 | 0.0255 | 0.0727 | 0.1447 | 0.0009 | 2.16 |
| 105 | 5.85 | 0.0227 | 0.0644 | 0.1281 | 0.0004 | 2.46 |
| 106 | 5.89 | 0.0281 | 0.0813 | 0.1620 | 0.0000 | 1.96 |
| 107 | 5.93 | 0.0301 | 0.0851 | 0.1691 | 0.0001 | 1.87 |
| 108 | 6.05 | 0.0161 | 0.0451 | 0.0896 | 0.0006 | 3.48 |
| 109 | 6.12 | 0.0161 | 0.0452 | 0.0897 | 0.0002 | 3.51 |
| 110 | 6.18 | 0.0133 | 0.0372 | 0.0739 | 0.0001 | 4.26 |
| 111 | 6.23 | 0.0099 | 0.0275 | 0.0546 | 0.0000 | 5.78 |
| 112 | 6.34 | 0.0136 | 0.0379 | 0.0752 | 0.0000 | 4.20 |
| 113 | 6.82 | 0.0223 | 0.0616 | 0.1221 | the rule fails | none |
| 114 | 6.96 | 0.0182 | 0.0494 | 0.0978 | the rule fails | none |
| 115 | 6.99 | 0.0657 | 0.1733 | 0.3420 | 0.0000 | 0.918 |
| 116 | 7.14 | 0.0140 | 0.0393 | 0.0782 | the rule fails | none |
| 117 | 8.99 | 0.0043 | 0.0105 | 0.0205 | the rule fails | none |
| 118 | 9.06 | 0.0107 | 0.0264 | 0.0516 | the rule fails | none |
| 119 | 9.07 | 0.0082 | 0.0203 | 0.0397 | the rule fails | none |
| 120 | 9.15 | 0.0055 | 0.0134 | 0.0262 | the rule fails | none |

Over the whole mesh at 300 K, with the branches numbered by frequency and the means weighted by heat capacity:

| Branch | Mean THz | Heat capacity (kJ/(m³ K)) | Mean speed (km/s) | Mean width (THz) | Particle conductivity (mW/(m K)) |
| --- | --- | --- | --- | --- | --- |
| 1 | 0.33 | 11.3 | 0.623 | 0.0565 | 9.8 |
| 2 | 0.39 | 11.3 | 0.670 | 0.0356 | 24.9 |
| 3 | 0.48 | 11.3 | 0.524 | 0.0460 | 12.6 |
| 4 | 0.53 | 11.4 | 0.336 | 0.0357 | 3.8 |
| 5 | 0.57 | 11.4 | 0.356 | 0.0410 | 3.3 |
| 6 | 0.61 | 11.4 | 0.260 | 0.0462 | 1.7 |
| 7 | 0.64 | 11.4 | 0.256 | 0.0491 | 1.3 |
| 8 | 0.67 | 11.4 | 0.243 | 0.0512 | 1.1 |
| 9 | 0.70 | 11.4 | 0.245 | 0.0505 | 1.0 |
| 10 | 0.73 | 11.4 | 0.221 | 0.0595 | 0.8 |
| 11 | 0.76 | 11.4 | 0.203 | 0.0609 | 0.6 |
| 12 | 0.78 | 11.4 | 0.210 | 0.0623 | 0.5 |
| 13 | 0.80 | 11.4 | 0.243 | 0.0615 | 0.9 |
| 14 | 0.82 | 11.4 | 0.268 | 0.0571 | 1.1 |
| 15 | 0.84 | 11.4 | 0.187 | 0.0647 | 0.4 |
| 16 | 0.87 | 11.4 | 0.249 | 0.0567 | 1.0 |
| 17 | 0.89 | 11.4 | 0.191 | 0.0540 | 0.7 |
| 18 | 0.91 | 11.4 | 0.198 | 0.0522 | 0.7 |
| 19 | 0.93 | 11.4 | 0.193 | 0.0574 | 0.6 |
| 20 | 0.95 | 11.4 | 0.208 | 0.0498 | 1.1 |
| 21 | 0.97 | 11.4 | 0.199 | 0.0552 | 0.8 |
| 22 | 0.99 | 11.4 | 0.192 | 0.0519 | 0.7 |
| 23 | 1.01 | 11.4 | 0.168 | 0.0624 | 0.5 |
| 24 | 1.03 | 11.4 | 0.232 | 0.0686 | 0.7 |
| 25 | 1.06 | 11.4 | 0.278 | 0.0696 | 1.1 |
| 26 | 1.09 | 11.4 | 0.323 | 0.0785 | 3.1 |
| 27 | 1.12 | 11.4 | 0.365 | 0.0955 | 2.6 |
| 28 | 1.15 | 11.4 | 0.305 | 0.0979 | 1.4 |
| 29 | 1.17 | 11.4 | 0.294 | 0.0951 | 1.1 |
| 30 | 1.19 | 11.4 | 0.320 | 0.0824 | 1.5 |
| 31 | 1.22 | 11.4 | 0.190 | 0.0901 | 0.4 |
| 32 | 1.23 | 11.4 | 0.173 | 0.1060 | 0.2 |
| 33 | 1.25 | 11.4 | 0.205 | 0.0842 | 0.8 |
| 34 | 1.27 | 11.4 | 0.221 | 0.1048 | 0.5 |
| 35 | 1.29 | 11.4 | 0.198 | 0.0893 | 0.5 |
| 36 | 1.30 | 11.4 | 0.167 | 0.0940 | 0.3 |
| 37 | 1.32 | 11.4 | 0.173 | 0.0920 | 0.4 |
| 38 | 1.33 | 11.4 | 0.180 | 0.0880 | 0.4 |
| 39 | 1.35 | 11.4 | 0.126 | 0.0951 | 0.2 |
| 40 | 1.37 | 11.4 | 0.155 | 0.0604 | 0.3 |
| 41 | 1.39 | 11.4 | 0.140 | 0.0609 | 0.3 |
| 42 | 1.41 | 11.4 | 0.384 | 0.0810 | 1.9 |
| 43 | 1.43 | 11.4 | 0.233 | 0.0941 | 0.5 |
| 44 | 1.45 | 11.4 | 0.176 | 0.0842 | 0.3 |
| 45 | 1.47 | 11.4 | 0.145 | 0.0727 | 0.3 |
| 46 | 1.49 | 11.4 | 0.272 | 0.0833 | 1.2 |
| 47 | 1.51 | 11.4 | 0.300 | 0.1123 | 1.1 |
| 48 | 1.54 | 11.4 | 0.315 | 0.1062 | 1.2 |
| 49 | 1.58 | 11.4 | 0.288 | 0.1202 | 0.7 |
| 50 | 1.60 | 11.4 | 0.389 | 0.1031 | 1.4 |
| 51 | 1.63 | 11.4 | 0.242 | 0.1013 | 0.6 |
| 52 | 1.65 | 11.4 | 0.186 | 0.1107 | 0.3 |
| 53 | 1.67 | 11.4 | 0.177 | 0.1178 | 0.2 |
| 54 | 1.69 | 11.4 | 0.193 | 0.1210 | 0.3 |
| 55 | 1.71 | 11.4 | 0.176 | 0.1186 | 0.2 |
| 56 | 1.72 | 11.4 | 0.222 | 0.1268 | 0.4 |
| 57 | 1.74 | 11.4 | 0.181 | 0.1265 | 0.2 |
| 58 | 1.76 | 11.4 | 0.155 | 0.1305 | 0.2 |
| 59 | 1.77 | 11.4 | 0.203 | 0.1401 | 0.3 |
| 60 | 1.79 | 11.4 | 0.123 | 0.1349 | 0.1 |
| 61 | 1.81 | 11.4 | 0.227 | 0.1130 | 0.4 |
| 62 | 1.84 | 11.4 | 0.278 | 0.1275 | 0.7 |
| 63 | 1.86 | 11.3 | 0.539 | 0.1045 | 2.4 |
| 64 | 1.90 | 11.3 | 0.358 | 0.1003 | 1.3 |
| 65 | 1.94 | 11.3 | 0.264 | 0.1067 | 0.7 |
| 66 | 1.96 | 11.3 | 0.305 | 0.1459 | 0.9 |
| 67 | 1.99 | 11.3 | 0.214 | 0.1681 | 0.6 |
| 68 | 2.01 | 11.3 | 0.115 | 0.1723 | 0.1 |
| 69 | 2.03 | 11.3 | 0.319 | 0.1381 | 0.9 |
| 70 | 2.07 | 11.3 | 0.378 | 0.1625 | 0.9 |
| 71 | 2.09 | 11.3 | 0.134 | 0.2218 | 0.1 |
| 72 | 2.13 | 11.3 | 0.303 | 0.1180 | 0.7 |
| 73 | 2.16 | 11.3 | 0.226 | 0.1353 | 0.6 |
| 74 | 2.18 | 11.3 | 0.179 | 0.1465 | 0.4 |
| 75 | 2.22 | 11.3 | 0.207 | 0.0917 | 0.5 |
| 76 | 2.27 | 11.3 | 0.257 | 0.0787 | 0.6 |
| 77 | 2.75 | 11.2 | 0.112 | 0.0914 | 0.1 |
| 78 | 2.88 | 11.2 | 0.073 | 0.1377 | 0.0 |
| 79 | 2.90 | 11.2 | 0.077 | 0.1607 | 0.0 |
| 80 | 2.92 | 11.2 | 0.044 | 0.1894 | 0.0 |
| 81 | 3.42 | 11.2 | 0.238 | 0.1087 | 0.4 |
| 82 | 3.49 | 11.1 | 0.339 | 0.1118 | 0.7 |
| 83 | 3.60 | 11.1 | 0.161 | 0.1140 | 0.2 |
| 84 | 3.65 | 11.1 | 0.186 | 0.1593 | 0.2 |
| 85 | 3.78 | 11.1 | 0.153 | 0.1455 | 0.1 |
| 86 | 3.82 | 11.1 | 0.141 | 0.1558 | 0.1 |
| 87 | 3.92 | 11.1 | 0.116 | 0.1274 | 0.1 |
| 88 | 3.99 | 11.1 | 0.121 | 0.0825 | 0.1 |
| 89 | 4.21 | 11.0 | 0.053 | 0.1553 | 0.0 |
| 90 | 4.26 | 11.0 | 0.096 | 0.1277 | 0.1 |
| 91 | 4.50 | 11.0 | 0.061 | 0.1165 | 0.0 |
| 92 | 4.51 | 10.9 | 0.061 | 0.1168 | 0.0 |
| 93 | 4.69 | 10.9 | 0.050 | 0.0718 | 0.0 |
| 94 | 4.75 | 10.9 | 0.071 | 0.2587 | 0.0 |
| 95 | 4.92 | 10.9 | 0.135 | 0.1700 | 0.1 |
| 96 | 4.96 | 10.9 | 0.144 | 0.2912 | 0.1 |
| 97 | 5.01 | 10.8 | 0.146 | 0.1502 | 0.1 |
| 98 | 5.06 | 10.8 | 0.195 | 0.1399 | 0.2 |
| 99 | 5.26 | 10.8 | 0.118 | 0.1173 | 0.1 |
| 100 | 5.35 | 10.8 | 0.107 | 0.1237 | 0.1 |
| 101 | 5.42 | 10.7 | 0.082 | 0.0785 | 0.1 |
| 102 | 5.45 | 10.7 | 0.092 | 0.0795 | 0.1 |
| 103 | 5.61 | 10.7 | 0.090 | 0.1081 | 0.1 |
| 104 | 5.70 | 10.7 | 0.057 | 0.0687 | 0.0 |
| 105 | 5.85 | 10.6 | 0.052 | 0.0668 | 0.0 |
| 106 | 5.90 | 10.6 | 0.062 | 0.0904 | 0.0 |
| 107 | 5.93 | 10.6 | 0.061 | 0.0808 | 0.0 |
| 108 | 6.05 | 10.6 | 0.043 | 0.0412 | 0.0 |
| 109 | 6.12 | 10.6 | 0.025 | 0.0428 | 0.0 |
| 110 | 6.18 | 10.5 | 0.053 | 0.0349 | 0.1 |
| 111 | 6.26 | 10.5 | 0.091 | 0.0337 | 0.2 |
| 112 | 6.30 | 10.5 | 0.099 | 0.0375 | 0.2 |
| 113 | 6.83 | 10.4 | 0.027 | the rule fails | 0.0 |
| 114 | 6.97 | 10.3 | 0.047 | the rule fails | 0.0 |
| 115 | 7.00 | 10.3 | 0.027 | 1.3724 | 0.0 |
| 116 | 7.14 | 10.3 | 0.017 | the rule fails | 0.0 |
| 117 | 8.99 | 9.6 | 0.027 | the rule fails | 0.0 |
| 118 | 9.06 | 9.6 | 0.016 | the rule fails | 0.0 |
| 119 | 9.08 | 9.6 | 0.024 | the rule fails | 0.0 |
| 120 | 9.14 | 9.6 | 0.034 | the rule fails | 0.0 |

The heat capacity comes to 1.34 MJ/(m³ K), and the last column to 0.112 W/(m K). The mean mode moves at 0.20 km/s and has a width of 0.24 THz, against a mean spacing between branches of 9.16/120 = 0.076 THz. Weighted by the particle conductivity, the median speed is 0.70 km/s, the median lifetime 4.6 ps and the median mean free path 2.7 nm.

#### The conductivity

Conductivities are in W/(m K). x, y and z are the Cartesian axes in which the conventional cell's unit vectors are a = (−0.001, 1.000, 0.002), b = (1.000, −0.002, 0.002), c = (−0.274, −0.136, −0.952).

| T (K) | xx | yy | zz | yz | xz | xy | Mean as particles | Mean between branches | Mean in total | Width ÷ frequency, capped at 100%, mean by heat capacity |
| --- | --- | --- | --- | --- | --- | --- | --- | --- | --- | --- |
| 50 | 0.920 | 0.960 | 0.499 | −0.006 | 0.013 | −0.005 | 0.664 | 0.129 | 0.793 | 1.0% |
| 100 | 0.589 | 0.615 | 0.280 | −0.003 | 0.007 | −0.001 | 0.335 | 0.160 | 0.495 | 1.9% |
| 150 | 0.464 | 0.486 | 0.218 | −0.002 | 0.005 | 0.000 | 0.224 | 0.165 | 0.389 | 2.7% |
| 200 | 0.395 | 0.415 | 0.190 | −0.002 | 0.004 | 0.001 | 0.168 | 0.165 | 0.333 | 3.6% |
| 300 | 0.320 | 0.337 | 0.167 | −0.002 | 0.003 | 0.002 | 0.112 | 0.162 | 0.275 | 5.2% |
| 400 | 0.280 | 0.295 | 0.159 | −0.001 | 0.003 | 0.002 | 0.084 | 0.160 | 0.245 | 7.0% |
| 500 | 0.254 | 0.267 | 0.158 | −0.001 | 0.002 | 0.002 | 0.068 | 0.159 | 0.226 | 8.7% |
| 600 | 0.235 | 0.247 | 0.159 | −0.001 | 0.002 | 0.002 | 0.056 | 0.158 | 0.214 | 10.4% |
| 750 | 0.216 | 0.226 | 0.164 | −0.001 | 0.002 | 0.002 | 0.045 | 0.157 | 0.202 | 13.0% |
| 900 | 0.202 | 0.210 | 0.171 | −0.001 | 0.001 | 0.002 | 0.038 | 0.157 | 0.194 | 15.5% |

At 300 K the principal values are 0.167, 0.320 and 0.338, and the terms between branches give 59% of the mean. From 300 to 600 K the mean goes as T to the power −0.36, where particles with a classical heat capacity would give −1. The value at 50 K hangs on few modes, and is the least sure.

With the heat capacity C, the mean conductivity gives the diffusivity κ/C, which sets how fast a change of temperature spreads, and the effusivity √(κC), which sets how much heat a surface takes up.

| T (K) | κ (W/(m K)) | C (MJ/(m³ K)) | Diffusivity (mm²/s) | Effusivity (W √s/(m² K)) |
| --- | --- | --- | --- | --- |
| 100 | 0.495 | 1.14 | 0.434 | 750 |
| 300 | 0.275 | 1.34 | 0.206 | 610 |
| 600 | 0.214 | 1.36 | 0.157 | 540 |

#### Which phonons carry it

| Frequency (THz) | Particle conductivity at 300 K (mW/(m K)) |
| --- | --- |
| 0.00 to 0.46 | 44.6 |
| 0.46 to 0.92 | 21.4 |
| 0.92 to 1.37 | 19.1 |
| 1.37 to 1.83 | 13.0 |
| 1.83 to 2.29 | 10.6 |
| 2.29 to 2.75 | 0.1 |
| 2.75 to 3.21 | 0.1 |
| 3.21 to 3.66 | 1.4 |
| 3.66 to 4.12 | 0.5 |
| 4.12 to 4.58 | 0.1 |
| 4.58 to 5.04 | 0.3 |
| 5.04 to 5.50 | 0.5 |
| 5.50 to 5.96 | 0.2 |
| 5.96 to 6.41 | 0.5 |
| 6.41 to 6.87 | 0.0 |
| 6.87 to 7.33 | 0.0 |
| 7.33 to 7.79 | 0.0 |
| 7.79 to 8.25 | 0.0 |
| 8.25 to 8.70 | 0.0 |
| 8.70 to 9.16 | 0.0 |

| Mean free path up to (nm) | Share of the particle conductivity |
| --- | --- |
| 0.12 | 0.4% |
| 0.24 | 2.1% |
| 0.48 | 7.9% |
| 0.96 | 22.9% |
| 1.9 | 41.7% |
| 3.9 | 56.6% |
| 7.7 | 71.1% |
| 15 | 82.5% |
| 31 | 88.6% |

Walls a distance L apart add a rate of about v/L to each mode. This is the mean conductivity with them, taking the terms between branches as unchanged, beside that of an isotopically pure crystal.

| T (K) | Large crystal | L = 10 nm | L = 30 nm | L = 100 nm | L = 1,000 nm | No isotopes |
| --- | --- | --- | --- | --- | --- | --- |
| 100 | 0.495 | 0.327 | 0.387 | 0.438 | 0.485 | 0.496 |
| 300 | 0.275 | 0.240 | 0.255 | 0.266 | 0.274 | 0.276 |
| 600 | 0.214 | 0.202 | 0.208 | 0.211 | 0.214 | 0.214 |

#### Convergence

At 300 K, as means over directions in W/(m K):

| Run | Wave vectors | Range of the constants (Å) | As particles | Between branches | Total |
| --- | --- | --- | --- | --- | --- |
| Main | 100 | 7.03 | 0.112 | 0.162 | 0.275 |
| Coarser mesh | 48 | 7.03 | 0.098 | 0.174 | 0.271 |
| Coarser mesh and shorter range | 48 | 5.77 | 0.083 | 0.169 | 0.253 |

The bar below also uses the test against r²SCAN+rVV10 that was made for the thermal expansion, in which the potential's harmonic forces were 1.00 times DFT's, and its anharmonic ones 1.03 times.

The runs' differences give an error bar on the mean at 300 K. Where the finer mesh gives more, what a mesh misses is taken to go as its spacing. The particle part goes as the harmonic constants to the power 3.5, over the square of the cubic ones, and the coherence roughly as the root of the harmonic ones. Scaling each set to match DFT's forces gives the last two rows.

| Source | Arithmetic | Change (W/(m K)) |
| --- | --- | --- |
| Mesh, carried on to an endless one | (0.275 − 0.271)/(∛(100/48) − 1) | 0.014 |
| Range of the constants | 0.253 − 0.271 | −0.018 |
| The potential against DFT, in the particle part | 0.112 × (1.03²/1.00^3.5 − 1) | 0.007 |
| The potential against DFT, in the coherence | 0.162 × (1/√1.00 − 1) | 0.000 |

The root of the sum of their squares is 0.024 W/(m K).

A finite mesh misses the longest sound waves, and relaxation times treat collisions that keep the crystal momentum as if they resisted the flow. Both tend to make the value too low, and leaving out four-phonon scattering and defects makes it too high.

### Ordering F1-1

The structure (40 atoms in the primitive cell) is at rest in the potential, and its harmonic constants come from a supercell of 1400 atoms.

#### How anharmonic it is

Six supercells were drawn at each temperature from the harmonic phonons' own distribution of displacements, with zero-point motion and without modes under 0.3 THz. The measure is the rms of the force that the harmonic constants miss, over the rms of the whole force. The test's supercell is smaller than the phonons', and has harmonic constants of its own. Perturbation theory is taken here to be rough where that passes 0.4.

| T (K) | All atoms | Cl | I | Au |
| --- | --- | --- | --- | --- |
| 100 | 0.204 | 0.208 | 0.179 | 0.220 |
| 300 | 0.358 | 0.290 | 0.301 | 0.400 |
| 600 | 0.544 | 0.442 | 0.447 | 0.601 |

#### Third-order force constants

Each atom of the primitive cell was moved by ±0.03 Å along each axis, together with each atom within 6.93 Å of it, in a supercell of 160 atoms. That took 65,736 supercells. From the force F on a third atom, Φ = −[F(+,+) − F(+,−) − F(−,+) + F(−,−)]/(4h²), where h is the step. The constants were kept for the 40,726 ordered sets of three atoms, the first in the primitive cell, that all lie within that range of one another. They should not depend on the order of the three, and averaging over the orders changed them by 0.47%. They should also sum to zero over any one atom, since moving the whole crystal costs nothing. The cut-off breaks that rule slightly, and restoring it changed them by 0.33%.

#### Widths

A mode decays into two others, or merges with one, at a rate given by the golden rule, and its width is that rate over 2π. The sum runs over a mesh of 100 wave vectors, of which 51 are distinct, with tetrahedra for the conservation of energy. Natural isotopes add a width that doesn't depend on temperature. Widths here are full widths in THz, and a lifetime is τ = 1/(2π × width). These are the optical modes at Γ. The rule fails for a mode that is wider than its frequency, and overstates the isotopes' width in a flat branch. No separate long-range electric term is added to the phonons, so the splitting of longitudinal from transverse optical modes is missing at Γ and rough near it.

| Mode | THz | Width at 100 K | 300 K | 600 K | From isotopes | Lifetime at 300 K (ps) |
| --- | --- | --- | --- | --- | --- | --- |
| 4 | 0.57 | 0.0063 | 0.0195 | 0.0390 | 0.0000 | 8.17 |
| 5 | 0.58 | 0.0055 | 0.0170 | 0.0340 | 0.0000 | 9.38 |
| 6 | 0.66 | 0.0140 | 0.0429 | 0.0860 | 0.0000 | 3.71 |
| 7 | 0.70 | 0.0127 | 0.0391 | 0.0784 | 0.0000 | 4.07 |
| 8 | 0.72 | 0.0162 | 0.0499 | 0.1000 | 0.0000 | 3.19 |
| 9 | 0.73 | 0.0114 | 0.0351 | 0.0704 | 0.0000 | 4.53 |
| 10 | 0.76 | 0.0174 | 0.0537 | 0.1078 | 0.0000 | 2.96 |
| 11 | 0.77 | 0.0103 | 0.0318 | 0.0637 | 0.0000 | 5.01 |
| 12 | 0.79 | 0.0234 | 0.0718 | 0.1439 | 0.0000 | 2.22 |
| 13 | 0.83 | 0.0282 | 0.0864 | 0.1732 | 0.0000 | 1.84 |
| 14 | 0.85 | 0.0221 | 0.0678 | 0.1360 | 0.0000 | 2.35 |
| 15 | 0.87 | 0.0251 | 0.0773 | 0.1549 | 0.0000 | 2.06 |
| 16 | 0.88 | 0.0223 | 0.0686 | 0.1375 | 0.0000 | 2.32 |
| 17 | 0.91 | 0.0167 | 0.0513 | 0.1028 | 0.0000 | 3.10 |
| 18 | 0.92 | 0.0174 | 0.0531 | 0.1064 | 0.0000 | 3.00 |
| 19 | 0.94 | 0.0168 | 0.0518 | 0.1038 | 0.0000 | 3.08 |
| 20 | 0.96 | 0.0135 | 0.0418 | 0.0838 | 0.0000 | 3.81 |
| 21 | 0.98 | 0.0130 | 0.0398 | 0.0798 | 0.0000 | 4.00 |
| 22 | 0.99 | 0.0145 | 0.0447 | 0.0896 | 0.0000 | 3.56 |
| 23 | 0.99 | 0.0111 | 0.0341 | 0.0684 | 0.0000 | 4.67 |
| 24 | 1.01 | 0.0171 | 0.0526 | 0.1055 | 0.0000 | 3.02 |
| 25 | 1.06 | 0.0135 | 0.0413 | 0.0828 | 0.0000 | 3.85 |
| 26 | 1.09 | 0.0113 | 0.0346 | 0.0692 | 0.0000 | 4.61 |
| 27 | 1.11 | 0.0141 | 0.0429 | 0.0858 | 0.0000 | 3.71 |
| 28 | 1.15 | 0.0189 | 0.0576 | 0.1154 | 0.0000 | 2.76 |
| 29 | 1.15 | 0.0428 | 0.1305 | 0.2613 | 0.0000 | 1.22 |
| 30 | 1.19 | 0.0482 | 0.1471 | 0.2946 | 0.0000 | 1.08 |
| 31 | 1.19 | 0.0279 | 0.0849 | 0.1701 | 0.0000 | 1.87 |
| 32 | 1.23 | 0.0582 | 0.1765 | 0.3533 | 0.0000 | 0.902 |
| 33 | 1.25 | 0.0206 | 0.0629 | 0.1261 | 0.0000 | 2.53 |
| 34 | 1.25 | 0.0348 | 0.1072 | 0.2150 | 0.0000 | 1.48 |
| 35 | 1.26 | 0.0225 | 0.0694 | 0.1391 | 0.0000 | 2.29 |
| 36 | 1.29 | 0.0194 | 0.0590 | 0.1181 | 0.0000 | 2.70 |
| 37 | 1.30 | 0.0343 | 0.1038 | 0.2078 | 0.0000 | 1.53 |
| 38 | 1.32 | 0.0117 | 0.0358 | 0.0717 | 0.0000 | 4.45 |
| 39 | 1.34 | 0.0561 | 0.1694 | 0.3391 | 0.0000 | 0.939 |
| 40 | 1.40 | 0.0233 | 0.0710 | 0.1421 | 0.0000 | 2.24 |
| 41 | 1.41 | 0.0119 | 0.0360 | 0.0720 | 0.0000 | 4.42 |
| 42 | 1.41 | 0.0143 | 0.0436 | 0.0874 | 0.0000 | 3.65 |
| 43 | 1.44 | 0.0149 | 0.0453 | 0.0908 | 0.0000 | 3.51 |
| 44 | 1.45 | 0.0191 | 0.0580 | 0.1162 | 0.0000 | 2.74 |
| 45 | 1.47 | 0.0675 | 0.2036 | 0.4074 | 0.0000 | 0.782 |
| 46 | 1.52 | 0.0250 | 0.0755 | 0.1511 | 0.0000 | 2.11 |
| 47 | 1.56 | 0.0195 | 0.0588 | 0.1176 | 0.0000 | 2.71 |
| 48 | 1.56 | 0.0178 | 0.0536 | 0.1074 | 0.0000 | 2.97 |
| 49 | 1.59 | 0.0323 | 0.0968 | 0.1937 | 0.0000 | 1.64 |
| 50 | 1.61 | 0.0373 | 0.1123 | 0.2247 | 0.0000 | 1.42 |
| 51 | 1.63 | 0.0370 | 0.1110 | 0.2220 | 0.0000 | 1.43 |
| 52 | 1.64 | 0.0220 | 0.0661 | 0.1323 | 0.0000 | 2.41 |
| 53 | 1.67 | 0.0283 | 0.0849 | 0.1698 | 0.0000 | 1.87 |
| 54 | 1.69 | 0.0198 | 0.0595 | 0.1191 | 0.0000 | 2.67 |
| 55 | 1.70 | 0.0335 | 0.1007 | 0.2014 | 0.0000 | 1.58 |
| 56 | 1.75 | 0.0221 | 0.0662 | 0.1325 | 0.0000 | 2.40 |
| 57 | 1.77 | 0.0253 | 0.0762 | 0.1524 | 0.0000 | 2.09 |
| 58 | 1.78 | 0.0295 | 0.0891 | 0.1784 | 0.0000 | 1.79 |
| 59 | 1.82 | 0.0269 | 0.0804 | 0.1608 | 0.0000 | 1.98 |
| 60 | 1.83 | 0.0356 | 0.1064 | 0.2128 | 0.0000 | 1.50 |
| 61 | 1.85 | 0.0271 | 0.0819 | 0.1639 | 0.0000 | 1.94 |
| 62 | 1.89 | 0.0606 | 0.1803 | 0.3603 | 0.0000 | 0.883 |
| 63 | 1.91 | 0.0462 | 0.1377 | 0.2753 | 0.0000 | 1.16 |
| 64 | 1.92 | 0.0295 | 0.0886 | 0.1773 | 0.0000 | 1.80 |
| 65 | 1.93 | 0.0856 | 0.2560 | 0.5122 | 0.0000 | 0.622 |
| 66 | 1.95 | 0.0174 | 0.0525 | 0.1051 | 0.0000 | 3.03 |
| 67 | 1.95 | 0.0263 | 0.0793 | 0.1588 | 0.0000 | 2.01 |
| 68 | 1.96 | 0.0497 | 0.1489 | 0.2978 | 0.0000 | 1.07 |
| 69 | 1.97 | 0.0568 | 0.1709 | 0.3419 | 0.0000 | 0.932 |
| 70 | 1.98 | 0.0407 | 0.1224 | 0.2449 | 0.0000 | 1.30 |
| 71 | 2.00 | 0.0415 | 0.1241 | 0.2482 | 0.0000 | 1.28 |
| 72 | 2.05 | 0.1037 | 0.3092 | 0.6182 | 0.0000 | 0.515 |
| 73 | 2.12 | 0.1407 | 0.4173 | 0.8337 | 0.0000 | 0.381 |
| 74 | 2.27 | 0.0295 | 0.0875 | 0.1748 | 0.0000 | 1.82 |
| 75 | 2.34 | 0.0328 | 0.0978 | 0.1955 | 0.0000 | 1.63 |
| 76 | 2.37 | 0.0175 | 0.0523 | 0.1046 | 0.0000 | 3.04 |
| 77 | 2.80 | 0.0147 | 0.0438 | 0.0876 | 0.0000 | 3.63 |
| 78 | 2.82 | 0.0129 | 0.0383 | 0.0766 | 0.0237 | 2.57 |
| 79 | 2.91 | 0.0102 | 0.0306 | 0.0612 | 0.1035 | 1.19 |
| 80 | 2.93 | 0.0122 | 0.0369 | 0.0739 | 0.0031 | 3.97 |
| 81 | 3.22 | 0.0435 | 0.1358 | 0.2729 | 0.0000 | 1.17 |
| 82 | 3.50 | 0.0416 | 0.1311 | 0.2636 | 0.0000 | 1.21 |
| 83 | 3.54 | 0.0319 | 0.0978 | 0.1960 | 0.0000 | 1.63 |
| 84 | 3.62 | 0.0450 | 0.1417 | 0.2848 | 0.0000 | 1.12 |
| 85 | 3.83 | 0.0379 | 0.1179 | 0.2367 | 0.0000 | 1.35 |
| 86 | 3.89 | 0.0492 | 0.1551 | 0.3118 | 0.0001 | 1.03 |
| 87 | 3.93 | 0.0308 | 0.0958 | 0.1923 | 0.0000 | 1.66 |
| 88 | 3.96 | 0.0480 | 0.1468 | 0.2943 | 0.0000 | 1.08 |
| 89 | 4.14 | 0.0370 | 0.1138 | 0.2283 | 0.0000 | 1.40 |
| 90 | 4.35 | 0.0452 | 0.1374 | 0.2753 | 0.0000 | 1.16 |
| 91 | 4.41 | 0.0393 | 0.1186 | 0.2375 | 0.0001 | 1.34 |
| 92 | 4.62 | 0.0342 | 0.1022 | 0.2045 | 0.0000 | 1.56 |
| 93 | 4.70 | 0.0146 | 0.0438 | 0.0877 | 0.0143 | 2.74 |
| 94 | 4.84 | 0.0788 | 0.2276 | 0.4534 | 0.0065 | 0.680 |
| 95 | 4.87 | 0.0569 | 0.1655 | 0.3301 | 0.0000 | 0.962 |
| 96 | 4.93 | 0.0636 | 0.1889 | 0.3776 | 0.0015 | 0.836 |
| 97 | 5.08 | 0.0352 | 0.1023 | 0.2041 | 0.0000 | 1.55 |
| 98 | 5.17 | 0.0410 | 0.1204 | 0.2404 | 0.0000 | 1.32 |
| 99 | 5.22 | 0.0583 | 0.1727 | 0.3452 | 0.0000 | 0.922 |
| 100 | 5.28 | 0.0288 | 0.0857 | 0.1714 | 0.0000 | 1.86 |
| 101 | 5.44 | 0.0178 | 0.0517 | 0.1031 | 0.0000 | 3.08 |
| 102 | 5.48 | 0.0325 | 0.0910 | 0.1808 | 0.0000 | 1.75 |
| 103 | 5.58 | 0.0248 | 0.0720 | 0.1436 | 0.0000 | 2.21 |
| 104 | 5.62 | 0.0325 | 0.0905 | 0.1795 | 0.0002 | 1.76 |
| 105 | 5.82 | 0.0350 | 0.0972 | 0.1928 | 0.0000 | 1.64 |
| 106 | 5.97 | 0.0194 | 0.0546 | 0.1084 | 0.0000 | 2.92 |
| 107 | 5.98 | 0.0203 | 0.0574 | 0.1142 | 0.0005 | 2.74 |
| 108 | 6.00 | 0.0221 | 0.0629 | 0.1251 | 0.0000 | 2.53 |
| 109 | 6.09 | 0.0149 | 0.0415 | 0.0824 | 0.0000 | 3.83 |
| 110 | 6.21 | 0.0111 | 0.0315 | 0.0627 | 0.0000 | 5.05 |
| 111 | 6.22 | 0.0103 | 0.0285 | 0.0565 | 0.0000 | 5.58 |
| 112 | 6.33 | 0.0145 | 0.0405 | 0.0804 | 0.0000 | 3.93 |
| 113 | 6.94 | 0.0155 | 0.0438 | 0.0870 | the rule fails | none |
| 114 | 7.00 | 0.0229 | 0.0628 | 0.1244 | the rule fails | none |
| 115 | 7.12 | 0.0082 | 0.0234 | 0.0467 | the rule fails | none |
| 116 | 7.17 | 0.0147 | 0.0428 | 0.0854 | the rule fails | none |
| 117 | 9.01 | 0.0075 | 0.0185 | 0.0363 | the rule fails | none |
| 118 | 9.05 | 0.0049 | 0.0122 | 0.0239 | the rule fails | none |
| 119 | 9.12 | 0.0051 | 0.0125 | 0.0244 | the rule fails | none |
| 120 | 9.16 | 0.0077 | 0.0189 | 0.0368 | the rule fails | none |

Over the whole mesh at 300 K, with the branches numbered by frequency and the means weighted by heat capacity:

| Branch | Mean THz | Heat capacity (kJ/(m³ K)) | Mean speed (km/s) | Mean width (THz) | Particle conductivity (mW/(m K)) |
| --- | --- | --- | --- | --- | --- |
| 1 | 0.33 | 11.3 | 0.630 | 0.0478 | 12.1 |
| 2 | 0.40 | 11.3 | 0.663 | 0.0325 | 24.2 |
| 3 | 0.48 | 11.3 | 0.539 | 0.0423 | 14.1 |
| 4 | 0.54 | 11.4 | 0.372 | 0.0340 | 4.3 |
| 5 | 0.58 | 11.4 | 0.354 | 0.0370 | 3.6 |
| 6 | 0.62 | 11.4 | 0.290 | 0.0447 | 1.7 |
| 7 | 0.66 | 11.4 | 0.264 | 0.0401 | 1.7 |
| 8 | 0.68 | 11.4 | 0.252 | 0.0504 | 1.1 |
| 9 | 0.71 | 11.4 | 0.188 | 0.0520 | 0.6 |
| 10 | 0.73 | 11.4 | 0.192 | 0.0576 | 0.5 |
| 11 | 0.75 | 11.4 | 0.219 | 0.0589 | 0.7 |
| 12 | 0.78 | 11.4 | 0.194 | 0.0598 | 0.7 |
| 13 | 0.80 | 11.4 | 0.258 | 0.0576 | 1.1 |
| 14 | 0.82 | 11.4 | 0.219 | 0.0550 | 0.7 |
| 15 | 0.84 | 11.4 | 0.204 | 0.0517 | 0.7 |
| 16 | 0.87 | 11.4 | 0.186 | 0.0518 | 0.6 |
| 17 | 0.88 | 11.4 | 0.265 | 0.0489 | 1.3 |
| 18 | 0.91 | 11.4 | 0.194 | 0.0461 | 0.7 |
| 19 | 0.93 | 11.4 | 0.175 | 0.0459 | 0.5 |
| 20 | 0.95 | 11.4 | 0.149 | 0.0478 | 0.4 |
| 21 | 0.97 | 11.4 | 0.195 | 0.0451 | 0.8 |
| 22 | 0.99 | 11.4 | 0.158 | 0.0507 | 0.4 |
| 23 | 1.00 | 11.4 | 0.186 | 0.0565 | 0.6 |
| 24 | 1.03 | 11.4 | 0.268 | 0.0562 | 1.1 |
| 25 | 1.06 | 11.4 | 0.356 | 0.0501 | 3.0 |
| 26 | 1.08 | 11.4 | 0.417 | 0.0605 | 2.9 |
| 27 | 1.12 | 11.4 | 0.324 | 0.0813 | 2.2 |
| 28 | 1.15 | 11.4 | 0.345 | 0.0930 | 1.7 |
| 29 | 1.18 | 11.4 | 0.248 | 0.1052 | 0.7 |
| 30 | 1.20 | 11.4 | 0.179 | 0.1211 | 0.3 |
| 31 | 1.22 | 11.4 | 0.246 | 0.0931 | 0.8 |
| 32 | 1.24 | 11.4 | 0.177 | 0.1037 | 0.3 |
| 33 | 1.25 | 11.4 | 0.182 | 0.0915 | 0.4 |
| 34 | 1.27 | 11.4 | 0.203 | 0.0688 | 0.6 |
| 35 | 1.29 | 11.4 | 0.188 | 0.0664 | 0.6 |
| 36 | 1.30 | 11.4 | 0.223 | 0.0614 | 0.8 |
| 37 | 1.32 | 11.4 | 0.206 | 0.0885 | 0.6 |
| 38 | 1.34 | 11.4 | 0.154 | 0.0764 | 0.3 |
| 39 | 1.36 | 11.4 | 0.165 | 0.0663 | 0.4 |
| 40 | 1.38 | 11.4 | 0.296 | 0.0726 | 1.6 |
| 41 | 1.40 | 11.4 | 0.245 | 0.0684 | 0.8 |
| 42 | 1.42 | 11.4 | 0.143 | 0.0645 | 0.3 |
| 43 | 1.44 | 11.4 | 0.124 | 0.0556 | 0.2 |
| 44 | 1.46 | 11.4 | 0.173 | 0.0686 | 0.3 |
| 45 | 1.48 | 11.4 | 0.229 | 0.0883 | 0.7 |
| 46 | 1.50 | 11.4 | 0.214 | 0.1013 | 0.5 |
| 47 | 1.53 | 11.4 | 0.257 | 0.0951 | 0.7 |
| 48 | 1.55 | 11.4 | 0.340 | 0.0970 | 1.2 |
| 49 | 1.58 | 11.4 | 0.297 | 0.1085 | 1.1 |
| 50 | 1.61 | 11.4 | 0.166 | 0.1125 | 0.2 |
| 51 | 1.64 | 11.4 | 0.163 | 0.0958 | 0.2 |
| 52 | 1.65 | 11.4 | 0.204 | 0.0944 | 0.5 |
| 53 | 1.67 | 11.4 | 0.174 | 0.1033 | 0.3 |
| 54 | 1.69 | 11.4 | 0.192 | 0.0906 | 0.4 |
| 55 | 1.72 | 11.4 | 0.240 | 0.0970 | 0.6 |
| 56 | 1.73 | 11.4 | 0.229 | 0.1000 | 0.5 |
| 57 | 1.75 | 11.4 | 0.222 | 0.0870 | 0.6 |
| 58 | 1.77 | 11.4 | 0.183 | 0.0829 | 0.4 |
| 59 | 1.79 | 11.4 | 0.228 | 0.0837 | 0.5 |
| 60 | 1.81 | 11.4 | 0.287 | 0.0929 | 0.8 |
| 61 | 1.84 | 11.4 | 0.226 | 0.0956 | 0.5 |
| 62 | 1.86 | 11.4 | 0.361 | 0.1045 | 1.2 |
| 63 | 1.88 | 11.4 | 0.175 | 0.1370 | 0.3 |
| 64 | 1.90 | 11.4 | 0.134 | 0.1543 | 0.1 |
| 65 | 1.92 | 11.4 | 0.202 | 0.1670 | 0.3 |
| 66 | 1.93 | 11.4 | 0.141 | 0.1375 | 0.2 |
| 67 | 1.96 | 11.4 | 0.113 | 0.1306 | 0.1 |
| 68 | 1.97 | 11.3 | 0.113 | 0.1868 | 0.1 |
| 69 | 1.99 | 11.3 | 0.130 | 0.1689 | 0.1 |
| 70 | 2.02 | 11.3 | 0.268 | 0.1662 | 0.5 |
| 71 | 2.04 | 11.3 | 0.185 | 0.2286 | 0.2 |
| 72 | 2.07 | 11.3 | 0.278 | 0.2005 | 0.6 |
| 73 | 2.11 | 11.3 | 0.406 | 0.1489 | 1.4 |
| 74 | 2.21 | 11.3 | 0.623 | 0.1000 | 2.6 |
| 75 | 2.35 | 11.3 | 0.324 | 0.0807 | 0.9 |
| 76 | 2.43 | 11.3 | 0.205 | 0.0689 | 0.5 |
| 77 | 2.81 | 11.3 | 0.049 | 0.2143 | 0.0 |
| 78 | 2.85 | 11.2 | 0.148 | 0.1081 | 0.3 |
| 79 | 2.91 | 11.2 | 0.048 | 0.2213 | 0.0 |
| 80 | 2.97 | 11.2 | 0.109 | 0.0827 | 0.1 |
| 81 | 3.30 | 11.2 | 0.333 | 0.1257 | 0.6 |
| 82 | 3.48 | 11.2 | 0.197 | 0.1235 | 0.2 |
| 83 | 3.56 | 11.1 | 0.196 | 0.1234 | 0.2 |
| 84 | 3.61 | 11.1 | 0.182 | 0.1285 | 0.2 |
| 85 | 3.77 | 11.1 | 0.186 | 0.1590 | 0.2 |
| 86 | 3.88 | 11.1 | 0.086 | 0.1446 | 0.0 |
| 87 | 3.94 | 11.1 | 0.110 | 0.1265 | 0.1 |
| 88 | 3.97 | 11.1 | 0.095 | 0.1298 | 0.1 |
| 89 | 4.14 | 11.0 | 0.092 | 0.1160 | 0.1 |
| 90 | 4.37 | 11.0 | 0.045 | 0.1551 | 0.0 |
| 91 | 4.41 | 11.0 | 0.084 | 0.1051 | 0.0 |
| 92 | 4.58 | 10.9 | 0.134 | 0.1053 | 0.1 |
| 93 | 4.69 | 10.9 | 0.043 | 0.0659 | 0.0 |
| 94 | 4.84 | 10.9 | 0.047 | 0.2020 | 0.0 |
| 95 | 4.92 | 10.9 | 0.174 | 0.1776 | 0.2 |
| 96 | 4.96 | 10.9 | 0.164 | 0.1901 | 0.1 |
| 97 | 5.03 | 10.8 | 0.330 | 0.1759 | 0.5 |
| 98 | 5.14 | 10.8 | 0.071 | 0.1206 | 0.0 |
| 99 | 5.26 | 10.8 | 0.164 | 0.1620 | 0.2 |
| 100 | 5.30 | 10.8 | 0.061 | 0.1002 | 0.0 |
| 101 | 5.40 | 10.8 | 0.092 | 0.0598 | 0.1 |
| 102 | 5.46 | 10.7 | 0.148 | 0.1406 | 0.1 |
| 103 | 5.61 | 10.7 | 0.106 | 0.0850 | 0.1 |
| 104 | 5.64 | 10.7 | 0.091 | 0.0948 | 0.1 |
| 105 | 5.81 | 10.7 | 0.056 | 0.0976 | 0.0 |
| 106 | 5.97 | 10.6 | 0.051 | 0.0671 | 0.0 |
| 107 | 5.98 | 10.6 | 0.064 | 0.0586 | 0.0 |
| 108 | 6.02 | 10.6 | 0.079 | 0.0764 | 0.1 |
| 109 | 6.09 | 10.6 | 0.054 | 0.0385 | 0.1 |
| 110 | 6.22 | 10.5 | 0.061 | 0.0321 | 0.1 |
| 111 | 6.25 | 10.5 | 0.073 | 0.0410 | 0.1 |
| 112 | 6.30 | 10.5 | 0.095 | 0.0346 | 0.2 |
| 113 | 6.97 | 10.3 | 0.063 | the rule fails | 0.0 |
| 114 | 7.00 | 10.3 | 0.037 | the rule fails | 0.0 |
| 115 | 7.12 | 10.3 | 0.016 | the rule fails | 0.0 |
| 116 | 7.18 | 10.3 | 0.030 | the rule fails | 0.0 |
| 117 | 9.01 | 9.7 | 0.020 | the rule fails | 0.0 |
| 118 | 9.05 | 9.6 | 0.016 | the rule fails | 0.0 |
| 119 | 9.12 | 9.6 | 0.040 | the rule fails | 0.0 |
| 120 | 9.16 | 9.6 | 0.027 | the rule fails | 0.0 |

The heat capacity comes to 1.34 MJ/(m³ K), and the last column to 0.116 W/(m K). The mean mode moves at 0.19 km/s and has a width of 0.25 THz, against a mean spacing between branches of 9.17/120 = 0.076 THz. Weighted by the particle conductivity, the median speed is 0.70 km/s, the median lifetime 4.8 ps and the median mean free path 2.8 nm.

#### The conductivity

Conductivities are in W/(m K). x, y and z are the Cartesian axes in which the conventional cell's unit vectors are a = (1.000, 0.000, 0.000), b = (−0.011, 1.000, 0.000), c = (−0.130, −0.274, 0.953).

| T (K) | xx | yy | zz | yz | xz | xy | Mean as particles | Mean between branches | Mean in total | Width ÷ frequency, capped at 100%, mean by heat capacity |
| --- | --- | --- | --- | --- | --- | --- | --- | --- | --- | --- |
| 50 | 1.009 | 0.911 | 0.518 | −0.016 | −0.016 | 0.038 | 0.689 | 0.123 | 0.812 | 1.0% |
| 100 | 0.654 | 0.575 | 0.289 | −0.008 | −0.007 | 0.033 | 0.346 | 0.159 | 0.506 | 1.8% |
| 150 | 0.524 | 0.452 | 0.224 | −0.006 | −0.005 | 0.031 | 0.232 | 0.168 | 0.400 | 2.5% |
| 200 | 0.453 | 0.386 | 0.195 | −0.004 | −0.004 | 0.030 | 0.174 | 0.170 | 0.345 | 3.3% |
| 300 | 0.375 | 0.313 | 0.170 | −0.003 | −0.003 | 0.027 | 0.116 | 0.170 | 0.286 | 4.9% |
| 400 | 0.330 | 0.273 | 0.162 | −0.002 | −0.002 | 0.025 | 0.087 | 0.167 | 0.255 | 6.5% |
| 500 | 0.299 | 0.247 | 0.159 | −0.002 | −0.002 | 0.023 | 0.070 | 0.165 | 0.235 | 8.1% |
| 600 | 0.276 | 0.229 | 0.160 | −0.002 | −0.001 | 0.021 | 0.058 | 0.163 | 0.222 | 9.7% |
| 750 | 0.251 | 0.209 | 0.164 | −0.001 | −0.001 | 0.018 | 0.047 | 0.161 | 0.208 | 12.1% |
| 900 | 0.231 | 0.196 | 0.170 | −0.001 | −0.001 | 0.015 | 0.039 | 0.160 | 0.199 | 14.5% |

At 300 K the principal values are 0.170, 0.303 and 0.385, and the terms between branches give 59% of the mean. From 300 to 600 K the mean goes as T to the power −0.37, where particles with a classical heat capacity would give −1. The value at 50 K hangs on few modes, and is the least sure.

With the heat capacity C, the mean conductivity gives the diffusivity κ/C, which sets how fast a change of temperature spreads, and the effusivity √(κC), which sets how much heat a surface takes up.

| T (K) | κ (W/(m K)) | C (MJ/(m³ K)) | Diffusivity (mm²/s) | Effusivity (W √s/(m² K)) |
| --- | --- | --- | --- | --- |
| 100 | 0.506 | 1.14 | 0.444 | 760 |
| 300 | 0.286 | 1.34 | 0.214 | 620 |
| 600 | 0.222 | 1.36 | 0.163 | 550 |

#### Which phonons carry it

| Frequency (THz) | Particle conductivity at 300 K (mW/(m K)) |
| --- | --- |
| 0.00 to 0.46 | 47.2 |
| 0.46 to 0.92 | 23.3 |
| 0.92 to 1.38 | 20.1 |
| 1.38 to 1.83 | 12.4 |
| 1.83 to 2.29 | 7.8 |
| 2.29 to 2.75 | 1.4 |
| 2.75 to 3.21 | 0.4 |
| 3.21 to 3.67 | 1.3 |
| 3.67 to 4.13 | 0.3 |
| 4.13 to 4.59 | 0.2 |
| 4.59 to 5.04 | 0.7 |
| 5.04 to 5.50 | 0.6 |
| 5.50 to 5.96 | 0.2 |
| 5.96 to 6.42 | 0.5 |
| 6.42 to 6.88 | 0.0 |
| 6.88 to 7.34 | 0.0 |
| 7.34 to 7.80 | 0.0 |
| 7.80 to 8.26 | 0.0 |
| 8.26 to 8.71 | 0.0 |
| 8.71 to 9.17 | 0.0 |

| Mean free path up to (nm) | Share of the particle conductivity |
| --- | --- |
| 0.12 | 0.4% |
| 0.24 | 1.7% |
| 0.48 | 8.0% |
| 0.96 | 21.2% |
| 1.9 | 42.0% |
| 3.9 | 55.8% |
| 7.7 | 69.7% |
| 15 | 81.2% |
| 31 | 86.6% |

Walls a distance L apart add a rate of about v/L to each mode. This is the mean conductivity with them, taking the terms between branches as unchanged, beside that of an isotopically pure crystal.

| T (K) | Large crystal | L = 10 nm | L = 30 nm | L = 100 nm | L = 1,000 nm | No isotopes |
| --- | --- | --- | --- | --- | --- | --- |
| 100 | 0.506 | 0.329 | 0.390 | 0.445 | 0.496 | 0.508 |
| 300 | 0.286 | 0.248 | 0.265 | 0.277 | 0.285 | 0.287 |
| 600 | 0.222 | 0.208 | 0.215 | 0.219 | 0.221 | 0.222 |

#### Convergence

At 300 K, as means over directions in W/(m K):

| Run | Wave vectors | Range of the constants (Å) | As particles | Between branches | Total |
| --- | --- | --- | --- | --- | --- |
| Main | 100 | 6.93 | 0.116 | 0.170 | 0.286 |
| Coarser mesh | 48 | 6.93 | 0.104 | 0.179 | 0.283 |
| Coarser mesh and shorter range | 48 | 5.69 | 0.095 | 0.176 | 0.272 |

The bar below also uses the test against r²SCAN+rVV10 that was made for the thermal expansion, in which the potential's harmonic forces were 1.01 times DFT's, and its anharmonic ones 1.03 times.

The runs' differences give an error bar on the mean at 300 K. Where the finer mesh gives more, what a mesh misses is taken to go as its spacing. The particle part goes as the harmonic constants to the power 3.5, over the square of the cubic ones, and the coherence roughly as the root of the harmonic ones. Scaling each set to match DFT's forces gives the last two rows.

| Source | Arithmetic | Change (W/(m K)) |
| --- | --- | --- |
| Mesh, carried on to an endless one | (0.286 − 0.283)/(∛(100/48) − 1) | 0.011 |
| Range of the constants | 0.272 − 0.283 | −0.011 |
| The potential against DFT, in the particle part | 0.116 × (1.03²/1.01^3.5 − 1) | 0.003 |
| The potential against DFT, in the coherence | 0.170 × (1/√1.01 − 1) | −0.001 |

The root of the sum of their squares is 0.016 W/(m K).

A finite mesh misses the longest sound waves, and relaxation times treat collisions that keep the crystal momentum as if they resisted the flow. Both tend to make the value too low, and leaving out four-phonon scattering and defects makes it too high.

### The polymorph's values

| T (K) | Mean over directions (W/(m K)) | Share from coherence between branches | Spread among orderings |
| --- | --- | --- | --- |
| 100 | 0.487 | 34% | 0.018 |
| 200 | 0.332 | 51% | 0.013 |
| 300 | 0.274 | 60% | 0.011 |
| 600 | 0.214 | 75% | 0.0080 |
| 900 | 0.194 | 81% | 0.0058 |

At 300 K the mean is 0.274 ± 0.017 W/(m K). That bar is the mean's alone, and covers the mesh and the range of the third-order constants, and the potential's difference from DFT. It doesn't cover the harmonic supercell's size, four-phonon scattering, the shift of frequencies with temperature or defects, which may matter more.

At 300 K ordering F1-219 conducts 0.312, 0.306 and 0.175 W/(m K) along its conventional axes a, b and c. Half of its particle part comes from mean free paths under 2.6 nm, and grains of 30 nm would bring the average over the orderings down to 0.256 W/(m K).

The error bar is the weighted mean of the orderings' own, which are 0.015 for ordering F1-219, 0.015 for ordering F1-58, 0.024 for ordering F1-128 and 0.016 for ordering F1-1. The formula for the coherence counts beating within one layer, chain or molecular unit as flow, even where no force joins that unit to the next. So it can overstate the conductivity across weak bonds, and with it the mean, which the bar doesn't cover. In ordering F1-219 67% of the rms force at 600 K isn't harmonic, so its values at that temperature and above are rough. For Au in ordering F1-219 40% of the rms force isn't harmonic at 300 K, so that element's motion is rough from there. In ordering F1-58 63% of the rms force at 600 K isn't harmonic, so its values at that temperature and above are rough. For Au in ordering F1-58 41% of the rms force isn't harmonic at 300 K, so that element's motion is rough from there. In ordering F1-128 41% of the rms force at 300 K isn't harmonic, so its values at that temperature and above are rough. In ordering F1-1 54% of the rms force at 600 K isn't harmonic, so its values at that temperature and above are rough. No separate long-range electric term is added to the phonons, so the splitting of longitudinal from transverse optical modes is missing at Γ and rough near it. The values are for a perfect crystal, and assume that the phase survives at each temperature.



## Powder patterns and thermal motion of polymorph F1

DFT here is VASP in r²SCAN+rVV10.

The phonons here are calculated in the learned interatomic potential that was used for the structure search.

A powder pattern is how a laboratory would recognise the phase. The lines' places follow from the cell by Bragg's law, λ = 2d sin θ, and their strengths from the structure factor F = Σ f·exp(−2π² g·U·g)·exp(2πi g·r), summed over the atoms. Here g is the reciprocal vector of length 1/d, r an atom's place, U its tensor of mean square displacements, and f its scattering strength. For X-rays f starts at the atomic number and falls with sin θ/λ, and for neutrons it's a fixed length, which doesn't grow with the atomic number. Both come from standard tables for neutral, natural atoms. The wavelength is set to λ = 1.5406 Å (copper Kα₁) throughout.

Polymorph F1 is an ensemble of orderings. Patterns were simulated for ordering F1-219 (P1, 40 atoms), ordering F1-58 (P1, 40 atoms), ordering F1-128 (P1, 40 atoms) and ordering F1-1 (P1, 40 atoms), which stand for 35%, 33%, 19% and 13% of its weight at 300 K, each for itself and for any uncalculated orderings that are assigned to it. The drawn pattern is their sum with those weights. Each is a periodic ordering, so disorder within a crystal isn't included.

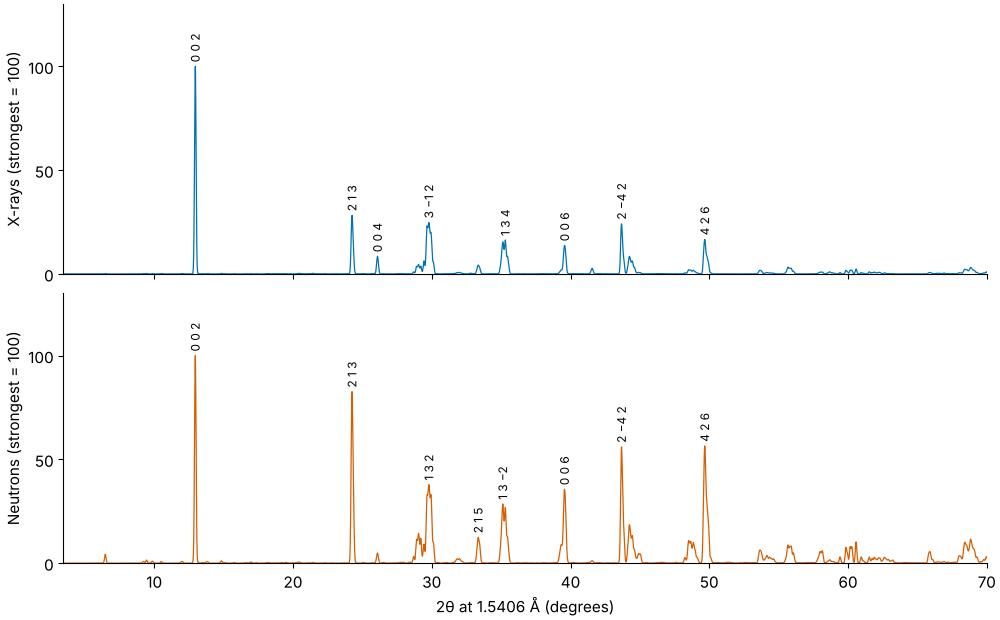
The calculated powder pattern of ordering F1-219, ordering F1-58, ordering F1-128 and ordering F1-1, added by their weights as separate crystallites, for X-rays (top) and neutrons (bottom). Lines are given a full width of 0.12°, and some strong peaks are labelled, in the conventional cell of ordering F1-219, by the reflection that adds the most at their top.

### Ordering F1-219

DFT's static cell, in P1, has a = 9.499, b = 9.500 and c = 14.406 Å, with α = 82.7°, β = 74.5° and γ = 89.8°. The thermal strain comes from the learned potential's phonons in twelve strained cells. To first order it is the elastic compliance times Σ E·γ/V, where E is a mode's energy with its zero-point part, γ its Grüneisen tensor and V the volume. At 300 K that gives 2.25%, 2.22% and −0.50% along a, b and c. The cell then has a = 9.713, b = 9.711 and c = 14.332 Å, with α = 82.5°, β = 74.1° and γ = 89.8°, which is 3.7% larger in volume. The fractional coordinates are left as DFT's.

#### Thermal motion

An atom of mass m has U = Σ E·e·e*/(m·ω²), averaged over the mesh's wave vectors and summed over the branches, where E is a mode's energy with its zero-point part and e the atom's part of its eigenvector. These come from the learned potential's harmonic phonons, on a mesh of 8×8×6. A finite mesh misses a little of the longest waves' motion. At 300 K the distinct sites have the following, in Å², with B = 8π²U for the mean.

| Element and Wyckoff letter | x | y | z | Least U | Middle | Greatest | Mean U | B |
| --- | --- | --- | --- | --- | --- | --- | --- | --- |
| Au a | 0.0558 | 0.4002 | 0.2458 | 0.0247 | 0.0276 | 0.0327 | 0.0283 | 2.24 |
| Au a | 0.9546 | 0.0969 | 0.2528 | 0.0242 | 0.0322 | 0.0366 | 0.0310 | 2.45 |
| Au a | 0.9524 | 0.1035 | 0.7535 | 0.0243 | 0.0245 | 0.0350 | 0.0279 | 2.21 |
| Au a | 0.6508 | 0.2016 | 0.7536 | 0.0235 | 0.0306 | 0.0335 | 0.0292 | 2.30 |
| Cl a | 0.0447 | 0.0234 | 0.3913 | 0.0301 | 0.0378 | 0.0409 | 0.0362 | 2.86 |
| I a | 0.8458 | 0.9259 | 0.9110 | 0.0221 | 0.0285 | 0.0379 | 0.0295 | 2.33 |
| I a | 0.0615 | 0.2777 | 0.5925 | 0.0241 | 0.0272 | 0.0347 | 0.0286 | 2.26 |
| I a | 0.2682 | 0.3849 | 0.0882 | 0.0224 | 0.0298 | 0.0337 | 0.0287 | 2.26 |
| Au a | 0.6509 | 0.1999 | 0.2487 | 0.0246 | 0.0260 | 0.0377 | 0.0295 | 2.33 |
| Au a | 0.5529 | 0.9013 | 0.2459 | 0.0250 | 0.0294 | 0.0404 | 0.0316 | 2.50 |
| Au a | 0.5504 | 0.9030 | 0.7554 | 0.0231 | 0.0246 | 0.0366 | 0.0281 | 2.22 |
| Au a | 0.2526 | 0.0047 | 0.7535 | 0.0234 | 0.0308 | 0.0347 | 0.0296 | 2.34 |
| I a | 0.6482 | 0.8221 | 0.3997 | 0.0293 | 0.0307 | 0.0328 | 0.0309 | 2.44 |
| I a | 0.4304 | 0.7247 | 0.9100 | 0.0218 | 0.0265 | 0.0375 | 0.0286 | 2.26 |
| I a | 0.6671 | 0.0809 | 0.5986 | 0.0237 | 0.0308 | 0.0321 | 0.0289 | 2.28 |
| I a | 0.8699 | 0.1713 | 0.0971 | 0.0264 | 0.0287 | 0.0407 | 0.0319 | 2.52 |
| Au a | 0.2448 | 0.0023 | 0.2518 | 0.0242 | 0.0308 | 0.0359 | 0.0303 | 2.39 |
| Au a | 0.1501 | 0.7034 | 0.2458 | 0.0244 | 0.0311 | 0.0324 | 0.0293 | 2.31 |
| Au a | 0.1475 | 0.6973 | 0.7543 | 0.0243 | 0.0252 | 0.0402 | 0.0299 | 2.36 |
| Au a | 0.8488 | 0.8019 | 0.7578 | 0.0242 | 0.0246 | 0.0375 | 0.0288 | 2.27 |
| I a | 0.2377 | 0.6299 | 0.4006 | 0.0242 | 0.0301 | 0.0337 | 0.0293 | 2.32 |
| I a | 0.0348 | 0.5117 | 0.9075 | 0.0232 | 0.0305 | 0.0362 | 0.0300 | 2.37 |
| I a | 0.2596 | 0.8824 | 0.6009 | 0.0251 | 0.0300 | 0.0338 | 0.0296 | 2.34 |
| I a | 0.4521 | 0.9845 | 0.0953 | 0.0270 | 0.0315 | 0.0363 | 0.0316 | 2.50 |
| Au a | 0.8584 | 0.7983 | 0.2458 | 0.0242 | 0.0307 | 0.0342 | 0.0297 | 2.35 |
| Au a | 0.7572 | 0.4981 | 0.2471 | 0.0234 | 0.0250 | 0.0354 | 0.0279 | 2.21 |
| Au a | 0.7456 | 0.4969 | 0.7551 | 0.0235 | 0.0322 | 0.0367 | 0.0308 | 2.43 |
| Au a | 0.4470 | 0.5992 | 0.7559 | 0.0243 | 0.0245 | 0.0379 | 0.0289 | 2.28 |
| I a | 0.8423 | 0.4115 | 0.4035 | 0.0230 | 0.0293 | 0.0315 | 0.0279 | 2.21 |
| Cl a | 0.6399 | 0.3229 | 0.8909 | 0.0297 | 0.0402 | 0.0406 | 0.0368 | 2.91 |
| I a | 0.8586 | 0.6791 | 0.6028 | 0.0249 | 0.0287 | 0.0380 | 0.0305 | 2.41 |
| Cl a | 0.0588 | 0.7742 | 0.1077 | 0.0291 | 0.0359 | 0.0398 | 0.0349 | 2.76 |
| Au a | 0.4529 | 0.6023 | 0.2463 | 0.0238 | 0.0251 | 0.0377 | 0.0289 | 2.28 |
| Au a | 0.3507 | 0.3025 | 0.2463 | 0.0237 | 0.0252 | 0.0342 | 0.0277 | 2.19 |
| Au a | 0.3495 | 0.2985 | 0.7538 | 0.0234 | 0.0317 | 0.0351 | 0.0301 | 2.37 |
| Au a | 0.0484 | 0.3965 | 0.7498 | 0.0244 | 0.0307 | 0.0327 | 0.0293 | 2.31 |
| I a | 0.4334 | 0.2177 | 0.4034 | 0.0227 | 0.0286 | 0.0323 | 0.0279 | 2.20 |
| Cl a | 0.2503 | 0.1251 | 0.8909 | 0.0292 | 0.0364 | 0.0416 | 0.0358 | 2.82 |
| I a | 0.4592 | 0.4785 | 0.5996 | 0.0248 | 0.0290 | 0.0358 | 0.0299 | 2.36 |
| I a | 0.6689 | 0.5800 | 0.0921 | 0.0223 | 0.0263 | 0.0357 | 0.0281 | 2.22 |

| T (K) | Mean U of Au | Mean U of Cl | Mean U of I |
| --- | --- | --- | --- |
| 0 | 0.0020 | 0.0042 | 0.0023 |
| 100 | 0.0100 | 0.0129 | 0.0101 |
| 200 | 0.0196 | 0.0243 | 0.0198 |
| 300 | 0.0293 | 0.0359 | 0.0295 |
| 400 | 0.0391 | 0.0477 | 0.0393 |
| 600 | 0.0586 | 0.0713 | 0.0588 |
| 900 | 0.0878 | 0.1068 | 0.0882 |

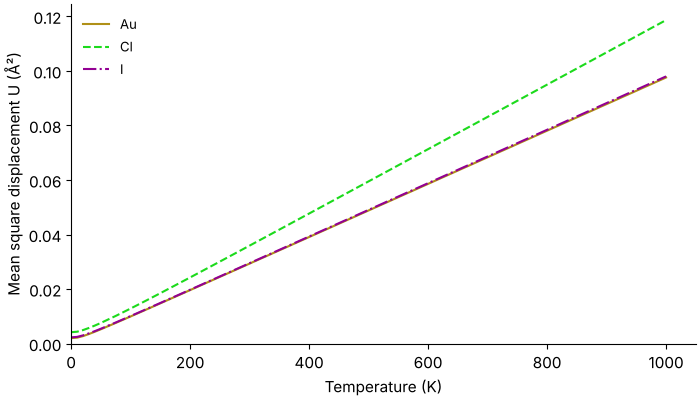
The harmonic mean square displacement along one direction in ordering F1-219, averaged over directions and over each element's atoms. What remains at 0 K is zero-point motion.

#### The strongest X-ray line, worked through

For 0 0 2, d = 6.8295 Å, so 2θ = 12.95° and sin θ/λ = 0.0732 per Å. Each element's sum is over its atoms in the calculated cell of 40, and holds their phases and thermal factors.

| Element | f (electrons) | Sum, real part | Imaginary part |
| --- | --- | --- | --- |
| Au | 76.84 | −19.709 | −0.234 |
| Cl | 15.99 | 0.805 | −1.937 |
| I | 50.77 | 5.685 | 1.883 |

Adding f times each sum gives |F| = 1213.7 electrons. The line's strength is |F|² times the number of equivalent reflections, 2, times the Lorentz and polarisation factor (1 + cos²2θ)/(sin²θ·cos θ) = 154.2. Neutrons have the same form without the factor 1 + cos²2θ.

#### Lines

From 2θ = 3.1° to 70°, 117 distinct reflections reach 1% of the strongest for X-rays or for neutrons. Reflections that overlap are listed apart.

| h k l | d (Å) | 2θ (°) | Equivalents | X-ray F (electrons) | X-ray strength (strongest = 100) | Neutron F (fm) | Neutron strength (strongest = 100) |
| --- | --- | --- | --- | --- | --- | --- | --- |
| 0 0 1 | 13.6590 | 6.47 | 2 | 18.0 | 0.1 | 10.3 | 3.3 |
| 0 1 0 | 9.6235 | 9.18 | 2 | 43.4 | 0.3 | 8.2 | 1.1 |
| 1 0 0 | 9.3362 | 9.47 | 2 | 33.8 | 0.1 | 8.5 | 1.0 |
| 1 0 1 | 8.9425 | 9.88 | 2 | 44.4 | 0.2 | 11.0 | 1.6 |
| 0 1 −1 | 7.4125 | 11.93 | 2 | 39.4 | 0.1 | 12.0 | 1.3 |
| 0 0 2 | 6.8295 | 12.95 | 2 | 1213.7 | 100.0 | 113.1 | 100.0 |
| 1 −1 0 | 6.8170 | 12.98 | 2 | 89.0 | 0.5 | 13.6 | 1.4 |
| 0 1 2 | 5.9599 | 14.85 | 2 | 100.9 | 0.5 | 14.0 | 1.2 |
| 1 −2 2 | 3.6732 | 24.21 | 2 | 717.6 | 9.7 | 110.9 | 28.3 |
| 2 1 −1 | 3.6699 | 24.23 | 2 | 715.1 | 9.6 | 110.5 | 28.0 |
| 2 1 3 | 3.6677 | 24.25 | 2 | 711.6 | 9.5 | 110.0 | 27.7 |
| −1 2 2 | 3.6494 | 24.37 | 2 | 707.5 | 9.3 | 109.7 | 27.3 |
| 0 0 4 | 3.4147 | 26.07 | 2 | 789.3 | 10.0 | 51.1 | 5.2 |
| 1 3 1 | 3.0742 | 29.02 | 2 | 729.3 | 6.8 | 115.3 | 21.6 |
| 3 −1 1 | 3.0684 | 29.08 | 2 | 728.7 | 6.8 | 115.3 | 21.5 |
| 1 3 0 | 3.0027 | 29.73 | 2 | 1310.6 | 20.8 | 142.9 | 31.7 |
| 3 −1 2 | 2.9967 | 29.79 | 2 | 1312.1 | 20.8 | 142.9 | 31.6 |
| 1 3 2 | 2.9956 | 29.80 | 2 | 1316.7 | 20.9 | 143.3 | 31.7 |
| 3 −1 0 | 2.9908 | 29.85 | 2 | 1316.6 | 20.9 | 143.9 | 31.9 |
| 1 3 −1 | 2.8091 | 31.83 | 2 | 237.6 | 0.6 | 30.9 | 1.3 |
| 3 −1 3 | 2.8037 | 31.89 | 2 | 222.4 | 0.5 | 34.5 | 1.6 |
| 1 3 3 | 2.7974 | 31.97 | 2 | 270.8 | 0.8 | 36.7 | 1.8 |
| −3 1 1 | 2.7940 | 32.01 | 2 | 235.7 | 0.6 | 38.2 | 2.0 |
| 1 −2 4 | 2.6924 | 33.25 | 2 | 445.2 | 1.9 | 65.2 | 5.4 |
| 2 1 −3 | 2.6868 | 33.32 | 2 | 451.8 | 1.9 | 66.4 | 5.5 |
| 2 1 5 | 2.6851 | 33.34 | 2 | 455.4 | 2.0 | 67.8 | 5.8 |
| −1 2 4 | 2.6736 | 33.49 | 2 | 460.6 | 2.0 | 69.0 | 5.9 |
| 1 3 −2 | 2.5544 | 35.10 | 2 | 1235.0 | 12.9 | 139.1 | 22.1 |
| 3 −1 4 | 2.5500 | 35.17 | 2 | 1230.0 | 12.8 | 139.0 | 21.9 |
| 1 3 4 | 2.5412 | 35.29 | 2 | 1229.5 | 12.7 | 138.5 | 21.6 |
| −3 1 2 | 2.5390 | 35.32 | 2 | 1230.7 | 12.7 | 139.4 | 21.9 |
| 1 3 −3 | 2.2911 | 39.29 | 2 | 471.1 | 1.5 | 87.2 | 7.0 |
| 3 −1 5 | 2.2876 | 39.36 | 2 | 477.7 | 1.5 | 86.0 | 6.8 |
| 1 3 5 | 2.2784 | 39.52 | 2 | 451.8 | 1.3 | 84.1 | 6.5 |
| −3 1 3 | 2.2771 | 39.54 | 2 | 477.1 | 1.5 | 85.2 | 6.7 |
| 0 0 6 | 2.2765 | 39.56 | 2 | 1700.7 | 18.8 | 220.9 | 44.7 |
| 4 2 2 | 2.1749 | 41.49 | 2 | 547.6 | 1.8 | 29.5 | 0.7 |
| 2 −4 0 | 2.1686 | 41.61 | 2 | 548.8 | 1.8 | 29.4 | 0.7 |
| 4 2 0 | 2.0727 | 43.63 | 2 | 1315.9 | 9.1 | 164.5 | 20.8 |
| 4 2 4 | 2.0719 | 43.65 | 2 | 1327.0 | 9.2 | 167.3 | 21.5 |
| 2 −4 2 | 2.0712 | 43.67 | 2 | 1303.7 | 8.9 | 162.0 | 20.2 |
| −2 4 2 | 2.0626 | 43.86 | 2 | 1335.2 | 9.2 | 169.7 | 22.0 |
| 1 3 −4 | 2.0477 | 44.19 | 2 | 1100.1 | 6.2 | 132.1 | 13.2 |
| 3 −1 6 | 2.0450 | 44.26 | 2 | 1098.8 | 6.1 | 131.1 | 12.9 |
| 1 3 6 | 2.0364 | 44.45 | 2 | 1088.4 | 5.9 | 131.6 | 12.9 |
| −3 1 4 | 2.0357 | 44.47 | 2 | 1091.4 | 6.0 | 130.0 | 12.6 |
| 1 −2 6 | 2.0217 | 44.79 | 2 | 291.4 | 0.4 | 61.7 | 2.8 |
| 2 1 −5 | 2.0175 | 44.89 | 2 | 287.5 | 0.4 | 61.1 | 2.7 |
| 2 1 7 | 2.0164 | 44.92 | 2 | 281.6 | 0.4 | 59.7 | 2.6 |
| −1 2 6 | 2.0098 | 45.07 | 2 | 276.6 | 0.4 | 59.0 | 2.5 |
| 3 4 0 | 1.8730 | 48.57 | 2 | 515.7 | 1.1 | 96.6 | 6.0 |
| 0 5 −1 | 1.8715 | 48.61 | 2 | 517.0 | 1.1 | 97.0 | 6.0 |
| 5 0 4 | 1.8698 | 48.66 | 2 | 508.8 | 1.1 | 95.5 | 5.8 |
| 3 4 4 | 1.8693 | 48.67 | 2 | 504.5 | 1.0 | 94.7 | 5.7 |
| 4 −3 3 | 1.8686 | 48.69 | 2 | 510.5 | 1.1 | 96.1 | 5.9 |
| 5 0 0 | 1.8672 | 48.73 | 2 | 506.8 | 1.0 | 95.3 | 5.8 |
| 0 5 3 | 1.8648 | 48.79 | 2 | 500.9 | 1.0 | 94.3 | 5.7 |
| −4 3 1 | 1.8625 | 48.86 | 2 | 501.3 | 1.0 | 94.7 | 5.7 |
| 2 −4 4 | 1.8366 | 49.60 | 2 | 1441.9 | 8.1 | 209.6 | 27.2 |
| 4 2 −2 | 1.8350 | 49.64 | 2 | 1435.6 | 8.0 | 208.4 | 26.8 |
| 1 3 −5 | 1.8344 | 49.66 | 2 | 488.1 | 0.9 | 83.7 | 4.3 |
| 4 2 6 | 1.8338 | 49.67 | 2 | 1424.6 | 7.9 | 206.4 | 26.3 |
| 3 −1 7 | 1.8323 | 49.72 | 2 | 495.8 | 1.0 | 81.2 | 4.1 |
| −2 4 4 | 1.8247 | 49.94 | 2 | 1413.0 | 7.7 | 205.2 | 25.7 |
| 1 3 7 | 1.8246 | 49.94 | 2 | 503.4 | 1.0 | 88.1 | 4.7 |
| −3 1 5 | 1.8242 | 49.95 | 2 | 507.1 | 1.0 | 83.0 | 4.2 |
| 0 0 8 | 1.7074 | 53.64 | 2 | 1015.9 | 3.4 | 148.8 | 12.0 |
| 3 4 −2 | 1.6933 | 54.12 | 2 | 316.1 | 0.3 | 54.2 | 1.6 |
| 0 5 −3 | 1.6932 | 54.12 | 2 | 309.7 | 0.3 | 53.0 | 1.5 |
| 4 −3 5 | 1.6908 | 54.21 | 2 | 316.2 | 0.3 | 54.3 | 1.6 |
| 5 0 6 | 1.6904 | 54.22 | 2 | 322.4 | 0.3 | 56.4 | 1.7 |
| 3 4 6 | 1.6877 | 54.31 | 2 | 335.5 | 0.4 | 59.8 | 1.9 |
| 5 0 −2 | 1.6866 | 54.35 | 2 | 326.8 | 0.3 | 57.1 | 1.7 |
| 0 5 5 | 1.6834 | 54.46 | 2 | 338.4 | 0.4 | 60.7 | 2.0 |
| −4 3 3 | 1.6819 | 54.52 | 2 | 332.1 | 0.3 | 59.2 | 1.9 |
| 1 3 −6 | 1.6516 | 55.60 | 2 | 931.6 | 2.6 | 120.3 | 7.4 |
| 3 −1 8 | 1.6500 | 55.66 | 2 | 931.8 | 2.6 | 120.0 | 7.4 |
| 1 3 8 | 1.6433 | 55.91 | 2 | 934.1 | 2.6 | 120.6 | 7.4 |
| −3 1 6 | 1.6431 | 55.91 | 2 | 931.0 | 2.6 | 120.0 | 7.3 |
| 1 −2 8 | 1.5926 | 57.85 | 2 | 464.6 | 0.6 | 86.8 | 3.6 |
| 2 1 −7 | 1.5897 | 57.97 | 2 | 463.4 | 0.6 | 87.1 | 3.7 |
| 2 1 9 | 1.5890 | 58.00 | 2 | 466.3 | 0.6 | 87.9 | 3.7 |
| −1 2 8 | 1.5848 | 58.16 | 2 | 464.6 | 0.6 | 88.3 | 3.7 |
| 2 −4 6 | 1.5759 | 58.53 | 2 | 499.4 | 0.7 | 47.1 | 1.1 |
| 2 6 2 | 1.5371 | 60.15 | 2 | 1359.0 | 4.7 | 211.1 | 20.2 |
| 6 −2 2 | 1.5342 | 60.28 | 2 | 1354.2 | 4.6 | 210.7 | 20.1 |
| 2 6 0 | 1.5014 | 61.74 | 2 | 748.0 | 1.3 | 95.0 | 3.9 |
| 6 −2 4 | 1.4984 | 61.87 | 2 | 736.5 | 1.3 | 92.3 | 3.7 |
| 2 6 4 | 1.4978 | 61.90 | 2 | 706.1 | 1.2 | 85.1 | 3.2 |
| 6 −2 0 | 1.4954 | 62.01 | 2 | 718.8 | 1.2 | 88.2 | 3.4 |
| 0 5 −5 | 1.4825 | 62.61 | 2 | 218.5 | 0.1 | 52.8 | 1.2 |
| 3 4 −4 | 1.4818 | 62.64 | 2 | 217.1 | 0.1 | 52.4 | 1.2 |
| 4 −3 7 | 1.4808 | 62.69 | 2 | 214.8 | 0.1 | 52.3 | 1.2 |
| 5 0 8 | 1.4797 | 62.74 | 2 | 207.2 | 0.1 | 50.4 | 1.1 |
| 5 0 −4 | 1.4758 | 62.93 | 2 | 201.9 | 0.1 | 49.8 | 1.1 |
| 6 3 1 | 1.4185 | 65.78 | 2 | 398.3 | 0.3 | 83.3 | 2.8 |
| 6 3 5 | 1.4181 | 65.80 | 2 | 395.1 | 0.3 | 82.4 | 2.7 |
| 3 −6 2 | 1.4164 | 65.89 | 2 | 399.3 | 0.3 | 84.0 | 2.8 |
| −3 6 2 | 1.4123 | 66.11 | 2 | 387.1 | 0.3 | 81.6 | 2.6 |
| 5 5 3 | 1.3759 | 68.09 | 2 | 379.6 | 0.3 | 81.4 | 2.5 |
| 7 1 3 | 1.3743 | 68.18 | 2 | 377.9 | 0.3 | 81.3 | 2.5 |
| −1 7 1 | 1.3727 | 68.27 | 2 | 381.6 | 0.3 | 82.1 | 2.6 |
| 5 −5 1 | 1.3711 | 68.36 | 2 | 371.1 | 0.3 | 80.7 | 2.5 |
| 5 5 2 | 1.3694 | 68.46 | 2 | 814.6 | 1.3 | 112.9 | 4.8 |
| 5 5 4 | 1.3686 | 68.51 | 2 | 801.2 | 1.2 | 111.6 | 4.7 |
| 7 1 4 | 1.3676 | 68.56 | 2 | 812.9 | 1.3 | 113.3 | 4.8 |
| 7 1 2 | 1.3672 | 68.58 | 2 | 801.5 | 1.2 | 111.6 | 4.7 |
| 1 −7 0 | 1.3668 | 68.61 | 2 | 814.7 | 1.3 | 113.0 | 4.8 |
| 5 −5 2 | 1.3652 | 68.70 | 2 | 804.3 | 1.2 | 112.2 | 4.7 |
| −1 7 2 | 1.3649 | 68.72 | 2 | 805.0 | 1.2 | 112.9 | 4.8 |
| 1 3 −8 | 1.3639 | 68.77 | 2 | 775.3 | 1.1 | 106.7 | 4.3 |
| 5 −5 0 | 1.3634 | 68.80 | 2 | 801.5 | 1.2 | 111.1 | 4.6 |
| 3 −1 10 | 1.3629 | 68.83 | 2 | 768.7 | 1.1 | 107.7 | 4.3 |
| −3 1 8 | 1.3579 | 69.12 | 2 | 770.0 | 1.1 | 108.4 | 4.4 |
| 1 3 10 | 1.3579 | 69.12 | 2 | 766.5 | 1.1 | 105.0 | 4.1 |
| 2 −4 8 | 1.3462 | 69.81 | 2 | 706.1 | 0.9 | 81.2 | 2.4 |
| 4 2 −6 | 1.3434 | 69.97 | 2 | 712.4 | 0.9 | 82.8 | 2.5 |

### Ordering F1-58

DFT's static cell, in P1, has a = 9.460, b = 9.555 and c = 14.395 Å, with α = 105.5°, β = 97.7° and γ = 90.3°. The thermal strain comes from the learned potential's phonons in twelve strained cells. To first order it is the elastic compliance times Σ E·γ/V, where E is a mode's energy with its zero-point part, γ its Grüneisen tensor and V the volume. At 300 K that gives 2.16%, 2.13% and −0.43% along a, b and c. The cell then has a = 9.665, b = 9.759 and c = 14.331 Å, with α = 105.9°, β = 97.9° and γ = 90.3°, which is 3.6% larger in volume. The fractional coordinates are left as DFT's.

#### Thermal motion

An atom of mass m has U = Σ E·e·e*/(m·ω²), averaged over the mesh's wave vectors and summed over the branches, where E is a mode's energy with its zero-point part and e the atom's part of its eigenvector. These come from the learned potential's harmonic phonons, on a mesh of 8×8×6. A finite mesh misses a little of the longest waves' motion. At 300 K the distinct sites have the following, in Å², with B = 8π²U for the mean.

| Element and Wyckoff letter | x | y | z | Least U | Middle | Greatest | Mean U | B |
| --- | --- | --- | --- | --- | --- | --- | --- | --- |
| Au a | 0.4027 | 0.0463 | 0.7484 | 0.0234 | 0.0294 | 0.0356 | 0.0295 | 2.33 |
| Au a | 0.1022 | 0.9520 | 0.7541 | 0.0230 | 0.0249 | 0.0364 | 0.0281 | 2.22 |
| Au a | 0.0960 | 0.9488 | 0.2455 | 0.0240 | 0.0258 | 0.0400 | 0.0299 | 2.36 |
| Au a | 0.1987 | 0.6500 | 0.2471 | 0.0242 | 0.0260 | 0.0322 | 0.0275 | 2.17 |
| I a | 0.0305 | 0.0426 | 0.5981 | 0.0236 | 0.0302 | 0.0334 | 0.0291 | 2.29 |
| I a | 0.9059 | 0.8426 | 0.0923 | 0.0241 | 0.0271 | 0.0388 | 0.0300 | 2.37 |
| I a | 0.2842 | 0.0600 | 0.3994 | 0.0242 | 0.0302 | 0.0346 | 0.0297 | 2.34 |
| I a | 0.3840 | 0.2573 | 0.9019 | 0.0259 | 0.0296 | 0.0348 | 0.0301 | 2.38 |
| Au a | 0.2012 | 0.6528 | 0.7535 | 0.0233 | 0.0254 | 0.0348 | 0.0278 | 2.20 |
| Au a | 0.9049 | 0.5439 | 0.7567 | 0.0233 | 0.0303 | 0.0369 | 0.0302 | 2.38 |
| Au a | 0.9011 | 0.5505 | 0.2471 | 0.0249 | 0.0254 | 0.0323 | 0.0275 | 2.17 |
| Au a | 0.0024 | 0.2508 | 0.2462 | 0.0244 | 0.0259 | 0.0374 | 0.0292 | 2.31 |
| I a | 0.8164 | 0.6453 | 0.6100 | 0.0291 | 0.0304 | 0.0345 | 0.0313 | 2.47 |
| I a | 0.7227 | 0.4286 | 0.0894 | 0.0244 | 0.0285 | 0.0342 | 0.0290 | 2.29 |
| I a | 0.0821 | 0.6657 | 0.4054 | 0.0233 | 0.0291 | 0.0302 | 0.0275 | 2.17 |
| I a | 0.1719 | 0.8605 | 0.9095 | 0.0214 | 0.0272 | 0.0365 | 0.0284 | 2.24 |
| Au a | 0.0033 | 0.2506 | 0.7529 | 0.0232 | 0.0302 | 0.0332 | 0.0289 | 2.28 |
| Au a | 0.7031 | 0.1526 | 0.7555 | 0.0234 | 0.0323 | 0.0362 | 0.0306 | 2.42 |
| Au a | 0.6961 | 0.1483 | 0.2459 | 0.0243 | 0.0300 | 0.0336 | 0.0293 | 2.31 |
| Au a | 0.7933 | 0.8490 | 0.2499 | 0.0253 | 0.0264 | 0.0343 | 0.0287 | 2.26 |
| I a | 0.6174 | 0.2316 | 0.5991 | 0.0265 | 0.0297 | 0.0364 | 0.0309 | 2.44 |
| Cl a | 0.5211 | 0.0447 | 0.1074 | 0.0290 | 0.0363 | 0.0388 | 0.0347 | 2.74 |
| I a | 0.8782 | 0.2609 | 0.4004 | 0.0250 | 0.0288 | 0.0314 | 0.0284 | 2.24 |
| Cl a | 0.9791 | 0.4478 | 0.8920 | 0.0262 | 0.0386 | 0.0415 | 0.0355 | 2.80 |
| Au a | 0.7992 | 0.8653 | 0.7582 | 0.0239 | 0.0316 | 0.0384 | 0.0313 | 2.47 |
| Au a | 0.4986 | 0.7590 | 0.7489 | 0.0238 | 0.0305 | 0.0355 | 0.0300 | 2.37 |
| Au a | 0.4989 | 0.7492 | 0.2477 | 0.0251 | 0.0261 | 0.0327 | 0.0280 | 2.21 |
| Au a | 0.6000 | 0.4483 | 0.2453 | 0.0243 | 0.0259 | 0.0341 | 0.0281 | 2.22 |
| Cl a | 0.4208 | 0.8457 | 0.6096 | 0.0266 | 0.0376 | 0.0401 | 0.0348 | 2.74 |
| I a | 0.3161 | 0.6409 | 0.0903 | 0.0227 | 0.0295 | 0.0320 | 0.0281 | 2.22 |
| I a | 0.6779 | 0.8592 | 0.4081 | 0.0253 | 0.0283 | 0.0307 | 0.0281 | 2.22 |
| Cl a | 0.7833 | 0.0691 | 0.8952 | 0.0275 | 0.0397 | 0.0441 | 0.0371 | 2.93 |
| Au a | 0.6028 | 0.4503 | 0.7533 | 0.0237 | 0.0272 | 0.0436 | 0.0315 | 2.49 |
| Au a | 0.3002 | 0.3565 | 0.7512 | 0.0236 | 0.0270 | 0.0370 | 0.0292 | 2.31 |
| Au a | 0.3030 | 0.3503 | 0.2462 | 0.0254 | 0.0272 | 0.0341 | 0.0289 | 2.28 |
| Au a | 0.4019 | 0.0497 | 0.2448 | 0.0244 | 0.0318 | 0.0336 | 0.0299 | 2.36 |
| I a | 0.2251 | 0.4471 | 0.5949 | 0.0227 | 0.0298 | 0.0325 | 0.0284 | 2.24 |
| I a | 0.1211 | 0.2371 | 0.0893 | 0.0232 | 0.0295 | 0.0336 | 0.0288 | 2.27 |
| I a | 0.4829 | 0.4668 | 0.4042 | 0.0263 | 0.0282 | 0.0316 | 0.0287 | 2.27 |
| I a | 0.5865 | 0.6745 | 0.9025 | 0.0259 | 0.0310 | 0.0356 | 0.0308 | 2.44 |

| T (K) | Mean U of Au | Mean U of I | Mean U of Cl |
| --- | --- | --- | --- |
| 0 | 0.0020 | 0.0023 | 0.0042 |
| 100 | 0.0099 | 0.0100 | 0.0127 |
| 200 | 0.0195 | 0.0196 | 0.0240 |
| 300 | 0.0292 | 0.0292 | 0.0355 |
| 400 | 0.0389 | 0.0389 | 0.0471 |
| 600 | 0.0583 | 0.0582 | 0.0704 |
| 900 | 0.0874 | 0.0873 | 0.1055 |

#### The strongest X-ray line, worked through

For 0 0 2, d = 6.8186 Å, so 2θ = 12.97° and sin θ/λ = 0.0733 per Å. Each element's sum is over its atoms in the calculated cell of 40, and holds their phases and thermal factors.

| Element | f (electrons) | Sum, real part | Imaginary part |
| --- | --- | --- | --- |
| Au | 76.83 | −19.715 | 0.019 |
| I | 50.77 | 5.675 | −0.042 |
| Cl | 15.99 | 0.864 | 0.011 |

Adding f times each sum gives |F| = 1212.7 electrons. The line's strength is |F|² times the number of equivalent reflections, 2, times the Lorentz and polarisation factor (1 + cos²2θ)/(sin²θ·cos θ) = 153.7. Neutrons have the same form without the factor 1 + cos²2θ.

#### Lines

From 2θ = 3.1° to 70°, 116 distinct reflections reach 1% of the strongest for X-rays or for neutrons. Reflections that overlap are listed apart.

| h k l | d (Å) | 2θ (°) | Equivalents | X-ray F (electrons) | X-ray strength (strongest = 100) | Neutron F (fm) | Neutron strength (strongest = 100) |
| --- | --- | --- | --- | --- | --- | --- | --- |
| 0 0 1 | 13.6372 | 6.48 | 2 | 34.0 | 0.3 | 12.6 | 5.0 |
| 0 1 0 | 9.3741 | 9.43 | 2 | 32.1 | 0.1 | 8.5 | 1.1 |
| 1 0 1 | 7.3494 | 12.03 | 2 | 52.9 | 0.2 | 11.9 | 1.3 |
| 1 −1 0 | 6.8529 | 12.91 | 2 | 90.0 | 0.6 | 17.2 | 2.4 |
| 0 0 2 | 6.8186 | 12.97 | 2 | 1212.7 | 100.0 | 112.2 | 100.0 |
| 1 0 −2 | 5.9731 | 14.82 | 2 | 62.2 | 0.2 | 17.4 | 1.9 |
| 1 0 2 | 5.2093 | 17.01 | 2 | 100.1 | 0.4 | 16.8 | 1.3 |
| 1 2 −3 | 3.6718 | 24.22 | 2 | 712.1 | 9.5 | 110.0 | 28.3 |
| −2 1 2 | 3.6649 | 24.27 | 2 | 712.4 | 9.5 | 110.3 | 28.4 |
| 2 −1 2 | 3.6587 | 24.31 | 2 | 713.7 | 9.5 | 110.3 | 28.3 |
| 1 2 1 | 3.6572 | 24.32 | 2 | 712.2 | 9.5 | 110.0 | 28.1 |
| 0 0 4 | 3.4093 | 26.12 | 2 | 789.1 | 10.0 | 51.7 | 5.4 |
| 1 −3 1 | 3.0885 | 28.89 | 2 | 735.1 | 7.0 | 115.6 | 22.4 |
| 3 1 −1 | 3.0538 | 29.22 | 2 | 725.0 | 6.7 | 114.9 | 21.6 |
| 1 −3 2 | 3.0134 | 29.62 | 2 | 1328.7 | 21.7 | 136.1 | 29.6 |
| 1 −3 0 | 3.0110 | 29.65 | 2 | 1338.5 | 22.0 | 136.8 | 29.8 |
| 3 1 −2 | 2.9828 | 29.93 | 2 | 1279.9 | 19.7 | 148.9 | 34.7 |
| 3 1 0 | 2.9772 | 29.99 | 2 | 1298.3 | 20.2 | 150.3 | 35.2 |
| 1 −3 3 | 2.8153 | 31.76 | 2 | 227.9 | 0.5 | 34.4 | 1.7 |
| −1 3 1 | 2.8114 | 31.80 | 2 | 232.4 | 0.6 | 33.9 | 1.6 |
| 3 1 −3 | 2.7916 | 32.03 | 2 | 232.4 | 0.6 | 33.6 | 1.6 |
| 3 1 1 | 2.7825 | 32.14 | 2 | 245.6 | 0.6 | 36.4 | 1.8 |
| 1 2 −5 | 2.6880 | 33.31 | 2 | 447.3 | 1.9 | 66.9 | 5.7 |
| −2 1 4 | 2.6836 | 33.36 | 2 | 448.1 | 1.9 | 66.6 | 5.7 |
| 2 −1 4 | 2.6788 | 33.42 | 2 | 450.6 | 1.9 | 68.2 | 5.9 |
| 1 2 3 | 2.6766 | 33.45 | 2 | 450.5 | 1.9 | 67.6 | 5.8 |
| 1 −3 4 | 2.5568 | 35.07 | 2 | 1161.5 | 11.5 | 143.1 | 23.9 |
| −1 3 2 | 2.5525 | 35.13 | 2 | 1164.8 | 11.5 | 143.3 | 23.8 |
| 3 1 −4 | 2.5401 | 35.31 | 2 | 1300.7 | 14.2 | 135.0 | 21.0 |
| 3 1 2 | 2.5298 | 35.46 | 2 | 1300.5 | 14.1 | 134.6 | 20.7 |
| 1 −3 5 | 2.2910 | 39.29 | 2 | 461.0 | 1.4 | 84.2 | 6.7 |
| −1 3 3 | 2.2869 | 39.37 | 2 | 463.5 | 1.4 | 84.8 | 6.8 |
| 3 1 −5 | 2.2797 | 39.50 | 2 | 463.0 | 1.4 | 85.1 | 6.8 |
| 0 0 6 | 2.2729 | 39.62 | 2 | 1700.6 | 18.9 | 222.3 | 46.1 |
| 3 1 3 | 2.2698 | 39.68 | 2 | 475.9 | 1.5 | 85.7 | 6.8 |
| 2 4 −2 | 2.1726 | 41.53 | 2 | 546.3 | 1.8 | 29.8 | 0.8 |
| 4 −2 0 | 2.1704 | 41.58 | 2 | 545.2 | 1.7 | 29.0 | 0.7 |
| 2 4 −4 | 2.0727 | 43.63 | 2 | 1314.3 | 9.1 | 165.2 | 21.4 |
| −4 2 2 | 2.0693 | 43.71 | 2 | 1318.7 | 9.1 | 165.0 | 21.3 |
| 2 4 0 | 2.0675 | 43.75 | 2 | 1316.4 | 9.1 | 166.1 | 21.6 |
| 4 −2 2 | 2.0671 | 43.76 | 2 | 1317.3 | 9.1 | 167.3 | 21.9 |
| 1 −3 6 | 2.0462 | 44.23 | 2 | 1147.5 | 6.7 | 141.1 | 15.3 |
| −1 3 4 | 2.0426 | 44.31 | 2 | 1138.0 | 6.6 | 140.4 | 15.1 |
| 3 1 −6 | 2.0387 | 44.40 | 2 | 1055.8 | 5.6 | 122.4 | 11.4 |
| 3 1 4 | 2.0298 | 44.60 | 2 | 1035.4 | 5.4 | 120.9 | 11.1 |
| 1 2 −7 | 2.0176 | 44.89 | 2 | 276.3 | 0.4 | 59.1 | 2.6 |
| −2 1 6 | 2.0151 | 44.95 | 2 | 275.5 | 0.4 | 59.3 | 2.6 |
| 2 −1 6 | 2.0120 | 45.02 | 2 | 280.2 | 0.4 | 59.3 | 2.6 |
| 1 2 5 | 2.0104 | 45.06 | 2 | 278.1 | 0.4 | 59.1 | 2.6 |
| 0 5 −4 | 1.8779 | 48.43 | 2 | 503.5 | 1.1 | 94.1 | 5.8 |
| 3 −4 3 | 1.8754 | 48.50 | 2 | 507.7 | 1.1 | 95.0 | 5.9 |
| −3 4 1 | 1.8751 | 48.51 | 2 | 505.5 | 1.1 | 95.1 | 5.9 |
| 0 5 0 | 1.8748 | 48.52 | 2 | 505.3 | 1.1 | 94.4 | 5.8 |
| 4 3 −4 | 1.8631 | 48.84 | 2 | 505.8 | 1.0 | 95.0 | 5.8 |
| 5 0 −3 | 1.8615 | 48.89 | 2 | 507.1 | 1.0 | 95.8 | 5.9 |
| 4 3 0 | 1.8584 | 48.97 | 2 | 508.6 | 1.0 | 95.1 | 5.8 |
| 5 0 1 | 1.8580 | 48.99 | 2 | 510.8 | 1.1 | 95.8 | 5.9 |
| 2 4 −6 | 1.8359 | 49.62 | 2 | 1422.7 | 8.0 | 205.8 | 26.7 |
| −4 2 4 | 1.8324 | 49.72 | 2 | 1426.0 | 8.0 | 207.2 | 27.0 |
| 1 −3 7 | 1.8322 | 49.72 | 2 | 505.1 | 1.0 | 85.7 | 4.6 |
| 4 −2 4 | 1.8294 | 49.80 | 2 | 1429.8 | 8.0 | 207.0 | 26.9 |
| −1 3 5 | 1.8290 | 49.81 | 2 | 504.0 | 1.0 | 84.7 | 4.5 |
| 2 4 2 | 1.8286 | 49.83 | 2 | 1424.6 | 7.9 | 206.1 | 26.6 |
| 3 1 −7 | 1.8271 | 49.87 | 2 | 485.6 | 0.9 | 82.7 | 4.3 |
| 3 1 5 | 1.8195 | 50.09 | 2 | 496.9 | 0.9 | 85.4 | 4.5 |
| 0 0 8 | 1.7047 | 53.73 | 2 | 1017.2 | 3.4 | 147.8 | 12.1 |
| 0 5 −6 | 1.6961 | 54.02 | 2 | 328.4 | 0.3 | 57.8 | 1.8 |
| 3 −4 5 | 1.6932 | 54.12 | 2 | 329.6 | 0.4 | 58.8 | 1.9 |
| −3 4 3 | 1.6928 | 54.14 | 2 | 329.5 | 0.3 | 56.9 | 1.8 |
| 0 5 2 | 1.6915 | 54.18 | 2 | 329.2 | 0.3 | 57.3 | 1.8 |
| 4 3 −6 | 1.6857 | 54.38 | 2 | 315.1 | 0.3 | 55.2 | 1.7 |
| 5 0 −5 | 1.6841 | 54.44 | 2 | 316.8 | 0.3 | 55.2 | 1.6 |
| 5 0 3 | 1.6789 | 54.62 | 2 | 321.3 | 0.3 | 58.3 | 1.8 |
| 4 3 2 | 1.6789 | 54.62 | 2 | 320.4 | 0.3 | 57.5 | 1.8 |
| 1 −3 8 | 1.6491 | 55.69 | 2 | 946.5 | 2.7 | 109.4 | 6.3 |
| −1 3 6 | 1.6464 | 55.79 | 2 | 950.8 | 2.7 | 110.3 | 6.3 |
| 3 1 −8 | 1.6457 | 55.82 | 2 | 907.8 | 2.5 | 129.8 | 8.8 |
| 3 1 6 | 1.6392 | 56.06 | 2 | 922.0 | 2.5 | 132.0 | 9.0 |
| 1 2 −9 | 1.5893 | 57.98 | 2 | 461.8 | 0.6 | 87.8 | 3.8 |
| −2 1 8 | 1.5877 | 58.05 | 2 | 462.8 | 0.6 | 87.7 | 3.8 |
| 2 −1 8 | 1.5857 | 58.13 | 2 | 465.4 | 0.6 | 89.1 | 3.9 |
| 1 2 7 | 1.5845 | 58.17 | 2 | 465.4 | 0.6 | 88.6 | 3.8 |
| 2 −6 2 | 1.5442 | 59.84 | 2 | 1342.8 | 4.6 | 208.0 | 20.2 |
| 6 2 −2 | 1.5269 | 60.59 | 2 | 1361.4 | 4.6 | 211.7 | 20.6 |
| 2 −6 4 | 1.5067 | 61.49 | 2 | 711.8 | 1.2 | 86.7 | 3.4 |
| 2 −6 0 | 1.5055 | 61.55 | 2 | 710.8 | 1.2 | 88.2 | 3.5 |
| 6 2 −4 | 1.4914 | 62.19 | 2 | 737.5 | 1.3 | 92.6 | 3.8 |
| 6 2 0 | 1.4886 | 62.32 | 2 | 731.4 | 1.3 | 89.2 | 3.5 |
| 0 5 −8 | 1.4830 | 62.59 | 2 | 207.2 | 0.1 | 49.7 | 1.1 |
| 3 −4 7 | 1.4804 | 62.71 | 2 | 210.8 | 0.1 | 50.2 | 1.1 |
| −3 4 5 | 1.4800 | 62.73 | 2 | 205.6 | 0.1 | 50.4 | 1.1 |
| 0 5 4 | 1.4784 | 62.80 | 2 | 207.3 | 0.1 | 50.0 | 1.1 |
| 4 3 −8 | 1.4765 | 62.90 | 2 | 192.3 | 0.1 | 48.4 | 1.0 |
| 5 0 −7 | 1.4751 | 62.96 | 2 | 192.8 | 0.1 | 49.1 | 1.0 |
| 5 0 5 | 1.4699 | 63.21 | 2 | 198.4 | 0.1 | 48.7 | 1.0 |
| 3 6 −5 | 1.4181 | 65.80 | 2 | 387.7 | 0.3 | 80.7 | 2.7 |
| −6 3 2 | 1.4160 | 65.91 | 2 | 391.9 | 0.3 | 82.8 | 2.8 |
| 3 6 −1 | 1.4155 | 65.94 | 2 | 393.3 | 0.3 | 81.5 | 2.7 |
| 6 −3 2 | 1.4149 | 65.97 | 2 | 398.5 | 0.3 | 83.2 | 2.8 |
| 1 7 −3 | 1.3786 | 67.94 | 2 | 362.0 | 0.3 | 77.9 | 2.4 |
| 5 −5 1 | 1.3775 | 68.00 | 2 | 366.9 | 0.3 | 79.7 | 2.5 |
| 1 7 −4 | 1.3721 | 68.30 | 2 | 771.8 | 1.1 | 112.6 | 4.9 |
| 1 7 −2 | 1.3712 | 68.36 | 2 | 773.7 | 1.2 | 113.0 | 4.9 |
| 5 −5 0 | 1.3706 | 68.39 | 2 | 770.7 | 1.1 | 113.7 | 5.0 |
| 5 −5 2 | 1.3705 | 68.40 | 2 | 791.6 | 1.2 | 115.7 | 5.2 |
| 5 5 −3 | 1.3693 | 68.46 | 2 | 384.8 | 0.3 | 81.5 | 2.6 |
| −7 1 1 | 1.3682 | 68.53 | 2 | 387.2 | 0.3 | 83.0 | 2.6 |
| 5 5 −4 | 1.3631 | 68.82 | 2 | 841.9 | 1.3 | 111.2 | 4.7 |
| 5 5 −2 | 1.3618 | 68.89 | 2 | 823.5 | 1.3 | 109.5 | 4.6 |
| −7 1 2 | 1.3618 | 68.89 | 2 | 844.0 | 1.3 | 110.5 | 4.7 |
| 1 −3 10 | 1.3613 | 68.92 | 2 | 695.5 | 0.9 | 98.1 | 3.7 |
| 7 −1 0 | 1.3610 | 68.94 | 2 | 816.6 | 1.3 | 108.2 | 4.5 |
| 3 1 −10 | 1.3597 | 69.01 | 2 | 843.3 | 1.3 | 116.7 | 5.2 |
| −1 3 8 | 1.3594 | 69.03 | 2 | 702.6 | 0.9 | 98.6 | 3.7 |
| 3 1 8 | 1.3550 | 69.29 | 2 | 846.7 | 1.3 | 116.3 | 5.1 |
| 2 4 −10 | 1.3440 | 69.94 | 2 | 715.1 | 0.9 | 84.9 | 2.7 |

### Ordering F1-128

DFT's static cell, in P1, has a = 9.497, b = 9.514 and c = 14.440 Å, with α = 105.7°, β = 97.7° and γ = 90.1°. The thermal strain comes from the learned potential's phonons in twelve strained cells. To first order it is the elastic compliance times Σ E·γ/V, where E is a mode's energy with its zero-point part, γ its Grüneisen tensor and V the volume. At 300 K that gives 1.89%, 2.34% and −0.42% along a, b and c. The cell then has a = 9.676, b = 9.737 and c = 14.378 Å, with α = 106.0°, β = 97.8° and γ = 90.4°, which is 3.6% larger in volume. The fractional coordinates are left as DFT's.

#### Thermal motion

An atom of mass m has U = Σ E·e·e*/(m·ω²), averaged over the mesh's wave vectors and summed over the branches, where E is a mode's energy with its zero-point part and e the atom's part of its eigenvector. These come from the learned potential's harmonic phonons, on a mesh of 8×8×6. A finite mesh misses a little of the longest waves' motion. At 300 K the distinct sites have the following, in Å², with B = 8π²U for the mean.

| Element and Wyckoff letter | x | y | z | Least U | Middle | Greatest | Mean U | B |
| --- | --- | --- | --- | --- | --- | --- | --- | --- |
| Au a | 0.3983 | 0.0543 | 0.7497 | 0.0244 | 0.0269 | 0.0332 | 0.0282 | 2.22 |
| Au a | 0.0999 | 0.9462 | 0.7473 | 0.0245 | 0.0267 | 0.0375 | 0.0295 | 2.33 |
| Au a | 0.0995 | 0.9530 | 0.2527 | 0.0245 | 0.0263 | 0.0333 | 0.0281 | 2.22 |
| Au a | 0.2052 | 0.6552 | 0.2553 | 0.0243 | 0.0251 | 0.0329 | 0.0274 | 2.17 |
| I a | 0.0104 | 0.0449 | 0.5975 | 0.0261 | 0.0300 | 0.0321 | 0.0294 | 2.32 |
| I a | 0.9211 | 0.8354 | 0.0946 | 0.0234 | 0.0272 | 0.0326 | 0.0277 | 2.19 |
| I a | 0.2799 | 0.0763 | 0.4075 | 0.0221 | 0.0316 | 0.0321 | 0.0286 | 2.26 |
| I a | 0.3682 | 0.2638 | 0.9062 | 0.0233 | 0.0285 | 0.0326 | 0.0281 | 2.22 |
| Au a | 0.1997 | 0.6472 | 0.7462 | 0.0243 | 0.0255 | 0.0348 | 0.0282 | 2.23 |
| Au a | 0.9011 | 0.5444 | 0.7504 | 0.0244 | 0.0321 | 0.0331 | 0.0299 | 2.36 |
| Au a | 0.9019 | 0.5531 | 0.2540 | 0.0223 | 0.0251 | 0.0374 | 0.0283 | 2.23 |
| Au a | 0.9920 | 0.2522 | 0.2588 | 0.0238 | 0.0336 | 0.0393 | 0.0322 | 2.54 |
| I a | 0.8124 | 0.6195 | 0.5934 | 0.0273 | 0.0328 | 0.0362 | 0.0321 | 2.54 |
| I a | 0.7202 | 0.4422 | 0.0964 | 0.0233 | 0.0282 | 0.0401 | 0.0305 | 2.41 |
| I a | 0.0869 | 0.6576 | 0.4095 | 0.0210 | 0.0284 | 0.0332 | 0.0275 | 2.17 |
| I a | 0.1768 | 0.8569 | 0.9035 | 0.0231 | 0.0299 | 0.0322 | 0.0284 | 2.24 |
| Au a | 0.9980 | 0.2575 | 0.7518 | 0.0238 | 0.0289 | 0.0342 | 0.0290 | 2.29 |
| Au a | 0.6974 | 0.1543 | 0.7447 | 0.0236 | 0.0341 | 0.0376 | 0.0318 | 2.51 |
| Au a | 0.6997 | 0.1527 | 0.2536 | 0.0240 | 0.0311 | 0.0339 | 0.0297 | 2.34 |
| Au a | 0.8033 | 0.8536 | 0.2521 | 0.0228 | 0.0245 | 0.0352 | 0.0275 | 2.17 |
| Cl a | 0.6184 | 0.2418 | 0.6068 | 0.0291 | 0.0379 | 0.0424 | 0.0365 | 2.88 |
| I a | 0.5235 | 0.0391 | 0.0966 | 0.0248 | 0.0291 | 0.0327 | 0.0289 | 2.28 |
| Cl a | 0.8687 | 0.2591 | 0.3940 | 0.0282 | 0.0376 | 0.0467 | 0.0375 | 2.96 |
| Cl a | 0.9798 | 0.4597 | 0.8905 | 0.0274 | 0.0374 | 0.0393 | 0.0347 | 2.74 |
| Au a | 0.8007 | 0.8445 | 0.7452 | 0.0245 | 0.0284 | 0.0430 | 0.0319 | 2.52 |
| Au a | 0.4993 | 0.7526 | 0.7473 | 0.0239 | 0.0251 | 0.0389 | 0.0293 | 2.31 |
| Au a | 0.4998 | 0.7520 | 0.2517 | 0.0245 | 0.0263 | 0.0334 | 0.0281 | 2.22 |
| Au a | 0.6054 | 0.4538 | 0.2522 | 0.0241 | 0.0316 | 0.0380 | 0.0312 | 2.47 |
| I a | 0.4236 | 0.8448 | 0.5929 | 0.0220 | 0.0297 | 0.0325 | 0.0281 | 2.22 |
| I a | 0.3161 | 0.6402 | 0.0954 | 0.0232 | 0.0283 | 0.0311 | 0.0275 | 2.17 |
| I a | 0.6816 | 0.8693 | 0.4070 | 0.0227 | 0.0271 | 0.0367 | 0.0288 | 2.28 |
| I a | 0.7840 | 0.0678 | 0.8972 | 0.0280 | 0.0315 | 0.0367 | 0.0321 | 2.53 |
| Au a | 0.6003 | 0.4439 | 0.7456 | 0.0240 | 0.0306 | 0.0366 | 0.0304 | 2.40 |
| Au a | 0.2994 | 0.3501 | 0.7484 | 0.0236 | 0.0249 | 0.0345 | 0.0277 | 2.19 |
| Au a | 0.3130 | 0.3587 | 0.2571 | 0.0240 | 0.0349 | 0.0384 | 0.0325 | 2.56 |
| Au a | 0.4023 | 0.0543 | 0.2523 | 0.0240 | 0.0258 | 0.0362 | 0.0286 | 2.26 |
| I a | 0.2304 | 0.4366 | 0.5913 | 0.0236 | 0.0259 | 0.0387 | 0.0294 | 2.32 |
| I a | 0.1203 | 0.2469 | 0.1103 | 0.0275 | 0.0304 | 0.0448 | 0.0342 | 2.70 |
| Cl a | 0.4923 | 0.4594 | 0.3915 | 0.0311 | 0.0418 | 0.0456 | 0.0395 | 3.12 |
| I a | 0.5857 | 0.6576 | 0.8991 | 0.0240 | 0.0302 | 0.0329 | 0.0290 | 2.29 |

| T (K) | Mean U of Au | Mean U of I | Mean U of Cl |
| --- | --- | --- | --- |
| 0 | 0.0020 | 0.0023 | 0.0042 |
| 100 | 0.0100 | 0.0101 | 0.0132 |
| 200 | 0.0197 | 0.0197 | 0.0250 |
| 300 | 0.0295 | 0.0294 | 0.0370 |
| 400 | 0.0393 | 0.0391 | 0.0492 |
| 600 | 0.0588 | 0.0587 | 0.0735 |
| 900 | 0.0882 | 0.0879 | 0.1101 |

#### The strongest X-ray line, worked through

For 0 0 2, d = 6.8386 Å, so 2θ = 12.93° and sin θ/λ = 0.0731 per Å. Each element's sum is over its atoms in the calculated cell of 40, and holds their phases and thermal factors.

| Element | f (electrons) | Sum, real part | Imaginary part |
| --- | --- | --- | --- |
| Au | 76.84 | −19.714 | −0.204 |
| I | 50.78 | 5.607 | 1.858 |
| Cl | 15.99 | 0.851 | −1.934 |

Adding f times each sum gives |F| = 1217.4 electrons. The line's strength is |F|² times the number of equivalent reflections, 2, times the Lorentz and polarisation factor (1 + cos²2θ)/(sin²θ·cos θ) = 154.7. Neutrons have the same form without the factor 1 + cos²2θ.

#### Lines

From 2θ = 3.1° to 70°, 116 distinct reflections reach 1% of the strongest for X-rays or for neutrons. Reflections that overlap are listed apart.

| h k l | d (Å) | 2θ (°) | Equivalents | X-ray F (electrons) | X-ray strength (strongest = 100) | Neutron F (fm) | Neutron strength (strongest = 100) |
| --- | --- | --- | --- | --- | --- | --- | --- |
| 0 0 1 | 13.6773 | 6.46 | 2 | 20.3 | 0.1 | 10.2 | 3.3 |
| 0 1 0 | 9.3488 | 9.45 | 2 | 82.3 | 0.9 | 16.4 | 3.9 |
| 1 0 −1 | 8.4308 | 10.48 | 2 | 64.2 | 0.4 | 10.3 | 1.3 |
| 0 0 2 | 6.8386 | 12.93 | 2 | 1217.4 | 100.0 | 113.1 | 100.0 |
| 1 1 1 | 5.3246 | 16.64 | 2 | 112.3 | 0.5 | 15.3 | 1.1 |
| 1 2 −3 | 3.6744 | 24.20 | 2 | 717.0 | 9.6 | 110.6 | 28.0 |
| 2 −1 2 | 3.6675 | 24.25 | 2 | 718.4 | 9.6 | 110.5 | 27.9 |
| −2 1 2 | 3.6661 | 24.26 | 2 | 710.9 | 9.4 | 109.8 | 27.5 |
| 1 2 1 | 3.6515 | 24.36 | 2 | 709.9 | 9.2 | 109.8 | 27.3 |
| 0 0 4 | 3.4193 | 26.04 | 2 | 787.4 | 9.9 | 51.1 | 5.2 |
| 1 −3 1 | 3.0832 | 28.94 | 2 | 730.6 | 6.8 | 115.4 | 21.7 |
| 3 1 −1 | 3.0558 | 29.20 | 2 | 728.0 | 6.6 | 114.7 | 21.1 |
| 1 −3 2 | 3.0111 | 29.64 | 2 | 1313.1 | 20.9 | 142.7 | 31.7 |
| 1 −3 0 | 3.0044 | 29.71 | 2 | 1313.7 | 20.8 | 143.4 | 31.9 |
| 3 1 −2 | 2.9852 | 29.91 | 2 | 1300.7 | 20.1 | 142.5 | 31.1 |
| 3 1 0 | 2.9794 | 29.97 | 2 | 1313.5 | 20.4 | 143.5 | 31.4 |
| 1 −3 3 | 2.8163 | 31.75 | 2 | 211.5 | 0.5 | 33.4 | 1.5 |
| −1 3 1 | 2.8053 | 31.88 | 2 | 238.8 | 0.6 | 38.8 | 2.0 |
| 3 1 −3 | 2.7947 | 32.00 | 2 | 234.1 | 0.6 | 31.9 | 1.4 |
| 3 1 1 | 2.7852 | 32.11 | 2 | 258.4 | 0.7 | 34.8 | 1.6 |
| 1 2 −5 | 2.6944 | 33.22 | 2 | 439.2 | 1.8 | 65.1 | 5.3 |
| 2 −1 4 | 2.6874 | 33.31 | 2 | 443.8 | 1.9 | 67.1 | 5.6 |
| −2 1 4 | 2.6863 | 33.33 | 2 | 449.3 | 1.9 | 66.8 | 5.6 |
| 1 2 3 | 2.6763 | 33.46 | 2 | 451.8 | 1.9 | 68.8 | 5.9 |
| 1 −3 4 | 2.5602 | 35.02 | 2 | 1231.9 | 12.8 | 138.7 | 22.0 |
| −1 3 2 | 2.5478 | 35.20 | 2 | 1229.4 | 12.6 | 138.9 | 21.8 |
| 3 1 −4 | 2.5438 | 35.25 | 2 | 1232.7 | 12.6 | 138.9 | 21.7 |
| 3 1 2 | 2.5330 | 35.41 | 2 | 1233.6 | 12.5 | 138.8 | 21.5 |
| 1 −3 5 | 2.2958 | 39.21 | 2 | 485.2 | 1.5 | 86.7 | 7.0 |
| −1 3 3 | 2.2839 | 39.42 | 2 | 471.6 | 1.4 | 84.2 | 6.5 |
| 3 1 −5 | 2.2837 | 39.43 | 2 | 454.1 | 1.3 | 84.3 | 6.5 |
| 0 0 6 | 2.2795 | 39.50 | 2 | 1699.9 | 18.7 | 221.6 | 45.0 |
| 3 1 3 | 2.2733 | 39.61 | 2 | 463.2 | 1.4 | 85.1 | 6.6 |
| 4 −2 0 | 2.1720 | 41.54 | 2 | 546.8 | 1.7 | 30.1 | 0.8 |
| 2 4 −2 | 2.1688 | 41.61 | 2 | 547.5 | 1.7 | 29.7 | 0.7 |
| 2 4 −4 | 2.0715 | 43.66 | 2 | 1299.6 | 8.7 | 161.8 | 20.1 |
| 4 −2 2 | 2.0704 | 43.68 | 2 | 1305.7 | 8.8 | 164.8 | 20.8 |
| −4 2 2 | 2.0699 | 43.70 | 2 | 1324.7 | 9.1 | 165.9 | 21.1 |
| 2 4 0 | 2.0632 | 43.84 | 2 | 1321.3 | 9.0 | 168.2 | 21.5 |
| 1 −3 6 | 2.0515 | 44.11 | 2 | 1100.2 | 6.1 | 132.1 | 13.1 |
| 3 1 −6 | 2.0428 | 44.31 | 2 | 1097.2 | 6.0 | 131.0 | 12.8 |
| −1 3 4 | 2.0409 | 44.35 | 2 | 1094.7 | 6.0 | 131.1 | 12.8 |
| 3 1 4 | 2.0335 | 44.52 | 2 | 1082.9 | 5.8 | 130.1 | 12.6 |
| 1 2 −7 | 2.0236 | 44.75 | 2 | 290.0 | 0.4 | 60.8 | 2.7 |
| 2 −1 6 | 2.0189 | 44.86 | 2 | 296.5 | 0.4 | 61.0 | 2.7 |
| −2 1 6 | 2.0182 | 44.88 | 2 | 276.7 | 0.4 | 58.9 | 2.5 |
| 1 2 5 | 2.0121 | 45.02 | 2 | 282.7 | 0.4 | 59.3 | 2.6 |
| 3 −4 3 | 1.8762 | 48.48 | 2 | 517.2 | 1.1 | 96.2 | 5.9 |
| 0 5 −4 | 1.8761 | 48.48 | 2 | 513.2 | 1.1 | 96.1 | 5.9 |
| −3 4 1 | 1.8728 | 48.58 | 2 | 500.0 | 1.0 | 93.9 | 5.6 |
| 0 5 0 | 1.8698 | 48.66 | 2 | 499.0 | 1.0 | 94.1 | 5.6 |
| 4 3 −4 | 1.8635 | 48.83 | 2 | 502.0 | 1.0 | 94.0 | 5.6 |
| 5 0 −3 | 1.8634 | 48.83 | 2 | 499.7 | 1.0 | 93.4 | 5.5 |
| 5 0 1 | 1.8608 | 48.91 | 2 | 507.2 | 1.0 | 94.1 | 5.6 |
| 4 3 0 | 1.8577 | 49.00 | 2 | 500.1 | 1.0 | 93.5 | 5.5 |
| 1 −3 7 | 1.8376 | 49.57 | 2 | 488.9 | 0.9 | 81.2 | 4.1 |
| 2 4 −6 | 1.8372 | 49.58 | 2 | 1433.0 | 8.0 | 207.6 | 26.6 |
| 4 −2 4 | 1.8338 | 49.68 | 2 | 1440.7 | 8.0 | 207.9 | 26.6 |
| −4 2 4 | 1.8331 | 49.70 | 2 | 1417.2 | 7.8 | 205.1 | 25.8 |
| 3 1 −7 | 1.8312 | 49.75 | 2 | 485.8 | 0.9 | 83.4 | 4.3 |
| −1 3 5 | 1.8284 | 49.83 | 2 | 501.2 | 1.0 | 83.3 | 4.2 |
| 2 4 2 | 1.8258 | 49.91 | 2 | 1414.8 | 7.7 | 205.0 | 25.7 |
| 3 1 5 | 1.8232 | 49.99 | 2 | 500.4 | 1.0 | 88.2 | 4.7 |
| 0 0 8 | 1.7097 | 53.56 | 2 | 1025.3 | 3.4 | 149.1 | 12.1 |
| 0 5 −6 | 1.6969 | 54.00 | 2 | 307.8 | 0.3 | 53.6 | 1.5 |
| 3 −4 5 | 1.6959 | 54.03 | 2 | 310.6 | 0.3 | 55.0 | 1.6 |
| −3 4 3 | 1.6908 | 54.21 | 2 | 330.6 | 0.3 | 58.0 | 1.8 |
| 0 5 2 | 1.6875 | 54.32 | 2 | 329.9 | 0.3 | 59.5 | 1.9 |
| 4 3 −6 | 1.6874 | 54.32 | 2 | 314.3 | 0.3 | 53.7 | 1.5 |
| 5 0 −5 | 1.6862 | 54.37 | 2 | 322.8 | 0.3 | 55.1 | 1.6 |
| 5 0 3 | 1.6823 | 54.50 | 2 | 321.1 | 0.3 | 58.0 | 1.8 |
| 4 3 2 | 1.6788 | 54.63 | 2 | 325.2 | 0.3 | 59.3 | 1.9 |
| 1 −3 8 | 1.6543 | 55.50 | 2 | 932.3 | 2.6 | 120.2 | 7.4 |
| 3 1 −8 | 1.6496 | 55.67 | 2 | 928.7 | 2.6 | 120.5 | 7.4 |
| −1 3 6 | 1.6465 | 55.79 | 2 | 928.4 | 2.6 | 119.5 | 7.3 |
| 3 1 6 | 1.6428 | 55.93 | 2 | 937.8 | 2.6 | 121.6 | 7.5 |
| 1 2 −9 | 1.5943 | 57.78 | 2 | 466.0 | 0.6 | 87.6 | 3.7 |
| 2 −1 8 | 1.5911 | 57.91 | 2 | 466.4 | 0.6 | 88.8 | 3.8 |
| −2 1 8 | 1.5907 | 57.93 | 2 | 465.6 | 0.6 | 88.0 | 3.7 |
| 1 2 7 | 1.5868 | 58.08 | 2 | 464.4 | 0.6 | 89.2 | 3.8 |
| 2 4 −8 | 1.5767 | 58.49 | 2 | 501.5 | 0.7 | 47.1 | 1.0 |
| 2 −6 2 | 1.5416 | 59.96 | 2 | 1350.4 | 4.6 | 209.6 | 20.0 |
| 6 2 −2 | 1.5279 | 60.55 | 2 | 1340.5 | 4.4 | 207.3 | 19.3 |
| 2 −6 4 | 1.5056 | 61.55 | 2 | 745.2 | 1.3 | 93.3 | 3.8 |
| 2 −6 0 | 1.5022 | 61.70 | 2 | 708.5 | 1.2 | 86.3 | 3.3 |
| 6 2 −4 | 1.4926 | 62.14 | 2 | 726.7 | 1.2 | 92.3 | 3.7 |
| 6 2 0 | 1.4897 | 62.27 | 2 | 719.4 | 1.2 | 87.4 | 3.3 |
| 0 5 −8 | 1.4854 | 62.48 | 2 | 217.2 | 0.1 | 51.9 | 1.2 |
| 3 −4 7 | 1.4840 | 62.54 | 2 | 222.9 | 0.1 | 52.1 | 1.2 |
| 4 3 −8 | 1.4789 | 62.78 | 2 | 214.5 | 0.1 | 50.8 | 1.1 |
| 5 0 −7 | 1.4773 | 62.86 | 2 | 206.4 | 0.1 | 49.3 | 1.0 |
| 5 0 5 | 1.4733 | 63.04 | 2 | 218.3 | 0.1 | 50.2 | 1.1 |
| 4 3 4 | 1.4702 | 63.19 | 2 | 207.7 | 0.1 | 48.9 | 1.0 |
| 6 −3 2 | 1.4167 | 65.87 | 2 | 400.1 | 0.3 | 82.1 | 2.7 |
| 3 6 −5 | 1.4166 | 65.88 | 2 | 389.2 | 0.3 | 81.6 | 2.6 |
| −6 3 2 | 1.4165 | 65.89 | 2 | 383.3 | 0.3 | 79.8 | 2.5 |
| 3 6 −1 | 1.4126 | 66.09 | 2 | 383.8 | 0.3 | 80.4 | 2.6 |
| 5 −5 1 | 1.3772 | 68.02 | 2 | 371.5 | 0.3 | 79.6 | 2.4 |
| 1 7 −3 | 1.3756 | 68.11 | 2 | 368.6 | 0.3 | 79.8 | 2.4 |
| 5 −5 2 | 1.3706 | 68.39 | 2 | 808.1 | 1.2 | 112.9 | 4.8 |
| 5 −5 0 | 1.3699 | 68.43 | 2 | 795.9 | 1.2 | 111.1 | 4.7 |
| −7 1 1 | 1.3698 | 68.43 | 2 | 370.6 | 0.3 | 78.5 | 2.3 |
| 1 7 −4 | 1.3696 | 68.45 | 2 | 792.3 | 1.2 | 110.4 | 4.6 |
| 5 5 −3 | 1.3682 | 68.53 | 2 | 367.5 | 0.3 | 78.6 | 2.3 |
| 1 7 −2 | 1.3677 | 68.55 | 2 | 800.3 | 1.2 | 110.9 | 4.6 |
| 1 −3 10 | 1.3659 | 68.66 | 2 | 773.3 | 1.1 | 107.2 | 4.3 |
| −7 1 2 | 1.3633 | 68.81 | 2 | 814.1 | 1.2 | 111.8 | 4.7 |
| 3 1 −10 | 1.3632 | 68.81 | 2 | 774.1 | 1.1 | 108.1 | 4.4 |
| 7 −1 0 | 1.3628 | 68.84 | 2 | 799.1 | 1.2 | 110.4 | 4.6 |
| 5 5 −4 | 1.3623 | 68.87 | 2 | 814.8 | 1.2 | 112.2 | 4.7 |
| 5 5 −2 | 1.3606 | 68.97 | 2 | 794.7 | 1.2 | 110.8 | 4.6 |
| −1 3 8 | 1.3603 | 68.98 | 2 | 767.3 | 1.1 | 106.8 | 4.3 |
| 3 1 8 | 1.3582 | 69.10 | 2 | 776.5 | 1.1 | 107.8 | 4.3 |
| 2 4 −10 | 1.3472 | 69.75 | 2 | 704.8 | 0.9 | 82.2 | 2.5 |
| 4 −2 8 | 1.3437 | 69.96 | 2 | 703.4 | 0.9 | 83.0 | 2.5 |
| −4 2 8 | 1.3431 | 69.99 | 2 | 719.0 | 0.9 | 85.1 | 2.6 |

### Ordering F1-1

DFT's static cell, in P1, has a = 9.422, b = 9.624 and c = 14.351 Å, with α = 105.5°, β = 97.2° and γ = 90.7°. The thermal strain comes from the learned potential's phonons in twelve strained cells. To first order it is the elastic compliance times Σ E·γ/V, where E is a mode's energy with its zero-point part, γ its Grüneisen tensor and V the volume. At 300 K that gives 2.13%, 1.96% and −0.36% along a, b and c. The cell then has a = 9.623, b = 9.813 and c = 14.298 Å, with α = 105.9°, β = 97.4° and γ = 90.7°, which is 3.5% larger in volume. The fractional coordinates are left as DFT's.

#### Thermal motion

An atom of mass m has U = Σ E·e·e*/(m·ω²), averaged over the mesh's wave vectors and summed over the branches, where E is a mode's energy with its zero-point part and e the atom's part of its eigenvector. These come from the learned potential's harmonic phonons, on a mesh of 8×8×6. A finite mesh misses a little of the longest waves' motion. At 300 K the distinct sites have the following, in Å², with B = 8π²U for the mean.

| Element and Wyckoff letter | x | y | z | Least U | Middle | Greatest | Mean U | B |
| --- | --- | --- | --- | --- | --- | --- | --- | --- |
| Cl a | 0.3741 | 0.2545 | 0.8871 | 0.0280 | 0.0370 | 0.0429 | 0.0360 | 2.84 |
| Cl a | 0.8224 | 0.6307 | 0.6085 | 0.0269 | 0.0361 | 0.0438 | 0.0356 | 2.81 |
| Cl a | 0.6235 | 0.2547 | 0.6046 | 0.0281 | 0.0358 | 0.0465 | 0.0368 | 2.91 |
| Cl a | 0.6789 | 0.8589 | 0.3919 | 0.0281 | 0.0333 | 0.0413 | 0.0342 | 2.70 |
| I a | 0.9962 | 0.0283 | 0.5893 | 0.0214 | 0.0280 | 0.0366 | 0.0287 | 2.26 |
| I a | 0.9223 | 0.8430 | 0.1008 | 0.0275 | 0.0288 | 0.0318 | 0.0293 | 2.32 |
| I a | 0.2954 | 0.0662 | 0.4117 | 0.0232 | 0.0299 | 0.0319 | 0.0283 | 2.24 |
| I a | 0.7161 | 0.4338 | 0.0902 | 0.0227 | 0.0286 | 0.0310 | 0.0274 | 2.16 |
| I a | 0.0679 | 0.6645 | 0.4110 | 0.0240 | 0.0302 | 0.0329 | 0.0291 | 2.29 |
| I a | 0.1859 | 0.8759 | 0.9050 | 0.0207 | 0.0299 | 0.0338 | 0.0281 | 2.22 |
| I a | 0.5204 | 0.0419 | 0.0913 | 0.0219 | 0.0266 | 0.0325 | 0.0270 | 2.13 |
| I a | 0.8769 | 0.2597 | 0.4105 | 0.0218 | 0.0305 | 0.0325 | 0.0283 | 2.23 |
| I a | 0.9931 | 0.4625 | 0.9013 | 0.0233 | 0.0306 | 0.0358 | 0.0299 | 2.36 |
| I a | 0.4350 | 0.8494 | 0.5969 | 0.0234 | 0.0325 | 0.0366 | 0.0308 | 2.43 |
| I a | 0.3210 | 0.6409 | 0.1017 | 0.0261 | 0.0281 | 0.0324 | 0.0289 | 2.28 |
| I a | 0.7719 | 0.0570 | 0.8878 | 0.0291 | 0.0299 | 0.0356 | 0.0315 | 2.49 |
| I a | 0.2203 | 0.4400 | 0.5996 | 0.0242 | 0.0297 | 0.0337 | 0.0292 | 2.31 |
| I a | 0.1237 | 0.2439 | 0.0992 | 0.0262 | 0.0290 | 0.0311 | 0.0288 | 2.27 |
| I a | 0.4901 | 0.4747 | 0.4125 | 0.0228 | 0.0293 | 0.0336 | 0.0286 | 2.26 |
| I a | 0.5757 | 0.6516 | 0.9016 | 0.0234 | 0.0309 | 0.0379 | 0.0307 | 2.43 |
| Au a | 0.3976 | 0.0574 | 0.7474 | 0.0226 | 0.0318 | 0.0376 | 0.0307 | 2.42 |
| Au a | 0.0982 | 0.9501 | 0.7447 | 0.0229 | 0.0258 | 0.0334 | 0.0274 | 2.16 |
| Au a | 0.1068 | 0.9563 | 0.2571 | 0.0267 | 0.0270 | 0.0355 | 0.0297 | 2.35 |
| Au a | 0.1967 | 0.6535 | 0.2574 | 0.0264 | 0.0268 | 0.0358 | 0.0297 | 2.34 |
| Au a | 0.1987 | 0.6606 | 0.7491 | 0.0226 | 0.0244 | 0.0396 | 0.0288 | 2.28 |
| Au a | 0.9025 | 0.5466 | 0.7476 | 0.0221 | 0.0303 | 0.0352 | 0.0292 | 2.31 |
| Au a | 0.8952 | 0.5494 | 0.2495 | 0.0257 | 0.0270 | 0.0318 | 0.0282 | 2.23 |
| Au a | 0.0022 | 0.2539 | 0.2560 | 0.0260 | 0.0275 | 0.0323 | 0.0286 | 2.26 |
| Au a | 0.9981 | 0.2472 | 0.7442 | 0.0219 | 0.0242 | 0.0371 | 0.0277 | 2.19 |
| Au a | 0.6936 | 0.1615 | 0.7419 | 0.0224 | 0.0323 | 0.0385 | 0.0311 | 2.45 |
| Au a | 0.7004 | 0.1512 | 0.2506 | 0.0212 | 0.0270 | 0.0329 | 0.0270 | 2.14 |
| Au a | 0.7996 | 0.8525 | 0.2542 | 0.0260 | 0.0295 | 0.0327 | 0.0294 | 2.32 |
| Au a | 0.8032 | 0.8348 | 0.7441 | 0.0223 | 0.0306 | 0.0376 | 0.0302 | 2.38 |
| Au a | 0.5026 | 0.7456 | 0.7468 | 0.0226 | 0.0238 | 0.0442 | 0.0302 | 2.38 |
| Au a | 0.5039 | 0.7545 | 0.2548 | 0.0260 | 0.0278 | 0.0333 | 0.0290 | 2.29 |
| Au a | 0.6021 | 0.4532 | 0.2513 | 0.0221 | 0.0272 | 0.0323 | 0.0272 | 2.15 |
| Au a | 0.5993 | 0.4482 | 0.7450 | 0.0223 | 0.0317 | 0.0371 | 0.0304 | 2.40 |
| Au a | 0.3010 | 0.3439 | 0.7489 | 0.0220 | 0.0304 | 0.0387 | 0.0304 | 2.40 |
| Au a | 0.3043 | 0.3564 | 0.2578 | 0.0258 | 0.0266 | 0.0324 | 0.0283 | 2.23 |
| Au a | 0.4061 | 0.0539 | 0.2512 | 0.0238 | 0.0274 | 0.0316 | 0.0276 | 2.18 |

| T (K) | Mean U of Cl | Mean U of I | Mean U of Au |
| --- | --- | --- | --- |
| 0 | 0.0041 | 0.0023 | 0.0020 |
| 100 | 0.0128 | 0.0100 | 0.0099 |
| 200 | 0.0241 | 0.0194 | 0.0194 |
| 300 | 0.0357 | 0.0290 | 0.0290 |
| 400 | 0.0473 | 0.0387 | 0.0387 |
| 600 | 0.0707 | 0.0579 | 0.0580 |
| 900 | 0.1060 | 0.0868 | 0.0869 |

#### The strongest X-ray line, worked through

For 0 0 2, d = 6.8099 Å, so 2θ = 12.99° and sin θ/λ = 0.0734 per Å. Each element's sum is over its atoms in the calculated cell of 40, and holds their phases and thermal factors.

| Element | f (electrons) | Sum, real part | Imaginary part |
| --- | --- | --- | --- |
| Cl | 15.99 | 0.813 | −0.019 |
| I | 50.76 | 5.724 | 0.068 |
| Au | 76.82 | −19.704 | 0.006 |

Adding f times each sum gives |F| = 1210.2 electrons. The line's strength is |F|² times the number of equivalent reflections, 2, times the Lorentz and polarisation factor (1 + cos²2θ)/(sin²θ·cos θ) = 153.3. Neutrons have the same form without the factor 1 + cos²2θ.

#### Lines

From 2θ = 3.1° to 70°, 115 distinct reflections reach 1% of the strongest for X-rays or for neutrons. Reflections that overlap are listed apart.

| h k l | d (Å) | 2θ (°) | Equivalents | X-ray F (electrons) | X-ray strength (strongest = 100) | Neutron F (fm) | Neutron strength (strongest = 100) |
| --- | --- | --- | --- | --- | --- | --- | --- |
| 0 0 1 | 13.6198 | 6.48 | 2 | 27.8 | 0.2 | 13.5 | 5.8 |
| 1 0 0 | 9.5307 | 9.27 | 2 | 57.9 | 0.5 | 11.9 | 2.2 |
| 1 0 −1 | 8.3694 | 10.56 | 2 | 58.0 | 0.3 | 11.0 | 1.4 |
| 1 0 1 | 7.3474 | 12.04 | 2 | 83.7 | 0.6 | 13.6 | 1.7 |
| 0 1 1 | 6.9047 | 12.81 | 2 | 63.3 | 0.3 | 12.2 | 1.2 |
| 0 0 2 | 6.8099 | 12.99 | 2 | 1210.2 | 100.0 | 112.3 | 100.0 |
| 1 −1 1 | 6.4103 | 13.80 | 2 | 61.0 | 0.2 | 13.2 | 1.2 |
| 1 2 −3 | 3.6653 | 24.26 | 2 | 711.2 | 9.5 | 109.8 | 28.1 |
| 1 2 1 | 3.6653 | 24.26 | 2 | 707.3 | 9.4 | 109.5 | 28.0 |
| 2 −1 2 | 3.6646 | 24.27 | 2 | 708.8 | 9.5 | 110.0 | 28.2 |
| −2 1 2 | 3.6566 | 24.32 | 2 | 712.8 | 9.5 | 110.2 | 28.2 |
| 0 0 4 | 3.4050 | 26.15 | 2 | 791.8 | 10.1 | 51.7 | 5.4 |
| 1 −3 1 | 3.1084 | 28.70 | 2 | 741.2 | 7.3 | 115.8 | 22.7 |
| 3 1 −1 | 3.0377 | 29.38 | 2 | 713.7 | 6.4 | 113.9 | 21.0 |
| 1 −3 2 | 3.0317 | 29.44 | 2 | 1328.0 | 22.1 | 135.5 | 29.6 |
| 1 −3 0 | 3.0294 | 29.46 | 2 | 1328.1 | 22.1 | 136.1 | 29.8 |
| 3 1 0 | 2.9659 | 30.11 | 2 | 1279.1 | 19.6 | 149.3 | 34.5 |
| 3 1 −2 | 2.9638 | 30.13 | 2 | 1302.9 | 20.3 | 150.8 | 35.1 |
| 1 −3 3 | 2.8296 | 31.59 | 2 | 230.9 | 0.6 | 33.2 | 1.6 |
| −1 3 1 | 2.8259 | 31.64 | 2 | 234.0 | 0.6 | 34.6 | 1.7 |
| 3 1 1 | 2.7759 | 32.22 | 2 | 244.3 | 0.6 | 34.5 | 1.6 |
| 3 1 −3 | 2.7724 | 32.26 | 2 | 232.6 | 0.6 | 34.7 | 1.6 |
| 2 −1 4 | 2.6823 | 33.38 | 2 | 446.8 | 1.9 | 65.8 | 5.5 |
| 1 2 −5 | 2.6810 | 33.39 | 2 | 447.0 | 1.9 | 66.4 | 5.6 |
| 1 2 3 | 2.6810 | 33.39 | 2 | 445.4 | 1.9 | 66.1 | 5.6 |
| −2 1 4 | 2.6760 | 33.46 | 2 | 448.2 | 1.9 | 67.2 | 5.7 |
| 1 −3 4 | 2.5669 | 34.93 | 2 | 1155.2 | 11.6 | 141.5 | 23.5 |
| −1 3 2 | 2.5628 | 34.98 | 2 | 1155.2 | 11.5 | 141.9 | 23.6 |
| 3 1 2 | 2.5266 | 35.50 | 2 | 1305.1 | 14.2 | 136.0 | 21.0 |
| 3 1 −4 | 2.5227 | 35.56 | 2 | 1305.3 | 14.2 | 135.3 | 20.8 |
| 1 −3 5 | 2.2977 | 39.18 | 2 | 461.0 | 1.4 | 84.2 | 6.7 |
| −1 3 3 | 2.2937 | 39.25 | 2 | 463.2 | 1.4 | 84.3 | 6.7 |
| 0 0 6 | 2.2700 | 39.67 | 2 | 1691.1 | 18.7 | 220.2 | 45.1 |
| 3 1 3 | 2.2686 | 39.70 | 2 | 460.3 | 1.4 | 84.3 | 6.6 |
| 3 1 −5 | 2.2648 | 39.77 | 2 | 467.3 | 1.4 | 85.1 | 6.7 |
| 2 4 −2 | 2.1745 | 41.49 | 2 | 552.2 | 1.8 | 30.9 | 0.8 |
| 4 −2 0 | 2.1706 | 41.57 | 2 | 547.3 | 1.8 | 29.4 | 0.7 |
| 2 4 −4 | 2.0715 | 43.66 | 2 | 1308.9 | 9.1 | 164.6 | 21.3 |
| 2 4 0 | 2.0715 | 43.66 | 2 | 1313.4 | 9.1 | 164.8 | 21.3 |
| 4 −2 2 | 2.0695 | 43.70 | 2 | 1316.4 | 9.1 | 164.4 | 21.2 |
| −4 2 2 | 2.0666 | 43.77 | 2 | 1311.5 | 9.0 | 166.2 | 21.6 |
| 1 −3 6 | 2.0504 | 44.13 | 2 | 1145.2 | 6.8 | 141.9 | 15.5 |
| −1 3 4 | 2.0469 | 44.21 | 2 | 1143.5 | 6.7 | 141.2 | 15.3 |
| 3 1 4 | 2.0297 | 44.61 | 2 | 1045.8 | 5.5 | 120.4 | 11.0 |
| 3 1 −6 | 2.0263 | 44.69 | 2 | 1024.5 | 5.3 | 119.0 | 10.7 |
| 2 −1 6 | 2.0136 | 44.98 | 2 | 263.0 | 0.3 | 58.2 | 2.5 |
| 1 2 −7 | 2.0124 | 45.01 | 2 | 271.4 | 0.4 | 58.7 | 2.6 |
| 1 2 5 | 2.0123 | 45.01 | 2 | 261.9 | 0.3 | 57.7 | 2.5 |
| −2 1 6 | 2.0096 | 45.08 | 2 | 273.3 | 0.4 | 58.9 | 2.6 |
| 0 5 −4 | 1.8862 | 48.21 | 2 | 509.4 | 1.1 | 94.1 | 5.9 |
| 0 5 0 | 1.8851 | 48.24 | 2 | 502.3 | 1.1 | 93.2 | 5.7 |
| 3 −4 3 | 1.8849 | 48.24 | 2 | 508.8 | 1.1 | 94.8 | 5.9 |
| −3 4 1 | 1.8827 | 48.30 | 2 | 510.6 | 1.1 | 94.8 | 5.9 |
| 4 3 0 | 1.8543 | 49.09 | 2 | 484.2 | 1.0 | 92.4 | 5.5 |
| 4 3 −4 | 1.8533 | 49.12 | 2 | 492.6 | 1.0 | 93.2 | 5.6 |
| 5 0 1 | 1.8530 | 49.13 | 2 | 488.1 | 1.0 | 93.6 | 5.6 |
| 5 0 −3 | 1.8509 | 49.19 | 2 | 496.3 | 1.0 | 94.3 | 5.7 |
| 1 −3 7 | 1.8347 | 49.65 | 2 | 510.9 | 1.0 | 84.0 | 4.4 |
| 2 4 −6 | 1.8327 | 49.71 | 2 | 1418.3 | 7.9 | 205.0 | 26.4 |
| 2 4 2 | 1.8327 | 49.71 | 2 | 1404.3 | 7.8 | 203.5 | 26.0 |
| 4 −2 4 | 1.8323 | 49.72 | 2 | 1411.2 | 7.8 | 205.4 | 26.5 |
| −1 3 5 | 1.8317 | 49.74 | 2 | 513.1 | 1.0 | 85.1 | 4.5 |
| −4 2 4 | 1.8283 | 49.84 | 2 | 1422.9 | 7.9 | 206.3 | 26.6 |
| 3 1 5 | 1.8198 | 50.08 | 2 | 486.7 | 0.9 | 81.9 | 4.2 |
| 3 1 −7 | 1.8169 | 50.17 | 2 | 490.1 | 0.9 | 83.6 | 4.3 |
| 0 0 8 | 1.7025 | 53.80 | 2 | 1000.4 | 3.3 | 146.5 | 11.8 |
| 0 5 −6 | 1.7011 | 53.85 | 2 | 327.8 | 0.4 | 56.1 | 1.7 |
| 3 −4 5 | 1.7004 | 53.87 | 2 | 330.4 | 0.4 | 56.1 | 1.7 |
| 0 5 2 | 1.6994 | 53.91 | 2 | 329.9 | 0.4 | 57.1 | 1.8 |
| −3 4 3 | 1.6972 | 53.98 | 2 | 331.9 | 0.4 | 58.2 | 1.9 |
| 4 3 2 | 1.6775 | 54.67 | 2 | 308.7 | 0.3 | 53.9 | 1.6 |
| 5 0 3 | 1.6769 | 54.69 | 2 | 310.9 | 0.3 | 54.0 | 1.6 |
| 4 3 −6 | 1.6760 | 54.72 | 2 | 310.2 | 0.3 | 55.4 | 1.6 |
| 5 0 −5 | 1.6739 | 54.80 | 2 | 312.9 | 0.3 | 56.5 | 1.7 |
| 1 −3 8 | 1.6505 | 55.64 | 2 | 935.1 | 2.7 | 108.7 | 6.2 |
| −1 3 6 | 1.6480 | 55.73 | 2 | 932.9 | 2.6 | 108.2 | 6.1 |
| 3 1 6 | 1.6397 | 56.04 | 2 | 903.4 | 2.4 | 129.1 | 8.6 |
| 3 1 −8 | 1.6372 | 56.13 | 2 | 925.7 | 2.6 | 132.5 | 9.1 |
| 2 −1 8 | 1.5863 | 58.10 | 2 | 455.0 | 0.6 | 85.5 | 3.6 |
| 1 2 −9 | 1.5853 | 58.14 | 2 | 458.6 | 0.6 | 86.3 | 3.6 |
| 1 2 7 | 1.5853 | 58.14 | 2 | 453.1 | 0.6 | 85.5 | 3.6 |
| −2 1 8 | 1.5837 | 58.21 | 2 | 458.0 | 0.6 | 86.9 | 3.7 |
| 2 −6 2 | 1.5542 | 59.42 | 2 | 1336.9 | 4.7 | 205.7 | 20.0 |
| 6 2 −2 | 1.5188 | 60.95 | 2 | 1344.2 | 4.5 | 210.0 | 20.0 |
| 2 −6 4 | 1.5158 | 61.08 | 2 | 695.1 | 1.2 | 86.3 | 3.4 |
| 2 −6 0 | 1.5147 | 61.13 | 2 | 694.1 | 1.2 | 84.6 | 3.2 |
| 0 5 −8 | 1.4854 | 62.48 | 2 | 201.4 | 0.1 | 48.9 | 1.0 |
| 3 −4 7 | 1.4852 | 62.48 | 2 | 197.5 | 0.1 | 49.1 | 1.1 |
| 0 5 4 | 1.4838 | 62.55 | 2 | 196.8 | 0.1 | 48.2 | 1.0 |
| 6 2 0 | 1.4829 | 62.59 | 2 | 747.0 | 1.3 | 94.2 | 3.9 |
| −3 4 5 | 1.4820 | 62.63 | 2 | 205.8 | 0.1 | 49.5 | 1.1 |
| 6 2 −4 | 1.4819 | 62.64 | 2 | 753.0 | 1.3 | 92.8 | 3.8 |
| 5 0 5 | 1.4695 | 63.23 | 2 | 184.0 | 0.1 | 48.5 | 1.0 |
| 4 3 −8 | 1.4681 | 63.30 | 2 | 196.7 | 0.1 | 48.7 | 1.0 |
| 5 0 −7 | 1.4664 | 63.38 | 2 | 200.1 | 0.1 | 49.5 | 1.1 |
| 3 6 −5 | 1.4179 | 65.81 | 2 | 383.9 | 0.3 | 79.5 | 2.6 |
| 3 6 −1 | 1.4179 | 65.81 | 2 | 370.6 | 0.3 | 77.8 | 2.5 |
| 6 −3 2 | 1.4161 | 65.90 | 2 | 382.9 | 0.3 | 81.3 | 2.7 |
| −6 3 2 | 1.4148 | 65.98 | 2 | 390.6 | 0.3 | 81.9 | 2.7 |
| 1 7 −3 | 1.3846 | 67.60 | 2 | 352.8 | 0.2 | 75.5 | 2.2 |
| 5 −5 1 | 1.3826 | 67.72 | 2 | 362.4 | 0.3 | 78.2 | 2.4 |
| 1 7 −4 | 1.3777 | 67.99 | 2 | 769.5 | 1.2 | 111.7 | 4.9 |
| 1 7 −2 | 1.3774 | 68.00 | 2 | 753.5 | 1.1 | 109.5 | 4.7 |
| 5 −5 2 | 1.3759 | 68.09 | 2 | 761.5 | 1.1 | 112.2 | 4.9 |
| 5 −5 0 | 1.3752 | 68.13 | 2 | 774.5 | 1.2 | 112.7 | 4.9 |
| 5 5 −3 | 1.3656 | 68.68 | 2 | 365.9 | 0.3 | 78.7 | 2.4 |
| −7 1 1 | 1.3637 | 68.79 | 2 | 371.8 | 0.3 | 81.0 | 2.5 |
| 1 −3 10 | 1.3616 | 68.91 | 2 | 683.4 | 0.9 | 94.5 | 3.4 |
| −1 3 8 | 1.3597 | 69.02 | 2 | 682.3 | 0.9 | 95.0 | 3.4 |
| 5 5 −2 | 1.3589 | 69.06 | 2 | 851.5 | 1.4 | 112.7 | 4.8 |
| 5 5 −4 | 1.3587 | 69.07 | 2 | 827.4 | 1.3 | 110.3 | 4.6 |
| 7 −1 0 | 1.3572 | 69.16 | 2 | 848.1 | 1.4 | 111.0 | 4.7 |
| −7 1 2 | 1.3566 | 69.20 | 2 | 826.3 | 1.3 | 109.7 | 4.6 |
| 3 1 8 | 1.3554 | 69.26 | 2 | 841.7 | 1.3 | 117.8 | 5.3 |
| 3 1 −10 | 1.3536 | 69.37 | 2 | 848.2 | 1.4 | 117.6 | 5.2 |

### Limits

As a test, six supercells were drawn from the harmonic phonons' own distribution of displacements, with zero-point motion. This is the rms force that the harmonic constants miss in them, as a share of the whole, at the first of 100, 300 and 600 K where it passes 40%. The test's supercell is smaller than the phonons', and has harmonic constants of its own. A large share need not shift an element's mean frequency much.

| T (K) | All atoms of ordering F1-219 | Au | Cl | I |
| --- | --- | --- | --- | --- |
| 300 | 36% | 40% | 28% | 30% |
| 600 | 67% | 75% | 43% | 42% |

| T (K) | All atoms of ordering F1-58 | Au | I | Cl |
| --- | --- | --- | --- | --- |
| 300 | 36% | 41% | 29% | 33% |
| 600 | 63% | 71% | 46% | 41% |

| T (K) | All atoms of ordering F1-128 | Au | I | Cl |
| --- | --- | --- | --- | --- |
| 300 | 41% | 47% | 32% | 30% |

| T (K) | All atoms of ordering F1-1 | Cl | I | Au |
| --- | --- | --- | --- | --- |
| 600 | 54% | 44% | 45% | 60% |

Texture, absorption, anomalous scattering and diffuse scattering are left out. Each ordering is periodic, so lines that come only from its order would be weaker, broader or absent in a disordered sample. In ordering F1-219 67% of the rms force at 600 K isn't harmonic, so its values at that temperature and above are rough. For Au in ordering F1-219 40% of the rms force isn't harmonic at 300 K, so that element's motion is rough from there. In ordering F1-58 63% of the rms force at 600 K isn't harmonic, so its values at that temperature and above are rough. For Au in ordering F1-58 41% of the rms force isn't harmonic at 300 K, so that element's motion is rough from there. In ordering F1-128 41% of the rms force at 300 K isn't harmonic, so its values at that temperature and above are rough. In ordering F1-1 54% of the rms force at 600 K isn't harmonic, so its values at that temperature and above are rough. No separate long-range electric term is added to the phonons, so the splitting of longitudinal from transverse optical modes is missing at Γ and rough near it.

## Local structure and the atoms' vibrations of polymorph F1

The phonons here are calculated in the learned interatomic potential that was used for the structure search.

Total scattering and X-ray absorption fine structure see distances between atoms, blurred by vibration. Neighbours tend to move together, so the blur is less than their separate motions would give. For two atoms joined by the unit vector d, the mean square relative displacement is σ² = d·U₁·d + d·U₂·d − 2⟨(d·u₁)(d·u₂)⟩, where U is an atom's own mean square displacement and the last term is summed over all the phonons with their phases.

Polymorph F1 is an ensemble of orderings. This covers ordering F1-219 (P1, 40 atoms), ordering F1-58 (P1, 40 atoms), ordering F1-128 (P1, 40 atoms) and ordering F1-1 (P1, 40 atoms), which stand for 35%, 33%, 19% and 13% of its weight at 300 K, each for itself and for any uncalculated orderings that are assigned to it.

### Ordering F1-219

The phonons are the learned potential's, from a supercell of 1480 atoms and a mesh of 8×8×6 wave vectors. Distances are those of its static structure, with no thermal expansion.

#### Near contacts

Each row is a set of contacts that symmetry makes equal, in the first shell of its two elements. Two elements are listed if their shortest distance is within 1.25 times the larger of their nearest-neighbour distances. A shell ends at the widest gap in their distances that begins within 1.35 times the shortest. σ² is in Å². The last column is the share of the two atoms' separate motion at 300 K that their moving together removes.

| Pair | Length (Å) | In the primitive cell | σ² at 20 K | σ² at 100 K | σ² at 200 K | σ² at 300 K | σ² at 450 K | σ² at 600 K | Correlation |
| --- | --- | --- | --- | --- | --- | --- | --- | --- | --- |
| Au–Cl | 2.362 | 1 | 0.0021 | 0.0023 | 0.0030 | 0.0039 | 0.0056 | 0.0072 | 94% |
| Au–Cl | 2.364 | 1 | 0.0021 | 0.0023 | 0.0030 | 0.0040 | 0.0056 | 0.0073 | 94% |
| Au–Cl | 2.366 | 1 | 0.0021 | 0.0023 | 0.0030 | 0.0040 | 0.0056 | 0.0074 | 94% |
| Au–Cl | 2.366 | 1 | 0.0021 | 0.0023 | 0.0030 | 0.0040 | 0.0057 | 0.0074 | 94% |
| Au–Cl | 2.369 | 1 | 0.0021 | 0.0023 | 0.0031 | 0.0041 | 0.0057 | 0.0075 | 95% |
| Au–Cl | 2.370 | 1 | 0.0021 | 0.0023 | 0.0031 | 0.0041 | 0.0058 | 0.0076 | 94% |
| Au–Cl | 2.371 | 1 | 0.0021 | 0.0023 | 0.0031 | 0.0041 | 0.0058 | 0.0076 | 93% |
| Au–Cl | 2.373 | 1 | 0.0022 | 0.0024 | 0.0031 | 0.0042 | 0.0059 | 0.0078 | 93% |
| Au–I | 2.573 | 1 | 0.0012 | 0.0015 | 0.0024 | 0.0033 | 0.0049 | 0.0064 | 95% |
| Au–I | 2.573 | 1 | 0.0012 | 0.0015 | 0.0024 | 0.0033 | 0.0049 | 0.0064 | 95% |
| Au–I | 2.574 | 1 | 0.0012 | 0.0015 | 0.0024 | 0.0033 | 0.0049 | 0.0064 | 95% |
| Au–I | 2.576 | 1 | 0.0013 | 0.0015 | 0.0024 | 0.0034 | 0.0049 | 0.0065 | 95% |
| Au–I | 2.578 | 1 | 0.0013 | 0.0015 | 0.0024 | 0.0034 | 0.0050 | 0.0065 | 95% |
| Au–I | 2.578 | 1 | 0.0013 | 0.0016 | 0.0024 | 0.0034 | 0.0050 | 0.0066 | 95% |
| Au–I | 2.579 | 1 | 0.0013 | 0.0016 | 0.0024 | 0.0034 | 0.0050 | 0.0066 | 95% |
| Au–I | 2.581 | 1 | 0.0013 | 0.0016 | 0.0024 | 0.0034 | 0.0050 | 0.0066 | 94% |
| Au–I | 2.590 | 1 | 0.0013 | 0.0016 | 0.0024 | 0.0034 | 0.0050 | 0.0066 | 93% |
| Au–I | 2.591 | 1 | 0.0013 | 0.0016 | 0.0025 | 0.0035 | 0.0051 | 0.0068 | 94% |
| Au–I | 2.592 | 1 | 0.0013 | 0.0016 | 0.0025 | 0.0035 | 0.0051 | 0.0067 | 93% |
| Au–I | 2.592 | 1 | 0.0013 | 0.0016 | 0.0025 | 0.0035 | 0.0051 | 0.0067 | 93% |
| Au–I | 2.593 | 1 | 0.0013 | 0.0016 | 0.0025 | 0.0035 | 0.0051 | 0.0067 | 93% |
| Au–I | 2.594 | 1 | 0.0013 | 0.0016 | 0.0025 | 0.0035 | 0.0051 | 0.0068 | 93% |
| Au–I | 2.595 | 1 | 0.0013 | 0.0016 | 0.0025 | 0.0035 | 0.0051 | 0.0068 | 93% |
| Au–I | 2.595 | 1 | 0.0013 | 0.0016 | 0.0025 | 0.0036 | 0.0052 | 0.0069 | 93% |
| Au–I | 2.597 | 1 | 0.0013 | 0.0016 | 0.0025 | 0.0036 | 0.0052 | 0.0069 | 93% |
| Au–I | 2.598 | 1 | 0.0013 | 0.0016 | 0.0025 | 0.0036 | 0.0053 | 0.0069 | 94% |
| Au–I | 2.598 | 1 | 0.0013 | 0.0016 | 0.0025 | 0.0036 | 0.0053 | 0.0070 | 92% |
| Au–I | 2.599 | 1 | 0.0013 | 0.0016 | 0.0026 | 0.0036 | 0.0053 | 0.0070 | 93% |
| Au–I | 2.599 | 1 | 0.0013 | 0.0016 | 0.0026 | 0.0036 | 0.0053 | 0.0070 | 93% |
| Au–I | 2.599 | 1 | 0.0013 | 0.0016 | 0.0026 | 0.0036 | 0.0053 | 0.0070 | 93% |
| Au–I | 2.599 | 1 | 0.0013 | 0.0016 | 0.0025 | 0.0036 | 0.0053 | 0.0070 | 93% |
| Au–I | 2.599 | 1 | 0.0013 | 0.0016 | 0.0026 | 0.0037 | 0.0053 | 0.0071 | 93% |
| Au–I | 2.599 | 1 | 0.0013 | 0.0016 | 0.0025 | 0.0036 | 0.0052 | 0.0069 | 92% |
| Au–I | 2.600 | 1 | 0.0013 | 0.0016 | 0.0026 | 0.0037 | 0.0054 | 0.0071 | 94% |
| Au–I | 2.600 | 1 | 0.0013 | 0.0016 | 0.0026 | 0.0037 | 0.0053 | 0.0071 | 93% |
| Au–I | 2.601 | 1 | 0.0013 | 0.0016 | 0.0025 | 0.0036 | 0.0053 | 0.0070 | 93% |
| Au–I | 2.601 | 1 | 0.0013 | 0.0016 | 0.0026 | 0.0037 | 0.0054 | 0.0071 | 92% |
| Au–I | 2.602 | 1 | 0.0013 | 0.0016 | 0.0026 | 0.0037 | 0.0054 | 0.0071 | 94% |
| Au–I | 2.604 | 1 | 0.0013 | 0.0017 | 0.0027 | 0.0038 | 0.0055 | 0.0073 | 94% |
| Au–I | 2.607 | 1 | 0.0013 | 0.0017 | 0.0027 | 0.0038 | 0.0055 | 0.0073 | 92% |
| Au–Au | 2.889 | 1 | 0.0023 | 0.0049 | 0.0092 | 0.0136 | 0.0202 | 0.0269 | 80% |
| Au–Au | 2.915 | 1 | 0.0024 | 0.0054 | 0.0103 | 0.0152 | 0.0228 | 0.0303 | 76% |
| Au–Au | 2.932 | 1 | 0.0027 | 0.0069 | 0.0132 | 0.0197 | 0.0294 | 0.0392 | 68% |
| Au–Au | 2.940 | 1 | 0.0026 | 0.0061 | 0.0117 | 0.0173 | 0.0259 | 0.0344 | 74% |
| Au–Au | 2.946 | 1 | 0.0026 | 0.0064 | 0.0122 | 0.0181 | 0.0271 | 0.0361 | 72% |
| Au–Au | 2.964 | 1 | 0.0030 | 0.0081 | 0.0157 | 0.0233 | 0.0349 | 0.0465 | 60% |
| Au–Au | 2.992 | 1 | 0.0028 | 0.0068 | 0.0131 | 0.0194 | 0.0291 | 0.0387 | 59% |
| Au–Au | 2.993 | 1 | 0.0029 | 0.0072 | 0.0137 | 0.0204 | 0.0305 | 0.0407 | 58% |
| Au–Au | 2.996 | 1 | 0.0029 | 0.0072 | 0.0138 | 0.0206 | 0.0307 | 0.0409 | 58% |
| Au–Au | 2.997 | 1 | 0.0029 | 0.0073 | 0.0140 | 0.0208 | 0.0310 | 0.0413 | 58% |
| Au–Au | 2.998 | 1 | 0.0029 | 0.0070 | 0.0134 | 0.0199 | 0.0297 | 0.0395 | 58% |
| Au–Au | 2.999 | 1 | 0.0034 | 0.0099 | 0.0191 | 0.0285 | 0.0427 | 0.0568 | 52% |
| Au–Au | 2.999 | 1 | 0.0030 | 0.0074 | 0.0142 | 0.0212 | 0.0316 | 0.0421 | 57% |
| Au–Au | 3.001 | 1 | 0.0030 | 0.0074 | 0.0142 | 0.0211 | 0.0316 | 0.0420 | 57% |
| Au–Au | 3.001 | 1 | 0.0030 | 0.0075 | 0.0144 | 0.0214 | 0.0320 | 0.0426 | 57% |
| Au–Au | 3.003 | 1 | 0.0029 | 0.0072 | 0.0137 | 0.0204 | 0.0305 | 0.0406 | 57% |
| Au–Au | 3.004 | 1 | 0.0036 | 0.0107 | 0.0208 | 0.0311 | 0.0465 | 0.0619 | 49% |
| Au–Au | 3.008 | 1 | 0.0029 | 0.0072 | 0.0138 | 0.0206 | 0.0308 | 0.0410 | 57% |
| Au–Au | 3.009 | 1 | 0.0030 | 0.0073 | 0.0141 | 0.0209 | 0.0313 | 0.0416 | 57% |
| Au–Au | 3.009 | 1 | 0.0030 | 0.0077 | 0.0148 | 0.0220 | 0.0328 | 0.0437 | 56% |
| Au–Au | 3.013 | 1 | 0.0030 | 0.0075 | 0.0144 | 0.0215 | 0.0321 | 0.0428 | 57% |
| Au–Au | 3.013 | 1 | 0.0029 | 0.0073 | 0.0139 | 0.0207 | 0.0309 | 0.0412 | 58% |
| Au–Au | 3.014 | 1 | 0.0030 | 0.0075 | 0.0144 | 0.0215 | 0.0321 | 0.0428 | 55% |
| Au–Au | 3.015 | 1 | 0.0030 | 0.0074 | 0.0141 | 0.0210 | 0.0314 | 0.0419 | 57% |
| Au–Au | 3.017 | 1 | 0.0029 | 0.0072 | 0.0138 | 0.0205 | 0.0306 | 0.0408 | 56% |
| Au–Au | 3.017 | 1 | 0.0030 | 0.0076 | 0.0145 | 0.0217 | 0.0324 | 0.0431 | 55% |
| Au–Au | 3.021 | 1 | 0.0038 | 0.0120 | 0.0234 | 0.0349 | 0.0522 | 0.0695 | 45% |
| Au–Au | 3.023 | 1 | 0.0031 | 0.0078 | 0.0150 | 0.0223 | 0.0334 | 0.0444 | 55% |
| Au–Au | 3.023 | 1 | 0.0031 | 0.0079 | 0.0151 | 0.0225 | 0.0336 | 0.0448 | 54% |
| Au–Au | 3.024 | 1 | 0.0038 | 0.0116 | 0.0227 | 0.0338 | 0.0507 | 0.0675 | 46% |
| Au–Au | 3.026 | 1 | 0.0039 | 0.0123 | 0.0240 | 0.0359 | 0.0537 | 0.0715 | 45% |
| Au–Au | 3.031 | 1 | 0.0039 | 0.0124 | 0.0242 | 0.0362 | 0.0542 | 0.0722 | 46% |
| Au–Au | 3.032 | 1 | 0.0039 | 0.0124 | 0.0241 | 0.0360 | 0.0539 | 0.0718 | 43% |
| Au–Au | 3.048 | 1 | 0.0040 | 0.0128 | 0.0250 | 0.0373 | 0.0559 | 0.0744 | 39% |
| Au–Au | 3.048 | 1 | 0.0041 | 0.0131 | 0.0257 | 0.0384 | 0.0574 | 0.0765 | 38% |
| Au–Au | 3.050 | 1 | 0.0043 | 0.0143 | 0.0280 | 0.0419 | 0.0627 | 0.0836 | 39% |
| Au–Au | 3.051 | 1 | 0.0044 | 0.0147 | 0.0287 | 0.0429 | 0.0642 | 0.0856 | 39% |
| Au–Au | 3.060 | 1 | 0.0045 | 0.0152 | 0.0299 | 0.0446 | 0.0668 | 0.0890 | 33% |
| Au–Au | 3.065 | 1 | 0.0047 | 0.0160 | 0.0315 | 0.0470 | 0.0704 | 0.0939 | 31% |
| Au–Au | 3.083 | 1 | 0.0049 | 0.0172 | 0.0339 | 0.0506 | 0.0758 | 0.1010 | 26% |

Where a shell is narrow, a measurement sees its thermal σ² and the static variance of its lengths added together. By kind, and split at any gap of over 0.2 Å, these are:

| Pair | Contacts in the primitive cell | Mean length (Å) | Static variance (Å²) | Thermal σ² at 20 K (Å²) | At 300 K | Range of lengths (Å) | Range of σ² at 300 K |
| --- | --- | --- | --- | --- | --- | --- | --- |
| Au–Cl | 8 | 2.368 | 0.0000 | 0.0021 | 0.0041 | 2.362 to 2.373 | 0.0039 to 0.0042 |
| Au–I | 32 | 2.592 | 0.0001 | 0.0013 | 0.0035 | 2.573 to 2.607 | 0.0033 to 0.0038 |
| Au–Au | 40 | 3.007 | 0.0015 | 0.0033 | 0.0267 | 2.889 to 3.083 | 0.0136 to 0.0506 |

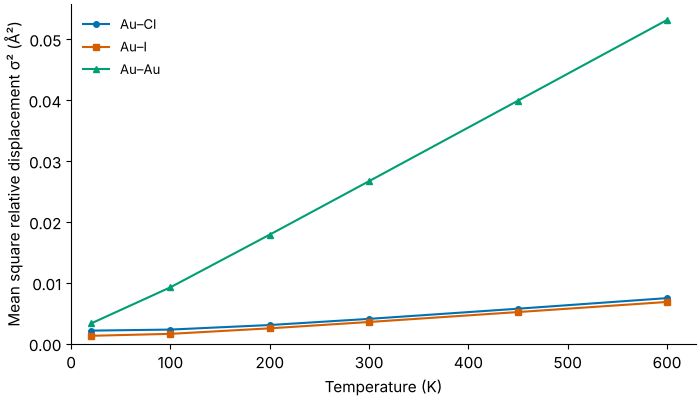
The mean σ² of each kind of near contact in ordering F1-219. A stiff bond has a small value that rises slowly.

#### Pair distribution

Every pair within 13.5 Å adds a Gaussian of variance σ² at its distance. With ρᵢⱼ(r) the pairs of two elements per Å and per atom, each counted from both of its atoms, ρ the atoms per Å³ and w an element's weight, G(r) = Σ wᵢ·wⱼ·ρᵢⱼ(r)/(⟨w⟩²·r) − 4πr·ρ. Here ρ = 1/30.190. For X-rays w is taken as the atomic number, and for neutrons it is the natural element's scattering length in pymatgen's table. At 300 K, in 1/Å²:

| r (Å) | X-rays | neutrons |
| --- | --- | --- |
| 1.20 | −0.50 | −0.50 |
| 1.30 | −0.54 | −0.54 |
| 1.40 | −0.58 | −0.58 |
| 1.50 | −0.62 | −0.62 |
| 1.60 | −0.67 | −0.67 |
| 1.70 | −0.71 | −0.71 |
| 1.80 | −0.75 | −0.75 |
| 1.90 | −0.79 | −0.79 |
| 2.00 | −0.83 | −0.83 |
| 2.10 | −0.87 | −0.87 |
| 2.20 | −0.90 | −0.86 |
| 2.30 | −0.74 | 0.00 |
| 2.40 | −0.65 | 0.44 |
| 2.50 | 0.44 | 0.28 |
| 2.60 | 3.38 | 2.45 |
| 2.70 | 0.22 | −0.07 |
| 2.80 | 0.13 | −0.17 |
| 2.90 | 1.05 | 0.53 |
| 3.00 | 1.38 | 0.76 |
| 3.10 | 0.76 | 0.29 |
| 3.20 | −0.20 | −0.46 |
| 3.30 | −0.89 | −0.98 |
| 3.40 | −1.18 | −1.17 |
| 3.50 | −1.17 | −1.07 |
| 3.60 | −0.86 | −0.66 |
| 3.70 | −0.27 | 0.03 |
| 3.80 | 0.49 | 0.84 |
| 3.90 | 1.17 | 1.48 |
| 4.00 | 1.54 | 1.75 |
| 4.10 | 1.54 | 1.62 |
| 4.20 | 1.22 | 1.19 |
| 4.30 | 0.66 | 0.58 |
| 4.40 | −0.01 | −0.09 |
| 4.50 | −0.59 | −0.62 |
| 4.60 | −0.88 | −0.85 |
| 4.70 | −0.87 | −0.78 |
| 4.80 | −0.68 | −0.47 |
| 4.90 | −0.52 | −0.07 |
| 5.00 | −0.61 | −0.19 |
| 5.10 | −0.75 | −0.59 |
| 5.20 | −0.87 | −0.82 |
| 5.30 | −1.24 | −1.19 |
| 5.40 | −1.26 | −1.19 |
| 5.50 | −0.86 | −0.77 |
| 5.60 | −0.27 | −0.17 |
| 5.70 | 0.28 | 0.38 |
| 5.80 | 0.60 | 0.66 |
| 5.90 | 0.57 | 0.59 |
| 6.00 | 0.22 | 0.20 |
| 6.10 | −0.29 | −0.30 |
| 6.20 | −0.64 | −0.62 |
| 6.30 | −0.61 | −0.59 |
| 6.40 | −0.20 | −0.24 |
| 6.50 | 0.38 | 0.22 |
| 6.60 | 0.88 | 0.56 |
| 6.70 | 1.13 | 0.68 |
| 6.80 | 1.11 | 0.60 |
| 6.90 | 0.91 | 0.45 |
| 7.00 | 0.60 | 0.27 |
| 7.10 | 0.19 | 0.04 |
| 7.20 | −0.33 | −0.30 |
| 7.30 | −0.85 | −0.66 |
| 7.40 | −1.17 | −0.86 |
| 7.50 | −1.12 | −0.73 |
| 7.60 | −0.72 | −0.27 |
| 7.70 | −0.14 | 0.32 |
| 7.80 | 0.39 | 0.79 |
| 7.90 | 0.75 | 0.98 |
| 8.00 | 0.94 | 0.95 |

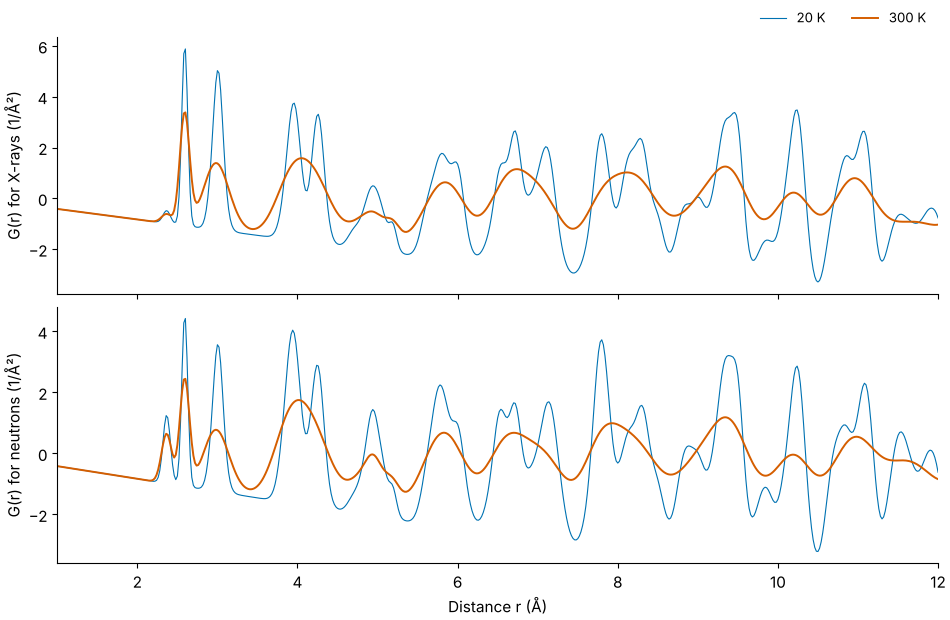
The reduced pair distribution function of ordering F1-219 at 20 and 300 K, weighted for X-rays and for neutrons. The peaks' widths come from harmonic vibration alone, with no instrument's blur.

#### Kinetic energies and isotopes

An atom's kinetic energy K is half of its share of every mode's energy, and its mean force constant is its mass times its mean square angular frequency. K exceeds the classical 3kT/2 by an amount that, when hot, goes as the force constant over the mass, so among one element's sites the stiffest draws the heavy isotopes most. Modes too soft to count elsewhere are given their classical energy here. For a nominal isotope one unit heavier than the element's mean mass m, whether or not it has one, ln β = (K/kT − 3/2)/(m + 1), to first order in the mass. For the first site below at 300 K that is (41.864/25.852 − 1.5)/(35.45 + 1) = 3.27×10⁻³. Between two phases at equilibrium the difference of their 1000 ln β is the vibrational part of the fractionation, per thousand. In the heaviest elements the nucleus's size matters more.

| Element | Atoms | Nearest neighbour (Å) | K at 20 K (meV) | K at 300 K | K at 600 K | Force constant (N/m) | 1000 ln β at 300 K | At 600 K |
| --- | --- | --- | --- | --- | --- | --- | --- | --- |
| Cl | 1 | 2.370 | 17.213 | 41.864 | 79.129 | 89 | 3.27 | 0.83 |
| Cl | 1 | 2.364 | 17.346 | 41.921 | 79.159 | 91 | 3.34 | 0.85 |
| Cl | 1 | 2.366 | 17.447 | 41.961 | 79.180 | 92 | 3.38 | 0.86 |
| Cl | 1 | 2.362 | 17.399 | 41.927 | 79.162 | 91 | 3.34 | 0.85 |
| I | 1 | 2.593 | 9.326 | 39.763 | 78.053 | 100 | 0.30 | 0.08 |
| I | 1 | 2.602 | 9.334 | 39.735 | 78.038 | 97 | 0.29 | 0.07 |
| I | 1 | 2.598 | 9.338 | 39.749 | 78.045 | 99 | 0.29 | 0.07 |
| I | 1 | 2.573 | 9.319 | 39.761 | 78.051 | 100 | 0.30 | 0.07 |
| I | 1 | 2.590 | 9.428 | 39.783 | 78.062 | 102 | 0.30 | 0.08 |
| I | 1 | 2.581 | 9.395 | 39.773 | 78.058 | 101 | 0.30 | 0.08 |
| I | 1 | 2.573 | 9.364 | 39.768 | 78.055 | 101 | 0.30 | 0.08 |
| I | 1 | 2.576 | 9.337 | 39.763 | 78.053 | 100 | 0.30 | 0.08 |
| I | 1 | 2.591 | 9.370 | 39.757 | 78.049 | 100 | 0.30 | 0.07 |
| I | 1 | 2.578 | 9.378 | 39.772 | 78.057 | 101 | 0.30 | 0.08 |
| I | 1 | 2.574 | 9.337 | 39.768 | 78.055 | 101 | 0.30 | 0.08 |
| I | 1 | 2.599 | 9.358 | 39.752 | 78.047 | 99 | 0.29 | 0.07 |
| I | 1 | 2.579 | 9.347 | 39.760 | 78.051 | 100 | 0.30 | 0.07 |
| I | 1 | 2.595 | 9.353 | 39.754 | 78.048 | 99 | 0.30 | 0.07 |
| I | 1 | 2.578 | 9.406 | 39.772 | 78.057 | 101 | 0.30 | 0.08 |
| I | 1 | 2.592 | 9.410 | 39.773 | 78.058 | 101 | 0.30 | 0.08 |
| Au | 1 | 2.598 | 7.024 | 39.405 | 77.872 | 99 | 0.12 | 0.03 |
| Au | 1 | 2.370 | 7.054 | 39.455 | 77.899 | 108 | 0.13 | 0.03 |
| Au | 1 | 2.593 | 7.127 | 39.415 | 77.877 | 101 | 0.12 | 0.03 |
| Au | 1 | 2.364 | 7.050 | 39.451 | 77.897 | 107 | 0.13 | 0.03 |
| Au | 1 | 2.599 | 6.892 | 39.389 | 77.864 | 97 | 0.12 | 0.03 |
| Au | 1 | 2.600 | 6.792 | 39.375 | 77.857 | 94 | 0.12 | 0.03 |
| Au | 1 | 2.590 | 7.022 | 39.411 | 77.875 | 100 | 0.12 | 0.03 |
| Au | 1 | 2.371 | 6.997 | 39.441 | 77.892 | 105 | 0.13 | 0.03 |
| Au | 1 | 2.373 | 7.092 | 39.456 | 77.899 | 108 | 0.13 | 0.03 |
| Au | 1 | 2.366 | 7.037 | 39.453 | 77.898 | 107 | 0.13 | 0.03 |
| Au | 1 | 2.597 | 6.887 | 39.390 | 77.865 | 97 | 0.12 | 0.03 |
| Au | 1 | 2.595 | 6.934 | 39.396 | 77.868 | 98 | 0.12 | 0.03 |
| Au | 1 | 2.366 | 7.023 | 39.453 | 77.898 | 107 | 0.13 | 0.03 |
| Au | 1 | 2.592 | 6.996 | 39.406 | 77.873 | 99 | 0.12 | 0.03 |
| Au | 1 | 2.369 | 6.934 | 39.437 | 77.890 | 105 | 0.13 | 0.03 |
| Au | 1 | 2.592 | 6.957 | 39.400 | 77.870 | 98 | 0.12 | 0.03 |
| Au | 1 | 2.594 | 6.897 | 39.392 | 77.865 | 97 | 0.12 | 0.03 |
| Au | 1 | 2.595 | 7.037 | 39.407 | 77.873 | 99 | 0.12 | 0.03 |
| Au | 1 | 2.362 | 7.013 | 39.451 | 77.897 | 107 | 0.13 | 0.03 |
| Au | 1 | 2.591 | 7.064 | 39.414 | 77.876 | 100 | 0.12 | 0.03 |

### Ordering F1-58

The phonons are the learned potential's, from a supercell of 1480 atoms and a mesh of 8×8×6 wave vectors. Distances are those of its static structure, with no thermal expansion.

#### Near contacts

Each row is a set of contacts that symmetry makes equal, in the first shell of its two elements. Two elements are listed if their shortest distance is within 1.25 times the larger of their nearest-neighbour distances. A shell ends at the widest gap in their distances that begins within 1.35 times the shortest. σ² is in Å². The last column is the share of the two atoms' separate motion at 300 K that their moving together removes.

| Pair | Length (Å) | In the primitive cell | σ² at 20 K | σ² at 100 K | σ² at 200 K | σ² at 300 K | σ² at 450 K | σ² at 600 K | Correlation |
| --- | --- | --- | --- | --- | --- | --- | --- | --- | --- |
| Au–Cl | 2.361 | 1 | 0.0021 | 0.0022 | 0.0029 | 0.0039 | 0.0055 | 0.0072 | 94% |
| Au–Cl | 2.363 | 1 | 0.0021 | 0.0023 | 0.0030 | 0.0040 | 0.0056 | 0.0073 | 94% |
| Au–Cl | 2.364 | 1 | 0.0021 | 0.0023 | 0.0030 | 0.0040 | 0.0056 | 0.0073 | 94% |
| Au–Cl | 2.365 | 1 | 0.0021 | 0.0023 | 0.0030 | 0.0040 | 0.0056 | 0.0073 | 94% |
| Au–Cl | 2.365 | 1 | 0.0021 | 0.0023 | 0.0030 | 0.0040 | 0.0056 | 0.0074 | 94% |
| Au–Cl | 2.369 | 1 | 0.0021 | 0.0023 | 0.0031 | 0.0041 | 0.0058 | 0.0075 | 94% |
| Au–Cl | 2.370 | 1 | 0.0021 | 0.0023 | 0.0031 | 0.0041 | 0.0058 | 0.0076 | 93% |
| Au–Cl | 2.371 | 1 | 0.0021 | 0.0023 | 0.0031 | 0.0041 | 0.0058 | 0.0076 | 93% |
| Au–I | 2.568 | 1 | 0.0012 | 0.0015 | 0.0023 | 0.0032 | 0.0047 | 0.0062 | 95% |
| Au–I | 2.570 | 1 | 0.0012 | 0.0015 | 0.0023 | 0.0033 | 0.0048 | 0.0063 | 95% |
| Au–I | 2.571 | 1 | 0.0012 | 0.0015 | 0.0023 | 0.0033 | 0.0048 | 0.0063 | 95% |
| Au–I | 2.571 | 1 | 0.0012 | 0.0015 | 0.0023 | 0.0033 | 0.0048 | 0.0063 | 95% |
| Au–I | 2.573 | 1 | 0.0012 | 0.0015 | 0.0023 | 0.0033 | 0.0048 | 0.0063 | 95% |
| Au–I | 2.576 | 1 | 0.0013 | 0.0015 | 0.0024 | 0.0034 | 0.0049 | 0.0065 | 95% |
| Au–I | 2.579 | 1 | 0.0013 | 0.0015 | 0.0024 | 0.0034 | 0.0049 | 0.0065 | 95% |
| Au–I | 2.579 | 1 | 0.0013 | 0.0016 | 0.0024 | 0.0034 | 0.0050 | 0.0066 | 94% |
| Au–I | 2.590 | 1 | 0.0013 | 0.0016 | 0.0024 | 0.0034 | 0.0050 | 0.0066 | 93% |
| Au–I | 2.591 | 1 | 0.0013 | 0.0016 | 0.0024 | 0.0035 | 0.0050 | 0.0067 | 93% |
| Au–I | 2.591 | 1 | 0.0013 | 0.0016 | 0.0024 | 0.0034 | 0.0050 | 0.0066 | 93% |
| Au–I | 2.592 | 1 | 0.0013 | 0.0016 | 0.0025 | 0.0035 | 0.0051 | 0.0068 | 94% |
| Au–I | 2.595 | 1 | 0.0013 | 0.0016 | 0.0025 | 0.0036 | 0.0052 | 0.0069 | 92% |
| Au–I | 2.595 | 1 | 0.0013 | 0.0016 | 0.0025 | 0.0035 | 0.0052 | 0.0068 | 93% |
| Au–I | 2.595 | 1 | 0.0013 | 0.0016 | 0.0025 | 0.0035 | 0.0052 | 0.0068 | 93% |
| Au–I | 2.596 | 1 | 0.0013 | 0.0016 | 0.0025 | 0.0036 | 0.0052 | 0.0069 | 93% |
| Au–I | 2.596 | 1 | 0.0013 | 0.0016 | 0.0025 | 0.0036 | 0.0052 | 0.0069 | 93% |
| Au–I | 2.596 | 1 | 0.0013 | 0.0016 | 0.0025 | 0.0036 | 0.0052 | 0.0069 | 94% |
| Au–I | 2.598 | 1 | 0.0013 | 0.0016 | 0.0025 | 0.0036 | 0.0052 | 0.0069 | 93% |
| Au–I | 2.598 | 1 | 0.0013 | 0.0016 | 0.0026 | 0.0036 | 0.0053 | 0.0070 | 93% |
| Au–I | 2.598 | 1 | 0.0013 | 0.0016 | 0.0026 | 0.0036 | 0.0053 | 0.0070 | 93% |
| Au–I | 2.599 | 1 | 0.0013 | 0.0016 | 0.0026 | 0.0037 | 0.0053 | 0.0070 | 93% |
| Au–I | 2.600 | 1 | 0.0013 | 0.0016 | 0.0026 | 0.0036 | 0.0053 | 0.0070 | 93% |
| Au–I | 2.600 | 1 | 0.0013 | 0.0016 | 0.0026 | 0.0036 | 0.0053 | 0.0070 | 93% |
| Au–I | 2.601 | 1 | 0.0013 | 0.0016 | 0.0026 | 0.0037 | 0.0053 | 0.0071 | 93% |
| Au–I | 2.603 | 1 | 0.0013 | 0.0017 | 0.0026 | 0.0037 | 0.0054 | 0.0072 | 93% |
| Au–I | 2.603 | 1 | 0.0013 | 0.0016 | 0.0026 | 0.0037 | 0.0054 | 0.0071 | 93% |
| Au–I | 2.603 | 1 | 0.0013 | 0.0016 | 0.0026 | 0.0037 | 0.0054 | 0.0071 | 93% |
| Au–I | 2.605 | 1 | 0.0013 | 0.0017 | 0.0026 | 0.0037 | 0.0055 | 0.0072 | 93% |
| Au–I | 2.606 | 1 | 0.0013 | 0.0017 | 0.0027 | 0.0038 | 0.0055 | 0.0073 | 93% |
| Au–I | 2.607 | 1 | 0.0013 | 0.0017 | 0.0026 | 0.0038 | 0.0055 | 0.0072 | 93% |
| Au–I | 2.608 | 1 | 0.0013 | 0.0017 | 0.0027 | 0.0038 | 0.0056 | 0.0073 | 93% |
| Au–Au | 2.890 | 1 | 0.0023 | 0.0049 | 0.0091 | 0.0135 | 0.0202 | 0.0269 | 81% |
| Au–Au | 2.910 | 1 | 0.0024 | 0.0053 | 0.0101 | 0.0149 | 0.0223 | 0.0297 | 80% |
| Au–Au | 2.927 | 1 | 0.0025 | 0.0058 | 0.0110 | 0.0163 | 0.0244 | 0.0324 | 75% |
| Au–Au | 2.938 | 1 | 0.0026 | 0.0061 | 0.0117 | 0.0173 | 0.0259 | 0.0344 | 75% |
| Au–Au | 2.948 | 1 | 0.0029 | 0.0075 | 0.0145 | 0.0215 | 0.0322 | 0.0429 | 62% |
| Au–Au | 2.968 | 1 | 0.0031 | 0.0086 | 0.0166 | 0.0247 | 0.0369 | 0.0491 | 56% |
| Au–Au | 2.985 | 1 | 0.0033 | 0.0093 | 0.0181 | 0.0270 | 0.0404 | 0.0538 | 54% |
| Au–Au | 2.990 | 1 | 0.0029 | 0.0070 | 0.0135 | 0.0200 | 0.0299 | 0.0398 | 58% |
| Au–Au | 2.992 | 1 | 0.0028 | 0.0069 | 0.0132 | 0.0196 | 0.0294 | 0.0391 | 58% |
| Au–Au | 2.994 | 1 | 0.0034 | 0.0101 | 0.0195 | 0.0291 | 0.0435 | 0.0580 | 55% |
| Au–Au | 2.995 | 1 | 0.0028 | 0.0069 | 0.0131 | 0.0195 | 0.0292 | 0.0388 | 58% |
| Au–Au | 2.997 | 1 | 0.0034 | 0.0099 | 0.0192 | 0.0286 | 0.0429 | 0.0571 | 49% |
| Au–Au | 3.003 | 1 | 0.0029 | 0.0072 | 0.0138 | 0.0205 | 0.0306 | 0.0408 | 57% |
| Au–Au | 3.005 | 1 | 0.0029 | 0.0072 | 0.0138 | 0.0206 | 0.0307 | 0.0409 | 57% |
| Au–Au | 3.005 | 1 | 0.0029 | 0.0072 | 0.0139 | 0.0207 | 0.0309 | 0.0411 | 57% |
| Au–Au | 3.005 | 1 | 0.0034 | 0.0101 | 0.0196 | 0.0293 | 0.0438 | 0.0584 | 48% |
| Au–Au | 3.007 | 1 | 0.0029 | 0.0070 | 0.0135 | 0.0201 | 0.0300 | 0.0399 | 57% |
| Au–Au | 3.010 | 1 | 0.0030 | 0.0074 | 0.0142 | 0.0212 | 0.0316 | 0.0421 | 56% |
| Au–Au | 3.010 | 1 | 0.0036 | 0.0108 | 0.0210 | 0.0313 | 0.0468 | 0.0624 | 49% |
| Au–Au | 3.010 | 1 | 0.0030 | 0.0074 | 0.0141 | 0.0210 | 0.0314 | 0.0419 | 57% |
| Au–Au | 3.011 | 1 | 0.0029 | 0.0073 | 0.0140 | 0.0208 | 0.0311 | 0.0415 | 56% |
| Au–Au | 3.012 | 1 | 0.0029 | 0.0071 | 0.0135 | 0.0201 | 0.0300 | 0.0400 | 57% |
| Au–Au | 3.014 | 1 | 0.0031 | 0.0078 | 0.0151 | 0.0224 | 0.0335 | 0.0446 | 56% |
| Au–Au | 3.015 | 1 | 0.0031 | 0.0080 | 0.0154 | 0.0229 | 0.0342 | 0.0455 | 56% |
| Au–Au | 3.015 | 1 | 0.0031 | 0.0080 | 0.0153 | 0.0228 | 0.0341 | 0.0453 | 55% |
| Au–Au | 3.016 | 1 | 0.0030 | 0.0076 | 0.0146 | 0.0218 | 0.0326 | 0.0434 | 56% |
| Au–Au | 3.017 | 1 | 0.0031 | 0.0079 | 0.0152 | 0.0226 | 0.0338 | 0.0450 | 55% |
| Au–Au | 3.018 | 1 | 0.0037 | 0.0114 | 0.0222 | 0.0331 | 0.0496 | 0.0660 | 48% |
| Au–Au | 3.021 | 1 | 0.0032 | 0.0082 | 0.0158 | 0.0235 | 0.0351 | 0.0468 | 55% |
| Au–Au | 3.022 | 1 | 0.0036 | 0.0110 | 0.0215 | 0.0320 | 0.0479 | 0.0638 | 47% |
| Au–Au | 3.024 | 1 | 0.0031 | 0.0079 | 0.0152 | 0.0227 | 0.0339 | 0.0451 | 55% |
| Au–Au | 3.027 | 1 | 0.0032 | 0.0084 | 0.0161 | 0.0240 | 0.0360 | 0.0479 | 53% |
| Au–Au | 3.028 | 1 | 0.0031 | 0.0081 | 0.0155 | 0.0231 | 0.0346 | 0.0461 | 53% |
| Au–Au | 3.040 | 1 | 0.0043 | 0.0141 | 0.0276 | 0.0412 | 0.0617 | 0.0823 | 45% |
| Au–Au | 3.047 | 1 | 0.0040 | 0.0129 | 0.0253 | 0.0377 | 0.0564 | 0.0752 | 39% |
| Au–Au | 3.058 | 1 | 0.0044 | 0.0147 | 0.0288 | 0.0430 | 0.0644 | 0.0859 | 32% |
| Au–Au | 3.060 | 1 | 0.0044 | 0.0148 | 0.0290 | 0.0434 | 0.0649 | 0.0865 | 33% |
| Au–Au | 3.084 | 1 | 0.0046 | 0.0159 | 0.0313 | 0.0468 | 0.0700 | 0.0933 | 32% |
| Au–Au | 3.097 | 1 | 0.0051 | 0.0182 | 0.0359 | 0.0536 | 0.0803 | 0.1071 | 28% |
| Au–Au | 3.192 | 1 | 0.0060 | 0.0225 | 0.0444 | 0.0664 | 0.0995 | 0.1326 | 11% |

Where a shell is narrow, a measurement sees its thermal σ² and the static variance of its lengths added together. By kind, and split at any gap of over 0.2 Å, these are:

| Pair | Contacts in the primitive cell | Mean length (Å) | Static variance (Å²) | Thermal σ² at 20 K (Å²) | At 300 K | Range of lengths (Å) | Range of σ² at 300 K |
| --- | --- | --- | --- | --- | --- | --- | --- |
| Au–Cl | 8 | 2.366 | 0.0000 | 0.0021 | 0.0040 | 2.361 to 2.371 | 0.0039 to 0.0041 |
| Au–I | 32 | 2.592 | 0.0001 | 0.0013 | 0.0035 | 2.568 to 2.608 | 0.0032 to 0.0038 |
| Au–Au | 40 | 3.010 | 0.0025 | 0.0033 | 0.0270 | 2.890 to 3.192 | 0.0135 to 0.0664 |

#### Pair distribution

Every pair within 13.5 Å adds a Gaussian of variance σ² at its distance. With ρᵢⱼ(r) the pairs of two elements per Å and per atom, each counted from both of its atoms, ρ the atoms per Å³ and w an element's weight, G(r) = Σ wᵢ·wⱼ·ρᵢⱼ(r)/(⟨w⟩²·r) − 4πr·ρ. Here ρ = 1/30.138. For X-rays w is taken as the atomic number, and for neutrons it is the natural element's scattering length in pymatgen's table. At 300 K, in 1/Å²:

| r (Å) | X-rays | neutrons |
| --- | --- | --- |
| 1.20 | −0.50 | −0.50 |
| 1.30 | −0.54 | −0.54 |
| 1.40 | −0.58 | −0.58 |
| 1.50 | −0.63 | −0.63 |
| 1.60 | −0.67 | −0.67 |
| 1.70 | −0.71 | −0.71 |
| 1.80 | −0.75 | −0.75 |
| 1.90 | −0.79 | −0.79 |
| 2.00 | −0.83 | −0.83 |
| 2.10 | −0.88 | −0.88 |
| 2.20 | −0.90 | −0.86 |
| 2.30 | −0.74 | 0.02 |
| 2.40 | −0.65 | 0.43 |
| 2.50 | 0.45 | 0.28 |
| 2.60 | 3.35 | 2.42 |
| 2.70 | 0.22 | −0.07 |
| 2.80 | 0.12 | −0.18 |
| 2.90 | 1.04 | 0.51 |
| 3.00 | 1.35 | 0.74 |
| 3.10 | 0.75 | 0.28 |
| 3.20 | −0.20 | −0.46 |
| 3.30 | −0.88 | −0.98 |
| 3.40 | −1.16 | −1.16 |
| 3.50 | −1.14 | −1.05 |
| 3.60 | −0.84 | −0.64 |
| 3.70 | −0.26 | 0.04 |
| 3.80 | 0.48 | 0.84 |
| 3.90 | 1.12 | 1.47 |
| 4.00 | 1.48 | 1.72 |
| 4.10 | 1.49 | 1.59 |
| 4.20 | 1.21 | 1.17 |
| 4.30 | 0.68 | 0.57 |
| 4.40 | 0.03 | −0.07 |
| 4.50 | −0.54 | −0.59 |
| 4.60 | −0.84 | −0.83 |
| 4.70 | −0.84 | −0.76 |
| 4.80 | −0.65 | −0.45 |
| 4.90 | −0.50 | −0.05 |
| 5.00 | −0.61 | −0.20 |
| 5.10 | −0.78 | −0.61 |
| 5.20 | −0.89 | −0.83 |
| 5.30 | −1.23 | −1.17 |
| 5.40 | −1.24 | −1.17 |
| 5.50 | −0.84 | −0.76 |
| 5.60 | −0.27 | −0.18 |
| 5.70 | 0.24 | 0.33 |
| 5.80 | 0.54 | 0.60 |
| 5.90 | 0.51 | 0.52 |
| 6.00 | 0.18 | 0.16 |
| 6.10 | −0.30 | −0.30 |
| 6.20 | −0.63 | −0.60 |
| 6.30 | −0.60 | −0.56 |
| 6.40 | −0.21 | −0.21 |
| 6.50 | 0.38 | 0.25 |
| 6.60 | 0.90 | 0.60 |
| 6.70 | 1.19 | 0.75 |
| 6.80 | 1.20 | 0.69 |
| 6.90 | 0.99 | 0.53 |
| 7.00 | 0.63 | 0.32 |
| 7.10 | 0.16 | 0.02 |
| 7.20 | −0.40 | −0.35 |
| 7.30 | −0.92 | −0.73 |
| 7.40 | −1.20 | −0.92 |
| 7.50 | −1.12 | −0.75 |
| 7.60 | −0.68 | −0.26 |
| 7.70 | −0.08 | 0.35 |
| 7.80 | 0.47 | 0.83 |
| 7.90 | 0.82 | 1.03 |
| 8.00 | 0.99 | 0.98 |

#### Kinetic energies and isotopes

An atom's kinetic energy K is half of its share of every mode's energy, and its mean force constant is its mass times its mean square angular frequency. K exceeds the classical 3kT/2 by an amount that, when hot, goes as the force constant over the mass, so among one element's sites the stiffest draws the heavy isotopes most. Modes too soft to count elsewhere are given their classical energy here. For a nominal isotope one unit heavier than the element's mean mass m, whether or not it has one, ln β = (K/kT − 3/2)/(m + 1), to first order in the mass. For the first site below at 300 K that is (41.901/25.852 − 1.5)/(35.45 + 1) = 3.31×10⁻³. Between two phases at equilibrium the difference of their 1000 ln β is the vibrational part of the fractionation, per thousand. In the heaviest elements the nucleus's size matters more.

| Element | Atoms | Nearest neighbour (Å) | K at 20 K (meV) | K at 300 K | K at 600 K | Force constant (N/m) | 1000 ln β at 300 K | At 600 K |
| --- | --- | --- | --- | --- | --- | --- | --- | --- |
| Cl | 1 | 2.365 | 17.343 | 41.901 | 79.148 | 90 | 3.31 | 0.84 |
| Cl | 1 | 2.363 | 17.483 | 41.976 | 79.187 | 92 | 3.39 | 0.87 |
| Cl | 1 | 2.369 | 17.320 | 41.907 | 79.151 | 90 | 3.32 | 0.85 |
| Cl | 1 | 2.361 | 17.577 | 42.025 | 79.213 | 94 | 3.45 | 0.88 |
| I | 1 | 2.579 | 9.434 | 39.783 | 78.062 | 102 | 0.30 | 0.08 |
| I | 1 | 2.591 | 9.367 | 39.773 | 78.057 | 101 | 0.30 | 0.08 |
| I | 1 | 2.576 | 9.423 | 39.781 | 78.062 | 102 | 0.30 | 0.08 |
| I | 1 | 2.571 | 9.435 | 39.785 | 78.064 | 102 | 0.30 | 0.08 |
| I | 1 | 2.568 | 9.563 | 39.824 | 78.083 | 106 | 0.32 | 0.08 |
| I | 1 | 2.600 | 9.203 | 39.726 | 78.033 | 96 | 0.29 | 0.07 |
| I | 1 | 2.603 | 9.198 | 39.712 | 78.026 | 95 | 0.28 | 0.07 |
| I | 1 | 2.590 | 9.493 | 39.795 | 78.068 | 103 | 0.31 | 0.08 |
| I | 1 | 2.571 | 9.470 | 39.794 | 78.068 | 103 | 0.31 | 0.08 |
| I | 1 | 2.579 | 9.374 | 39.765 | 78.053 | 100 | 0.30 | 0.08 |
| I | 1 | 2.598 | 9.288 | 39.736 | 78.038 | 97 | 0.29 | 0.07 |
| I | 1 | 2.605 | 9.240 | 39.716 | 78.029 | 95 | 0.28 | 0.07 |
| I | 1 | 2.595 | 9.357 | 39.754 | 78.048 | 99 | 0.30 | 0.07 |
| I | 1 | 2.596 | 9.342 | 39.752 | 78.047 | 99 | 0.29 | 0.07 |
| I | 1 | 2.601 | 9.267 | 39.730 | 78.035 | 97 | 0.29 | 0.07 |
| I | 1 | 2.570 | 9.470 | 39.795 | 78.069 | 103 | 0.31 | 0.08 |
| Au | 1 | 2.370 | 7.113 | 39.462 | 77.903 | 109 | 0.13 | 0.03 |
| Au | 1 | 2.590 | 7.023 | 39.413 | 77.876 | 100 | 0.12 | 0.03 |
| Au | 1 | 2.591 | 6.853 | 39.393 | 77.866 | 97 | 0.12 | 0.03 |
| Au | 1 | 2.600 | 6.950 | 39.392 | 77.865 | 97 | 0.12 | 0.03 |
| Au | 1 | 2.591 | 7.052 | 39.415 | 77.877 | 101 | 0.12 | 0.03 |
| Au | 1 | 2.363 | 6.970 | 39.447 | 77.895 | 106 | 0.13 | 0.03 |
| Au | 1 | 2.603 | 6.977 | 39.391 | 77.865 | 97 | 0.12 | 0.03 |
| Au | 1 | 2.598 | 6.855 | 39.386 | 77.863 | 96 | 0.12 | 0.03 |
| Au | 1 | 2.365 | 7.087 | 39.457 | 77.900 | 108 | 0.13 | 0.03 |
| Au | 1 | 2.361 | 7.126 | 39.472 | 77.908 | 110 | 0.14 | 0.03 |
| Au | 1 | 2.371 | 6.961 | 39.436 | 77.889 | 105 | 0.13 | 0.03 |
| Au | 1 | 2.595 | 6.999 | 39.401 | 77.870 | 98 | 0.12 | 0.03 |
| Au | 1 | 2.364 | 7.007 | 39.456 | 77.900 | 108 | 0.13 | 0.03 |
| Au | 1 | 2.369 | 7.073 | 39.459 | 77.901 | 108 | 0.13 | 0.03 |
| Au | 1 | 2.598 | 6.997 | 39.396 | 77.868 | 98 | 0.12 | 0.03 |
| Au | 1 | 2.600 | 6.984 | 39.394 | 77.867 | 97 | 0.12 | 0.03 |
| Au | 1 | 2.592 | 6.881 | 39.394 | 77.867 | 97 | 0.12 | 0.03 |
| Au | 1 | 2.596 | 6.958 | 39.397 | 77.868 | 98 | 0.12 | 0.03 |
| Au | 1 | 2.596 | 6.943 | 39.396 | 77.868 | 98 | 0.12 | 0.03 |
| Au | 1 | 2.365 | 6.948 | 39.443 | 77.893 | 106 | 0.13 | 0.03 |

### Ordering F1-128

The phonons are the learned potential's, from a supercell of 1480 atoms and a mesh of 8×8×6 wave vectors. Distances are those of its static structure, with no thermal expansion.

#### Near contacts

Each row is a set of contacts that symmetry makes equal, in the first shell of its two elements. Two elements are listed if their shortest distance is within 1.25 times the larger of their nearest-neighbour distances. A shell ends at the widest gap in their distances that begins within 1.35 times the shortest. σ² is in Å². The last column is the share of the two atoms' separate motion at 300 K that their moving together removes.

| Pair | Length (Å) | In the primitive cell | σ² at 20 K | σ² at 100 K | σ² at 200 K | σ² at 300 K | σ² at 450 K | σ² at 600 K | Correlation |
| --- | --- | --- | --- | --- | --- | --- | --- | --- | --- |
| Au–Cl | 2.361 | 1 | 0.0021 | 0.0023 | 0.0030 | 0.0039 | 0.0056 | 0.0072 | 94% |
| Au–Cl | 2.364 | 1 | 0.0021 | 0.0023 | 0.0030 | 0.0040 | 0.0056 | 0.0073 | 95% |
| Au–Cl | 2.365 | 1 | 0.0021 | 0.0023 | 0.0030 | 0.0040 | 0.0057 | 0.0074 | 95% |
| Au–Cl | 2.366 | 1 | 0.0021 | 0.0023 | 0.0030 | 0.0040 | 0.0057 | 0.0074 | 95% |
| Au–Cl | 2.367 | 1 | 0.0021 | 0.0023 | 0.0030 | 0.0040 | 0.0057 | 0.0074 | 94% |
| Au–Cl | 2.369 | 1 | 0.0021 | 0.0023 | 0.0031 | 0.0041 | 0.0057 | 0.0075 | 93% |
| Au–Cl | 2.372 | 1 | 0.0021 | 0.0023 | 0.0031 | 0.0042 | 0.0059 | 0.0077 | 93% |
| Au–Cl | 2.374 | 1 | 0.0022 | 0.0024 | 0.0032 | 0.0042 | 0.0060 | 0.0078 | 94% |
| Au–I | 2.571 | 1 | 0.0012 | 0.0015 | 0.0023 | 0.0033 | 0.0048 | 0.0063 | 96% |
| Au–I | 2.571 | 1 | 0.0012 | 0.0015 | 0.0023 | 0.0033 | 0.0048 | 0.0063 | 95% |
| Au–I | 2.572 | 1 | 0.0012 | 0.0015 | 0.0023 | 0.0033 | 0.0048 | 0.0063 | 94% |
| Au–I | 2.572 | 1 | 0.0012 | 0.0015 | 0.0023 | 0.0033 | 0.0048 | 0.0063 | 96% |
| Au–I | 2.573 | 1 | 0.0012 | 0.0015 | 0.0024 | 0.0033 | 0.0049 | 0.0064 | 95% |
| Au–I | 2.574 | 1 | 0.0012 | 0.0015 | 0.0024 | 0.0034 | 0.0049 | 0.0064 | 95% |
| Au–I | 2.580 | 1 | 0.0013 | 0.0016 | 0.0024 | 0.0034 | 0.0050 | 0.0066 | 94% |
| Au–I | 2.581 | 1 | 0.0013 | 0.0016 | 0.0024 | 0.0035 | 0.0050 | 0.0067 | 95% |
| Au–I | 2.592 | 1 | 0.0013 | 0.0016 | 0.0025 | 0.0035 | 0.0051 | 0.0068 | 93% |
| Au–I | 2.592 | 1 | 0.0013 | 0.0016 | 0.0025 | 0.0035 | 0.0051 | 0.0067 | 92% |
| Au–I | 2.594 | 1 | 0.0013 | 0.0016 | 0.0025 | 0.0035 | 0.0051 | 0.0067 | 93% |
| Au–I | 2.595 | 1 | 0.0013 | 0.0016 | 0.0025 | 0.0035 | 0.0052 | 0.0068 | 93% |
| Au–I | 2.595 | 1 | 0.0013 | 0.0016 | 0.0025 | 0.0036 | 0.0052 | 0.0069 | 93% |
| Au–I | 2.595 | 1 | 0.0013 | 0.0016 | 0.0025 | 0.0035 | 0.0051 | 0.0068 | 92% |
| Au–I | 2.596 | 1 | 0.0013 | 0.0016 | 0.0025 | 0.0036 | 0.0052 | 0.0069 | 93% |
| Au–I | 2.596 | 1 | 0.0013 | 0.0016 | 0.0025 | 0.0035 | 0.0052 | 0.0068 | 93% |
| Au–I | 2.596 | 1 | 0.0013 | 0.0016 | 0.0025 | 0.0035 | 0.0051 | 0.0068 | 93% |
| Au–I | 2.597 | 1 | 0.0013 | 0.0016 | 0.0025 | 0.0036 | 0.0052 | 0.0069 | 93% |
| Au–I | 2.597 | 1 | 0.0013 | 0.0016 | 0.0025 | 0.0036 | 0.0052 | 0.0069 | 93% |
| Au–I | 2.597 | 1 | 0.0013 | 0.0016 | 0.0025 | 0.0036 | 0.0052 | 0.0069 | 92% |
| Au–I | 2.599 | 1 | 0.0013 | 0.0016 | 0.0026 | 0.0036 | 0.0053 | 0.0070 | 93% |
| Au–I | 2.600 | 1 | 0.0013 | 0.0016 | 0.0026 | 0.0036 | 0.0053 | 0.0070 | 93% |
| Au–I | 2.600 | 1 | 0.0013 | 0.0016 | 0.0026 | 0.0037 | 0.0054 | 0.0071 | 93% |
| Au–I | 2.601 | 1 | 0.0013 | 0.0016 | 0.0026 | 0.0036 | 0.0053 | 0.0070 | 93% |
| Au–I | 2.602 | 1 | 0.0013 | 0.0016 | 0.0026 | 0.0036 | 0.0053 | 0.0070 | 92% |
| Au–I | 2.602 | 1 | 0.0013 | 0.0016 | 0.0026 | 0.0037 | 0.0054 | 0.0071 | 92% |
| Au–I | 2.603 | 1 | 0.0013 | 0.0017 | 0.0026 | 0.0037 | 0.0054 | 0.0072 | 94% |
| Au–I | 2.603 | 1 | 0.0013 | 0.0016 | 0.0026 | 0.0037 | 0.0054 | 0.0071 | 93% |
| Au–I | 2.604 | 1 | 0.0013 | 0.0016 | 0.0026 | 0.0037 | 0.0054 | 0.0071 | 93% |
| Au–I | 2.604 | 1 | 0.0013 | 0.0017 | 0.0026 | 0.0037 | 0.0054 | 0.0072 | 92% |
| Au–I | 2.604 | 1 | 0.0013 | 0.0017 | 0.0027 | 0.0038 | 0.0055 | 0.0073 | 93% |
| Au–I | 2.605 | 1 | 0.0013 | 0.0017 | 0.0026 | 0.0037 | 0.0055 | 0.0072 | 93% |
| Au–Au | 2.883 | 1 | 0.0022 | 0.0047 | 0.0088 | 0.0131 | 0.0195 | 0.0259 | 80% |
| Au–Au | 2.905 | 1 | 0.0024 | 0.0052 | 0.0099 | 0.0147 | 0.0219 | 0.0291 | 80% |
| Au–Au | 2.914 | 1 | 0.0024 | 0.0055 | 0.0103 | 0.0154 | 0.0229 | 0.0305 | 78% |
| Au–Au | 2.934 | 1 | 0.0025 | 0.0061 | 0.0115 | 0.0171 | 0.0256 | 0.0341 | 76% |
| Au–Au | 2.965 | 1 | 0.0031 | 0.0083 | 0.0160 | 0.0239 | 0.0357 | 0.0475 | 59% |
| Au–Au | 2.972 | 1 | 0.0031 | 0.0086 | 0.0166 | 0.0247 | 0.0370 | 0.0493 | 58% |
| Au–Au | 2.972 | 1 | 0.0032 | 0.0092 | 0.0177 | 0.0264 | 0.0395 | 0.0526 | 59% |
| Au–Au | 2.978 | 1 | 0.0033 | 0.0095 | 0.0185 | 0.0275 | 0.0412 | 0.0548 | 57% |
| Au–Au | 2.984 | 1 | 0.0032 | 0.0091 | 0.0175 | 0.0261 | 0.0391 | 0.0521 | 56% |
| Au–Au | 2.990 | 1 | 0.0029 | 0.0071 | 0.0136 | 0.0203 | 0.0303 | 0.0404 | 59% |
| Au–Au | 2.995 | 1 | 0.0029 | 0.0073 | 0.0140 | 0.0208 | 0.0311 | 0.0414 | 58% |
| Au–Au | 3.001 | 1 | 0.0030 | 0.0074 | 0.0142 | 0.0212 | 0.0317 | 0.0422 | 57% |
| Au–Au | 3.004 | 1 | 0.0029 | 0.0072 | 0.0137 | 0.0204 | 0.0305 | 0.0407 | 58% |
| Au–Au | 3.004 | 1 | 0.0029 | 0.0072 | 0.0138 | 0.0205 | 0.0306 | 0.0407 | 58% |
| Au–Au | 3.006 | 1 | 0.0034 | 0.0100 | 0.0194 | 0.0290 | 0.0434 | 0.0578 | 50% |
| Au–Au | 3.007 | 1 | 0.0030 | 0.0076 | 0.0146 | 0.0218 | 0.0326 | 0.0434 | 57% |
| Au–Au | 3.007 | 1 | 0.0029 | 0.0071 | 0.0136 | 0.0202 | 0.0302 | 0.0403 | 57% |
| Au–Au | 3.008 | 1 | 0.0030 | 0.0075 | 0.0145 | 0.0215 | 0.0322 | 0.0428 | 56% |
| Au–Au | 3.009 | 1 | 0.0037 | 0.0112 | 0.0217 | 0.0325 | 0.0486 | 0.0647 | 50% |
| Au–Au | 3.009 | 1 | 0.0029 | 0.0072 | 0.0138 | 0.0205 | 0.0306 | 0.0407 | 58% |
| Au–Au | 3.009 | 1 | 0.0029 | 0.0072 | 0.0139 | 0.0207 | 0.0309 | 0.0411 | 57% |
| Au–Au | 3.010 | 1 | 0.0030 | 0.0075 | 0.0143 | 0.0213 | 0.0319 | 0.0424 | 56% |
| Au–Au | 3.010 | 1 | 0.0030 | 0.0077 | 0.0148 | 0.0220 | 0.0329 | 0.0438 | 56% |
| Au–Au | 3.010 | 1 | 0.0030 | 0.0074 | 0.0143 | 0.0213 | 0.0318 | 0.0423 | 56% |
| Au–Au | 3.011 | 1 | 0.0030 | 0.0075 | 0.0144 | 0.0215 | 0.0321 | 0.0427 | 56% |
| Au–Au | 3.012 | 1 | 0.0030 | 0.0075 | 0.0144 | 0.0214 | 0.0320 | 0.0426 | 56% |
| Au–Au | 3.014 | 1 | 0.0030 | 0.0075 | 0.0144 | 0.0214 | 0.0319 | 0.0425 | 56% |
| Au–Au | 3.014 | 1 | 0.0031 | 0.0078 | 0.0150 | 0.0224 | 0.0335 | 0.0446 | 55% |
| Au–Au | 3.015 | 1 | 0.0030 | 0.0076 | 0.0147 | 0.0218 | 0.0326 | 0.0434 | 56% |
| Au–Au | 3.016 | 1 | 0.0030 | 0.0077 | 0.0147 | 0.0219 | 0.0328 | 0.0436 | 56% |
| Au–Au | 3.021 | 1 | 0.0030 | 0.0074 | 0.0141 | 0.0210 | 0.0314 | 0.0419 | 56% |
| Au–Au | 3.023 | 1 | 0.0039 | 0.0120 | 0.0235 | 0.0351 | 0.0525 | 0.0699 | 46% |
| Au–Au | 3.028 | 1 | 0.0038 | 0.0119 | 0.0233 | 0.0348 | 0.0521 | 0.0694 | 41% |
| Au–Au | 3.032 | 1 | 0.0038 | 0.0120 | 0.0235 | 0.0351 | 0.0525 | 0.0699 | 42% |
| Au–Au | 3.033 | 1 | 0.0041 | 0.0133 | 0.0260 | 0.0389 | 0.0582 | 0.0776 | 46% |
| Au–Au | 3.038 | 1 | 0.0038 | 0.0116 | 0.0225 | 0.0336 | 0.0503 | 0.0671 | 43% |
| Au–Au | 3.075 | 1 | 0.0047 | 0.0161 | 0.0317 | 0.0473 | 0.0709 | 0.0945 | 32% |
| Au–Au | 3.082 | 1 | 0.0047 | 0.0161 | 0.0317 | 0.0474 | 0.0710 | 0.0946 | 29% |
| Au–Au | 3.112 | 1 | 0.0055 | 0.0200 | 0.0395 | 0.0590 | 0.0884 | 0.1178 | 22% |
| Au–Au | 3.202 | 1 | 0.0064 | 0.0248 | 0.0489 | 0.0732 | 0.1097 | 0.1463 | 3% |

Where a shell is narrow, a measurement sees its thermal σ² and the static variance of its lengths added together. By kind, and split at any gap of over 0.2 Å, these are:

| Pair | Contacts in the primitive cell | Mean length (Å) | Static variance (Å²) | Thermal σ² at 20 K (Å²) | At 300 K | Range of lengths (Å) | Range of σ² at 300 K |
| --- | --- | --- | --- | --- | --- | --- | --- |
| Au–Cl | 8 | 2.367 | 0.0000 | 0.0021 | 0.0041 | 2.361 to 2.374 | 0.0039 to 0.0042 |
| Au–I | 32 | 2.593 | 0.0001 | 0.0013 | 0.0035 | 2.571 to 2.605 | 0.0033 to 0.0038 |
| Au–Au | 40 | 3.008 | 0.0027 | 0.0033 | 0.0270 | 2.883 to 3.202 | 0.0131 to 0.0732 |

#### Pair distribution

Every pair within 13.5 Å adds a Gaussian of variance σ² at its distance. With ρᵢⱼ(r) the pairs of two elements per Å and per atom, each counted from both of its atoms, ρ the atoms per Å³ and w an element's weight, G(r) = Σ wᵢ·wⱼ·ρᵢⱼ(r)/(⟨w⟩²·r) − 4πr·ρ. Here ρ = 1/30.193. For X-rays w is taken as the atomic number, and for neutrons it is the natural element's scattering length in pymatgen's table. At 300 K, in 1/Å²:

| r (Å) | X-rays | neutrons |
| --- | --- | --- |
| 1.20 | −0.50 | −0.50 |
| 1.30 | −0.54 | −0.54 |
| 1.40 | −0.58 | −0.58 |
| 1.50 | −0.62 | −0.62 |
| 1.60 | −0.67 | −0.67 |
| 1.70 | −0.71 | −0.71 |
| 1.80 | −0.75 | −0.75 |
| 1.90 | −0.79 | −0.79 |
| 2.00 | −0.83 | −0.83 |
| 2.10 | −0.87 | −0.87 |
| 2.20 | −0.90 | −0.86 |
| 2.30 | −0.74 | 0.01 |
| 2.40 | −0.65 | 0.44 |
| 2.50 | 0.44 | 0.28 |
| 2.60 | 3.36 | 2.43 |
| 2.70 | 0.24 | −0.06 |
| 2.80 | 0.15 | −0.16 |
| 2.90 | 1.07 | 0.53 |
| 3.00 | 1.36 | 0.75 |
| 3.10 | 0.74 | 0.27 |
| 3.20 | −0.22 | −0.47 |
| 3.30 | −0.90 | −0.99 |
| 3.40 | −1.17 | −1.16 |
| 3.50 | −1.13 | −1.04 |
| 3.60 | −0.82 | −0.63 |
| 3.70 | −0.24 | 0.05 |
| 3.80 | 0.49 | 0.85 |
| 3.90 | 1.13 | 1.47 |
| 4.00 | 1.48 | 1.73 |
| 4.10 | 1.49 | 1.60 |
| 4.20 | 1.20 | 1.18 |
| 4.30 | 0.66 | 0.57 |
| 4.40 | 0.00 | −0.09 |
| 4.50 | −0.56 | −0.61 |
| 4.60 | −0.85 | −0.84 |
| 4.70 | −0.83 | −0.76 |
| 4.80 | −0.64 | −0.45 |
| 4.90 | −0.49 | −0.06 |
| 5.00 | −0.60 | −0.20 |
| 5.10 | −0.77 | −0.60 |
| 5.20 | −0.88 | −0.81 |
| 5.30 | −1.24 | −1.16 |
| 5.40 | −1.25 | −1.16 |
| 5.50 | −0.84 | −0.75 |
| 5.60 | −0.27 | −0.18 |
| 5.70 | 0.26 | 0.33 |
| 5.80 | 0.56 | 0.59 |
| 5.90 | 0.52 | 0.52 |
| 6.00 | 0.18 | 0.17 |
| 6.10 | −0.29 | −0.29 |
| 6.20 | −0.63 | −0.59 |
| 6.30 | −0.60 | −0.55 |
| 6.40 | −0.20 | −0.21 |
| 6.50 | 0.37 | 0.23 |
| 6.60 | 0.87 | 0.57 |
| 6.70 | 1.12 | 0.70 |
| 6.80 | 1.11 | 0.63 |
| 6.90 | 0.92 | 0.48 |
| 7.00 | 0.60 | 0.28 |
| 7.10 | 0.17 | 0.02 |
| 7.20 | −0.35 | −0.33 |
| 7.30 | −0.85 | −0.69 |
| 7.40 | −1.15 | −0.88 |
| 7.50 | −1.08 | −0.74 |
| 7.60 | −0.68 | −0.29 |
| 7.70 | −0.12 | 0.29 |
| 7.80 | 0.39 | 0.75 |
| 7.90 | 0.73 | 0.95 |
| 8.00 | 0.91 | 0.94 |

#### Kinetic energies and isotopes

An atom's kinetic energy K is half of its share of every mode's energy, and its mean force constant is its mass times its mean square angular frequency. K exceeds the classical 3kT/2 by an amount that, when hot, goes as the force constant over the mass, so among one element's sites the stiffest draws the heavy isotopes most. Modes too soft to count elsewhere are given their classical energy here. For a nominal isotope one unit heavier than the element's mean mass m, whether or not it has one, ln β = (K/kT − 3/2)/(m + 1), to first order in the mass. For the first site below at 300 K that is (41.942/25.852 − 1.5)/(35.45 + 1) = 3.36×10⁻³. Between two phases at equilibrium the difference of their 1000 ln β is the vibrational part of the fractionation, per thousand. In the heaviest elements the nucleus's size matters more.

| Element | Atoms | Nearest neighbour (Å) | K at 20 K (meV) | K at 300 K | K at 600 K | Force constant (N/m) | 1000 ln β at 300 K | At 600 K |
| --- | --- | --- | --- | --- | --- | --- | --- | --- |
| Cl | 1 | 2.366 | 17.429 | 41.942 | 79.170 | 91 | 3.36 | 0.86 |
| Cl | 1 | 2.365 | 17.388 | 41.935 | 79.166 | 91 | 3.35 | 0.85 |
| Cl | 1 | 2.372 | 17.156 | 41.843 | 79.118 | 88 | 3.25 | 0.83 |
| Cl | 1 | 2.361 | 17.461 | 41.986 | 79.192 | 93 | 3.40 | 0.87 |
| I | 1 | 2.572 | 9.391 | 39.774 | 78.058 | 101 | 0.30 | 0.08 |
| I | 1 | 2.602 | 9.307 | 39.741 | 78.041 | 98 | 0.29 | 0.07 |
| I | 1 | 2.592 | 9.355 | 39.756 | 78.049 | 99 | 0.30 | 0.07 |
| I | 1 | 2.600 | 9.311 | 39.742 | 78.042 | 98 | 0.29 | 0.07 |
| I | 1 | 2.574 | 9.268 | 39.758 | 78.050 | 100 | 0.30 | 0.07 |
| I | 1 | 2.581 | 9.353 | 39.759 | 78.051 | 100 | 0.30 | 0.07 |
| I | 1 | 2.592 | 9.400 | 39.768 | 78.055 | 101 | 0.30 | 0.08 |
| I | 1 | 2.595 | 9.297 | 39.739 | 78.040 | 98 | 0.29 | 0.07 |
| I | 1 | 2.580 | 9.377 | 39.766 | 78.054 | 100 | 0.30 | 0.08 |
| I | 1 | 2.596 | 9.366 | 39.753 | 78.047 | 99 | 0.29 | 0.07 |
| I | 1 | 2.603 | 9.298 | 39.731 | 78.036 | 97 | 0.29 | 0.07 |
| I | 1 | 2.595 | 9.346 | 39.762 | 78.052 | 100 | 0.30 | 0.07 |
| I | 1 | 2.571 | 9.351 | 39.767 | 78.054 | 101 | 0.30 | 0.08 |
| I | 1 | 2.594 | 9.384 | 39.775 | 78.058 | 101 | 0.30 | 0.08 |
| I | 1 | 2.571 | 9.539 | 39.821 | 78.082 | 106 | 0.32 | 0.08 |
| I | 1 | 2.573 | 9.434 | 39.784 | 78.063 | 102 | 0.30 | 0.08 |
| Au | 1 | 2.596 | 6.991 | 39.401 | 77.870 | 98 | 0.12 | 0.03 |
| Au | 1 | 2.599 | 6.871 | 39.383 | 77.861 | 96 | 0.12 | 0.03 |
| Au | 1 | 2.597 | 6.983 | 39.398 | 77.869 | 98 | 0.12 | 0.03 |
| Au | 1 | 2.595 | 6.997 | 39.400 | 77.870 | 98 | 0.12 | 0.03 |
| Au | 1 | 2.594 | 7.008 | 39.409 | 77.874 | 100 | 0.12 | 0.03 |
| Au | 1 | 2.374 | 7.099 | 39.456 | 77.899 | 108 | 0.13 | 0.03 |
| Au | 1 | 2.592 | 7.012 | 39.405 | 77.872 | 99 | 0.12 | 0.03 |
| Au | 1 | 2.365 | 6.963 | 39.448 | 77.895 | 106 | 0.13 | 0.03 |
| Au | 1 | 2.372 | 7.108 | 39.459 | 77.901 | 108 | 0.13 | 0.03 |
| Au | 1 | 2.366 | 7.022 | 39.457 | 77.900 | 108 | 0.13 | 0.03 |
| Au | 1 | 2.367 | 7.121 | 39.459 | 77.901 | 108 | 0.13 | 0.03 |
| Au | 1 | 2.595 | 7.042 | 39.407 | 77.873 | 99 | 0.12 | 0.03 |
| Au | 1 | 2.603 | 6.806 | 39.374 | 77.857 | 94 | 0.12 | 0.03 |
| Au | 1 | 2.597 | 6.876 | 39.390 | 77.864 | 97 | 0.12 | 0.03 |
| Au | 1 | 2.596 | 7.005 | 39.402 | 77.871 | 99 | 0.12 | 0.03 |
| Au | 1 | 2.364 | 7.070 | 39.456 | 77.899 | 108 | 0.13 | 0.03 |
| Au | 1 | 2.369 | 7.063 | 39.456 | 77.899 | 108 | 0.13 | 0.03 |
| Au | 1 | 2.596 | 7.071 | 39.410 | 77.875 | 100 | 0.12 | 0.03 |
| Au | 1 | 2.361 | 6.934 | 39.448 | 77.895 | 106 | 0.13 | 0.03 |
| Au | 1 | 2.592 | 6.963 | 39.401 | 77.870 | 98 | 0.12 | 0.03 |

### Ordering F1-1

The phonons are the learned potential's, from a supercell of 1400 atoms and a mesh of 8×8×6 wave vectors. Distances are those of its static structure, with no thermal expansion.

#### Near contacts

Each row is a set of contacts that symmetry makes equal, in the first shell of its two elements. Two elements are listed if their shortest distance is within 1.25 times the larger of their nearest-neighbour distances. A shell ends at the widest gap in their distances that begins within 1.35 times the shortest. σ² is in Å². The last column is the share of the two atoms' separate motion at 300 K that their moving together removes.

| Pair | Length (Å) | In the primitive cell | σ² at 20 K | σ² at 100 K | σ² at 200 K | σ² at 300 K | σ² at 450 K | σ² at 600 K | Correlation |
| --- | --- | --- | --- | --- | --- | --- | --- | --- | --- |
| Au–Cl | 2.361 | 1 | 0.0021 | 0.0022 | 0.0029 | 0.0039 | 0.0055 | 0.0071 | 93% |
| Au–Cl | 2.362 | 1 | 0.0021 | 0.0022 | 0.0030 | 0.0039 | 0.0055 | 0.0072 | 95% |
| Au–Cl | 2.363 | 1 | 0.0021 | 0.0023 | 0.0030 | 0.0039 | 0.0055 | 0.0072 | 94% |
| Au–Cl | 2.363 | 1 | 0.0021 | 0.0023 | 0.0030 | 0.0039 | 0.0055 | 0.0072 | 94% |
| Au–Cl | 2.367 | 1 | 0.0021 | 0.0023 | 0.0030 | 0.0041 | 0.0057 | 0.0075 | 94% |
| Au–Cl | 2.368 | 1 | 0.0021 | 0.0023 | 0.0030 | 0.0041 | 0.0057 | 0.0075 | 94% |
| Au–Cl | 2.370 | 1 | 0.0021 | 0.0023 | 0.0031 | 0.0041 | 0.0058 | 0.0076 | 94% |
| Au–Cl | 2.372 | 1 | 0.0021 | 0.0023 | 0.0031 | 0.0041 | 0.0059 | 0.0076 | 94% |
| Au–I | 2.569 | 1 | 0.0012 | 0.0015 | 0.0023 | 0.0032 | 0.0047 | 0.0061 | 95% |
| Au–I | 2.570 | 1 | 0.0012 | 0.0015 | 0.0023 | 0.0032 | 0.0047 | 0.0062 | 95% |
| Au–I | 2.570 | 1 | 0.0012 | 0.0015 | 0.0023 | 0.0032 | 0.0047 | 0.0062 | 95% |
| Au–I | 2.571 | 1 | 0.0012 | 0.0015 | 0.0023 | 0.0033 | 0.0048 | 0.0063 | 94% |
| Au–I | 2.571 | 1 | 0.0012 | 0.0015 | 0.0023 | 0.0033 | 0.0048 | 0.0063 | 95% |
| Au–I | 2.573 | 1 | 0.0012 | 0.0015 | 0.0024 | 0.0033 | 0.0048 | 0.0064 | 95% |
| Au–I | 2.574 | 1 | 0.0012 | 0.0015 | 0.0023 | 0.0033 | 0.0048 | 0.0063 | 95% |
| Au–I | 2.577 | 1 | 0.0012 | 0.0015 | 0.0024 | 0.0034 | 0.0049 | 0.0065 | 95% |
| Au–I | 2.590 | 1 | 0.0013 | 0.0016 | 0.0024 | 0.0034 | 0.0050 | 0.0066 | 93% |
| Au–I | 2.592 | 1 | 0.0013 | 0.0016 | 0.0024 | 0.0034 | 0.0050 | 0.0066 | 93% |
| Au–I | 2.592 | 1 | 0.0013 | 0.0016 | 0.0025 | 0.0035 | 0.0051 | 0.0067 | 93% |
| Au–I | 2.593 | 1 | 0.0013 | 0.0016 | 0.0025 | 0.0035 | 0.0051 | 0.0068 | 92% |
| Au–I | 2.594 | 1 | 0.0013 | 0.0016 | 0.0025 | 0.0035 | 0.0051 | 0.0067 | 92% |
| Au–I | 2.596 | 1 | 0.0013 | 0.0016 | 0.0025 | 0.0036 | 0.0052 | 0.0069 | 93% |
| Au–I | 2.597 | 1 | 0.0013 | 0.0016 | 0.0025 | 0.0036 | 0.0052 | 0.0069 | 92% |
| Au–I | 2.598 | 1 | 0.0013 | 0.0016 | 0.0026 | 0.0036 | 0.0053 | 0.0070 | 93% |
| Au–I | 2.600 | 1 | 0.0013 | 0.0016 | 0.0026 | 0.0036 | 0.0053 | 0.0070 | 93% |
| Au–I | 2.600 | 1 | 0.0013 | 0.0016 | 0.0026 | 0.0037 | 0.0054 | 0.0071 | 93% |
| Au–I | 2.600 | 1 | 0.0013 | 0.0016 | 0.0026 | 0.0037 | 0.0053 | 0.0070 | 93% |
| Au–I | 2.600 | 1 | 0.0013 | 0.0016 | 0.0026 | 0.0036 | 0.0053 | 0.0070 | 92% |
| Au–I | 2.600 | 1 | 0.0013 | 0.0016 | 0.0026 | 0.0037 | 0.0054 | 0.0071 | 93% |
| Au–I | 2.600 | 1 | 0.0013 | 0.0016 | 0.0026 | 0.0037 | 0.0054 | 0.0071 | 92% |
| Au–I | 2.601 | 1 | 0.0013 | 0.0016 | 0.0026 | 0.0036 | 0.0053 | 0.0070 | 92% |
| Au–I | 2.601 | 1 | 0.0013 | 0.0016 | 0.0026 | 0.0037 | 0.0054 | 0.0071 | 92% |
| Au–I | 2.603 | 1 | 0.0013 | 0.0017 | 0.0026 | 0.0037 | 0.0055 | 0.0072 | 93% |
| Au–I | 2.603 | 1 | 0.0013 | 0.0016 | 0.0026 | 0.0037 | 0.0054 | 0.0071 | 94% |
| Au–I | 2.604 | 1 | 0.0013 | 0.0016 | 0.0026 | 0.0037 | 0.0054 | 0.0071 | 93% |
| Au–I | 2.604 | 1 | 0.0013 | 0.0017 | 0.0026 | 0.0037 | 0.0055 | 0.0072 | 94% |
| Au–I | 2.604 | 1 | 0.0013 | 0.0016 | 0.0026 | 0.0037 | 0.0054 | 0.0071 | 93% |
| Au–I | 2.606 | 1 | 0.0013 | 0.0017 | 0.0026 | 0.0037 | 0.0055 | 0.0072 | 92% |
| Au–I | 2.606 | 1 | 0.0013 | 0.0017 | 0.0027 | 0.0038 | 0.0055 | 0.0073 | 93% |
| Au–I | 2.607 | 1 | 0.0013 | 0.0017 | 0.0027 | 0.0038 | 0.0055 | 0.0073 | 93% |
| Au–Au | 2.908 | 1 | 0.0024 | 0.0053 | 0.0100 | 0.0148 | 0.0221 | 0.0294 | 80% |
| Au–Au | 2.911 | 1 | 0.0024 | 0.0054 | 0.0101 | 0.0150 | 0.0224 | 0.0298 | 80% |
| Au–Au | 2.915 | 1 | 0.0025 | 0.0061 | 0.0117 | 0.0173 | 0.0259 | 0.0345 | 67% |
| Au–Au | 2.927 | 1 | 0.0026 | 0.0065 | 0.0124 | 0.0185 | 0.0276 | 0.0368 | 64% |
| Au–Au | 2.929 | 1 | 0.0025 | 0.0058 | 0.0110 | 0.0163 | 0.0243 | 0.0324 | 72% |
| Au–Au | 2.943 | 1 | 0.0026 | 0.0063 | 0.0121 | 0.0180 | 0.0268 | 0.0357 | 75% |
| Au–Au | 2.965 | 1 | 0.0026 | 0.0060 | 0.0115 | 0.0171 | 0.0255 | 0.0339 | 62% |
| Au–Au | 2.966 | 1 | 0.0030 | 0.0082 | 0.0158 | 0.0236 | 0.0353 | 0.0470 | 55% |
| Au–Au | 2.973 | 1 | 0.0027 | 0.0064 | 0.0123 | 0.0183 | 0.0273 | 0.0363 | 60% |
| Au–Au | 2.974 | 1 | 0.0027 | 0.0063 | 0.0119 | 0.0177 | 0.0265 | 0.0352 | 61% |
| Au–Au | 2.976 | 1 | 0.0032 | 0.0092 | 0.0177 | 0.0264 | 0.0395 | 0.0526 | 60% |
| Au–Au | 2.980 | 1 | 0.0027 | 0.0063 | 0.0120 | 0.0179 | 0.0267 | 0.0355 | 60% |
| Au–Au | 2.980 | 1 | 0.0027 | 0.0064 | 0.0122 | 0.0181 | 0.0271 | 0.0361 | 60% |
| Au–Au | 2.982 | 1 | 0.0027 | 0.0065 | 0.0124 | 0.0185 | 0.0276 | 0.0368 | 60% |
| Au–Au | 2.984 | 1 | 0.0027 | 0.0065 | 0.0125 | 0.0185 | 0.0277 | 0.0368 | 59% |
| Au–Au | 2.986 | 1 | 0.0032 | 0.0091 | 0.0176 | 0.0263 | 0.0393 | 0.0523 | 51% |
| Au–Au | 2.988 | 1 | 0.0033 | 0.0096 | 0.0185 | 0.0276 | 0.0413 | 0.0550 | 52% |
| Au–Au | 2.992 | 1 | 0.0028 | 0.0068 | 0.0130 | 0.0194 | 0.0290 | 0.0386 | 58% |
| Au–Au | 2.992 | 1 | 0.0034 | 0.0097 | 0.0188 | 0.0281 | 0.0420 | 0.0559 | 51% |
| Au–Au | 2.992 | 1 | 0.0027 | 0.0065 | 0.0125 | 0.0185 | 0.0277 | 0.0369 | 58% |
| Au–Au | 2.999 | 1 | 0.0035 | 0.0103 | 0.0201 | 0.0300 | 0.0449 | 0.0598 | 46% |
| Au–Au | 3.000 | 1 | 0.0028 | 0.0067 | 0.0128 | 0.0190 | 0.0284 | 0.0378 | 57% |
| Au–Au | 3.022 | 1 | 0.0038 | 0.0118 | 0.0231 | 0.0344 | 0.0515 | 0.0686 | 47% |
| Au–Au | 3.024 | 1 | 0.0036 | 0.0110 | 0.0215 | 0.0321 | 0.0480 | 0.0640 | 48% |
| Au–Au | 3.031 | 1 | 0.0040 | 0.0129 | 0.0251 | 0.0375 | 0.0561 | 0.0748 | 49% |
| Au–Au | 3.033 | 1 | 0.0033 | 0.0087 | 0.0168 | 0.0251 | 0.0375 | 0.0500 | 52% |
| Au–Au | 3.035 | 1 | 0.0033 | 0.0088 | 0.0170 | 0.0253 | 0.0378 | 0.0504 | 53% |
| Au–Au | 3.037 | 1 | 0.0033 | 0.0089 | 0.0173 | 0.0257 | 0.0385 | 0.0512 | 52% |
| Au–Au | 3.038 | 1 | 0.0033 | 0.0089 | 0.0172 | 0.0256 | 0.0383 | 0.0510 | 52% |
| Au–Au | 3.038 | 1 | 0.0032 | 0.0085 | 0.0165 | 0.0245 | 0.0367 | 0.0489 | 54% |
| Au–Au | 3.040 | 1 | 0.0033 | 0.0086 | 0.0165 | 0.0246 | 0.0368 | 0.0490 | 54% |
| Au–Au | 3.042 | 1 | 0.0033 | 0.0090 | 0.0173 | 0.0258 | 0.0386 | 0.0514 | 52% |
| Au–Au | 3.044 | 1 | 0.0033 | 0.0088 | 0.0170 | 0.0253 | 0.0378 | 0.0503 | 53% |
| Au–Au | 3.045 | 1 | 0.0034 | 0.0092 | 0.0178 | 0.0266 | 0.0397 | 0.0529 | 51% |
| Au–Au | 3.046 | 1 | 0.0033 | 0.0089 | 0.0172 | 0.0256 | 0.0382 | 0.0509 | 52% |
| Au–Au | 3.048 | 1 | 0.0042 | 0.0136 | 0.0267 | 0.0398 | 0.0597 | 0.0795 | 34% |
| Au–Au | 3.056 | 1 | 0.0043 | 0.0141 | 0.0277 | 0.0413 | 0.0618 | 0.0824 | 31% |
| Au–Au | 3.136 | 1 | 0.0053 | 0.0193 | 0.0381 | 0.0569 | 0.0853 | 0.1137 | 23% |
| Au–Au | 3.169 | 1 | 0.0055 | 0.0203 | 0.0399 | 0.0597 | 0.0895 | 0.1192 | 19% |
| Au–Au | 3.269 | 1 | 0.0059 | 0.0224 | 0.0442 | 0.0661 | 0.0990 | 0.1320 | 12% |

Where a shell is narrow, a measurement sees its thermal σ² and the static variance of its lengths added together. By kind, and split at any gap of over 0.2 Å, these are:

| Pair | Contacts in the primitive cell | Mean length (Å) | Static variance (Å²) | Thermal σ² at 20 K (Å²) | At 300 K | Range of lengths (Å) | Range of σ² at 300 K |
| --- | --- | --- | --- | --- | --- | --- | --- |
| Au–Cl | 8 | 2.366 | 0.0000 | 0.0021 | 0.0040 | 2.361 to 2.372 | 0.0039 to 0.0041 |
| Au–I | 32 | 2.593 | 0.0002 | 0.0013 | 0.0035 | 2.569 to 2.607 | 0.0032 to 0.0038 |
| Au–Au | 40 | 3.010 | 0.0046 | 0.0033 | 0.0267 | 2.908 to 3.269 | 0.0148 to 0.0661 |

#### Pair distribution

Every pair within 13.5 Å adds a Gaussian of variance σ² at its distance. With ρᵢⱼ(r) the pairs of two elements per Å and per atom, each counted from both of its atoms, ρ the atoms per Å³ and w an element's weight, G(r) = Σ wᵢ·wⱼ·ρᵢⱼ(r)/(⟨w⟩²·r) − 4πr·ρ. Here ρ = 1/30.161. For X-rays w is taken as the atomic number, and for neutrons it is the natural element's scattering length in pymatgen's table. At 300 K, in 1/Å²:

| r (Å) | X-rays | neutrons |
| --- | --- | --- |
| 1.20 | −0.50 | −0.50 |
| 1.30 | −0.54 | −0.54 |
| 1.40 | −0.58 | −0.58 |
| 1.50 | −0.62 | −0.62 |
| 1.60 | −0.67 | −0.67 |
| 1.70 | −0.71 | −0.71 |
| 1.80 | −0.75 | −0.75 |
| 1.90 | −0.79 | −0.79 |
| 2.00 | −0.83 | −0.83 |
| 2.10 | −0.87 | −0.87 |
| 2.20 | −0.90 | −0.86 |
| 2.30 | −0.74 | 0.03 |
| 2.40 | −0.66 | 0.42 |
| 2.50 | 0.44 | 0.27 |
| 2.60 | 3.33 | 2.41 |
| 2.70 | 0.25 | −0.05 |
| 2.80 | 0.16 | −0.15 |
| 2.90 | 1.09 | 0.55 |
| 3.00 | 1.34 | 0.74 |
| 3.10 | 0.68 | 0.22 |
| 3.20 | −0.25 | −0.50 |
| 3.30 | −0.88 | −0.97 |
| 3.40 | −1.14 | −1.13 |
| 3.50 | −1.11 | −1.00 |
| 3.60 | −0.81 | −0.58 |
| 3.70 | −0.25 | 0.10 |
| 3.80 | 0.45 | 0.85 |
| 3.90 | 1.06 | 1.42 |
| 4.00 | 1.42 | 1.65 |
| 4.10 | 1.46 | 1.53 |
| 4.20 | 1.20 | 1.15 |
| 4.30 | 0.70 | 0.57 |
| 4.40 | 0.06 | −0.06 |
| 4.50 | −0.49 | −0.57 |
| 4.60 | −0.79 | −0.80 |
| 4.70 | −0.80 | −0.75 |
| 4.80 | −0.63 | −0.45 |
| 4.90 | −0.50 | −0.06 |
| 5.00 | −0.62 | −0.23 |
| 5.10 | −0.79 | −0.62 |
| 5.20 | −0.88 | −0.81 |
| 5.30 | −1.21 | −1.13 |
| 5.40 | −1.21 | −1.13 |
| 5.50 | −0.82 | −0.74 |
| 5.60 | −0.28 | −0.19 |
| 5.70 | 0.22 | 0.30 |
| 5.80 | 0.51 | 0.55 |
| 5.90 | 0.47 | 0.48 |
| 6.00 | 0.15 | 0.14 |
| 6.10 | −0.30 | −0.28 |
| 6.20 | −0.61 | −0.54 |
| 6.30 | −0.58 | −0.50 |
| 6.40 | −0.21 | −0.19 |
| 6.50 | 0.35 | 0.22 |
| 6.60 | 0.87 | 0.55 |
| 6.70 | 1.17 | 0.69 |
| 6.80 | 1.18 | 0.64 |
| 6.90 | 0.96 | 0.49 |
| 7.00 | 0.60 | 0.28 |
| 7.10 | 0.15 | 0.01 |
| 7.20 | −0.37 | −0.33 |
| 7.30 | −0.85 | −0.66 |
| 7.40 | −1.11 | −0.82 |
| 7.50 | −1.05 | −0.68 |
| 7.60 | −0.68 | −0.26 |
| 7.70 | −0.14 | 0.28 |
| 7.80 | 0.37 | 0.72 |
| 7.90 | 0.74 | 0.93 |
| 8.00 | 0.95 | 0.93 |

#### Kinetic energies and isotopes

An atom's kinetic energy K is half of its share of every mode's energy, and its mean force constant is its mass times its mean square angular frequency. K exceeds the classical 3kT/2 by an amount that, when hot, goes as the force constant over the mass, so among one element's sites the stiffest draws the heavy isotopes most. Modes too soft to count elsewhere are given their classical energy here. For a nominal isotope one unit heavier than the element's mean mass m, whether or not it has one, ln β = (K/kT − 3/2)/(m + 1), to first order in the mass. For the first site below at 300 K that is (41.906/25.852 − 1.5)/(35.45 + 1) = 3.32×10⁻³. Between two phases at equilibrium the difference of their 1000 ln β is the vibrational part of the fractionation, per thousand. In the heaviest elements the nucleus's size matters more.

| Element | Atoms | Nearest neighbour (Å) | K at 20 K (meV) | K at 300 K | K at 600 K | Force constant (N/m) | 1000 ln β at 300 K | At 600 K |
| --- | --- | --- | --- | --- | --- | --- | --- | --- |
| Cl | 1 | 2.368 | 17.342 | 41.906 | 79.151 | 90 | 3.32 | 0.85 |
| Cl | 1 | 2.363 | 17.534 | 41.974 | 79.186 | 92 | 3.39 | 0.87 |
| Cl | 1 | 2.362 | 17.529 | 41.975 | 79.187 | 92 | 3.39 | 0.87 |
| Cl | 1 | 2.361 | 17.596 | 42.023 | 79.212 | 94 | 3.44 | 0.88 |
| I | 1 | 2.592 | 9.408 | 39.781 | 78.061 | 102 | 0.30 | 0.08 |
| I | 1 | 2.573 | 9.370 | 39.767 | 78.054 | 101 | 0.30 | 0.08 |
| I | 1 | 2.596 | 9.281 | 39.738 | 78.039 | 98 | 0.29 | 0.07 |
| I | 1 | 2.606 | 9.205 | 39.712 | 78.026 | 95 | 0.28 | 0.07 |
| I | 1 | 2.598 | 9.260 | 39.732 | 78.036 | 97 | 0.29 | 0.07 |
| I | 1 | 2.600 | 9.327 | 39.747 | 78.044 | 98 | 0.29 | 0.07 |
| I | 1 | 2.601 | 9.309 | 39.742 | 78.041 | 98 | 0.29 | 0.07 |
| I | 1 | 2.593 | 9.312 | 39.746 | 78.044 | 98 | 0.29 | 0.07 |
| I | 1 | 2.577 | 9.365 | 39.769 | 78.055 | 101 | 0.30 | 0.08 |
| I | 1 | 2.570 | 9.479 | 39.807 | 78.075 | 105 | 0.31 | 0.08 |
| I | 1 | 2.571 | 9.434 | 39.785 | 78.064 | 102 | 0.30 | 0.08 |
| I | 1 | 2.570 | 9.567 | 39.820 | 78.081 | 106 | 0.32 | 0.08 |
| I | 1 | 2.569 | 9.581 | 39.815 | 78.079 | 105 | 0.31 | 0.08 |
| I | 1 | 2.604 | 9.180 | 39.707 | 78.024 | 94 | 0.28 | 0.07 |
| I | 1 | 2.597 | 9.218 | 39.729 | 78.035 | 97 | 0.29 | 0.07 |
| I | 1 | 2.571 | 9.443 | 39.790 | 78.066 | 103 | 0.31 | 0.08 |
| Au | 1 | 2.372 | 7.107 | 39.461 | 77.902 | 108 | 0.13 | 0.03 |
| Au | 1 | 2.592 | 7.126 | 39.420 | 77.880 | 101 | 0.13 | 0.03 |
| Au | 1 | 2.600 | 6.782 | 39.375 | 77.857 | 94 | 0.12 | 0.03 |
| Au | 1 | 2.598 | 6.804 | 39.380 | 77.860 | 95 | 0.12 | 0.03 |
| Au | 1 | 2.590 | 7.023 | 39.409 | 77.874 | 100 | 0.12 | 0.03 |
| Au | 1 | 2.363 | 7.108 | 39.463 | 77.903 | 109 | 0.13 | 0.03 |
| Au | 1 | 2.600 | 6.998 | 39.397 | 77.868 | 98 | 0.12 | 0.03 |
| Au | 1 | 2.603 | 6.875 | 39.383 | 77.861 | 95 | 0.12 | 0.03 |
| Au | 1 | 2.594 | 7.079 | 39.412 | 77.876 | 100 | 0.12 | 0.03 |
| Au | 1 | 2.370 | 7.084 | 39.458 | 77.900 | 108 | 0.13 | 0.03 |
| Au | 1 | 2.593 | 7.077 | 39.414 | 77.877 | 100 | 0.12 | 0.03 |
| Au | 1 | 2.363 | 6.923 | 39.445 | 77.894 | 106 | 0.13 | 0.03 |
| Au | 1 | 2.367 | 7.024 | 39.450 | 77.896 | 107 | 0.13 | 0.03 |
| Au | 1 | 2.592 | 6.989 | 39.404 | 77.872 | 99 | 0.12 | 0.03 |
| Au | 1 | 2.361 | 6.951 | 39.451 | 77.897 | 107 | 0.13 | 0.03 |
| Au | 1 | 2.597 | 7.086 | 39.409 | 77.874 | 100 | 0.12 | 0.03 |
| Au | 1 | 2.362 | 7.183 | 39.478 | 77.911 | 111 | 0.14 | 0.03 |
| Au | 1 | 2.368 | 7.114 | 39.465 | 77.904 | 109 | 0.13 | 0.03 |
| Au | 1 | 2.604 | 6.882 | 39.381 | 77.860 | 95 | 0.12 | 0.03 |
| Au | 1 | 2.596 | 7.002 | 39.402 | 77.871 | 99 | 0.12 | 0.03 |

### Limits

As a test, six supercells were drawn from the harmonic phonons' own distribution of displacements, with zero-point motion. This is the rms force that the harmonic constants miss in them, as a share of the whole, at the first of 100, 300 and 600 K where it passes 40%. The test's supercell is smaller than the phonons', and has harmonic constants of its own. A large share need not shift an element's mean frequency much.

| T (K) | All atoms of ordering F1-219 | Au | Cl | I |
| --- | --- | --- | --- | --- |
| 300 | 36% | 40% | 28% | 30% |
| 600 | 67% | 75% | 43% | 42% |

| T (K) | All atoms of ordering F1-58 | Au | I | Cl |
| --- | --- | --- | --- | --- |
| 300 | 36% | 41% | 29% | 33% |
| 600 | 63% | 71% | 46% | 41% |

| T (K) | All atoms of ordering F1-128 | Au | I | Cl |
| --- | --- | --- | --- | --- |
| 300 | 41% | 47% | 32% | 30% |

| T (K) | All atoms of ordering F1-1 | Cl | I | Au |
| --- | --- | --- | --- | --- |
| 600 | 54% | 44% | 45% | 60% |

The motion is harmonic, so the peaks are symmetric. These values have no error bar of their own. In ordering F1-219 67% of the rms force at 600 K isn't harmonic, so its values at that temperature and above are rough. For Au in ordering F1-219 40% of the rms force isn't harmonic at 300 K, so that element's motion is rough from there. In ordering F1-58 63% of the rms force at 600 K isn't harmonic, so its values at that temperature and above are rough. For Au in ordering F1-58 41% of the rms force isn't harmonic at 300 K, so that element's motion is rough from there. In ordering F1-128 41% of the rms force at 300 K isn't harmonic, so its values at that temperature and above are rough. In ordering F1-1 54% of the rms force at 600 K isn't harmonic, so its values at that temperature and above are rough. No separate long-range electric term is added to the phonons, so the splitting of longitudinal from transverse optical modes is missing at Γ and rough near it.

## Optical properties of Au5I4Cl in polymorph F1

Values are weighted means over 3 orderings of this polymorph, ordering F1-219 (P1) (35%), ordering F1-58 (P1) (33%) and ordering F1-128 (P1) (19%), which together stand for 87% of its weight at 300 K. Each one's share includes the orderings that it stands for, which have no DFT of their own.

### Ordering F1-219 (P1)

#### Set-up

The cell has 40 atoms, and these vectors in Å, which fix the axes x, y and z and all fractional coordinates: a₁ = (9.4993, 0.0138, 0.0099); a₂ = (0.0202, 9.5001, -0.0279); a₃ = (3.8206, 1.8571, 13.7649). The ground state is that of r²SCAN+rVV10 in VASP, at 600 eV on a 2×2×2 mesh, with 520 valence electrons.

```
       N       E                     dE             d eps       ncg     rms          rms(c)
DAV:   1    -0.140459071534E+04   -0.14046E+04   -0.13655E+01  6584   0.183E+01    0.176E+01
DAV:   2    -0.140451914833E+04    0.71567E-01   -0.77583E-01  8912   0.516E+00    0.120E+01
DAV:   3    -0.140452086727E+04   -0.17189E-02   -0.45424E-01  8200   0.277E+00    0.191E+00
DAV:   4    -0.140450140646E+04    0.19461E-01   -0.99098E-02  8544   0.212E+00    0.565E-01
DAV:   5    -0.140450238020E+04   -0.97374E-03   -0.16284E-02  7712   0.515E-01    0.298E-01
DAV:   6    -0.140450255480E+04   -0.17460E-03   -0.15473E-03  8176   0.278E-01    0.174E-01
DAV:   7    -0.140450257770E+04   -0.22900E-04   -0.26744E-04  6936   0.829E-02    0.754E-02
DAV:   8    -0.140450258046E+04   -0.27593E-05   -0.24942E-05  3256   0.408E-02
   1 F= -.14045026E+04 E0= -.14045026E+04  d E =-.105548E-22
```

Its density was then held while many empty bands were found on other meshes. ε₂ is the sum of the squared dipoles of all the vertical transitions at each energy, broadened by Gaussians of 0.1 eV, since tetrahedra need too much memory in so large a cell. This treats electrons and holes as independent, so it has no excitons, no local fields and no transitions that need a phonon. These are the optical run's main settings.

```
ENCUT = 600
NBANDS = 603
ISMEAR = 0
SIGMA = 0.1
METAGGA = R2SCAN
LUSE_VDW = True
BPARAM = 11.95
CPARAM = 0.0093
ICHARG = 11
LOPTICS = True
OMEGAMAX = 120
NEDOS = 12001
CSHIFT = 1e-06
```

#### Convergence

Both meshes are moved off Γ by half a step, along each axis that has more than one point. A point that lies right on a light band's edge gives that edge too much weight, and here the edge is at Γ.

On the 2×2×1 mesh VASP's real part begins with the static tensor:

```
  frequency dependent      REAL DIELECTRIC FUNCTION (independent particle, no local field effects) density-density
     E(ev)        X           Y           Z
    0.000000    6.518904    6.492876    7.013975
```

On the 3×3×2 mesh VASP's real part begins with the static tensor:

```
  frequency dependent      REAL DIELECTRIC FUNCTION (independent particle, no local field effects) density-density
     E(ev)        X           Y           Z
    0.000000    6.707282    6.689429    6.943943
```

| Mesh | Distinct points | Bands | Complete to (eV) | Least direct gap (eV) | ε₁(0) along x | Along y | Along z | Mean |
| --- | --- | --- | --- | --- | --- | --- | --- | --- |
| 2×2×1 | 2 | 608 | 23.48 | 2.158 | 6.517 | 6.492 | 7.013 | 6.674 |
| 3×3×2 | 9 | 608 | 23.31 | 2.071 | 6.705 | 6.688 | 6.943 | 6.779 |

A run is complete up to its top band's lowest level, measured from the valence top. VASP rounds the number of bands up to suit its processors, so two meshes can have unlike numbers. The finer mesh is the one used from here on. As a check, the static limit was also summed directly from the dipoles at the mesh's points, as ε = 1 + (8π e²/V) Σ w r²/ΔE, where r² is the squared dipole as a mean over x, y and z, with e² = 14.400 eV Å, V = 1242.33 Å³ and w each point's weight with its spins. That gives 6.779, against 6.780 from VASP. Up to 21 eV, where both runs are complete, this sum is 6.597 on the coarser mesh and 6.702 on the finer. The table shows how this sum and the oscillator strengths build up with the transitions' energy.

| Up to (eV) | ε₁(0) so far | Electrons' worth of strength |
| --- | --- | --- |
| 3 | 1.355 | 2.33 |
| 4 | 2.874 | 18.93 |
| 5 | 4.133 | 41.88 |
| 6 | 4.813 | 60.08 |
| 7 | 5.287 | 78.10 |
| 8 | 5.543 | 90.94 |
| 9 | 5.780 | 106.41 |
| 10 | 5.984 | 122.95 |
| 12 | 6.257 | 152.38 |
| 14 | 6.431 | 178.58 |
| 16 | 6.546 | 201.69 |
| 18 | 6.624 | 222.03 |
| 20 | 6.681 | 240.25 |
| 22 | 6.721 | 256.01 |
| 24 | 6.750 | 270.02 |
| 26 | 6.768 | 279.94 |
| 28 | 6.773 | 283.20 |
| 30 | 6.773 | 283.52 |
| all | 6.779 | 303.99 |

A complete set of bands would give about the cell's 520 electrons, so 216 are missing, all in transitions above 23.31 eV. One electron's strength at the energy ΔE adds (4π e² ħ²/mV)/ΔE² = 1.11 eV²/ΔE² to the static permittivity. So the permittivity here is too low, by at most 216 × 1.11/23.31² = 0.44, and by less as far as those transitions lie higher.

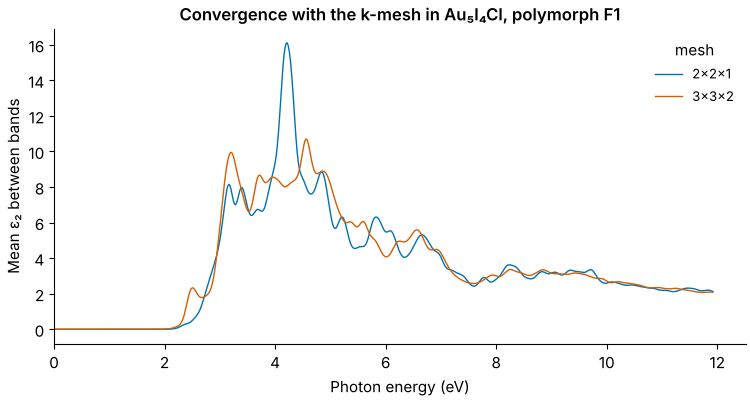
Ordering F1-219 (P1). The mean ε₂ of transitions between bands on each k-mesh, as calculated, with no shift and no further smoothing.

#### The gap

The band edges were sought on the finer mesh and in a further run at the held density, at Γ and at the band edges' own points. These are VASP's levels in eV round the gap, where the edges and the least direct gap lie.

```
 k-point     2 :       0.0000    0.0000    0.0000
  band No.  band energies     occupation
    259       3.4466      2.00000
    260       3.4709      2.00000
    261       5.4014      0.00000
    262       5.4928      0.00000
 k-point     3 :       0.3333    0.0000    0.0000
  band No.  band energies     occupation
    259       3.1434      2.00000
    260       3.2130      2.00000
    261       5.2370      0.00000
    262       5.3628      0.00000
```

So r²SCAN+rVV10 has the valence top at Γ and the conduction bottom at (0.333, 0, 0), and its gap is 5.2370 − 3.4709 = 1.766 eV. The least direct gap is 1.931 eV, at Γ.

A semilocal functional tends to make gaps too narrow, so the levels were calculated again in the hybrid HSE06. A gap needs fewer k-points than a spectrum does. It was run at 500 eV on a 2×2×1 mesh, with the band edges' own points added at no weight where the mesh lacks them. r²SCAN was run first with the same settings and no rVV10, to give the starting orbitals and a gap to compare with.

```
 k-point     1 :       0.0000    0.0000    0.0000
  band No.  band energies     occupation
    259       3.4562      2.00000
    260       3.4797      2.00000
    261       5.4403      0.00000
    262       5.5212      0.00000
 k-point     2 :       0.5000    0.0000    0.0000
  band No.  band energies     occupation
    259       3.0306      2.00000
    260       3.0968      2.00000
    261       5.2252      0.00000
    262       5.3298      0.00000
```

Its gap is 5.2252 − 3.4797 = 1.746 eV, and its least direct gap among these few points 1.961 eV. The hybrid then took these settings and cycles.

```
ENCUT = 500
NBANDS = 304
GGA = PE
LHFCALC = True
HFSCREEN = 0.20787
PRECFOCK = Fast
```

```
       N       E                     dE             d eps       ncg     rms          rms(c)
DAV:   1    -0.695666047633E+02   -0.69567E+02   -0.83622E+00  4768   0.229E+01    0.185E+01
DAV:   2    -0.697101994957E+02   -0.14359E+00   -0.82050E-01  4848   0.281E+00    0.152E+01
DAV:   3    -0.697127144246E+02   -0.25149E-02   -0.72879E-02  5504   0.105E+00    0.112E+01
DAV:   4    -0.697105163835E+02    0.21980E-02   -0.72546E-03  2992   0.488E-01    0.805E+00
DAV:   5    -0.697112461860E+02   -0.72980E-03   -0.14258E-02  3168   0.355E-01    0.613E+00
DAV:   6    -0.697124225424E+02   -0.11764E-02   -0.21688E-03  1952   0.265E-01    0.472E+00
DAV:   7    -0.697131538522E+02   -0.73131E-03   -0.14992E-03  1776   0.265E-01    0.355E+00
DAV:   8    -0.697136607246E+02   -0.50687E-03   -0.13094E-03  1760   0.267E-01    0.273E+00
DAV:   9    -0.697140181311E+02   -0.35741E-03   -0.11382E-03  1760   0.235E-01
   1 F= -.69714018E+02 E0= -.69714018E+02  d E =-.680523E-32
```

These are its levels at every point that was run.

```
 k-point     1 :       0.0000    0.0000    0.0000
  band No.  band energies     occupation
    259       3.0846      2.00000
    260       3.1101      2.00000
    261       5.7122      0.00000
    262       5.8241      0.00000
 k-point     2 :       0.5000    0.0000    0.0000
  band No.  band energies     occupation
    259       2.6100      2.00000
    260       2.6696      2.00000
    261       5.4842      0.00000
    262       5.5928      0.00000
 k-point     3 :       0.0000    0.5000    0.0000
  band No.  band energies     occupation
    259       2.6378      2.00000
    260       2.6642      2.00000
    261       5.6828      0.00000
    262       5.8699      0.00000
 k-point     4 :       0.5000    0.5000    0.0000
  band No.  band energies     occupation
    259       2.8062      2.00000
    260       2.8343      2.00000
    261       5.8992      0.00000
    262       5.9332      0.00000
 k-point     5 :       0.3333    0.0000    0.0000
  band No.  band energies     occupation
    259       2.7276      2.00000
    260       2.8260      2.00000
    261       5.5351      0.00000
    262       5.6670      0.00000
```

The valence top lies at Γ and the conduction bottom at (0.5, 0, 0), so the gap is 5.4842 − 3.1101 = 2.374 eV. Among these points the least direct gap is 2.602 eV, at Γ. At the same settings the hybrid thus changes the gap by +0.629 eV. Those settings, with no rVV10, a lower cutoff and fewer points, take the gap from r²SCAN+rVV10's 1.766 to 1.746 eV, which no error bar here covers. Against the gap of the spectrum's own bands, HSE06's lies 2.3741 − 1.7661 = 0.6080 eV higher. Moving all their empty levels up by that puts their least direct gap at 1.931 + 0.608 = 2.54 eV.

For an error bar both were run again on a 2×1×1 mesh. First r²SCAN, then HSE06:

```
 k-point     1 :       0.0000    0.0000    0.0000
  band No.  band energies     occupation
    259       3.4499      2.00000
    260       3.4813      2.00000
    261       5.4373      0.00000
    262       5.5194      0.00000
 k-point     2 :       0.5000    0.0000    0.0000
  band No.  band energies     occupation
    259       3.0311      2.00000
    260       3.0999      2.00000
    261       5.2236      0.00000
    262       5.3278      0.00000
```

```
 k-point     1 :       0.0000    0.0000    0.0000
  band No.  band energies     occupation
    259       3.0723      2.00000
    260       3.1018      2.00000
    261       5.7143      0.00000
    262       5.8231      0.00000
 k-point     2 :       0.5000    0.0000    0.0000
  band No.  band energies     occupation
    259       2.5976      2.00000
    260       2.6678      2.00000
    261       5.4858      0.00000
    262       5.5925      0.00000
```

Here the gaps are 5.2236 − 3.4813 = 1.742 eV and 5.4858 − 3.1018 = 2.384 eV, so the hybrid's change is +0.642 eV. HSE06's gaps on the two meshes differ by |2.3741 − 2.3840| = 0.0099 eV.

Heavy atoms' orbitals make up part of the band edges, so r²SCAN was also run with spinors and spin–orbit coupling, self-consistently on a 2×2×1 mesh with the band edges' own points added. Without the coupling it gave edges that are already printed above. These are the edges with it, where each level holds one electron.

```
 k-point     1 :       0.0000    0.0000    0.0000
  band No.  band energies     occupation
    517       3.4325      1.00000
    518       3.4325      1.00000
    519       3.6239      1.00000
    520       3.6239      1.00000
    521       5.4428      0.00000
    522       5.4428      0.00000
    523       5.5051      0.00000
    524       5.5051      0.00000
 k-point     2 :       0.5000    0.0000    0.0000
  band No.  band energies     occupation
    517       3.1185      1.00000
    518       3.1185      1.00000
    519       3.1759      1.00000
    520       3.1759      1.00000
    521       5.2302      0.00000
    522       5.2302      0.00000
    523       5.3351      0.00000
    524       5.3351      0.00000
```

The gap goes from 5.2252 − 3.4797 = 1.746 eV to 5.2302 − 3.6239 = 1.606 eV, a change of -0.139 eV. Added to HSE06's gap, that gives 2.23 eV. The spectrum below leaves the coupling out.

#### Which transitions are allowed

A transition's oscillator strength along an axis is f = ΔE |r|² / (ħ²/2m), with r the dipole between its two states, read from VASP's file WAVEDER. It is added up over degenerate levels, for one spin. ħ²/2m is 3.810 eV Å². Here and below, physical constants are CODATA's. V1 is the highest filled band and C1 the lowest empty one. Here a transition counts as allowed if f reaches 0.05 along some axis, as forbidden if it stays under 0.001, and as weak in between. These are the lowest at the points of the further run, among those from at most the 11 highest filled bands to at most the 7 lowest empty ones, with r²SCAN+rVV10's own energies.

At (-0.167, 0.167, 0.25):

| ΔE (eV) | From | To | r² along x, y, z (Å²) | f along x | f along y | f along z | Kind |
| --- | --- | --- | --- | --- | --- | --- | --- |
| 2.071 | V1 (Au d 56% and I p 36%) | C1 (I p 31%, Au s 26% and Au d 20%) | 0.0023, 0.0004, 0.0077 | 0.0013 | 0.0002 | 0.0042 | weak |
| 2.121 | V1 (Au d 56% and I p 36%) | C2 (I p 30%, Au s 25% and Au d 22%) | 0.0007, 0.0019, 0.0057 | 0.0004 | 0.0010 | 0.0032 | weak |
| 2.161 | V2 (Au d 59% and I p 32%) | C1 (I p 31%, Au s 26% and Au d 20%) | 0.0017, 0.0006, 0.0039 | 0.0010 | 0.0004 | 0.0022 | weak |
| 2.211 | V2 (Au d 59% and I p 32%) | C2 (I p 30%, Au s 25% and Au d 22%) | 0.0047, 0.0038, 0.0064 | 0.0027 | 0.0022 | 0.0037 | weak |
| 2.218 | V1 (Au d 56% and I p 36%) | C3 (I p 33%, Au s 24% and Au d 22%) | 0.0023, 0.0013, 0.0104 | 0.0013 | 0.0008 | 0.0061 | weak |
| 2.307 | V2 (Au d 59% and I p 32%) | C3 (I p 33%, Au s 24% and Au d 22%) | 0.0030, 0.0040, 0.0036 | 0.0018 | 0.0024 | 0.0022 | weak |
| 2.335 | V1 (Au d 56% and I p 36%) | C4 (I p 30%, Au s 29% and Au d 17%) | 0.0012, 0.0105, 0.0001 | 0.0008 | 0.0064 | 0.0001 | weak |
| 2.353 | V3 (Au d 71% and I p 20%) | C1 (I p 31%, Au s 26% and Au d 20%) | 0.0008, 0.0008, 0.0115 | 0.0005 | 0.0005 | 0.0071 | weak |
| 2.377 | V1 (Au d 56% and I p 36%) | C5 (I p 30%, Au s 25% and Au d 21%) | 0.0029, 0.0394, 0.0003 | 0.0018 | 0.0246 | 0.0002 | weak |
| 2.403 | V3 (Au d 71% and I p 20%) | C2 (I p 30%, Au s 25% and Au d 22%) | 0.0008, 0.0038, 0.0014 | 0.0005 | 0.0024 | 0.0009 | weak |
| 2.424 | V2 (Au d 59% and I p 32%) | C4 (I p 30%, Au s 29% and Au d 17%) | 0.0051, 0.0094, 0.0098 | 0.0032 | 0.0060 | 0.0063 | weak |
| 2.446 | V4 (Au d 70% and I p 18%) | C1 (I p 31%, Au s 26% and Au d 20%) | 0.0029, 0.0115, 0.0074 | 0.0018 | 0.0073 | 0.0047 | weak |

At Γ:

| ΔE (eV) | From | To | r² along x, y, z (Å²) | f along x | f along y | f along z | Kind |
| --- | --- | --- | --- | --- | --- | --- | --- |
| 1.930 | V1 (Au d 55% and I p 38%) | C1 (Au d 34%, I p 20%, Au s 18% and Cl p 11%) | 0.0019, 0.0451, 0.0006 | 0.0010 | 0.0228 | 0.0003 | weak |
| 1.955 | V2 (Au d 56% and I p 37%) | C1 (Au d 34%, I p 20%, Au s 18% and Cl p 11%) | 0.0136, 0.0035, 0.0076 | 0.0070 | 0.0018 | 0.0039 | weak |
| 2.022 | V1 (Au d 55% and I p 38%) | C2 (I p 31%, Au s 25% and Au d 22%) | 0.0002, 0.0384, 0.0001 | 0.0001 | 0.0204 | 0.0001 | weak |
| 2.046 | V2 (Au d 56% and I p 37%) | C2 (I p 31%, Au s 25% and Au d 22%) | 0.0252, 0.0023, 0.0001 | 0.0135 | 0.0013 | 0.0001 | weak |
| 2.056 | V1 (Au d 55% and I p 38%) | C3 (I p 32%, Au s 24% and Au d 23%) | 0.0001, 0.0013, 0.0006 | 0.0000 | 0.0007 | 0.0003 | forbidden |
| 2.080 | V2 (Au d 56% and I p 37%) | C3 (I p 32%, Au s 24% and Au d 23%) | 0.0340, 0.0026, 0.0046 | 0.0186 | 0.0014 | 0.0025 | weak |
| 2.133 | V1 (Au d 55% and I p 38%) | C4 (I p 33%, Au s 27% and Au d 19%) | 0.0000, 0.0025, 0.0003 | 0.0000 | 0.0014 | 0.0002 | weak |
| 2.147 | V1 (Au d 55% and I p 38%) | C5 (I p 35%, Au d 23% and Au s 22%) | 0.0008, 0.0058, 0.0056 | 0.0005 | 0.0033 | 0.0032 | weak |
| 2.157 | V2 (Au d 56% and I p 37%) | C4 (I p 33%, Au s 27% and Au d 19%) | 0.0012, 0.0002, 0.0008 | 0.0007 | 0.0001 | 0.0005 | forbidden |
| 2.172 | V2 (Au d 56% and I p 37%) | C5 (I p 35%, Au d 23% and Au s 22%) | 0.0388, 0.0040, 0.0039 | 0.0221 | 0.0023 | 0.0022 | weak |
| 2.233 | V1 (Au d 55% and I p 38%) | C6 (I p 34%, Au s 27% and Au d 17%) | 0.0019, 0.0071, 0.0173 | 0.0011 | 0.0041 | 0.0101 | weak |
| 2.258 | V2 (Au d 56% and I p 37%) | C6 (I p 34%, Au s 27% and Au d 17%) | 0.0305, 0.0051, 0.0000 | 0.0181 | 0.0030 | 0.0000 | weak |

At (0.333, 0, 0):

| ΔE (eV) | From | To | r² along x, y, z (Å²) | f along x | f along y | f along z | Kind |
| --- | --- | --- | --- | --- | --- | --- | --- |
| 2.024 | V1 (Au d 60% and I p 32%) | C1 (I p 28%, Au s 25% and Au d 24%) | 0.0030, 0.0006, 0.0168 | 0.0016 | 0.0003 | 0.0089 | weak |
| 2.094 | V2 (Au d 70% and I p 21%) | C1 (I p 28%, Au s 25% and Au d 24%) | 0.0027, 0.0032, 0.0073 | 0.0015 | 0.0017 | 0.0040 | weak |
| 2.150 | V1 (Au d 60% and I p 32%) | C2 (I p 32%, Au s 24% and Au d 23%) | 0.0032, 0.0007, 0.0058 | 0.0018 | 0.0004 | 0.0033 | weak |
| 2.186 | V3 (Au d 62% and I p 29%) | C1 (I p 28%, Au s 25% and Au d 24%) | 0.0096, 0.0036, 0.0021 | 0.0055 | 0.0021 | 0.0012 | weak |
| 2.219 | V2 (Au d 70% and I p 21%) | C2 (I p 32%, Au s 24% and Au d 23%) | 0.0084, 0.0009, 0.0008 | 0.0049 | 0.0005 | 0.0005 | weak |
| 2.231 | V1 (Au d 60% and I p 32%) | C3 (I p 32%, Au s 25% and Au d 20%) | 0.0007, 0.0042, 0.0157 | 0.0004 | 0.0025 | 0.0092 | weak |
| 2.300 | V2 (Au d 70% and I p 21%) | C3 (I p 32%, Au s 25% and Au d 20%) | 0.0056, 0.0002, 0.0098 | 0.0034 | 0.0001 | 0.0059 | weak |
| 2.312 | V3 (Au d 62% and I p 29%) | C2 (I p 32%, Au s 24% and Au d 23%) | 0.0020, 0.0001, 0.0202 | 0.0012 | 0.0001 | 0.0123 | weak |
| 2.390 | V1 (Au d 60% and I p 32%) | C4 (I p 28%, Au s 25% and Au d 22%) | 0.0056, 0.0171, 0.0157 | 0.0035 | 0.0107 | 0.0099 | weak |
| 2.392 | V3 (Au d 62% and I p 29%) | C3 (I p 32%, Au s 25% and Au d 20%) | 0.0009, 0.0119, 0.0006 | 0.0006 | 0.0075 | 0.0003 | weak |
| 2.414 | V4 (Au d 64% and I p 26%) | C1 (I p 28%, Au s 25% and Au d 24%) | 0.0043, 0.0006, 0.0124 | 0.0027 | 0.0004 | 0.0078 | weak |
| 2.441 | V1 (Au d 60% and I p 32%) | C5 (I p 35%, Au s 25% and Au d 19%) | 0.0012, 0.0070, 0.0012 | 0.0008 | 0.0045 | 0.0008 | weak |

The lowest transition, at Γ, goes from Au d 55% and I p 38% to Au d 34%, I p 20%, Au s 18% and Cl p 11%. It is weak, with f = 0.023 along y. The lowest allowed one at the points listed lies 0.563 eV higher, at (-0.167, 0.167, 0.25).

#### The spectrum

These are rows of VASP's imaginary part, every 0.1 eV and then every 0.5, on the 3×3×2 mesh, from just under the gap, before any shift.

```
  frequency dependent IMAGINARY DIELECTRIC FUNCTION (independent particle, no local field effects) density-density
     E(ev)      X         Y         Z
    1.700000    0.000000    0.000000    0.000000
    1.800000    0.000001    0.000000    0.000003
    1.900000    0.000211    0.000079    0.000328
    2.000000    0.006031    0.002705    0.006518
    2.100000    0.042268    0.029518    0.039038
    2.200000    0.142687    0.128373    0.101352
    2.300000    0.502766    0.483162    0.171991
    2.400000    1.889059    2.130384    0.341095
    2.500000    3.170165    3.176683    0.584849
    2.600000    2.592082    2.223787    0.855360
    2.700000    2.154802    2.082578    1.173541
    2.800000    2.576074    2.203223    1.309424
    2.900000    4.073314    3.575802    1.882482
    3.000000    7.424591    6.622870    3.215931
    3.100000   10.785956   10.831398    4.178670
    3.200000   12.860693   12.740917    4.464993
    3.300000   10.950413   11.440574    4.604212
    3.400000    8.642494    9.350334    5.126933
    3.500000    7.052257    7.082581    5.934182
    3.600000    6.856745    7.052256    7.940397
    3.700000    7.620923    7.523169   10.759821
    3.800000    7.071732    6.875116   10.919355
    3.900000    7.391789    7.112312   10.836905
    4.000000    7.379564    7.378698   10.858955
    4.100000    6.834721    7.252424   10.422898
    4.200000    7.017952    6.876707   10.113479
    4.300000    7.365333    6.975355   10.367223
    4.400000    7.735059    7.566865   10.619604
    4.500000    9.835620    9.419791   10.977337
    4.600000   10.288804   10.549978   10.398749
    4.700000    8.229304    8.686374   10.002465
    4.800000    8.163077    8.803298    9.523762
    4.900000    8.921722    8.674778    8.892926
    5.000000    8.238031    8.518812    7.756610
    5.100000    7.091158    7.554361    6.737374
    5.200000    6.331192    6.239571    6.360475
    5.300000    5.872704    5.672453    6.459135
    5.400000    5.453037    5.465137    7.009775
    5.500000    4.739356    4.843529    7.735228
    5.600000    4.879045    4.777755    8.477344
    5.700000    4.128178    3.985963    8.170756
    5.800000    4.002723    4.008722    7.123373
    5.900000    3.776814    3.620273    6.072160
    6.000000    3.497014    3.379259    5.323390
    6.100000    3.708124    3.577926    5.732928
    6.200000    3.953037    3.831761    6.827734
    6.300000    3.308204    3.552626    7.940437
    6.400000    3.252010    3.288576    8.508096
    6.500000    3.555413    3.559995    9.198211
    6.600000    3.674700    3.802503    9.129400
    6.700000    3.606548    3.669204    7.585284
    6.800000    3.398700    3.491278    6.569050
    6.900000    3.540286    3.617906    6.376990
    7.000000    3.287403    3.267058    6.291561
    7.100000    2.791950    2.753728    5.546428
    7.200000    2.556044    2.515249    4.532541
    7.300000    2.535308    2.467502    3.763977
    7.400000    2.477323    2.419929    3.288738
    7.500000    2.304500    2.290678    3.212962
    7.600000    2.098597    2.192989    3.410907
    7.700000    2.154429    2.100764    3.697412
    7.800000    2.321797    2.166628    4.000364
    7.900000    2.272321    2.348908    4.473652
    8.000000    2.274305    2.380454    4.331607
    8.100000    2.522333    2.606059    3.925225
    8.200000    2.944056    2.882043    4.061446
    8.300000    3.139740    3.164759    3.690559
    8.400000    3.243773    3.278983    3.087315
    8.500000    3.283162    3.193867    2.862474
    8.600000    3.271648    3.073282    2.749352
    8.700000    3.358176    3.213596    2.826223
    8.800000    3.536459    3.489924    2.937280
    8.900000    3.550729    3.453434    2.899411
    9.000000    3.296427    3.258236    2.904209
    9.100000    3.125796    3.209578    3.015170
    9.200000    3.170907    3.273630    2.869391
    9.300000    3.252413    3.392164    2.638630
    9.400000    3.324594    3.449163    2.702589
    9.500000    3.234736    3.320921    2.852160
    9.600000    3.195699    3.201204    2.840342
    9.700000    3.058889    3.123121    2.711898
    9.800000    3.016128    3.082405    2.536805
    9.900000    3.106381    3.130429    2.331107
   10.000000    2.908021    2.982005    2.238016
   10.100000    2.811880    2.829712    2.218949
   10.200000    2.890137    2.825591    2.306208
   10.300000    2.760750    2.755719    2.363552
   10.400000    2.651755    2.682083    2.437560
   10.500000    2.593884    2.611821    2.409475
   10.600000    2.578006    2.528251    2.319041
   10.700000    2.450837    2.444476    2.242538
   10.800000    2.409314    2.379597    2.198677
   10.900000    2.388054    2.338729    2.303331
   11.000000    2.284409    2.351898    2.335282
   11.100000    2.257348    2.306222    2.258583
   11.200000    2.384721    2.286258    2.218864
   11.300000    2.305967    2.260645    2.271040
   11.400000    2.208335    2.209289    2.241513
   11.500000    2.209859    2.207007    2.111617
   11.600000    2.178977    2.161174    2.002980
   11.700000    2.129502    2.146209    1.967365
   11.800000    2.142190    2.145320    1.956853
   11.900000    2.164559    2.135768    1.957364
   12.000000    2.168104    2.108382    1.918230
   12.500000    2.054697    2.052036    1.633292
   13.000000    2.002740    1.987485    1.538333
   13.500000    1.635926    1.630486    1.468596
   14.000000    1.387157    1.406271    1.420586
   14.500000    1.430106    1.412563    1.333996
   15.000000    1.421552    1.425276    1.276745
   15.500000    1.345066    1.421955    1.146303
   16.000000    1.280998    1.286453    1.320212
   16.500000    1.100488    1.132875    1.073872
   17.000000    1.032790    1.012165    0.923986
   17.500000    1.072559    1.065441    0.784949
   18.000000    1.068266    1.090412    0.755894
   18.500000    0.984805    0.989714    0.687462
   19.000000    0.880445    0.860905    0.649954
   19.500000    0.838763    0.812179    0.693995
   20.000000    0.727598    0.770349    0.701429
   20.500000    0.744048    0.729215    0.635590
   21.000000    0.671299    0.660385    0.559664
   21.500000    0.663911    0.663640    0.537205
   22.000000    0.620751    0.651249    0.474132
   22.500000    0.641920    0.625769    0.467844
   23.000000    0.587582    0.570350    0.441396
```

Every transition under 30 eV was moved up by the 0.608 eV that brings the gap to HSE06's, with its dipole kept, and ε₁ was found again. That takes the mean static permittivity from 6.78 to 6.15, with principal values from 6.05 to 6.32.

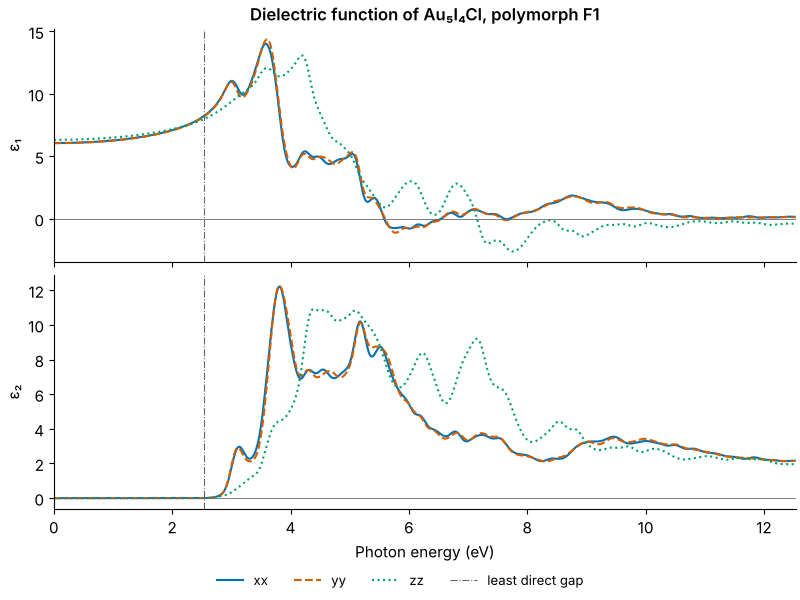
Ordering F1-219 (P1). The real (top) and imaginary (bottom) diagonal parts of the dielectric tensor from independent transitions in r²SCAN+rVV10, moved up by 0.61 eV to HSE06's gap, smoothed by 0.05 eV.

The table gives the tensor that results, in the axes above, each value as a mean over 0.02 eV. The complex index is n + ik = √ε, the absorption coefficient is α = 4πk/λ, and the reflectance face on is |(√ε − 1)/(√ε + 1)|². In the table n, k and α are those of the mean of the tensor's diagonal, and R is the mean over its three principal polarisations.

| Energy (eV) | ε₁ xx | ε₁ yy | ε₁ zz | ε₁ xy | ε₁ xz | ε₁ yz | ε₂ xx | ε₂ yy | ε₂ zz | ε₂ xy | ε₂ xz | ε₂ yz | n | k | α (1/µm) | R (%) |
| --- | --- | --- | --- | --- | --- | --- | --- | --- | --- | --- | --- | --- | --- | --- | --- | --- |
| 0.0 | 6.06 | 6.05 | 6.32 | 0.00 | 0.00 | 0.00 | 0.00 | 0.00 | 0.00 | 0.00 | 0.00 | 0.00 | 2.479 | 0.000 | 0.00 | 18.1 |
| 0.5 | 6.11 | 6.10 | 6.37 | 0.00 | 0.00 | 0.00 | 0.00 | 0.00 | 0.00 | 0.00 | 0.00 | 0.00 | 2.488 | 0.000 | 0.00 | 18.2 |
| 1.0 | 6.27 | 6.25 | 6.50 | 0.00 | 0.00 | 0.00 | 0.00 | 0.00 | 0.00 | 0.00 | 0.00 | 0.00 | 2.518 | 0.000 | 0.00 | 18.6 |
| 1.5 | 6.57 | 6.55 | 6.75 | 0.00 | 0.00 | 0.00 | 0.00 | 0.00 | 0.00 | 0.00 | 0.00 | 0.00 | 2.574 | 0.000 | 0.00 | 19.4 |
| 1.6 | 6.65 | 6.63 | 6.82 | 0.00 | 0.00 | 0.01 | 0.00 | 0.00 | 0.00 | 0.00 | 0.00 | 0.00 | 2.589 | 0.000 | 0.00 | 19.6 |
| 1.7 | 6.74 | 6.72 | 6.90 | 0.00 | 0.00 | 0.01 | 0.00 | 0.00 | 0.00 | 0.00 | 0.00 | 0.00 | 2.605 | 0.000 | 0.00 | 19.8 |
| 1.8 | 6.84 | 6.82 | 6.98 | 0.00 | 0.00 | 0.01 | 0.00 | 0.00 | 0.00 | 0.00 | 0.00 | 0.00 | 2.623 | 0.000 | 0.00 | 20.1 |
| 1.9 | 6.96 | 6.94 | 7.07 | 0.00 | 0.00 | 0.01 | 0.00 | 0.00 | 0.00 | 0.00 | 0.00 | 0.00 | 2.644 | 0.000 | 0.00 | 20.3 |
| 2.0 | 7.09 | 7.06 | 7.17 | 0.00 | 0.00 | 0.01 | 0.00 | 0.00 | 0.00 | 0.00 | 0.00 | 0.00 | 2.666 | 0.000 | 0.00 | 20.7 |
| 2.1 | 7.24 | 7.21 | 7.29 | 0.00 | 0.00 | 0.01 | 0.00 | 0.00 | 0.00 | 0.00 | 0.00 | 0.00 | 2.692 | 0.000 | 0.00 | 21.0 |
| 2.2 | 7.40 | 7.38 | 7.41 | 0.00 | 0.00 | 0.01 | 0.00 | 0.00 | 0.00 | 0.00 | 0.00 | 0.00 | 2.720 | 0.000 | 0.00 | 21.4 |
| 2.3 | 7.60 | 7.57 | 7.55 | 0.00 | 0.00 | 0.01 | 0.00 | 0.00 | 0.00 | 0.00 | 0.00 | 0.00 | 2.752 | 0.000 | 0.00 | 21.8 |
| 2.4 | 7.83 | 7.79 | 7.71 | 0.00 | 0.00 | 0.01 | 0.00 | 0.00 | 0.00 | 0.00 | 0.00 | 0.00 | 2.789 | 0.000 | 0.00 | 22.3 |
| 2.5 | 8.10 | 8.06 | 7.90 | 0.00 | 0.00 | 0.01 | 0.00 | 0.00 | 0.00 | 0.00 | 0.00 | 0.00 | 2.832 | 0.000 | 0.00 | 22.9 |
| 2.6 | 8.44 | 8.39 | 8.12 | 0.00 | 0.00 | 0.01 | 0.01 | 0.00 | 0.01 | 0.00 | 0.00 | 0.00 | 2.884 | 0.001 | 0.02 | 23.5 |
| 2.7 | 8.88 | 8.83 | 8.38 | -0.01 | -0.01 | 0.01 | 0.04 | 0.03 | 0.04 | 0.00 | 0.00 | 0.00 | 2.950 | 0.006 | 0.15 | 24.4 |
| 2.8 | 9.47 | 9.42 | 8.66 | -0.02 | -0.01 | 0.02 | 0.13 | 0.12 | 0.10 | -0.01 | 0.00 | 0.00 | 3.031 | 0.019 | 0.54 | 25.4 |
| 2.9 | 10.37 | 10.35 | 9.00 | 0.01 | 0.00 | 0.00 | 0.43 | 0.40 | 0.16 | -0.04 | 0.00 | -0.01 | 3.148 | 0.052 | 1.54 | 26.8 |
| 3.0 | 11.26 | 11.25 | 9.39 | 0.06 | -0.01 | 0.07 | 1.69 | 1.85 | 0.32 | 0.03 | 0.02 | -0.08 | 3.267 | 0.197 | 5.99 | 28.3 |
| 3.1 | 10.54 | 10.13 | 9.75 | -0.09 | -0.04 | 0.19 | 3.15 | 3.21 | 0.57 | 0.07 | 0.03 | 0.06 | 3.204 | 0.360 | 11.32 | 28.2 |
| 3.2 | 9.71 | 9.55 | 10.10 | -0.07 | -0.08 | 0.06 | 2.73 | 2.40 | 0.83 | -0.09 | -0.02 | 0.19 | 3.144 | 0.315 | 10.23 | 27.3 |
| 3.3 | 10.49 | 10.36 | 10.44 | 0.02 | -0.05 | -0.07 | 2.15 | 2.09 | 1.14 | -0.03 | -0.08 | 0.14 | 3.242 | 0.276 | 9.24 | 28.3 |
| 3.4 | 11.82 | 11.57 | 10.83 | -0.08 | 0.04 | -0.04 | 2.53 | 2.19 | 1.31 | -0.05 | -0.13 | 0.05 | 3.390 | 0.296 | 10.21 | 30.0 |
| 3.5 | 13.52 | 13.41 | 11.73 | -0.06 | 0.13 | 0.00 | 3.90 | 3.39 | 1.79 | -0.23 | -0.01 | 0.14 | 3.614 | 0.418 | 14.83 | 32.6 |
| 3.6 | 14.28 | 14.69 | 12.18 | 0.35 | 0.05 | -0.16 | 7.12 | 6.37 | 3.10 | -0.34 | 0.06 | 0.22 | 3.775 | 0.732 | 26.72 | 35.3 |
| 3.7 | 12.69 | 13.43 | 11.78 | 0.50 | -0.02 | -0.37 | 10.53 | 10.61 | 4.15 | 0.36 | 0.07 | -0.03 | 3.730 | 1.130 | 42.39 | 36.9 |
| 3.8 | 9.05 | 9.27 | 11.32 | -0.25 | -0.03 | -0.09 | 12.68 | 12.65 | 4.45 | 0.39 | -0.02 | -0.26 | 3.456 | 1.436 | 55.31 | 37.5 |
| 3.9 | 5.11 | 5.74 | 11.51 | -0.15 | 0.04 | 0.04 | 11.25 | 11.51 | 4.57 | -0.17 | 0.05 | -0.01 | 3.100 | 1.470 | 58.09 | 36.5 |
| 4.0 | 4.08 | 4.02 | 11.94 | 0.12 | -0.10 | -0.17 | 8.89 | 9.51 | 5.08 | 0.00 | 0.11 | -0.02 | 2.913 | 1.344 | 54.47 | 34.3 |
| 4.1 | 4.27 | 4.10 | 12.55 | 0.06 | -0.19 | -0.12 | 7.16 | 7.23 | 5.84 | 0.00 | -0.05 | -0.20 | 2.887 | 1.168 | 48.52 | 31.5 |
| 4.2 | 5.47 | 5.35 | 13.36 | 0.21 | -0.19 | -0.02 | 6.78 | 7.02 | 7.71 | 0.15 | -0.20 | -0.26 | 3.070 | 1.168 | 49.70 | 31.9 |
| 4.3 | 5.24 | 5.01 | 12.00 | -0.14 | 0.09 | 0.25 | 7.60 | 7.56 | 10.60 | 0.42 | -0.49 | -0.26 | 3.063 | 1.401 | 61.07 | 33.6 |
| 4.4 | 4.88 | 4.68 | 9.51 | -0.43 | 0.60 | 0.27 | 7.11 | 6.97 | 10.97 | 0.00 | -0.12 | 0.11 | 2.902 | 1.438 | 64.13 | 32.6 |
| 4.5 | 5.05 | 5.04 | 8.47 | -0.19 | 0.30 | 0.04 | 7.39 | 7.03 | 10.80 | -0.31 | 0.41 | 0.18 | 2.883 | 1.458 | 66.48 | 32.6 |
| 4.6 | 4.37 | 4.89 | 7.38 | 0.18 | -0.06 | -0.17 | 7.41 | 7.28 | 10.89 | -0.24 | 0.32 | 0.07 | 2.803 | 1.521 | 70.90 | 32.9 |
| 4.7 | 4.41 | 4.45 | 6.37 | 0.12 | -0.19 | -0.03 | 6.87 | 7.38 | 10.50 | 0.08 | 0.18 | -0.22 | 2.717 | 1.518 | 72.32 | 32.3 |
| 4.8 | 4.76 | 4.37 | 6.19 | -0.02 | -0.19 | 0.20 | 7.00 | 6.93 | 10.12 | -0.02 | -0.01 | -0.06 | 2.703 | 1.483 | 72.16 | 31.8 |
| 4.9 | 4.79 | 4.82 | 5.71 | 0.07 | -0.13 | 0.06 | 7.35 | 7.02 | 10.39 | 0.01 | -0.05 | 0.11 | 2.721 | 1.516 | 75.31 | 32.3 |
| 5.0 | 5.06 | 5.19 | 5.28 | -0.03 | -0.09 | -0.01 | 7.59 | 7.49 | 10.55 | 0.06 | -0.15 | -0.02 | 2.754 | 1.551 | 78.62 | 33.1 |
| 5.1 | 5.31 | 5.53 | 4.24 | -0.02 | 0.10 | 0.08 | 9.46 | 9.19 | 10.95 | -0.14 | -0.19 | 0.03 | 2.837 | 1.739 | 89.89 | 36.1 |
| 5.2 | 2.32 | 2.75 | 3.17 | 0.22 | 0.21 | 0.00 | 10.56 | 10.57 | 10.46 | 0.01 | 0.02 | -0.01 | 2.610 | 2.017 | 106.31 | 39.0 |
| 5.3 | 1.10 | 1.58 | 2.57 | 0.03 | 0.12 | 0.13 | 8.44 | 8.75 | 10.04 | 0.24 | 0.20 | 0.04 | 2.345 | 1.936 | 103.98 | 37.3 |
| 5.4 | 1.86 | 1.74 | 1.87 | -0.17 | -0.17 | -0.05 | 8.05 | 8.73 | 9.59 | 0.01 | 0.21 | 0.13 | 2.324 | 1.892 | 103.53 | 36.4 |
| 5.5 | 1.22 | 0.90 | 1.21 | 0.02 | -0.19 | -0.03 | 8.92 | 8.73 | 8.95 | -0.03 | -0.05 | -0.09 | 2.241 | 1.978 | 110.27 | 37.8 |
| 5.6 | -0.33 | 0.03 | 0.80 | 0.01 | -0.10 | 0.17 | 8.34 | 8.55 | 7.83 | -0.03 | -0.08 | 0.01 | 2.050 | 2.010 | 114.06 | 38.5 |
| 5.7 | -0.76 | -1.00 | 1.20 | 0.03 | -0.04 | 0.06 | 7.15 | 7.62 | 6.79 | 0.09 | -0.14 | 0.24 | 1.871 | 1.921 | 110.96 | 37.4 |
| 5.8 | -0.75 | -1.19 | 1.92 | -0.08 | 0.04 | -0.18 | 6.37 | 6.35 | 6.37 | -0.03 | -0.09 | 0.13 | 1.783 | 1.784 | 104.89 | 35.5 |
| 5.9 | -0.62 | -0.71 | 2.60 | 0.16 | 0.05 | -0.13 | 5.89 | 5.68 | 6.42 | -0.02 | -0.05 | -0.03 | 1.794 | 1.672 | 99.97 | 33.7 |
| 6.0 | -0.87 | -0.79 | 3.03 | -0.02 | 0.06 | -0.05 | 5.52 | 5.52 | 6.96 | 0.32 | -0.04 | -0.07 | 1.799 | 1.667 | 101.40 | 34.2 |
| 6.1 | -0.54 | -0.65 | 2.97 | -0.39 | 0.07 | 0.04 | 4.74 | 4.87 | 7.70 | 0.01 | 0.03 | -0.05 | 1.788 | 1.613 | 99.75 | 33.1 |
| 6.2 | -0.46 | -0.67 | 2.20 | -0.06 | -0.03 | 0.02 | 4.89 | 4.80 | 8.48 | -0.36 | 0.03 | 0.03 | 1.792 | 1.690 | 106.19 | 34.0 |
| 6.3 | -0.59 | -0.59 | 0.84 | 0.23 | 0.00 | -0.01 | 4.19 | 4.04 | 8.21 | -0.07 | -0.06 | 0.02 | 1.638 | 1.672 | 106.78 | 33.5 |
| 6.4 | -0.16 | -0.21 | 0.29 | 0.08 | 0.08 | -0.01 | 3.99 | 4.01 | 7.17 | 0.08 | -0.04 | 0.02 | 1.587 | 1.594 | 103.41 | 31.2 |
| 6.5 | -0.12 | -0.22 | 0.35 | 0.02 | 0.08 | -0.02 | 3.81 | 3.66 | 6.14 | 0.07 | 0.08 | -0.01 | 1.507 | 1.506 | 99.23 | 29.6 |
| 6.6 | 0.17 | 0.23 | 1.26 | -0.04 | -0.08 | 0.02 | 3.53 | 3.38 | 5.36 | 0.04 | 0.04 | -0.02 | 1.530 | 1.337 | 89.41 | 25.6 |
| 6.7 | 0.56 | 0.60 | 2.39 | -0.01 | 0.05 | 0.06 | 3.66 | 3.54 | 5.67 | 0.01 | -0.09 | 0.01 | 1.679 | 1.278 | 86.81 | 24.3 |
| 6.8 | 0.27 | 0.52 | 2.92 | -0.02 | 0.09 | 0.04 | 3.96 | 3.85 | 6.72 | 0.01 | 0.06 | 0.11 | 1.766 | 1.371 | 94.52 | 26.7 |
| 6.9 | 0.10 | 0.23 | 2.56 | 0.01 | 0.00 | -0.07 | 3.37 | 3.58 | 7.85 | -0.02 | 0.05 | 0.10 | 1.730 | 1.425 | 99.69 | 27.6 |
| 7.0 | 0.63 | 0.57 | 1.80 | 0.02 | 0.04 | -0.11 | 3.25 | 3.27 | 8.47 | 0.01 | 0.05 | 0.03 | 1.746 | 1.431 | 101.51 | 26.1 |
| 7.1 | 0.74 | 0.84 | 0.93 | 0.03 | -0.04 | -0.08 | 3.52 | 3.53 | 9.15 | 0.03 | 0.13 | -0.01 | 1.775 | 1.521 | 109.48 | 27.4 |
| 7.2 | 0.64 | 0.66 | -0.93 | -0.03 | -0.12 | -0.08 | 3.66 | 3.79 | 9.23 | 0.10 | 0.04 | -0.02 | 1.686 | 1.649 | 120.35 | 29.9 |
| 7.3 | 0.39 | 0.37 | -2.11 | -0.10 | -0.11 | -0.09 | 3.63 | 3.69 | 7.72 | 0.01 | -0.04 | -0.07 | 1.514 | 1.656 | 122.50 | 31.1 |
| 7.4 | 0.37 | 0.37 | -1.85 | -0.05 | -0.03 | 0.00 | 3.41 | 3.51 | 6.61 | -0.04 | -0.11 | -0.14 | 1.441 | 1.564 | 117.29 | 29.8 |
| 7.5 | 0.37 | 0.25 | -1.67 | -0.01 | 0.08 | 0.10 | 3.50 | 3.59 | 6.39 | -0.07 | -0.04 | -0.03 | 1.442 | 1.558 | 118.41 | 30.0 |
| 7.6 | -0.03 | -0.13 | -2.01 | 0.06 | 0.01 | 0.01 | 3.35 | 3.33 | 6.29 | -0.01 | 0.05 | 0.08 | 1.352 | 1.598 | 123.08 | 31.6 |
| 7.7 | -0.01 | -0.08 | -2.61 | 0.01 | -0.04 | -0.09 | 2.82 | 2.78 | 5.63 | 0.06 | -0.02 | 0.00 | 1.215 | 1.542 | 120.33 | 31.0 |
| 7.8 | 0.24 | 0.21 | -2.62 | -0.07 | -0.01 | -0.02 | 2.57 | 2.53 | 4.61 | 0.03 | -0.04 | -0.07 | 1.139 | 1.422 | 112.39 | 28.9 |
| 7.9 | 0.45 | 0.43 | -2.23 | -0.03 | 0.04 | 0.01 | 2.53 | 2.46 | 3.81 | -0.07 | -0.04 | -0.04 | 1.122 | 1.308 | 104.72 | 27.0 |
| 8.0 | 0.50 | 0.53 | -1.59 | 0.04 | 0.03 | 0.02 | 2.48 | 2.43 | 3.32 | 0.00 | 0.00 | -0.04 | 1.133 | 1.211 | 98.21 | 24.8 |
| 8.1 | 0.57 | 0.63 | -0.93 | -0.03 | 0.04 | 0.04 | 2.32 | 2.32 | 3.21 | 0.02 | 0.02 | -0.01 | 1.163 | 1.124 | 92.31 | 21.8 |
| 8.2 | 0.78 | 0.76 | -0.45 | -0.03 | -0.01 | 0.00 | 2.13 | 2.20 | 3.39 | -0.03 | 0.05 | 0.04 | 1.218 | 1.056 | 87.76 | 19.1 |
| 8.3 | 1.12 | 1.01 | -0.20 | -0.02 | -0.03 | -0.04 | 2.15 | 2.10 | 3.67 | -0.05 | -0.02 | -0.03 | 1.296 | 1.017 | 85.59 | 17.7 |
| 8.4 | 1.23 | 1.30 | -0.07 | 0.04 | 0.02 | 0.01 | 2.31 | 2.15 | 3.98 | -0.06 | -0.01 | -0.03 | 1.370 | 1.028 | 87.52 | 17.8 |
| 8.5 | 1.30 | 1.44 | -0.30 | 0.08 | -0.01 | -0.01 | 2.27 | 2.34 | 4.44 | -0.02 | 0.01 | -0.04 | 1.404 | 1.075 | 92.57 | 18.8 |
| 8.6 | 1.56 | 1.56 | -0.92 | 0.06 | -0.01 | 0.04 | 2.27 | 2.38 | 4.37 | 0.07 | -0.02 | -0.05 | 1.383 | 1.087 | 94.73 | 19.8 |
| 8.7 | 1.84 | 1.76 | -0.95 | 0.00 | 0.02 | 0.05 | 2.51 | 2.58 | 3.93 | 0.05 | -0.04 | -0.01 | 1.417 | 1.061 | 93.59 | 20.3 |
| 8.8 | 1.87 | 1.80 | -0.98 | -0.01 | 0.07 | 0.04 | 2.90 | 2.85 | 4.04 | 0.04 | 0.02 | 0.02 | 1.464 | 1.116 | 99.56 | 21.7 |
| 8.9 | 1.68 | 1.70 | -1.45 | -0.01 | 0.00 | 0.01 | 3.13 | 3.14 | 3.74 | 0.03 | 0.07 | 0.02 | 1.422 | 1.173 | 105.85 | 23.9 |
| 9.0 | 1.54 | 1.45 | -1.35 | -0.05 | -0.02 | 0.00 | 3.24 | 3.29 | 3.13 | 0.02 | 0.01 | 0.01 | 1.381 | 1.165 | 106.31 | 24.3 |
| 9.1 | 1.38 | 1.23 | -1.06 | -0.02 | 0.00 | 0.00 | 3.28 | 3.21 | 2.88 | -0.04 | 0.02 | 0.00 | 1.357 | 1.151 | 106.19 | 23.6 |
| 9.2 | 1.32 | 1.28 | -0.77 | 0.04 | -0.03 | 0.00 | 3.27 | 3.08 | 2.75 | 0.01 | 0.02 | 0.00 | 1.360 | 1.114 | 103.91 | 22.3 |
| 9.3 | 1.31 | 1.39 | -0.53 | 0.00 | -0.04 | -0.01 | 3.34 | 3.19 | 2.82 | 0.05 | -0.02 | -0.01 | 1.401 | 1.113 | 104.88 | 21.7 |
| 9.4 | 1.18 | 1.27 | -0.48 | -0.03 | 0.00 | 0.01 | 3.53 | 3.47 | 2.93 | 0.05 | -0.05 | -0.03 | 1.419 | 1.165 | 111.01 | 22.6 |
| 9.5 | 0.86 | 0.95 | -0.51 | -0.05 | 0.03 | 0.06 | 3.56 | 3.46 | 2.90 | 0.01 | -0.02 | -0.01 | 1.373 | 1.205 | 116.02 | 23.5 |
| 9.6 | 0.65 | 0.83 | -0.40 | -0.03 | 0.03 | 0.05 | 3.32 | 3.27 | 2.91 | 0.01 | 0.01 | 0.04 | 1.332 | 1.188 | 115.64 | 22.9 |
| 9.7 | 0.74 | 0.90 | -0.49 | -0.05 | 0.00 | 0.00 | 3.13 | 3.21 | 3.02 | 0.01 | 0.01 | 0.05 | 1.328 | 1.175 | 115.50 | 22.7 |
| 9.8 | 0.81 | 0.91 | -0.65 | -0.06 | 0.00 | -0.01 | 3.17 | 3.27 | 2.87 | -0.03 | 0.00 | 0.01 | 1.319 | 1.176 | 116.82 | 23.1 |
| 9.9 | 0.78 | 0.86 | -0.53 | -0.02 | 0.01 | 0.02 | 3.24 | 3.38 | 2.64 | -0.04 | -0.01 | 0.02 | 1.319 | 1.171 | 117.47 | 23.0 |
| 10.0 | 0.66 | 0.63 | -0.32 | -0.01 | 0.05 | 0.02 | 3.32 | 3.45 | 2.70 | -0.04 | 0.00 | 0.04 | 1.322 | 1.194 | 121.01 | 23.1 |
| 10.1 | 0.50 | 0.46 | -0.37 | 0.01 | 0.03 | -0.02 | 3.25 | 3.33 | 2.85 | -0.03 | 0.07 | 0.05 | 1.294 | 1.215 | 124.42 | 23.7 |
| 10.2 | 0.43 | 0.38 | -0.53 | 0.02 | -0.06 | -0.03 | 3.19 | 3.22 | 2.85 | -0.02 | 0.06 | 0.01 | 1.262 | 1.223 | 126.47 | 24.2 |
| 10.3 | 0.33 | 0.35 | -0.63 | 0.02 | -0.06 | -0.02 | 3.08 | 3.13 | 2.72 | 0.00 | -0.02 | 0.02 | 1.223 | 1.217 | 127.05 | 24.5 |
| 10.4 | 0.41 | 0.35 | -0.70 | 0.00 | -0.02 | -0.04 | 3.01 | 3.07 | 2.55 | -0.01 | -0.03 | 0.01 | 1.204 | 1.196 | 126.02 | 24.3 |
| 10.5 | 0.30 | 0.28 | -0.61 | 0.03 | 0.02 | -0.03 | 3.10 | 3.13 | 2.34 | -0.01 | -0.01 | -0.01 | 1.193 | 1.198 | 127.45 | 24.5 |
| 10.6 | 0.14 | 0.09 | -0.47 | 0.01 | -0.02 | -0.02 | 2.93 | 3.00 | 2.25 | 0.03 | 0.02 | -0.02 | 1.151 | 1.185 | 127.36 | 24.2 |
| 10.7 | 0.23 | 0.13 | -0.31 | -0.01 | -0.03 | 0.00 | 2.81 | 2.84 | 2.21 | 0.02 | -0.01 | -0.02 | 1.148 | 1.141 | 123.79 | 22.8 |
| 10.8 | 0.20 | 0.13 | -0.21 | -0.01 | -0.01 | 0.00 | 2.89 | 2.83 | 2.30 | 0.02 | -0.04 | -0.03 | 1.164 | 1.148 | 125.67 | 22.7 |
| 10.9 | 0.06 | 0.08 | -0.20 | -0.04 | 0.01 | 0.02 | 2.77 | 2.76 | 2.35 | 0.01 | -0.03 | -0.02 | 1.142 | 1.151 | 127.15 | 22.9 |
| 11.0 | 0.07 | 0.06 | -0.22 | -0.02 | 0.02 | 0.02 | 2.66 | 2.69 | 2.43 | -0.02 | -0.03 | 0.00 | 1.131 | 1.145 | 127.69 | 22.8 |
| 11.1 | 0.10 | 0.04 | -0.32 | -0.01 | 0.02 | 0.02 | 2.60 | 2.62 | 2.42 | -0.01 | -0.01 | 0.01 | 1.115 | 1.141 | 128.40 | 22.9 |
| 11.2 | 0.06 | 0.01 | -0.35 | -0.02 | 0.04 | 0.01 | 2.59 | 2.54 | 2.33 | -0.02 | -0.03 | 0.00 | 1.093 | 1.136 | 128.97 | 23.1 |
| 11.3 | 0.04 | 0.03 | -0.33 | 0.00 | 0.07 | 0.02 | 2.45 | 2.44 | 2.25 | -0.04 | 0.03 | 0.02 | 1.071 | 1.112 | 127.33 | 22.6 |
| 11.4 | 0.09 | 0.06 | -0.24 | 0.02 | 0.02 | -0.01 | 2.41 | 2.38 | 2.20 | -0.02 | 0.04 | 0.04 | 1.073 | 1.087 | 125.55 | 21.8 |
| 11.5 | 0.08 | 0.11 | -0.19 | 0.01 | 0.02 | -0.03 | 2.39 | 2.34 | 2.30 | -0.01 | 0.04 | 0.02 | 1.083 | 1.082 | 126.17 | 21.5 |
| 11.6 | 0.07 | 0.12 | -0.29 | 0.02 | -0.02 | -0.04 | 2.29 | 2.35 | 2.33 | -0.01 | 0.07 | 0.01 | 1.071 | 1.085 | 127.59 | 21.7 |
| 11.7 | 0.20 | 0.10 | -0.34 | 0.02 | -0.07 | -0.04 | 2.25 | 2.31 | 2.27 | 0.02 | 0.02 | -0.02 | 1.063 | 1.071 | 126.96 | 21.5 |
| 11.8 | 0.20 | 0.13 | -0.31 | 0.00 | -0.02 | -0.02 | 2.38 | 2.29 | 2.22 | 0.01 | -0.04 | -0.04 | 1.071 | 1.070 | 127.93 | 21.4 |
| 11.9 | 0.06 | 0.09 | -0.32 | -0.01 | 0.00 | -0.01 | 2.32 | 2.27 | 2.27 | 0.01 | 0.00 | -0.03 | 1.056 | 1.082 | 130.56 | 21.9 |
| 12.0 | 0.10 | 0.11 | -0.44 | -0.01 | -0.01 | -0.01 | 2.21 | 2.21 | 2.25 | 0.00 | -0.01 | -0.05 | 1.037 | 1.073 | 130.45 | 21.9 |
| 12.1 | 0.12 | 0.11 | -0.51 | -0.01 | 0.00 | 0.03 | 2.21 | 2.21 | 2.12 | 0.00 | 0.01 | -0.05 | 1.023 | 1.066 | 130.75 | 22.1 |
| 12.2 | 0.11 | 0.11 | -0.47 | -0.01 | -0.02 | 0.04 | 2.18 | 2.17 | 2.01 | 0.01 | 0.00 | -0.03 | 1.009 | 1.050 | 129.87 | 21.8 |
| 12.3 | 0.13 | 0.13 | -0.41 | -0.03 | -0.01 | 0.06 | 2.13 | 2.14 | 1.96 | 0.01 | -0.01 | -0.01 | 1.006 | 1.032 | 128.65 | 21.3 |
| 12.4 | 0.17 | 0.14 | -0.38 | -0.03 | -0.01 | 0.05 | 2.14 | 2.14 | 1.96 | -0.01 | -0.02 | 0.02 | 1.014 | 1.025 | 128.86 | 21.0 |
| 12.5 | 0.16 | 0.11 | -0.40 | -0.02 | 0.02 | 0.03 | 2.17 | 2.14 | 1.96 | -0.02 | -0.01 | 0.03 | 1.012 | 1.033 | 130.83 | 21.2 |
| 13.0 | 0.09 | 0.08 | -0.39 | 0.06 | 0.01 | -0.02 | 2.04 | 2.11 | 1.63 | 0.01 | 0.02 | 0.00 | 0.963 | 1.000 | 131.81 | 21.3 |
| 13.5 | -0.02 | 0.03 | -0.30 | 0.00 | 0.01 | 0.01 | 2.01 | 1.99 | 1.57 | 0.00 | 0.00 | 0.00 | 0.939 | 0.989 | 135.27 | 21.1 |
| 14.0 | -0.15 | -0.17 | -0.22 | -0.01 | -0.01 | 0.00 | 1.69 | 1.68 | 1.52 | 0.01 | -0.02 | 0.01 | 0.854 | 0.954 | 135.31 | 21.4 |
| 14.5 | -0.09 | -0.10 | -0.18 | -0.02 | 0.01 | -0.02 | 1.46 | 1.48 | 1.43 | 0.00 | 0.00 | -0.01 | 0.817 | 0.891 | 130.97 | 20.2 |
| 15.0 | 0.03 | 0.03 | -0.12 | 0.04 | 0.01 | -0.01 | 1.47 | 1.46 | 1.30 | -0.01 | 0.01 | 0.01 | 0.833 | 0.846 | 128.60 | 18.4 |
| 15.5 | 0.09 | 0.13 | -0.20 | -0.04 | -0.02 | -0.01 | 1.45 | 1.43 | 1.30 | 0.02 | -0.02 | 0.01 | 0.838 | 0.832 | 130.66 | 17.9 |
| 16.0 | 0.00 | 0.06 | -0.12 | -0.01 | 0.01 | -0.02 | 1.43 | 1.46 | 1.13 | -0.01 | 0.01 | 0.00 | 0.812 | 0.825 | 133.71 | 18.3 |
| 16.5 | 0.03 | 0.04 | 0.07 | 0.01 | -0.01 | -0.01 | 1.26 | 1.25 | 1.20 | 0.00 | 0.01 | -0.01 | 0.802 | 0.772 | 129.05 | 16.5 |
| 17.0 | -0.01 | 0.01 | -0.18 | 0.03 | 0.00 | 0.00 | 1.17 | 1.16 | 1.07 | -0.02 | -0.01 | 0.01 | 0.732 | 0.772 | 133.04 | 18.7 |
| 17.5 | 0.08 | 0.07 | -0.15 | -0.01 | 0.01 | -0.02 | 1.06 | 1.05 | 0.93 | 0.00 | -0.01 | -0.01 | 0.711 | 0.710 | 125.96 | 17.4 |
| 18.0 | 0.15 | 0.14 | -0.13 | 0.00 | 0.01 | 0.00 | 1.11 | 1.08 | 0.82 | -0.01 | 0.01 | -0.01 | 0.727 | 0.690 | 125.80 | 16.6 |
| 18.5 | 0.10 | 0.13 | -0.02 | 0.01 | 0.00 | 0.00 | 1.06 | 1.09 | 0.75 | 0.01 | 0.01 | 0.01 | 0.720 | 0.671 | 125.80 | 15.9 |
| 19.0 | -0.02 | -0.01 | 0.01 | 0.02 | 0.01 | 0.00 | 1.05 | 1.05 | 0.70 | -0.01 | 0.00 | 0.01 | 0.680 | 0.686 | 132.02 | 17.6 |
| 19.5 | 0.06 | 0.02 | 0.09 | 0.00 | 0.00 | -0.01 | 0.87 | 0.86 | 0.66 | 0.00 | 0.00 | -0.01 | 0.655 | 0.608 | 120.09 | 15.7 |
| 20.0 | 0.04 | 0.04 | 0.15 | 0.00 | 0.01 | 0.01 | 0.87 | 0.85 | 0.70 | 0.01 | 0.01 | -0.01 | 0.665 | 0.606 | 122.75 | 15.2 |
| 20.5 | 0.06 | 0.10 | 0.11 | -0.01 | 0.01 | -0.01 | 0.75 | 0.76 | 0.72 | 0.00 | 0.01 | 0.00 | 0.649 | 0.573 | 119.07 | 14.8 |
| 21.0 | 0.13 | 0.11 | 0.08 | 0.00 | 0.01 | 0.01 | 0.75 | 0.74 | 0.66 | -0.02 | 0.00 | -0.01 | 0.645 | 0.557 | 118.55 | 14.5 |
| 21.5 | 0.12 | 0.12 | 0.10 | 0.00 | 0.00 | 0.01 | 0.68 | 0.67 | 0.57 | 0.00 | 0.00 | 0.00 | 0.619 | 0.518 | 112.87 | 14.3 |
| 22.0 | 0.16 | 0.17 | 0.09 | 0.00 | 0.01 | 0.00 | 0.66 | 0.67 | 0.57 | 0.01 | 0.01 | -0.01 | 0.628 | 0.504 | 112.39 | 13.7 |
| 22.5 | 0.13 | 0.15 | 0.13 | 0.00 | 0.01 | 0.01 | 0.64 | 0.66 | 0.48 | 0.00 | 0.00 | 0.01 | 0.610 | 0.487 | 110.95 | 13.8 |
| 23.0 | 0.15 | 0.13 | 0.17 | -0.01 | 0.00 | 0.00 | 0.63 | 0.63 | 0.47 | 0.00 | 0.00 | 0.01 | 0.610 | 0.473 | 110.34 | 13.4 |
| 23.5 | 0.11 | 0.12 | 0.19 | 0.00 | 0.00 | 0.00 | 0.59 | 0.57 | 0.45 | 0.00 | 0.00 | 0.00 | 0.590 | 0.455 | 108.49 | 13.7 |

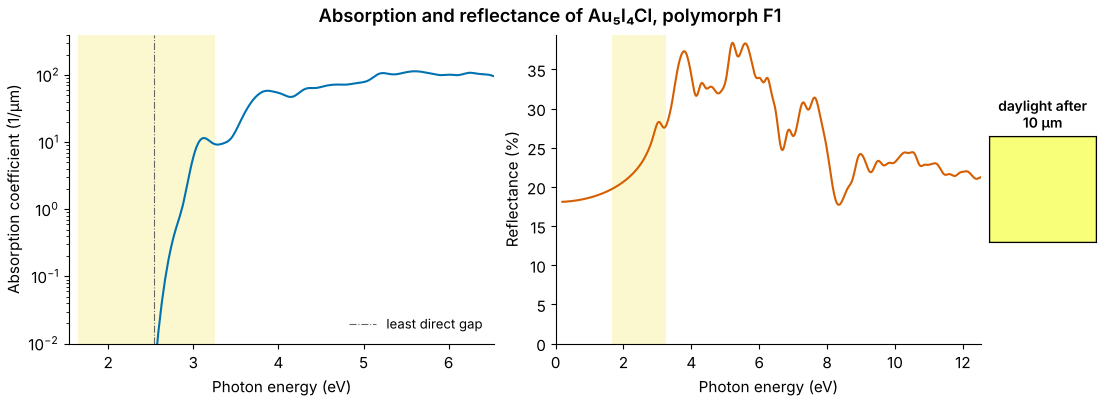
Ordering F1-219 (P1). The absorption coefficient of the mean permittivity (left), and the reflectance face on as a mean over polarisations, smoothed by 0.05 eV (middle), moved up by 0.61 eV to HSE06's gap. Yellow marks the visible range. The square is the colour of daylight after 10 µm of the crystal, with no loss to reflection.

Daylight that has passed 10 µm of the crystal has the CIELAB coordinates L* 99, a* -24, b* 65, which is yellow. With no shift it has L* 47, a* 78, b* 81, which is red. Daylight and the eye are the CIE's standards, D65 and the observer of 1931.

These are the most prominent peaks of the mean ε₂ between bands below 13 eV, after smoothing by 0.1 eV. The shares are those of the transitions within 0.25 eV of each, by the shells on which they start and end.

| Energy (eV) | ε₂ | Largest shares |
| --- | --- | --- |
| 3.84 | 9.05 | Au d → I p 18%, Au d → Au s 12% and Au d → Au d 12% |
| 5.18 | 9.82 | Au d → I p 16%, Au d → Au s 12% and Au d → Au p 12% |
| 7.16 | 5.33 | Au d → I p 19%, Au d → Au s 16% and Au d → Au d 14% |
| 8.90 | 3.26 | Au d → Au p 17%, Au d → I d 12% and I p → I d 9% |

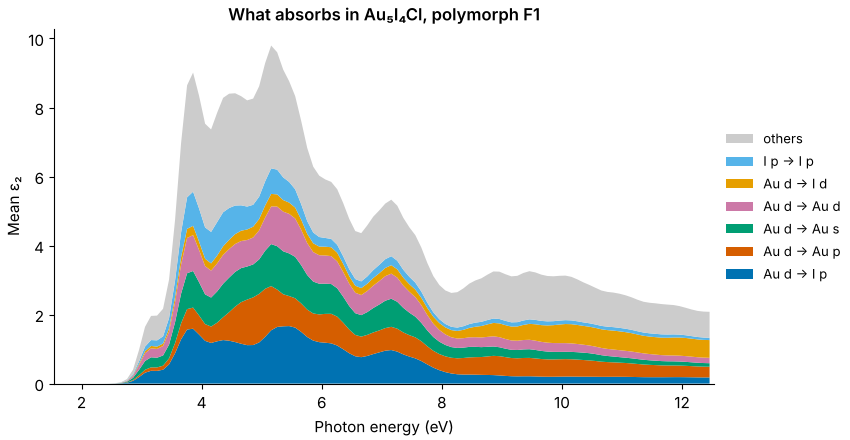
Ordering F1-219 (P1). The mean ε₂, moved up by 0.61 eV to HSE06's gap, smoothed by 0.1 eV and split by the shells on which its transitions start and end. The shares are those at the coarser mesh's points, by the states' weights in the atoms' spheres.

#### Energy loss and films

A fast electron loses energy in proportion to −Im(1/ε), which peaks at a plasmon, where ε₁ passes through zero. A peak at which ε₁ stays far from zero comes from transitions between bands, and the main plasmon can lie above the range shown. Local fields, which are left out, move such peaks, and transitions above 30 eV count here only by their static part. The curve is highest near the end of its range, and isn't reliable there, since local fields can damp such a rise strongly and the calculated bands are running out.

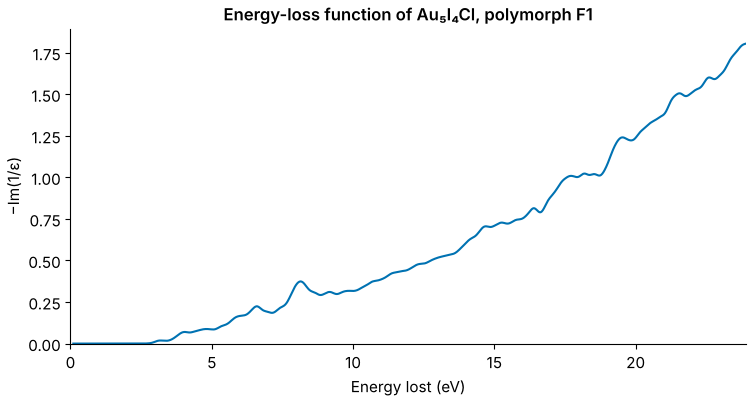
Ordering F1-219 (P1). The loss function of the mean permittivity, as fast electrons would see it at small angles, moved up by 0.61 eV to HSE06's gap, smoothed by 0.1 eV.

A free-standing film of thickness d passes the share |(1 − r²) e^(iδ) / (1 − r² e^(2iδ))|² of the light, with r = (√ε − 1)/(√ε + 1) and δ = 2π √ε d/λ. The table gives it in %, for the mean permittivity.

| Wavelength (nm) | 50 nm | 200 nm | 1000 nm |
| --- | --- | --- | --- |
| 193 | 0.6 | 0.0 | 0.0 |
| 248 | 1.2 | 0.0 | 0.0 |
| 355 | 31.7 | 2.8 | 0.0 |
| 405 | 36.1 | 7.2 | 0.0 |
| 486 | 40.7 | 44.3 | 57.0 |
| 589 | 43.0 | 73.9 | 79.6 |
| 656 | 46.2 | 46.9 | 96.5 |
| 1064 | 65.4 | 97.5 | 65.4 |
| 1550 | 79.3 | 52.9 | 67.3 |
| 2500 | 90.7 | 50.5 | 99.9 |

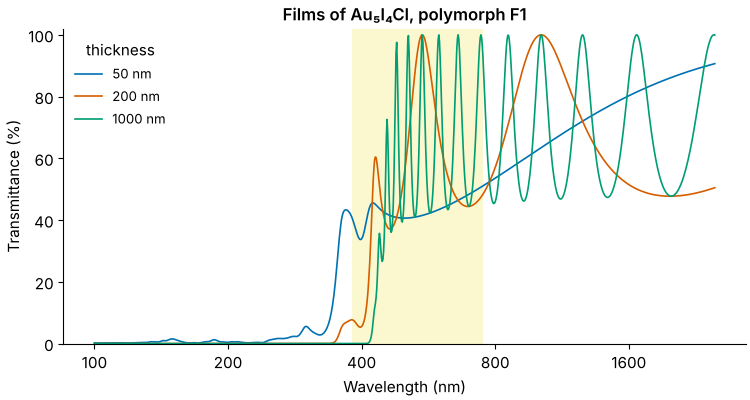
Ordering F1-219 (P1). The transmittance of free-standing films of fine grains, with their interference fringes, moved up by 0.61 eV to HSE06's gap. Yellow marks the visible range.

#### Refractive index

Under the gap the principal indices are the roots of the tensor's eigenvalues, and the birefringence is the greatest less the least. The lattice's part, which lowers the index in the infrared, is left out.

| Wavelength (nm) | Least | Middle | Greatest | Mean | Birefringence |
| --- | --- | --- | --- | --- | --- |
| 589 | 2.686 | 2.692 | 2.701 | 2.693 | 0.014 |
| 656 | 2.631 | 2.636 | 2.658 | 2.642 | 0.026 |
| 1064 | 2.517 | 2.520 | 2.563 | 2.533 | 0.047 |
| 1550 | 2.485 | 2.489 | 2.537 | 2.504 | 0.051 |
| 2500 | 2.469 | 2.472 | 2.523 | 2.488 | 0.054 |
| 5000 | 2.462 | 2.465 | 2.517 | 2.481 | 0.055 |

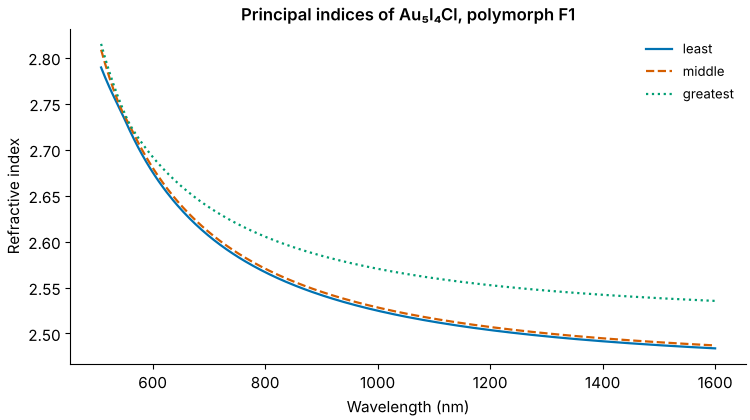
Ordering F1-219 (P1). The three principal refractive indices where the crystal doesn't absorb by direct transitions, moved up by 0.61 eV to HSE06's gap. The lattice's part is left out.

Up to 1.90 eV the mean permittivity fits Sellmeier's form n² = 2.9167 + 3.2290 λ²/(λ² − 0.08816), with λ in µm, and misses by 2.4e-04 as a root mean square. From it come the group index, n − λ dn/dλ, and the dispersion of the group velocity, λ³/(2πc²) d²n/dλ². The lattice's part, which turns the dispersion negative in the infrared, is left out.

| Wavelength (nm) | Index | Group index | Dispersion (fs²/mm) |
| --- | --- | --- | --- |
| 656 | 2.642 | 3.038 | 1786 |
| 1064 | 2.533 | 2.650 | 724 |
| 1550 | 2.504 | 2.555 | 438 |
| 2500 | 2.488 | 2.507 | 254 |

#### Excitons

The gap is indirect, so this is the exciton between the two band edges, and not the one that light makes directly. The band structure's run gave the edges' curvatures along x, y and z, as inverse masses in units of the free electron's: 2.058, 2.509, 0.430 for holes and 1.092, 1.417, 2.220 for electrons. Their means are 1.666 and 1.576, so the reduced mass is μ = 1/(1.666 + 1.576) = 0.308. With the electronic permittivity ε = 6.15, the hydrogen model binds an exciton by 13.606 eV × μ/ε² = 111 meV, at a radius of 0.529 Å × ε/μ = 10.5 Å. The model leaves out the masses' anisotropy, and the lattice's own screening, which would lower the binding. kT at 300 K is 25.9 meV.

#### As a solar absorber

A film of thickness d with a mirror behind it absorbs the share 1 − exp(−2αd) of each energy in the standard spectrum AM1.5G (ASTM G173, 1000 W/m²), which gives its short-circuit current J. Its dark current is taken as the emission of a perfect absorber with its gap of 2.3741 eV, without spin–orbit coupling, at 300 K: J₀ = 2πq (kT)³ (x² + 2x + 2) exp(−x)/(h³c²) = 3.09e-34 mA/cm², with q the electron's charge and x the gap over kT. So a weak edge lowers the current, and isn't allowed to raise the open-circuit voltage, V = kT ln(J/J₀ + 1)/q. The efficiency is the greatest power on the diode's curve, J × V × the fill factor, over the sunlight's. All the sunlight above the gap would give 7.8 mA/cm² and 15.0%, which is Shockley and Queisser's limit. Defects, reflection and transport are left out.

| Thickness (nm) | J (mA/cm²) | Share of the light above the gap (%) | V (V) | Fill factor | Efficiency (%) |
| --- | --- | --- | --- | --- | --- |
| 50 | 1.56 | 20 | 2.006 | 0.932 | 2.9 |
| 100 | 2.10 | 27 | 2.014 | 0.932 | 3.9 |
| 200 | 2.57 | 33 | 2.019 | 0.932 | 4.8 |
| 500 | 3.10 | 39 | 2.024 | 0.932 | 5.8 |
| 1000 | 3.53 | 45 | 2.027 | 0.932 | 6.7 |
| 2000 | 3.96 | 50 | 2.030 | 0.932 | 7.5 |
| 5000 | 4.48 | 57 | 2.034 | 0.933 | 8.5 |

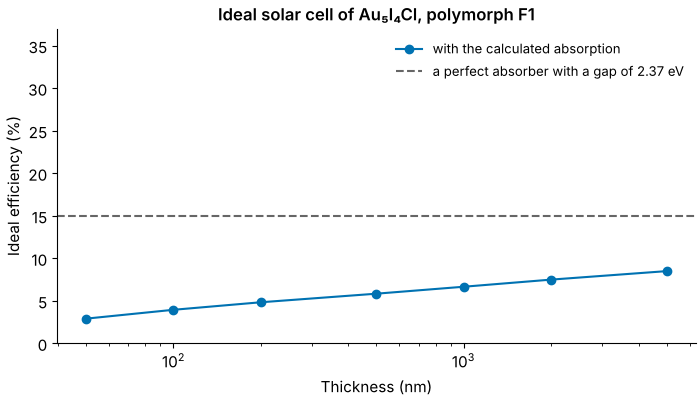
Ordering F1-219 (P1). An ideal solar cell's efficiency against the film's thickness, with two passes of the light and a perfect absorber's dark current.

#### Error bars

Each value was found again from the coarser mesh's spectrum, and with the gap raised by its own error bar. Its error bar is the root of the sum of the two changes' squares. That covers the sampling of the Brillouin zone alone. The last column has each value with r²SCAN+rVV10's own gap, and so shows how much it hangs on the functional. Neither covers excitons, local fields or the lattice's motion.

|  | Finer mesh | Coarser mesh | Gap raised by its error bar | ± | With no shift |
| --- | --- | --- | --- | --- | --- |
| Mean electronic permittivity after the shift | 6.145 | 6.063 | 6.136 | 0.083 | 6.779 |
| Least principal permittivity | 6.049 | 5.894 | 6.040 | 0.156 | 6.687 |
| Greatest principal permittivity | 6.322 | 6.381 | 6.313 | 0.059 | 6.943 |
| Mean index at 589 nm | 2.6929 | 2.6606 | 2.6894 | 0.0324 | – |
| Birefringence at 589 nm without local fields | 0.0142 | 0.0872 | 0.0148 | 0.0730 | – |
| Energy at which absorption first reaches 1 per µm (eV) | 2.864 | 2.923 | 2.874 | 0.059 | 2.279 |
| Absorption 0.5 eV above the least direct gap (1/µm) | 8.54 | 1.68 | 8.56 | 6.86 | 6.75 |
| Absorption 1 eV above the least direct gap (1/µm) | 18.65 | 20.26 | 18.71 | 1.61 | 15.31 |
| Ideal solar efficiency of a 500 nm film (%) | 5.84 | 4.68 | 5.73 | 1.16 | 13.68 |
| Ideal solar efficiency of a 2 µm film (%) | 7.50 | 6.26 | 7.35 | 1.25 | 16.29 |
| Solar limit of a perfect absorber with the same gap (%) | 14.99 | 14.99 | 14.80 | 0.19 | 27.81 |
| Reflectance at 589 nm (%) | 21.01 | 20.58 | 20.97 | 0.44 | 25.07 |

The error bar of HSE06's gaps is the 0.0099 eV between its two meshes, and covers the mesh alone.

### Ordering F1-58 (P1)

#### Set-up

The cell has 40 atoms, and these vectors in Å, which fix the axes x, y and z and all fractional coordinates: a₁ = (9.5548, -0.0245, 0.0117); a₂ = (-0.0182, 9.4603, 0.0201); a₃ = (3.8378, 1.9013, 13.7432). The ground state is that of r²SCAN+rVV10 in VASP, at 600 eV on a 2×2×2 mesh, with 520 valence electrons.

```
       N       E                     dE             d eps       ncg     rms          rms(c)
DAV:   1    -0.140460367300E+04   -0.14046E+04   -0.13311E+01  6656   0.190E+01    0.180E+01
DAV:   2    -0.140454524527E+04    0.58428E-01   -0.74431E-01  9064   0.474E+00    0.120E+01
DAV:   3    -0.140453872099E+04    0.65243E-02   -0.37609E-01  8320   0.245E+00    0.156E+00
DAV:   4    -0.140452630681E+04    0.12414E-01   -0.75295E-02  8472   0.184E+00    0.482E-01
DAV:   5    -0.140452689360E+04   -0.58679E-03   -0.11186E-02  7648   0.466E-01    0.303E-01
DAV:   6    -0.140452702543E+04   -0.13183E-03   -0.12677E-03  8200   0.267E-01    0.171E-01
DAV:   7    -0.140452703067E+04   -0.52394E-05   -0.26576E-04  7032   0.846E-02    0.858E-02
DAV:   8    -0.140452703160E+04   -0.92341E-06   -0.32498E-05  3520   0.480E-02
   1 F= -.14045270E+04 E0= -.14045270E+04  d E =-.610596E-11
```

Its density was then held while many empty bands were found on other meshes. ε₂ is the sum of the squared dipoles of all the vertical transitions at each energy, broadened by Gaussians of 0.1 eV, since tetrahedra need too much memory in so large a cell. This treats electrons and holes as independent, so it has no excitons, no local fields and no transitions that need a phonon. These are the optical run's main settings.

```
ENCUT = 600
NBANDS = 603
ISMEAR = 0
SIGMA = 0.1
METAGGA = R2SCAN
LUSE_VDW = True
BPARAM = 11.95
CPARAM = 0.0093
ICHARG = 11
LOPTICS = True
OMEGAMAX = 120
NEDOS = 12001
CSHIFT = 1e-06
```

#### Convergence

Both meshes are moved off Γ by half a step, along each axis that has more than one point. A point that lies right on a light band's edge gives that edge too much weight, and here the edge is at Γ.

On the 2×2×1 mesh VASP's real part begins with the static tensor:

```
  frequency dependent      REAL DIELECTRIC FUNCTION (independent particle, no local field effects) density-density
     E(ev)        X           Y           Z
    0.000000    6.460772    6.550051    7.001295
```

On the 3×3×2 mesh VASP's real part begins with the static tensor:

```
  frequency dependent      REAL DIELECTRIC FUNCTION (independent particle, no local field effects) density-density
     E(ev)        X           Y           Z
    0.000000    6.649072    6.751187    6.936313
```

| Mesh | Distinct points | Bands | Complete to (eV) | Least direct gap (eV) | ε₁(0) along x | Along y | Along z | Mean |
| --- | --- | --- | --- | --- | --- | --- | --- | --- |
| 2×2×1 | 2 | 608 | 23.53 | 2.142 | 6.459 | 6.548 | 7.000 | 6.669 |
| 3×3×2 | 9 | 608 | 23.3 | 2.041 | 6.647 | 6.750 | 6.935 | 6.777 |

A run is complete up to its top band's lowest level, measured from the valence top. VASP rounds the number of bands up to suit its processors, so two meshes can have unlike numbers. The finer mesh is the one used from here on. As a check, the static limit was also summed directly from the dipoles at the mesh's points, as ε = 1 + (8π e²/V) Σ w r²/ΔE, where r² is the squared dipole as a mean over x, y and z, with e² = 14.400 eV Å, V = 1241.48 Å³ and w each point's weight with its spins. That gives 6.777, against 6.779 from VASP. Up to 21 eV, where both runs are complete, this sum is 6.592 on the coarser mesh and 6.701 on the finer. The table shows how this sum and the oscillator strengths build up with the transitions' energy.

| Up to (eV) | ε₁(0) so far | Electrons' worth of strength |
| --- | --- | --- |
| 3 | 1.365 | 2.41 |
| 4 | 2.864 | 18.80 |
| 5 | 4.136 | 42.04 |
| 6 | 4.810 | 60.08 |
| 7 | 5.284 | 78.06 |
| 8 | 5.542 | 91.09 |
| 9 | 5.778 | 106.38 |
| 10 | 5.981 | 122.87 |
| 12 | 6.256 | 152.42 |
| 14 | 6.429 | 178.54 |
| 16 | 6.545 | 201.79 |
| 18 | 6.623 | 222.07 |
| 20 | 6.679 | 240.22 |
| 22 | 6.719 | 255.95 |
| 24 | 6.749 | 270.00 |
| 26 | 6.766 | 279.94 |
| 28 | 6.772 | 283.23 |
| 30 | 6.772 | 283.56 |
| all | 6.777 | 304.04 |

A complete set of bands would give about the cell's 520 electrons, so 216 are missing, all in transitions above 23.3 eV. One electron's strength at the energy ΔE adds (4π e² ħ²/mV)/ΔE² = 1.11 eV²/ΔE² to the static permittivity. So the permittivity here is too low, by at most 216 × 1.11/23.3² = 0.44, and by less as far as those transitions lie higher.

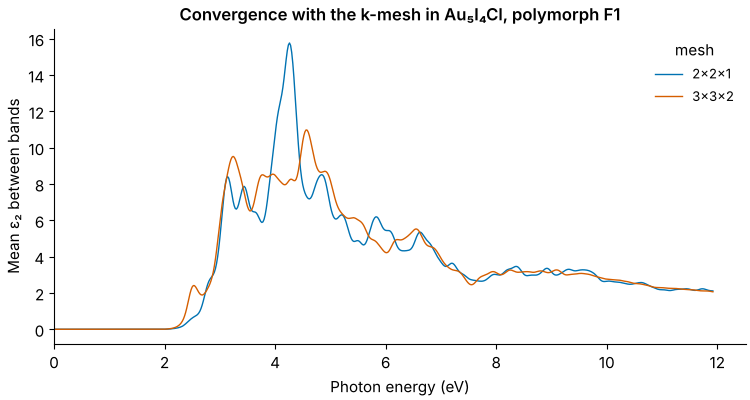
Ordering F1-58 (P1). The mean ε₂ of transitions between bands on each k-mesh, as calculated, with no shift and no further smoothing.

#### The gap

The band edges were sought on the finer mesh and in a further run at the held density, at Γ and at the band edges' own points. These are VASP's levels in eV round the gap, where the edges and the least direct gap lie.

```
 k-point     2 :       0.0000    0.0000    0.0000
  band No.  band energies     occupation
    259       3.4068      2.00000
    260       3.5221      2.00000
    261       5.4468      0.00000
    262       5.4576      0.00000
 k-point     3 :       0.0000    0.3333    0.5000
  band No.  band energies     occupation
    259       3.1150      2.00000
    260       3.1591      2.00000
    261       5.2579      0.00000
    262       5.3005      0.00000
```

So r²SCAN+rVV10 has the valence top at Γ and the conduction bottom at (0, 0.333, 0.5), and its gap is 5.2579 − 3.5221 = 1.736 eV. The least direct gap is 1.925 eV, at Γ.

A semilocal functional tends to make gaps too narrow, so the levels were calculated again in the hybrid HSE06. A gap needs fewer k-points than a spectrum does. It was run at 500 eV on a 2×2×1 mesh, with the band edges' own points added at no weight where the mesh lacks them. r²SCAN was run first with the same settings and no rVV10, to give the starting orbitals and a gap to compare with.

```
 k-point     1 :       0.0000    0.0000    0.0000
  band No.  band energies     occupation
    259       3.4158      2.00000
    260       3.5317      2.00000
    261       5.4841      0.00000
    262       5.4873      0.00000
 k-point     2 :       0.5000    0.0000    0.0000
  band No.  band energies     occupation
    259       3.0790      2.00000
    260       3.0866      2.00000
    261       5.2606      0.00000
    262       5.2998      0.00000
```

Its gap is 5.2606 − 3.5317 = 1.729 eV, and its least direct gap among these few points 1.952 eV. The hybrid then took these settings and cycles.

```
ENCUT = 500
NBANDS = 304
GGA = PE
LHFCALC = True
HFSCREEN = 0.20787
PRECFOCK = Fast
```

```
       N       E                     dE             d eps       ncg     rms          rms(c)
DAV:   1    -0.695862094367E+02   -0.69586E+02   -0.83671E+00  4784   0.229E+01    0.185E+01
DAV:   2    -0.697296392656E+02   -0.14343E+00   -0.81926E-01  4880   0.279E+00    0.153E+01
DAV:   3    -0.697318102096E+02   -0.21709E-02   -0.70690E-02  5504   0.104E+00    0.112E+01
DAV:   4    -0.697296110777E+02    0.21991E-02   -0.78768E-03  3200   0.487E-01    0.805E+00
DAV:   5    -0.697303244254E+02   -0.71335E-03   -0.13547E-02  3072   0.348E-01    0.612E+00
DAV:   6    -0.697314798453E+02   -0.11554E-02   -0.23385E-03  2048   0.268E-01    0.472E+00
DAV:   7    -0.697322097659E+02   -0.72992E-03   -0.14920E-03  1776   0.264E-01    0.354E+00
DAV:   8    -0.697327147328E+02   -0.50497E-03   -0.13111E-03  1760   0.265E-01    0.272E+00
DAV:   9    -0.697330713482E+02   -0.35662E-03   -0.11435E-03  1760   0.237E-01
   1 F= -.69733071E+02 E0= -.69733071E+02  d E =-.100647E-16
```

These are its levels at every point that was run.

```
 k-point     1 :       0.0000    0.0000    0.0000
  band No.  band energies     occupation
    259       3.0374      2.00000
    260       3.1681      2.00000
    261       5.7391      0.00000
    262       5.7967      0.00000
 k-point     2 :       0.5000    0.0000    0.0000
  band No.  band energies     occupation
    259       2.6567      2.00000
    260       2.6714      2.00000
    261       5.5204      0.00000
    262       5.5624      0.00000
 k-point     3 :       0.0000    0.5000    0.0000
  band No.  band energies     occupation
    259       2.6244      2.00000
    260       2.6274      2.00000
    261       5.7162      0.00000
    262       5.7624      0.00000
 k-point     4 :       0.5000    0.5000    0.0000
  band No.  band energies     occupation
    259       2.8023      2.00000
    260       2.8246      2.00000
    261       5.8071      0.00000
    262       5.9423      0.00000
 k-point     5 :       0.0000    0.3333    0.5000
  band No.  band energies     occupation
    259       2.7216      2.00000
    260       2.7469      2.00000
    261       5.5497      0.00000
    262       5.6096      0.00000
```

The valence top lies at Γ and the conduction bottom at (0.5, 0, 0), so the gap is 5.5204 − 3.1681 = 2.352 eV. Among these points the least direct gap is 2.571 eV, at Γ. At the same settings the hybrid thus changes the gap by +0.623 eV. Those settings, with no rVV10, a lower cutoff and fewer points, take the gap from r²SCAN+rVV10's 1.736 to 1.729 eV, which no error bar here covers. Against the gap of the spectrum's own bands, HSE06's lies 2.3523 − 1.7358 = 0.6165 eV higher. Moving all their empty levels up by that puts their least direct gap at 1.925 + 0.616 = 2.54 eV.

For an error bar both were run again on a 2×1×1 mesh. First r²SCAN, then HSE06:

```
 k-point     1 :       0.0000    0.0000    0.0000
  band No.  band energies     occupation
    259       3.4087      2.00000
    260       3.5346      2.00000
    261       5.4777      0.00000
    262       5.4830      0.00000
 k-point     2 :       0.5000    0.0000    0.0000
  band No.  band energies     occupation
    259       3.0833      2.00000
    260       3.0911      2.00000
    261       5.2579      0.00000
    262       5.2985      0.00000
```

```
 k-point     1 :       0.0000    0.0000    0.0000
  band No.  band energies     occupation
    259       3.0246      2.00000
    260       3.1598      2.00000
    261       5.7393      0.00000
    262       5.7909      0.00000
 k-point     2 :       0.5000    0.0000    0.0000
  band No.  band energies     occupation
    259       2.6522      2.00000
    260       2.6602      2.00000
    261       5.5198      0.00000
    262       5.5642      0.00000
```

Here the gaps are 5.2579 − 3.5346 = 1.723 eV and 5.5198 − 3.1598 = 2.360 eV, so the hybrid's change is +0.637 eV. HSE06's gaps on the two meshes differ by |2.3523 − 2.3600| = 0.0077 eV.

Heavy atoms' orbitals make up part of the band edges, so r²SCAN was also run with spinors and spin–orbit coupling, self-consistently on a 2×2×1 mesh with the band edges' own points added. Without the coupling it gave edges that are already printed above. These are the edges with it, where each level holds one electron.

```
 k-point     1 :       0.0000    0.0000    0.0000
  band No.  band energies     occupation
    517       3.4176      1.00000
    518       3.4176      1.00000
    519       3.6520      1.00000
    520       3.6520      1.00000
    521       5.4752      0.00000
    522       5.4752      0.00000
    523       5.4973      0.00000
    524       5.4973      0.00000
 k-point     2 :       0.5000    0.0000    0.0000
  band No.  band energies     occupation
    517       3.1628      1.00000
    518       3.1628      1.00000
    519       3.1796      1.00000
    520       3.1796      1.00000
    521       5.2662      0.00000
    522       5.2662      0.00000
    523       5.3070      0.00000
    524       5.3070      0.00000
```

The gap goes from 5.2606 − 3.5317 = 1.729 eV to 5.2662 − 3.6520 = 1.614 eV, a change of -0.115 eV. Added to HSE06's gap, that gives 2.24 eV. The spectrum below leaves the coupling out.

#### Which transitions are allowed

A transition's oscillator strength along an axis is f = ΔE |r|² / (ħ²/2m), with r the dipole between its two states, read from VASP's file WAVEDER. It is added up over degenerate levels, for one spin. ħ²/2m is 3.810 eV Å². Here and below, physical constants are CODATA's. V1 is the highest filled band and C1 the lowest empty one. Here a transition counts as allowed if f reaches 0.05 along some axis, as forbidden if it stays under 0.001, and as weak in between. These are the lowest at the points of the further run, among those from at most the 11 highest filled bands to at most the 7 lowest empty ones, with r²SCAN+rVV10's own energies.

At (-0.167, 0.167, 0.25):

| ΔE (eV) | From | To | r² along x, y, z (Å²) | f along x | f along y | f along z | Kind |
| --- | --- | --- | --- | --- | --- | --- | --- |
| 2.041 | V1 (Au d 55% and I p 38%) | C1 (I p 29%, Au s 25% and Au d 22%) | 0.0038, 0.0024, 0.0016 | 0.0020 | 0.0013 | 0.0008 | weak |
| 2.107 | V1 (Au d 55% and I p 38%) | C2 (I p 29%, Au d 24% and Au s 23%) | 0.0047, 0.0061, 0.0008 | 0.0026 | 0.0034 | 0.0005 | weak |
| 2.138 | V1 (Au d 55% and I p 38%) | C3 (I p 33%, Au s 26% and Au d 20%) | 0.0013, 0.0013, 0.0098 | 0.0007 | 0.0007 | 0.0055 | weak |
| 2.202 | V2 (Au d 60% and I p 31%) | C1 (I p 29%, Au s 25% and Au d 22%) | 0.0007, 0.0025, 0.0085 | 0.0004 | 0.0015 | 0.0049 | weak |
| 2.268 | V2 (Au d 60% and I p 31%) | C2 (I p 29%, Au d 24% and Au s 23%) | 0.0104, 0.0004, 0.0017 | 0.0062 | 0.0002 | 0.0010 | weak |
| 2.269 | V1 (Au d 55% and I p 38%) | C4 (I p 30%, Au s 29% and Au d 17%) | 0.0002, 0.0053, 0.0002 | 0.0001 | 0.0032 | 0.0001 | weak |
| 2.299 | V2 (Au d 60% and I p 31%) | C3 (I p 33%, Au s 26% and Au d 20%) | 0.0030, 0.0022, 0.0071 | 0.0018 | 0.0014 | 0.0043 | weak |
| 2.353 | V1 (Au d 55% and I p 38%) | C5 (I p 32%, Au s 24% and Au d 21%) | 0.0066, 0.0248, 0.0024 | 0.0041 | 0.0153 | 0.0015 | weak |
| 2.372 | V3 (Au d 71% and I p 21%) | C1 (I p 29%, Au s 25% and Au d 22%) | 0.0066, 0.0003, 0.0023 | 0.0041 | 0.0002 | 0.0014 | weak |
| 2.422 | V1 (Au d 55% and I p 38%) | C6 (I p 31%, Au d 26% and Au s 20%) | 0.0169, 0.0500, 0.0013 | 0.0108 | 0.0318 | 0.0008 | weak |
| 2.430 | V2 (Au d 60% and I p 31%) | C4 (I p 30%, Au s 29% and Au d 17%) | 0.0065, 0.0013, 0.0265 | 0.0042 | 0.0008 | 0.0169 | weak |
| 2.438 | V3 (Au d 71% and I p 21%) | C2 (I p 29%, Au d 24% and Au s 23%) | 0.0061, 0.0076, 0.0050 | 0.0039 | 0.0049 | 0.0032 | weak |

At Γ:

| ΔE (eV) | From | To | r² along x, y, z (Å²) | f along x | f along y | f along z | Kind |
| --- | --- | --- | --- | --- | --- | --- | --- |
| 1.925 | V1 (Au d 55% and I p 40%) | C1 (Au d 36%, I p 21%, Au s 16% and I s 11%) | 0.0001, 0.0021, 0.0010 | 0.0001 | 0.0011 | 0.0005 | weak |
| 1.936 | V1 (Au d 55% and I p 40%) | C2 (I p 30%, Au d 24%, Au s 22% and Cl p 11%) | 0.0004, 0.0065, 0.0005 | 0.0002 | 0.0033 | 0.0003 | weak |
| 1.993 | V1 (Au d 55% and I p 40%) | C3 (I p 31%, Au s 23% and Au d 23%) | 0.0056, 0.0690, 0.0032 | 0.0029 | 0.0361 | 0.0017 | weak |
| 2.040 | V2 (Au d 56% and I p 35%) | C1 (Au d 36%, I p 21%, Au s 16% and I s 11%) | 0.0046, 0.0008, 0.0001 | 0.0025 | 0.0004 | 0.0001 | weak |
| 2.051 | V2 (Au d 56% and I p 35%) | C2 (I p 30%, Au d 24%, Au s 22% and Cl p 11%) | 0.0258, 0.0065, 0.0011 | 0.0139 | 0.0035 | 0.0006 | weak |
| 2.098 | V1 (Au d 55% and I p 40%) | C4 (I p 35%, Au s 22% and Au d 22%) | 0.0067, 0.0357, 0.0009 | 0.0037 | 0.0197 | 0.0005 | weak |
| 2.108 | V2 (Au d 56% and I p 35%) | C3 (I p 31%, Au s 23% and Au d 23%) | 0.0317, 0.0024, 0.0005 | 0.0175 | 0.0014 | 0.0003 | weak |
| 2.162 | V1 (Au d 55% and I p 40%) | C5 (I p 29%, Au s 29% and Au d 17%) | 0.0000, 0.0165, 0.0018 | 0.0000 | 0.0094 | 0.0010 | weak |
| 2.177 | V1 (Au d 55% and I p 40%) | C6 (I p 35%, Au s 26% and Au d 20%) | 0.0011, 0.0216, 0.0131 | 0.0006 | 0.0123 | 0.0075 | weak |
| 2.189 | V1 (Au d 55% and I p 40%) | C7 (I p 34%, Au s 28% and Au d 17%) | 0.0002, 0.0002, 0.0025 | 0.0001 | 0.0001 | 0.0015 | weak |
| 2.213 | V2 (Au d 56% and I p 35%) | C4 (I p 35%, Au s 22% and Au d 22%) | 0.0390, 0.0085, 0.0028 | 0.0227 | 0.0050 | 0.0016 | weak |
| 2.277 | V2 (Au d 56% and I p 35%) | C5 (I p 29%, Au s 29% and Au d 17%) | 0.0002, 0.0016, 0.0007 | 0.0001 | 0.0009 | 0.0004 | forbidden |

At (0, 0.333, 0.5):

| ΔE (eV) | From | To | r² along x, y, z (Å²) | f along x | f along y | f along z | Kind |
| --- | --- | --- | --- | --- | --- | --- | --- |
| 2.099 | V1 (Au d 73% and I p 18%) | C1 (I p 30%, Au s 24% and Au d 23%) | 0.0008, 0.0225, 0.0044 | 0.0004 | 0.0124 | 0.0024 | weak |
| 2.141 | V1 (Au d 73% and I p 18%) | C2 (I p 29%, Au d 25% and Au s 24%) | 0.0030, 0.0030, 0.0063 | 0.0017 | 0.0017 | 0.0035 | weak |
| 2.143 | V2 (Au d 60% and I p 32%) | C1 (I p 30%, Au s 24% and Au d 23%) | 0.0004, 0.0001, 0.0011 | 0.0002 | 0.0001 | 0.0006 | forbidden |
| 2.186 | V2 (Au d 60% and I p 32%) | C2 (I p 29%, Au d 25% and Au s 24%) | 0.0013, 0.0010, 0.0032 | 0.0007 | 0.0006 | 0.0018 | weak |
| 2.197 | V3 (Au d 59% and I p 31%) | C1 (I p 30%, Au s 24% and Au d 23%) | 0.0009, 0.0002, 0.0233 | 0.0005 | 0.0001 | 0.0134 | weak |
| 2.239 | V3 (Au d 59% and I p 31%) | C2 (I p 29%, Au d 25% and Au s 24%) | 0.0025, 0.0029, 0.0005 | 0.0015 | 0.0017 | 0.0003 | weak |
| 2.375 | V1 (Au d 73% and I p 18%) | C3 (I p 30%, Au s 25% and Au d 22%) | 0.0095, 0.0201, 0.0040 | 0.0059 | 0.0125 | 0.0025 | weak |
| 2.404 | V4 (Au d 64% and I p 28%) | C1 (I p 30%, Au s 24% and Au d 23%) | 0.0002, 0.0063, 0.0028 | 0.0001 | 0.0040 | 0.0018 | weak |
| 2.419 | V2 (Au d 60% and I p 32%) | C3 (I p 30%, Au s 25% and Au d 22%) | 0.0079, 0.0009, 0.0021 | 0.0050 | 0.0006 | 0.0013 | weak |
| 2.447 | V4 (Au d 64% and I p 28%) | C2 (I p 29%, Au d 25% and Au s 24%) | 0.0057, 0.0002, 0.0028 | 0.0037 | 0.0001 | 0.0018 | weak |
| 2.452 | V1 (Au d 73% and I p 18%) | C4 (I p 34%, Au s 26% and Au d 19%) | 0.0010, 0.0094, 0.0118 | 0.0006 | 0.0060 | 0.0076 | weak |
| 2.473 | V3 (Au d 59% and I p 31%) | C3 (I p 30%, Au s 25% and Au d 22%) | 0.0082, 0.0008, 0.0170 | 0.0053 | 0.0006 | 0.0110 | weak |

The lowest transition, at Γ, goes from Au d 55% and I p 40% to Au d 36%, I p 21%, Au s 16% and I s 11%. It is weak, with f = 0.001 along y. The lowest allowed one at the points listed lies 0.559 eV higher, at (-0.167, 0.167, 0.25).

#### The spectrum

These are rows of VASP's imaginary part, every 0.1 eV and then every 0.5, on the 3×3×2 mesh, from just under the gap, before any shift.

```
  frequency dependent IMAGINARY DIELECTRIC FUNCTION (independent particle, no local field effects) density-density
     E(ev)      X         Y         Z
    1.700000    0.000000    0.000000    0.000000
    1.800000    0.000007    0.000005    0.000003
    1.900000    0.000359    0.000355    0.000252
    2.000000    0.004024    0.006615    0.004896
    2.100000    0.022925    0.041141    0.030688
    2.200000    0.103348    0.132891    0.104618
    2.300000    0.463693    0.361529    0.254055
    2.400000    1.948743    1.198358    0.356412
    2.500000    3.281075    3.173896    0.521064
    2.600000    2.374617    3.222066    0.773496
    2.700000    2.298135    2.287558    1.149765
    2.800000    3.243926    2.407410    1.423976
    2.900000    4.822177    3.800040    1.826398
    3.000000    7.831680    6.843946    2.917608
    3.100000    9.967230    9.639642    4.310953
    3.200000   11.326379   12.062876    4.730129
    3.300000   10.127886   12.471671    4.882833
    3.400000    8.942225   10.316051    4.917019
    3.500000    6.866382    8.118221    5.362680
    3.600000    6.034511    7.422377    6.758306
    3.700000    7.007575    7.479612    9.835097
    3.800000    6.673731    7.401821   11.304250
    3.900000    6.445803    7.708471   11.158322
    4.000000    6.964068    7.172281   11.440502
    4.100000    7.075311    7.177672   10.339634
    4.200000    6.926894    7.171928    9.736360
    4.300000    6.383466    7.933732   10.288749
    4.400000    7.192660    7.207626   11.073393
    4.500000    9.585833   10.097875   11.363182
    4.600000   10.607429   11.012505   10.855888
    4.700000    9.137590    9.707098    9.762721
    4.800000    7.629322    9.051083    9.355134
    4.900000    8.894037    8.091606    9.180015
    5.000000    7.951912    8.394589    8.154145
    5.100000    6.875095    7.012104    7.173823
    5.200000    6.485441    6.021147    6.746934
    5.300000    5.833400    5.764246    6.775326
    5.400000    5.553714    5.563754    7.174611
    5.500000    5.198093    5.000171    7.894564
    5.600000    4.794212    4.497567    7.960157
    5.700000    3.835433    3.909891    7.519120
    5.800000    3.966795    3.987258    6.647253
    5.900000    4.301748    3.652149    5.766293
    6.000000    3.774364    3.205194    5.724804
    6.100000    3.858001    3.453263    6.284010
    6.200000    4.024123    3.765869    6.979913
    6.300000    3.327962    3.631751    7.896705
    6.400000    3.384762    3.580279    8.404711
    6.500000    3.686279    3.606311    9.024040
    6.600000    3.719837    3.475156    9.075420
    6.700000    3.682451    3.324483    7.428550
    6.800000    3.836214    3.402808    6.411260
    6.900000    3.746490    3.395017    6.045931
    7.000000    3.434418    2.855318    5.459665
    7.100000    2.911389    2.505604    5.095630
    7.200000    2.521243    2.547676    4.790392
    7.300000    2.701700    2.653778    4.293047
    7.400000    2.667036    2.448040    3.687600
    7.500000    2.173157    2.054380    3.357754
    7.600000    1.931634    2.043909    3.589125
    7.700000    2.153229    2.302459    4.082287
    7.800000    2.300439    2.224936    4.407920
    7.900000    2.540446    2.227832    4.650035
    8.000000    2.713413    2.330540    4.337511
    8.100000    2.806780    2.495748    3.721969
    8.200000    2.921159    2.881858    3.794445
    8.300000    3.086318    2.997727    3.598954
    8.400000    3.277474    3.193063    2.955909
    8.500000    3.501857    3.217613    2.780883
    8.600000    3.558355    3.186862    2.742183
    8.700000    3.268597    3.294196    2.844418
    8.800000    3.186983    3.417109    3.044858
    8.900000    3.210836    3.284314    2.915740
    9.000000    3.332466    3.240659    2.893817
    9.100000    3.498550    3.254541    3.085793
    9.200000    3.346996    3.212457    2.735982
    9.300000    3.201363    3.182064    2.602224
    9.400000    3.150469    3.161507    2.781100
    9.500000    3.178416    3.140712    2.875823
    9.600000    3.337857    3.056583    2.774394
    9.700000    3.315415    2.982615    2.718888
    9.800000    3.179083    3.005524    2.565066
    9.900000    3.035769    3.137929    2.325958
   10.000000    2.938824    3.066901    2.267246
   10.100000    2.853921    2.950297    2.370296
   10.200000    2.839528    2.957541    2.347179
   10.300000    2.748664    2.875197    2.348963
   10.400000    2.650537    2.789656    2.376418
   10.500000    2.589065    2.648724    2.350582
   10.600000    2.570293    2.584133    2.344447
   10.700000    2.505615    2.548340    2.268870
   10.800000    2.427940    2.450309    2.209060
   10.900000    2.363804    2.295026    2.254678
   11.000000    2.353524    2.260248    2.256988
   11.100000    2.336699    2.229687    2.205484
   11.200000    2.304121    2.197152    2.261752
   11.300000    2.277917    2.201925    2.212083
   11.400000    2.247072    2.187751    2.169501
   11.500000    2.230874    2.200916    2.092067
   11.600000    2.233339    2.186620    2.048049
   11.700000    2.194758    2.152770    2.006796
   11.800000    2.203202    2.114459    2.023800
   11.900000    2.167254    2.119639    1.930598
   12.000000    2.130627    2.094001    1.850916
   12.500000    2.085220    2.076469    1.636178
   13.000000    1.849976    1.914027    1.485259
   13.500000    1.596148    1.660058    1.479550
   14.000000    1.379512    1.446151    1.400316
   14.500000    1.466065    1.392385    1.301696
   15.000000    1.429650    1.441480    1.297837
   15.500000    1.392186    1.412859    1.136450
   16.000000    1.272219    1.266274    1.276740
   16.500000    1.124103    1.129489    1.036047
   17.000000    1.051734    1.015406    0.915221
   17.500000    1.052906    1.050991    0.796474
   18.000000    1.078189    1.079682    0.750245
   18.500000    0.992556    0.982731    0.704377
   19.000000    0.898057    0.870671    0.653460
   19.500000    0.810380    0.816151    0.705688
   20.000000    0.749520    0.776508    0.697766
   20.500000    0.737763    0.737116    0.630183
   21.000000    0.669727    0.684489    0.591585
   21.500000    0.659276    0.667475    0.552899
   22.000000    0.639628    0.631161    0.490547
   22.500000    0.626123    0.644863    0.454783
   23.000000    0.581253    0.592055    0.444374
```

Every transition under 30 eV was moved up by the 0.616 eV that brings the gap to HSE06's, with its dipole kept, and ε₁ was found again. That takes the mean static permittivity from 6.78 to 6.14, with principal values from 5.99 to 6.31.

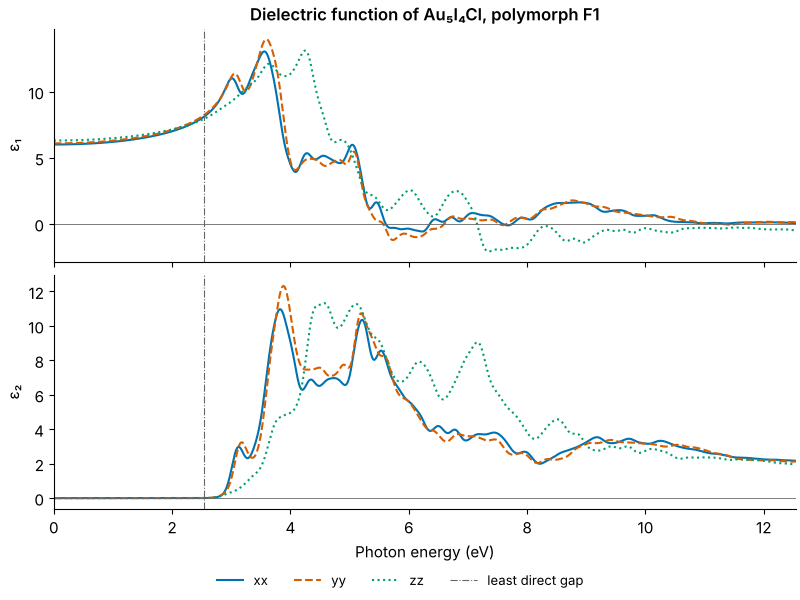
Ordering F1-58 (P1). The real (top) and imaginary (bottom) diagonal parts of the dielectric tensor from independent transitions in r²SCAN+rVV10, moved up by 0.62 eV to HSE06's gap, smoothed by 0.05 eV.

The table gives the tensor that results, in the axes above, each value as a mean over 0.02 eV. The complex index is n + ik = √ε, the absorption coefficient is α = 4πk/λ, and the reflectance face on is |(√ε − 1)/(√ε + 1)|². In the table n, k and α are those of the mean of the tensor's diagonal, and R is the mean over its three principal polarisations.

| Energy (eV) | ε₁ xx | ε₁ yy | ε₁ zz | ε₁ xy | ε₁ xz | ε₁ yz | ε₂ xx | ε₂ yy | ε₂ zz | ε₂ xy | ε₂ xz | ε₂ yz | n | k | α (1/µm) | R (%) |
| --- | --- | --- | --- | --- | --- | --- | --- | --- | --- | --- | --- | --- | --- | --- | --- | --- |
| 0.0 | 6.01 | 6.09 | 6.31 | 0.04 | 0.00 | 0.01 | 0.00 | 0.00 | 0.00 | 0.00 | 0.00 | 0.00 | 2.477 | 0.000 | 0.00 | 18.0 |
| 0.5 | 6.06 | 6.14 | 6.35 | 0.04 | 0.00 | 0.01 | 0.00 | 0.00 | 0.00 | 0.00 | 0.00 | 0.00 | 2.487 | 0.000 | 0.00 | 18.2 |
| 1.0 | 6.21 | 6.30 | 6.49 | 0.04 | 0.00 | 0.01 | 0.00 | 0.00 | 0.00 | 0.00 | 0.00 | 0.00 | 2.516 | 0.000 | 0.00 | 18.6 |
| 1.5 | 6.50 | 6.60 | 6.74 | 0.05 | 0.00 | 0.01 | 0.00 | 0.00 | 0.00 | 0.00 | 0.00 | 0.00 | 2.571 | 0.000 | 0.00 | 19.4 |
| 1.6 | 6.58 | 6.68 | 6.80 | 0.05 | 0.00 | 0.01 | 0.00 | 0.00 | 0.00 | 0.00 | 0.00 | 0.00 | 2.586 | 0.000 | 0.00 | 19.6 |
| 1.7 | 6.67 | 6.77 | 6.88 | 0.05 | 0.00 | 0.01 | 0.00 | 0.00 | 0.00 | 0.00 | 0.00 | 0.00 | 2.602 | 0.000 | 0.00 | 19.8 |
| 1.8 | 6.77 | 6.87 | 6.96 | 0.05 | 0.00 | 0.01 | 0.00 | 0.00 | 0.00 | 0.00 | 0.00 | 0.00 | 2.621 | 0.000 | 0.00 | 20.0 |
| 1.9 | 6.88 | 6.99 | 7.05 | 0.05 | 0.00 | 0.01 | 0.00 | 0.00 | 0.00 | 0.00 | 0.00 | 0.00 | 2.641 | 0.000 | 0.00 | 20.3 |
| 2.0 | 7.01 | 7.12 | 7.15 | 0.05 | 0.00 | 0.01 | 0.00 | 0.00 | 0.00 | 0.00 | 0.00 | 0.00 | 2.663 | 0.000 | 0.00 | 20.6 |
| 2.1 | 7.15 | 7.26 | 7.26 | 0.05 | 0.00 | 0.01 | 0.00 | 0.00 | 0.00 | 0.00 | 0.00 | 0.00 | 2.688 | 0.000 | 0.00 | 20.9 |
| 2.2 | 7.31 | 7.43 | 7.39 | 0.05 | 0.00 | 0.01 | 0.00 | 0.00 | 0.00 | 0.00 | 0.00 | 0.00 | 2.716 | 0.000 | 0.00 | 21.3 |
| 2.3 | 7.50 | 7.62 | 7.52 | 0.06 | 0.00 | 0.01 | 0.00 | 0.00 | 0.00 | 0.00 | 0.00 | 0.00 | 2.748 | 0.000 | 0.00 | 21.7 |
| 2.4 | 7.72 | 7.84 | 7.68 | 0.06 | 0.00 | 0.01 | 0.00 | 0.00 | 0.00 | 0.00 | 0.00 | 0.00 | 2.784 | 0.000 | 0.00 | 22.2 |
| 2.5 | 7.99 | 8.10 | 7.86 | 0.06 | 0.00 | 0.01 | 0.00 | 0.00 | 0.00 | 0.00 | 0.00 | 0.00 | 2.826 | 0.000 | 0.00 | 22.8 |
| 2.6 | 8.32 | 8.43 | 8.08 | 0.06 | 0.00 | 0.02 | 0.00 | 0.00 | 0.00 | 0.00 | 0.00 | 0.00 | 2.877 | 0.001 | 0.02 | 23.4 |
| 2.7 | 8.74 | 8.85 | 8.34 | 0.05 | 0.00 | 0.02 | 0.02 | 0.03 | 0.02 | 0.00 | 0.00 | 0.01 | 2.940 | 0.004 | 0.12 | 24.2 |
| 2.8 | 9.33 | 9.38 | 8.65 | 0.03 | 0.01 | 0.03 | 0.08 | 0.11 | 0.08 | 0.01 | 0.00 | 0.01 | 3.020 | 0.015 | 0.43 | 25.2 |
| 2.9 | 10.22 | 10.12 | 8.96 | -0.02 | 0.01 | 0.01 | 0.34 | 0.30 | 0.22 | -0.04 | 0.01 | 0.05 | 3.125 | 0.046 | 1.36 | 26.5 |
| 3.0 | 11.25 | 11.20 | 9.25 | 0.04 | 0.00 | -0.07 | 1.57 | 0.96 | 0.34 | -0.26 | 0.02 | 0.02 | 3.254 | 0.147 | 4.46 | 28.1 |
| 3.1 | 10.45 | 11.48 | 9.63 | 0.49 | -0.03 | 0.01 | 3.26 | 2.88 | 0.49 | -0.09 | 0.00 | -0.12 | 3.261 | 0.338 | 10.63 | 28.7 |
| 3.2 | 9.58 | 10.00 | 10.05 | 0.11 | 0.04 | 0.14 | 2.56 | 3.38 | 0.72 | 0.39 | -0.03 | 0.05 | 3.162 | 0.351 | 11.39 | 27.7 |
| 3.3 | 10.70 | 10.11 | 10.46 | -0.24 | 0.03 | -0.04 | 2.19 | 2.39 | 1.09 | -0.01 | 0.04 | 0.11 | 3.241 | 0.291 | 9.75 | 28.3 |
| 3.4 | 11.80 | 11.52 | 10.77 | -0.02 | 0.01 | -0.06 | 3.08 | 2.30 | 1.40 | -0.34 | 0.07 | 0.00 | 3.388 | 0.334 | 11.50 | 30.0 |
| 3.5 | 12.87 | 13.27 | 11.43 | 0.27 | -0.09 | -0.03 | 4.42 | 3.46 | 1.72 | -0.40 | 0.08 | -0.04 | 3.567 | 0.449 | 15.91 | 32.3 |
| 3.6 | 13.17 | 14.28 | 12.14 | 0.69 | -0.12 | 0.01 | 7.31 | 6.37 | 2.71 | -0.33 | -0.01 | -0.03 | 3.707 | 0.737 | 26.88 | 34.8 |
| 3.7 | 11.42 | 13.05 | 12.06 | 0.88 | -0.15 | -0.02 | 9.69 | 9.24 | 4.11 | 0.27 | -0.12 | -0.06 | 3.645 | 1.053 | 39.51 | 35.9 |
| 3.8 | 8.85 | 11.20 | 11.33 | 0.50 | 0.02 | 0.12 | 11.20 | 11.64 | 4.69 | 0.60 | -0.23 | -0.08 | 3.491 | 1.315 | 50.63 | 36.6 |
| 3.9 | 5.80 | 7.34 | 11.16 | 0.31 | 0.18 | 0.14 | 10.53 | 12.65 | 4.83 | 0.61 | -0.14 | 0.04 | 3.198 | 1.459 | 57.67 | 36.4 |
| 4.0 | 4.50 | 4.40 | 11.27 | -0.01 | 0.18 | 0.07 | 9.15 | 10.77 | 4.91 | 0.68 | 0.05 | 0.19 | 2.948 | 1.404 | 56.92 | 34.9 |
| 4.1 | 3.62 | 3.94 | 11.98 | -0.15 | 0.04 | -0.18 | 7.22 | 8.34 | 5.28 | 0.39 | 0.06 | 0.10 | 2.832 | 1.226 | 50.96 | 32.2 |
| 4.2 | 5.03 | 4.69 | 13.02 | -0.07 | 0.12 | -0.19 | 6.00 | 7.46 | 6.44 | 0.33 | -0.02 | -0.17 | 2.971 | 1.116 | 47.50 | 31.0 |
| 4.3 | 5.48 | 4.96 | 13.18 | -0.12 | 0.07 | 0.26 | 6.93 | 7.47 | 9.31 | 0.33 | 0.18 | -0.38 | 3.085 | 1.281 | 55.85 | 32.8 |
| 4.4 | 4.75 | 4.92 | 10.70 | -0.10 | -0.01 | 0.50 | 6.78 | 7.46 | 11.27 | 0.23 | 0.05 | 0.30 | 2.972 | 1.430 | 63.76 | 32.9 |
| 4.5 | 5.12 | 4.68 | 8.98 | -0.14 | -0.06 | -0.12 | 6.40 | 7.68 | 11.14 | 0.34 | 0.15 | 0.39 | 2.893 | 1.453 | 66.27 | 32.6 |
| 4.6 | 5.15 | 4.27 | 7.52 | -0.21 | -0.08 | -0.11 | 6.89 | 7.17 | 11.49 | 0.07 | -0.08 | 0.10 | 2.816 | 1.512 | 70.51 | 32.7 |
| 4.7 | 4.87 | 4.68 | 6.08 | 0.01 | 0.08 | -0.13 | 6.96 | 7.09 | 10.47 | 0.22 | 0.10 | 0.10 | 2.730 | 1.498 | 71.34 | 32.1 |
| 4.8 | 4.60 | 4.89 | 6.29 | -0.14 | -0.19 | -0.09 | 6.96 | 7.21 | 9.72 | 0.14 | 0.08 | 0.03 | 2.721 | 1.464 | 71.20 | 31.7 |
| 4.9 | 4.61 | 4.58 | 6.40 | 0.05 | -0.07 | -0.10 | 6.53 | 8.03 | 10.23 | 0.34 | -0.18 | 0.02 | 2.735 | 1.510 | 75.01 | 32.3 |
| 5.0 | 5.97 | 4.69 | 5.77 | -0.34 | 0.14 | -0.08 | 6.79 | 7.14 | 10.95 | 0.24 | -0.05 | -0.01 | 2.776 | 1.494 | 75.69 | 32.4 |
| 5.1 | 5.91 | 5.97 | 4.52 | -0.01 | 0.06 | -0.07 | 9.26 | 9.48 | 11.36 | 0.21 | 0.16 | 0.01 | 2.906 | 1.726 | 89.23 | 36.3 |
| 5.2 | 3.70 | 2.85 | 3.04 | -0.48 | -0.18 | -0.11 | 10.64 | 11.15 | 11.05 | 0.29 | 0.11 | -0.03 | 2.701 | 2.026 | 106.76 | 39.3 |
| 5.3 | 0.99 | 1.33 | 2.22 | -0.13 | -0.18 | -0.06 | 9.59 | 9.77 | 9.92 | -0.09 | -0.18 | -0.08 | 2.387 | 2.045 | 109.84 | 39.1 |
| 5.4 | 1.49 | 0.45 | 2.18 | -0.12 | 0.09 | -0.03 | 7.61 | 9.24 | 9.35 | 0.25 | -0.19 | -0.09 | 2.260 | 1.933 | 105.79 | 37.1 |
| 5.5 | 1.64 | 0.21 | 1.69 | -0.38 | 0.13 | 0.02 | 8.72 | 8.14 | 9.22 | 0.18 | -0.05 | -0.09 | 2.230 | 1.949 | 108.62 | 37.5 |
| 5.6 | -0.14 | -0.14 | 0.98 | -0.28 | 0.11 | 0.08 | 8.26 | 8.42 | 8.35 | -0.12 | 0.01 | -0.04 | 2.071 | 2.014 | 114.31 | 38.7 |
| 5.7 | -0.30 | -1.39 | 1.12 | -0.09 | 0.15 | 0.03 | 6.96 | 7.32 | 7.32 | -0.03 | 0.02 | 0.01 | 1.873 | 1.923 | 111.07 | 37.6 |
| 5.8 | -0.32 | -1.02 | 1.67 | -0.01 | 0.10 | 0.05 | 6.55 | 6.09 | 6.78 | 0.15 | 0.21 | -0.01 | 1.814 | 1.784 | 104.85 | 35.3 |
| 5.9 | -0.44 | -0.69 | 2.23 | -0.35 | -0.12 | 0.04 | 5.93 | 5.80 | 6.73 | 0.35 | 0.17 | 0.08 | 1.807 | 1.704 | 101.87 | 33.9 |
| 6.0 | -0.30 | -0.81 | 2.61 | -0.61 | -0.12 | -0.05 | 5.63 | 5.67 | 7.10 | -0.07 | 0.01 | 0.08 | 1.824 | 1.682 | 102.27 | 34.0 |
| 6.1 | -0.50 | -1.03 | 2.41 | -0.26 | -0.08 | -0.12 | 5.25 | 5.10 | 7.82 | -0.31 | -0.02 | -0.03 | 1.782 | 1.699 | 105.05 | 34.7 |
| 6.2 | -0.57 | -0.98 | 1.56 | -0.18 | -0.02 | 0.01 | 4.88 | 4.58 | 7.96 | -0.22 | -0.08 | -0.13 | 1.704 | 1.703 | 107.04 | 34.6 |
| 6.3 | -0.49 | -0.64 | 0.90 | -0.03 | 0.05 | 0.14 | 3.98 | 3.97 | 7.59 | -0.26 | -0.01 | -0.03 | 1.597 | 1.622 | 103.54 | 32.6 |
| 6.4 | 0.40 | -0.33 | 0.47 | 0.06 | 0.04 | 0.05 | 3.90 | 4.00 | 6.84 | -0.11 | 0.03 | 0.15 | 1.596 | 1.538 | 99.78 | 29.8 |
| 6.5 | 0.29 | -0.38 | 0.81 | 0.02 | 0.01 | -0.10 | 4.30 | 3.69 | 5.86 | 0.01 | 0.10 | 0.07 | 1.559 | 1.481 | 97.56 | 29.1 |
| 6.6 | 0.09 | -0.04 | 1.72 | -0.06 | -0.14 | -0.07 | 3.85 | 3.25 | 5.67 | 0.00 | 0.08 | -0.03 | 1.563 | 1.361 | 91.05 | 26.6 |
| 6.7 | 0.62 | 0.59 | 2.35 | -0.03 | -0.09 | -0.01 | 3.77 | 3.36 | 6.17 | 0.04 | -0.14 | -0.02 | 1.699 | 1.304 | 88.53 | 24.6 |
| 6.8 | 0.27 | 0.53 | 2.52 | -0.17 | 0.09 | -0.04 | 4.10 | 3.77 | 6.88 | 0.05 | 0.00 | 0.00 | 1.753 | 1.402 | 96.65 | 27.1 |
| 6.9 | 0.18 | 0.35 | 2.36 | -0.12 | -0.05 | -0.05 | 3.40 | 3.66 | 7.72 | -0.10 | 0.05 | -0.04 | 1.729 | 1.424 | 99.61 | 27.3 |
| 7.0 | 0.76 | 0.42 | 1.63 | -0.03 | -0.03 | 0.03 | 3.33 | 3.58 | 8.36 | -0.01 | 0.00 | -0.08 | 1.748 | 1.456 | 103.33 | 26.8 |
| 7.1 | 0.86 | 0.36 | 0.90 | -0.11 | -0.08 | 0.09 | 3.66 | 3.60 | 8.89 | 0.07 | 0.00 | 0.00 | 1.752 | 1.536 | 110.55 | 28.2 |
| 7.2 | 0.68 | 0.27 | -0.82 | -0.22 | -0.09 | 0.02 | 3.73 | 3.51 | 9.18 | 0.01 | -0.10 | 0.07 | 1.661 | 1.648 | 120.24 | 30.1 |
| 7.3 | 0.65 | 0.29 | -2.17 | -0.24 | 0.05 | -0.03 | 3.67 | 3.34 | 7.74 | -0.08 | -0.16 | 0.04 | 1.504 | 1.634 | 120.93 | 30.6 |
| 7.4 | 0.59 | 0.37 | -2.01 | -0.27 | 0.13 | -0.03 | 3.81 | 3.38 | 6.53 | -0.17 | -0.02 | 0.02 | 1.455 | 1.571 | 117.85 | 30.2 |
| 7.5 | 0.23 | 0.07 | -1.91 | -0.17 | 0.07 | -0.03 | 3.79 | 3.44 | 6.11 | -0.36 | 0.04 | 0.01 | 1.404 | 1.583 | 120.33 | 31.1 |
| 7.6 | -0.05 | -0.16 | -1.99 | 0.12 | 0.02 | -0.06 | 3.50 | 2.95 | 5.56 | -0.33 | 0.03 | 0.01 | 1.291 | 1.549 | 119.34 | 31.2 |
| 7.7 | -0.15 | 0.13 | -1.80 | 0.17 | 0.03 | -0.06 | 3.00 | 2.53 | 5.13 | -0.09 | 0.03 | -0.08 | 1.224 | 1.451 | 113.24 | 29.1 |
| 7.8 | 0.18 | 0.47 | -1.83 | 0.04 | 0.01 | 0.05 | 2.55 | 2.52 | 4.85 | 0.02 | 0.05 | -0.08 | 1.213 | 1.364 | 107.85 | 26.6 |
| 7.9 | 0.54 | 0.50 | -1.83 | -0.05 | -0.03 | 0.05 | 2.66 | 2.65 | 4.38 | -0.04 | 0.03 | -0.02 | 1.220 | 1.323 | 105.93 | 26.0 |
| 8.0 | 0.36 | 0.35 | -1.62 | -0.04 | -0.02 | 0.06 | 2.72 | 2.51 | 3.79 | -0.07 | 0.00 | 0.00 | 1.166 | 1.290 | 104.57 | 26.1 |
| 8.1 | 0.32 | 0.46 | -1.02 | -0.07 | -0.01 | 0.03 | 2.26 | 2.11 | 3.39 | -0.09 | -0.01 | 0.06 | 1.120 | 1.155 | 94.79 | 22.6 |
| 8.2 | 0.81 | 0.96 | -0.36 | -0.06 | 0.02 | -0.03 | 1.93 | 2.00 | 3.52 | -0.18 | 0.01 | 0.01 | 1.225 | 1.014 | 84.26 | 17.7 |
| 8.3 | 1.25 | 1.14 | -0.12 | 0.09 | -0.03 | 0.03 | 2.10 | 2.28 | 4.01 | -0.25 | 0.03 | -0.03 | 1.352 | 1.034 | 87.00 | 17.8 |
| 8.4 | 1.44 | 1.12 | -0.26 | 0.20 | -0.02 | 0.08 | 2.28 | 2.25 | 4.37 | -0.08 | -0.03 | 0.05 | 1.385 | 1.071 | 91.22 | 18.7 |
| 8.5 | 1.60 | 1.34 | -0.63 | 0.11 | 0.01 | -0.01 | 2.51 | 2.21 | 4.64 | -0.01 | 0.00 | 0.11 | 1.411 | 1.105 | 95.20 | 19.7 |
| 8.6 | 1.57 | 1.51 | -1.24 | 0.13 | -0.03 | -0.07 | 2.69 | 2.32 | 4.42 | -0.01 | -0.01 | 0.03 | 1.381 | 1.138 | 99.20 | 21.3 |
| 8.7 | 1.60 | 1.74 | -1.31 | 0.15 | 0.03 | -0.02 | 2.78 | 2.45 | 3.79 | 0.08 | -0.07 | 0.02 | 1.371 | 1.097 | 96.69 | 21.6 |
| 8.8 | 1.61 | 1.81 | -1.02 | 0.00 | 0.10 | -0.07 | 2.91 | 2.83 | 3.75 | 0.21 | 0.02 | 0.01 | 1.424 | 1.110 | 98.97 | 21.7 |
| 8.9 | 1.64 | 1.63 | -1.40 | -0.17 | 0.03 | -0.03 | 3.05 | 3.00 | 3.69 | 0.09 | 0.10 | -0.05 | 1.402 | 1.158 | 104.46 | 23.4 |
| 9.0 | 1.60 | 1.58 | -1.39 | -0.18 | -0.04 | 0.00 | 3.24 | 3.15 | 3.03 | -0.04 | 0.07 | -0.02 | 1.378 | 1.140 | 104.03 | 24.1 |
| 9.1 | 1.47 | 1.35 | -0.97 | -0.09 | -0.04 | 0.04 | 3.47 | 3.23 | 2.79 | -0.22 | 0.03 | -0.01 | 1.385 | 1.141 | 105.27 | 23.4 |
| 9.2 | 1.12 | 1.31 | -0.72 | 0.19 | -0.05 | 0.01 | 3.58 | 3.17 | 2.75 | -0.16 | 0.03 | 0.06 | 1.377 | 1.151 | 107.30 | 23.0 |
| 9.3 | 0.87 | 1.29 | -0.44 | 0.12 | -0.07 | -0.04 | 3.32 | 3.28 | 2.82 | 0.13 | -0.02 | 0.04 | 1.372 | 1.143 | 107.77 | 22.1 |
| 9.4 | 0.98 | 1.12 | -0.46 | -0.04 | -0.02 | -0.05 | 3.17 | 3.41 | 3.04 | 0.08 | -0.04 | 0.01 | 1.379 | 1.164 | 110.86 | 22.4 |
| 9.5 | 1.04 | 0.91 | -0.58 | -0.09 | 0.01 | -0.06 | 3.20 | 3.32 | 2.95 | 0.07 | 0.00 | 0.00 | 1.350 | 1.169 | 112.58 | 22.8 |
| 9.6 | 1.05 | 0.89 | -0.41 | -0.15 | -0.03 | -0.04 | 3.32 | 3.24 | 2.87 | -0.04 | 0.01 | -0.03 | 1.359 | 1.156 | 112.49 | 22.3 |
| 9.7 | 0.89 | 0.84 | -0.52 | -0.09 | -0.02 | -0.03 | 3.48 | 3.24 | 3.08 | -0.10 | -0.03 | -0.02 | 1.359 | 1.202 | 118.19 | 23.3 |
| 9.8 | 0.61 | 0.76 | -0.73 | -0.07 | 0.01 | -0.03 | 3.38 | 3.22 | 2.78 | -0.14 | -0.01 | -0.03 | 1.294 | 1.208 | 119.97 | 24.2 |
| 9.9 | 0.62 | 0.71 | -0.44 | 0.05 | -0.01 | 0.00 | 3.21 | 3.19 | 2.58 | -0.19 | 0.00 | -0.04 | 1.286 | 1.164 | 116.80 | 22.7 |
| 10.0 | 0.60 | 0.65 | -0.28 | 0.11 | -0.01 | 0.00 | 3.17 | 3.17 | 2.75 | -0.06 | 0.00 | -0.02 | 1.297 | 1.168 | 118.34 | 22.4 |
| 10.1 | 0.68 | 0.59 | -0.41 | 0.04 | -0.04 | -0.01 | 3.15 | 3.15 | 2.89 | -0.04 | 0.00 | -0.02 | 1.297 | 1.181 | 120.90 | 22.8 |
| 10.2 | 0.61 | 0.50 | -0.54 | 0.07 | -0.04 | -0.01 | 3.32 | 3.08 | 2.79 | -0.07 | -0.05 | -0.04 | 1.277 | 1.200 | 124.09 | 23.6 |
| 10.3 | 0.38 | 0.50 | -0.58 | 0.10 | 0.02 | 0.03 | 3.33 | 3.00 | 2.73 | 0.01 | -0.07 | -0.04 | 1.249 | 1.209 | 126.18 | 24.0 |
| 10.4 | 0.22 | 0.55 | -0.67 | 0.02 | 0.05 | 0.02 | 3.20 | 2.99 | 2.59 | 0.03 | -0.03 | 0.02 | 1.216 | 1.202 | 126.74 | 24.3 |
| 10.5 | 0.16 | 0.49 | -0.62 | 0.02 | 0.05 | -0.02 | 3.05 | 3.11 | 2.35 | 0.01 | 0.02 | 0.00 | 1.194 | 1.189 | 126.56 | 24.3 |
| 10.6 | 0.15 | 0.32 | -0.40 | -0.03 | 0.00 | -0.01 | 2.95 | 3.08 | 2.26 | 0.02 | 0.04 | -0.02 | 1.181 | 1.171 | 125.83 | 23.5 |
| 10.7 | 0.13 | 0.24 | -0.31 | -0.03 | -0.03 | 0.00 | 2.87 | 2.97 | 2.37 | -0.08 | 0.01 | -0.04 | 1.175 | 1.166 | 126.43 | 23.2 |
| 10.8 | 0.13 | 0.22 | -0.34 | 0.06 | -0.02 | 0.03 | 2.84 | 2.96 | 2.36 | -0.09 | -0.04 | -0.03 | 1.167 | 1.165 | 127.51 | 23.2 |
| 10.9 | 0.05 | 0.10 | -0.28 | 0.11 | 0.02 | 0.03 | 2.77 | 2.89 | 2.34 | -0.02 | -0.04 | -0.01 | 1.146 | 1.164 | 128.62 | 23.3 |
| 11.0 | 0.05 | 0.03 | -0.29 | 0.09 | 0.04 | 0.02 | 2.67 | 2.81 | 2.38 | 0.06 | 0.00 | 0.00 | 1.129 | 1.159 | 129.26 | 23.3 |
| 11.1 | 0.07 | -0.01 | -0.30 | 0.00 | 0.01 | 0.02 | 2.59 | 2.67 | 2.35 | 0.09 | 0.01 | 0.00 | 1.109 | 1.143 | 128.60 | 23.1 |
| 11.2 | 0.08 | 0.02 | -0.33 | -0.07 | 0.02 | 0.01 | 2.57 | 2.59 | 2.35 | 0.01 | -0.01 | 0.01 | 1.103 | 1.136 | 128.99 | 23.0 |
| 11.3 | 0.04 | 0.00 | -0.35 | -0.02 | 0.04 | 0.00 | 2.52 | 2.55 | 2.28 | -0.06 | 0.00 | -0.01 | 1.085 | 1.131 | 129.49 | 23.0 |
| 11.4 | 0.03 | -0.06 | -0.32 | 0.02 | 0.03 | 0.03 | 2.44 | 2.47 | 2.22 | -0.03 | 0.04 | -0.02 | 1.064 | 1.116 | 129.00 | 22.9 |
| 11.5 | 0.08 | -0.04 | -0.24 | 0.01 | -0.01 | 0.04 | 2.36 | 2.31 | 2.24 | -0.03 | 0.05 | 0.03 | 1.057 | 1.089 | 126.98 | 22.0 |
| 11.6 | 0.12 | 0.06 | -0.30 | 0.04 | -0.03 | 0.00 | 2.35 | 2.26 | 2.27 | -0.03 | 0.03 | 0.04 | 1.061 | 1.081 | 127.12 | 21.8 |
| 11.7 | 0.11 | 0.08 | -0.29 | 0.05 | -0.03 | -0.02 | 2.35 | 2.25 | 2.20 | 0.00 | 0.01 | 0.03 | 1.056 | 1.073 | 127.22 | 21.6 |
| 11.8 | 0.10 | 0.12 | -0.29 | 0.05 | -0.03 | -0.04 | 2.31 | 2.20 | 2.25 | 0.03 | -0.01 | 0.00 | 1.056 | 1.068 | 127.72 | 21.4 |
| 11.9 | 0.10 | 0.14 | -0.37 | 0.00 | -0.01 | -0.01 | 2.28 | 2.20 | 2.22 | 0.05 | -0.01 | -0.01 | 1.047 | 1.067 | 128.73 | 21.6 |
| 12.0 | 0.11 | 0.16 | -0.40 | -0.02 | -0.01 | -0.01 | 2.25 | 2.18 | 2.18 | 0.02 | -0.01 | 0.00 | 1.039 | 1.060 | 128.96 | 21.5 |
| 12.1 | 0.13 | 0.17 | -0.43 | 0.00 | -0.01 | -0.02 | 2.23 | 2.20 | 2.11 | 0.03 | -0.01 | 0.00 | 1.034 | 1.055 | 129.33 | 21.5 |
| 12.2 | 0.11 | 0.13 | -0.41 | -0.05 | -0.01 | -0.04 | 2.24 | 2.19 | 2.06 | 0.04 | -0.02 | -0.01 | 1.026 | 1.054 | 130.32 | 21.6 |
| 12.3 | 0.10 | 0.12 | -0.41 | -0.09 | 0.00 | -0.02 | 2.20 | 2.15 | 2.01 | -0.03 | -0.02 | -0.06 | 1.015 | 1.045 | 130.31 | 21.5 |
| 12.4 | 0.10 | 0.13 | -0.41 | -0.03 | 0.00 | 0.04 | 2.20 | 2.12 | 2.02 | -0.08 | -0.01 | -0.06 | 1.013 | 1.042 | 130.94 | 21.4 |
| 12.5 | 0.06 | 0.14 | -0.48 | -0.01 | 0.00 | 0.07 | 2.18 | 2.12 | 1.95 | -0.06 | -0.03 | 0.00 | 0.998 | 1.044 | 132.23 | 21.8 |
| 13.0 | 0.11 | 0.13 | -0.34 | 0.06 | -0.03 | 0.01 | 2.03 | 2.05 | 1.69 | 0.00 | 0.04 | 0.01 | 0.973 | 0.989 | 130.34 | 20.6 |
| 13.5 | -0.11 | -0.04 | -0.35 | 0.02 | 0.01 | 0.03 | 1.96 | 2.01 | 1.61 | 0.04 | -0.01 | -0.02 | 0.922 | 1.008 | 137.89 | 22.0 |
| 14.0 | -0.17 | -0.13 | -0.22 | 0.01 | -0.01 | 0.02 | 1.71 | 1.67 | 1.50 | 0.01 | 0.00 | -0.02 | 0.856 | 0.951 | 134.96 | 21.3 |
| 14.5 | -0.09 | -0.09 | -0.21 | 0.02 | -0.01 | 0.01 | 1.46 | 1.51 | 1.45 | 0.00 | -0.01 | 0.01 | 0.821 | 0.897 | 131.79 | 20.3 |
| 15.0 | 0.09 | -0.01 | -0.16 | 0.01 | 0.03 | 0.00 | 1.48 | 1.44 | 1.32 | -0.02 | -0.01 | -0.01 | 0.832 | 0.849 | 129.06 | 18.5 |
| 15.5 | 0.09 | 0.16 | -0.18 | -0.02 | -0.04 | -0.01 | 1.43 | 1.41 | 1.31 | 0.01 | 0.01 | 0.00 | 0.840 | 0.825 | 129.69 | 17.6 |
| 16.0 | 0.00 | 0.05 | -0.14 | -0.03 | 0.01 | 0.01 | 1.48 | 1.46 | 1.15 | -0.01 | -0.02 | 0.01 | 0.817 | 0.835 | 135.39 | 18.6 |
| 16.5 | 0.00 | 0.03 | 0.01 | 0.05 | -0.01 | -0.01 | 1.30 | 1.28 | 1.22 | -0.04 | 0.02 | 0.00 | 0.801 | 0.791 | 132.28 | 17.2 |
| 17.0 | 0.01 | -0.01 | -0.20 | 0.03 | 0.00 | 0.00 | 1.12 | 1.16 | 1.07 | 0.00 | 0.00 | 0.01 | 0.725 | 0.770 | 132.66 | 18.9 |
| 17.5 | 0.05 | 0.08 | -0.16 | 0.00 | 0.00 | -0.02 | 1.07 | 1.01 | 0.91 | -0.02 | 0.00 | 0.01 | 0.702 | 0.709 | 125.70 | 17.7 |
| 18.0 | 0.13 | 0.15 | -0.12 | 0.02 | 0.01 | 0.00 | 1.05 | 1.07 | 0.84 | 0.03 | 0.01 | 0.00 | 0.723 | 0.684 | 124.78 | 16.4 |
| 18.5 | 0.09 | 0.11 | -0.04 | 0.01 | 0.00 | 0.00 | 1.07 | 1.11 | 0.77 | 0.01 | 0.00 | 0.00 | 0.720 | 0.683 | 128.00 | 16.4 |
| 19.0 | 0.00 | -0.03 | 0.03 | -0.01 | 0.00 | 0.00 | 1.03 | 1.05 | 0.70 | -0.01 | -0.01 | -0.01 | 0.680 | 0.682 | 131.34 | 17.4 |
| 19.5 | 0.06 | 0.02 | 0.10 | 0.00 | 0.00 | 0.00 | 0.88 | 0.88 | 0.66 | -0.01 | -0.01 | 0.00 | 0.659 | 0.613 | 121.08 | 15.7 |
| 20.0 | 0.02 | 0.06 | 0.15 | 0.02 | 0.01 | 0.01 | 0.85 | 0.84 | 0.67 | 0.02 | 0.00 | 0.00 | 0.658 | 0.597 | 120.93 | 15.2 |
| 20.5 | 0.09 | 0.09 | 0.11 | 0.00 | -0.01 | 0.00 | 0.75 | 0.79 | 0.72 | 0.01 | 0.00 | 0.00 | 0.654 | 0.576 | 119.77 | 14.7 |
| 21.0 | 0.12 | 0.11 | 0.07 | -0.01 | -0.01 | 0.00 | 0.75 | 0.74 | 0.64 | -0.01 | 0.02 | 0.00 | 0.641 | 0.554 | 117.95 | 14.6 |
| 21.5 | 0.12 | 0.13 | 0.12 | -0.01 | 0.00 | 0.00 | 0.69 | 0.67 | 0.58 | 0.00 | 0.00 | 0.00 | 0.625 | 0.517 | 112.59 | 14.1 |
| 22.0 | 0.16 | 0.17 | 0.12 | 0.01 | 0.01 | 0.01 | 0.66 | 0.66 | 0.56 | 0.01 | 0.00 | 0.00 | 0.629 | 0.498 | 110.97 | 13.3 |
| 22.5 | 0.15 | 0.13 | 0.14 | -0.01 | 0.00 | 0.00 | 0.63 | 0.64 | 0.49 | 0.00 | 0.00 | 0.00 | 0.612 | 0.481 | 109.67 | 13.6 |
| 23.0 | 0.14 | 0.15 | 0.15 | 0.00 | 0.00 | -0.01 | 0.64 | 0.64 | 0.46 | 0.01 | 0.00 | 0.00 | 0.611 | 0.473 | 110.34 | 13.4 |
| 23.5 | 0.12 | 0.12 | 0.19 | 0.00 | 0.00 | 0.00 | 0.60 | 0.60 | 0.44 | 0.00 | 0.00 | 0.00 | 0.596 | 0.459 | 109.37 | 13.5 |

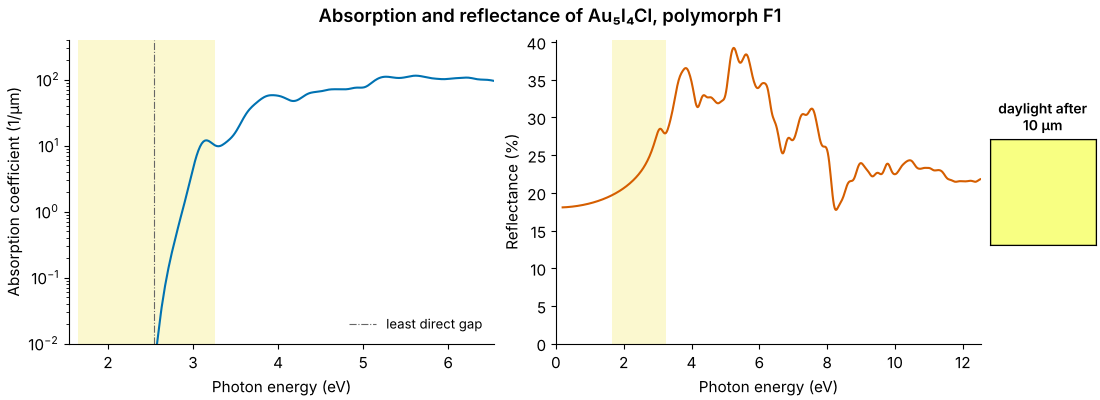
Ordering F1-58 (P1). The absorption coefficient of the mean permittivity (left), and the reflectance face on as a mean over polarisations, smoothed by 0.05 eV (middle), moved up by 0.62 eV to HSE06's gap. Yellow marks the visible range. The square is the colour of daylight after 10 µm of the crystal, with no loss to reflection.

Daylight that has passed 10 µm of the crystal has the CIELAB coordinates L* 99, a* -23, b* 61, which is yellow-green. With no shift it has L* 48, a* 76, b* 83, which is red. Daylight and the eye are the CIE's standards, D65 and the observer of 1931.

These are the most prominent peaks of the mean ε₂ between bands below 13 eV, after smoothing by 0.1 eV. The shares are those of the transitions within 0.25 eV of each, by the shells on which they start and end.

| Energy (eV) | ε₂ | Largest shares |
| --- | --- | --- |
| 3.88 | 8.83 | Au d → I p 18%, Au d → Au s 12% and Au d → Au d 12% |
| 5.20 | 10.15 | Au d → I p 16%, Au d → Au s 12% and Au d → Au p 12% |
| 7.14 | 5.30 | Au d → I p 19%, Au d → Au s 16% and Au d → Au d 14% |
| 9.66 | 3.18 | Au d → Au p 16%, Au d → I d 15% and I p → I d 10% |

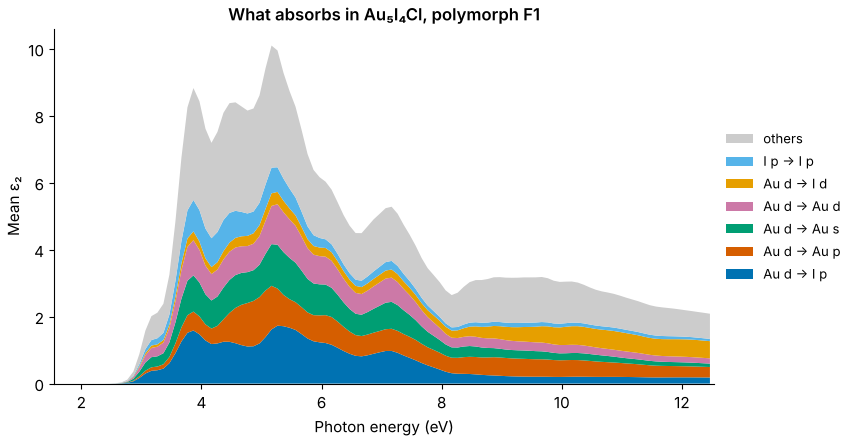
Ordering F1-58 (P1). The mean ε₂, moved up by 0.62 eV to HSE06's gap, smoothed by 0.1 eV and split by the shells on which its transitions start and end. The shares are those at the coarser mesh's points, by the states' weights in the atoms' spheres.

#### Energy loss and films

A fast electron loses energy in proportion to −Im(1/ε), which peaks at a plasmon, where ε₁ passes through zero. A peak at which ε₁ stays far from zero comes from transitions between bands, and the main plasmon can lie above the range shown. Local fields, which are left out, move such peaks, and transitions above 30 eV count here only by their static part. The curve is highest near the end of its range, and isn't reliable there, since local fields can damp such a rise strongly and the calculated bands are running out.

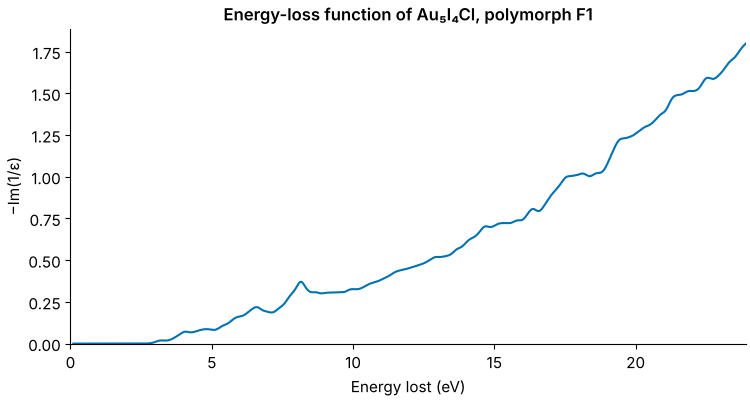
Ordering F1-58 (P1). The loss function of the mean permittivity, as fast electrons would see it at small angles, moved up by 0.62 eV to HSE06's gap, smoothed by 0.1 eV.

A free-standing film of thickness d passes the share |(1 − r²) e^(iδ) / (1 − r² e^(2iδ))|² of the light, with r = (√ε − 1)/(√ε + 1) and δ = 2π √ε d/λ. The table gives it in %, for the mean permittivity.

| Wavelength (nm) | 50 nm | 200 nm | 1000 nm |
| --- | --- | --- | --- |
| 193 | 0.7 | 0.0 | 0.0 |
| 248 | 1.3 | 0.0 | 0.0 |
| 355 | 29.7 | 2.2 | 0.0 |
| 405 | 39.4 | 9.6 | 0.0 |
| 486 | 40.8 | 44.9 | 53.2 |
| 589 | 43.1 | 73.4 | 82.2 |
| 656 | 46.3 | 46.9 | 97.6 |
| 1064 | 65.5 | 97.5 | 64.9 |
| 1550 | 79.3 | 52.9 | 67.7 |
| 2500 | 90.7 | 50.6 | 99.9 |

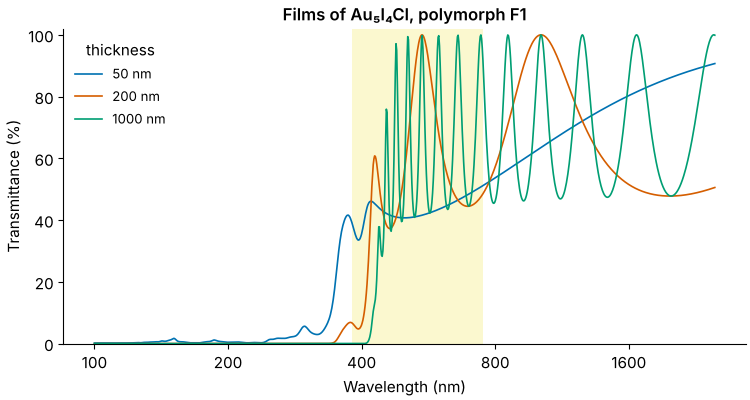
Ordering F1-58 (P1). The transmittance of free-standing films of fine grains, with their interference fringes, moved up by 0.62 eV to HSE06's gap. Yellow marks the visible range.

#### Refractive index

Under the gap the principal indices are the roots of the tensor's eigenvalues, and the birefringence is the greatest less the least. The lattice's part, which lowers the index in the infrared, is left out.

| Wavelength (nm) | Least | Middle | Greatest | Mean | Birefringence |
| --- | --- | --- | --- | --- | --- |
| 589 | 2.672 | 2.695 | 2.701 | 2.689 | 0.029 |
| 656 | 2.617 | 2.645 | 2.654 | 2.639 | 0.037 |
| 1064 | 2.504 | 2.530 | 2.560 | 2.531 | 0.056 |
| 1550 | 2.473 | 2.498 | 2.534 | 2.502 | 0.061 |
| 2500 | 2.457 | 2.482 | 2.520 | 2.486 | 0.063 |
| 5000 | 2.450 | 2.474 | 2.514 | 2.479 | 0.064 |

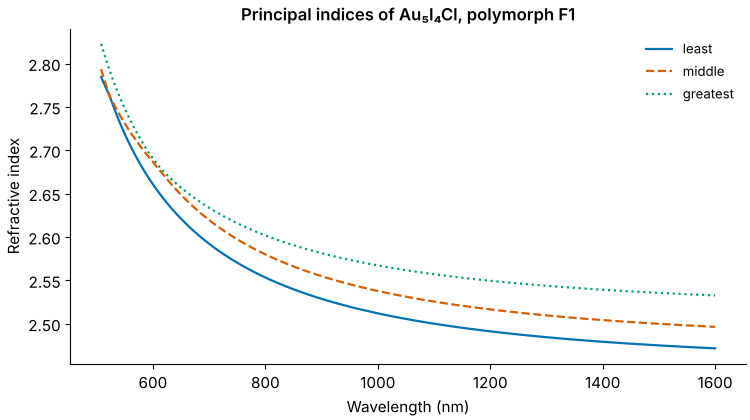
Ordering F1-58 (P1). The three principal refractive indices where the crystal doesn't absorb by direct transitions, moved up by 0.62 eV to HSE06's gap. The lattice's part is left out.

Up to 1.91 eV the mean permittivity fits Sellmeier's form n² = 2.9084 + 3.2288 λ²/(λ² − 0.08753), with λ in µm, and misses by 2.3e-04 as a root mean square. From it come the group index, n − λ dn/dλ, and the dispersion of the group velocity, λ³/(2πc²) d²n/dλ². The lattice's part, which turns the dispersion negative in the infrared, is left out.

| Wavelength (nm) | Index | Group index | Dispersion (fs²/mm) |
| --- | --- | --- | --- |
| 656 | 2.638 | 3.031 | 1765 |
| 1064 | 2.531 | 2.647 | 718 |
| 1550 | 2.502 | 2.552 | 435 |
| 2500 | 2.487 | 2.505 | 253 |

#### Excitons

The gap is indirect, so this is the exciton between the two band edges, and not the one that light makes directly. The band structure's run gave the edges' curvatures along x, y and z, as inverse masses in units of the free electron's: 2.058, 2.845, 0.388 for holes and 1.339, 0.961, 1.911 for electrons. Their means are 1.764 and 1.404, so the reduced mass is μ = 1/(1.764 + 1.404) = 0.316. With the electronic permittivity ε = 6.14, the hydrogen model binds an exciton by 13.606 eV × μ/ε² = 114 meV, at a radius of 0.529 Å × ε/μ = 10.3 Å. The model leaves out the masses' anisotropy, and the lattice's own screening, which would lower the binding. kT at 300 K is 25.9 meV.

#### As a solar absorber

A film of thickness d with a mirror behind it absorbs the share 1 − exp(−2αd) of each energy in the standard spectrum AM1.5G (ASTM G173, 1000 W/m²), which gives its short-circuit current J. Its dark current is taken as the emission of a perfect absorber with its gap of 2.3523 eV, without spin–orbit coupling, at 300 K: J₀ = 2πq (kT)³ (x² + 2x + 2) exp(−x)/(h³c²) = 7.04e-34 mA/cm², with q the electron's charge and x the gap over kT. So a weak edge lowers the current, and isn't allowed to raise the open-circuit voltage, V = kT ln(J/J₀ + 1)/q. The efficiency is the greatest power on the diode's curve, J × V × the fill factor, over the sunlight's. All the sunlight above the gap would give 8.2 mA/cm² and 15.4%, which is Shockley and Queisser's limit. Defects, reflection and transport are left out.

| Thickness (nm) | J (mA/cm²) | Share of the light above the gap (%) | V (V) | Fill factor | Efficiency (%) |
| --- | --- | --- | --- | --- | --- |
| 50 | 1.50 | 18 | 1.984 | 0.931 | 2.8 |
| 100 | 2.02 | 25 | 1.992 | 0.931 | 3.7 |
| 200 | 2.46 | 30 | 1.997 | 0.932 | 4.6 |
| 500 | 2.98 | 37 | 2.002 | 0.932 | 5.6 |
| 1000 | 3.39 | 42 | 2.005 | 0.932 | 6.3 |
| 2000 | 3.82 | 47 | 2.008 | 0.932 | 7.1 |
| 5000 | 4.36 | 53 | 2.012 | 0.932 | 8.2 |

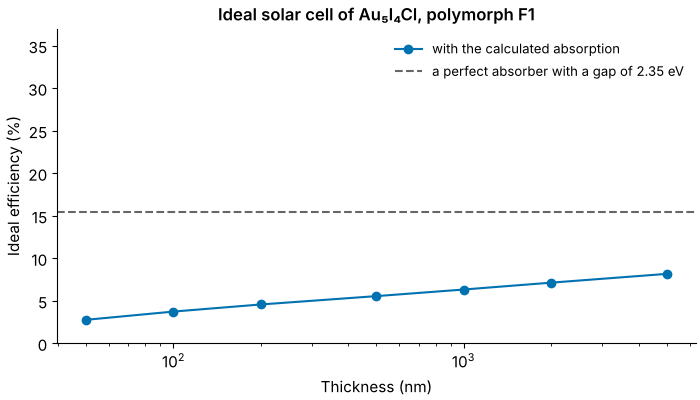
Ordering F1-58 (P1). An ideal solar cell's efficiency against the film's thickness, with two passes of the light and a perfect absorber's dark current.

#### Error bars

Each value was found again from the coarser mesh's spectrum, and with the gap raised by its own error bar. Its error bar is the root of the sum of the two changes' squares. That covers the sampling of the Brillouin zone alone. The last column has each value with r²SCAN+rVV10's own gap, and so shows how much it hangs on the functional. Neither covers excitons, local fields or the lattice's motion.

|  | Finer mesh | Coarser mesh | Gap raised by its error bar | ± | With no shift |
| --- | --- | --- | --- | --- | --- |
| Mean electronic permittivity after the shift | 6.137 | 6.052 | 6.130 | 0.085 | 6.777 |
| Least principal permittivity | 5.991 | 5.839 | 5.984 | 0.153 | 6.628 |
| Greatest principal permittivity | 6.309 | 6.364 | 6.302 | 0.055 | 6.935 |
| Mean index at 589 nm | 2.6892 | 2.6565 | 2.6866 | 0.0328 | – |
| Birefringence at 589 nm without local fields | 0.0293 | 0.0948 | 0.0294 | 0.0655 | – |
| Energy at which absorption first reaches 1 per µm (eV) | 2.873 | 2.956 | 2.880 | 0.084 | 2.279 |
| Absorption 0.5 eV above the least direct gap (1/µm) | 6.96 | 2.10 | 6.99 | 4.86 | 5.48 |
| Absorption 1 eV above the least direct gap (1/µm) | 19.58 | 17.10 | 19.67 | 2.48 | 16.04 |
| Ideal solar efficiency of a 500 nm film (%) | 5.56 | 4.62 | 5.48 | 0.94 | 13.22 |
| Ideal solar efficiency of a 2 µm film (%) | 7.14 | 6.36 | 7.04 | 0.79 | 15.76 |
| Solar limit of a perfect absorber with the same gap (%) | 15.43 | 15.43 | 15.27 | 0.15 | 28.42 |
| Reflectance at 589 nm (%) | 20.97 | 20.52 | 20.93 | 0.45 | 25.03 |

The error bar of HSE06's gaps is the 0.0077 eV between its two meshes, and covers the mesh alone.

### Ordering F1-128 (P1)

#### Set-up

The cell has 40 atoms, and these vectors in Å, which fix the axes x, y and z and all fractional coordinates: a₁ = (9.5143, -0.0122, 0.0334); a₂ = (-0.0058, 9.4971, 0.0144); a₃ = (3.8545, 1.9055, 13.7852). The ground state is that of r²SCAN+rVV10 in VASP, at 600 eV on a 2×2×2 mesh, with 520 valence electrons.

```
       N       E                     dE             d eps       ncg     rms          rms(c)
DAV:   1    -0.140459718055E+04   -0.14046E+04   -0.13615E+01  6648   0.185E+01    0.177E+01
DAV:   2    -0.140452826717E+04    0.68913E-01   -0.79222E-01  8760   0.531E+00    0.121E+01
DAV:   3    -0.140452553582E+04    0.27313E-02   -0.43463E-01  8264   0.279E+00    0.175E+00
DAV:   4    -0.140450936279E+04    0.16173E-01   -0.94287E-02  8496   0.211E+00    0.505E-01
DAV:   5    -0.140451019838E+04   -0.83559E-03   -0.15395E-02  7592   0.516E-01    0.310E-01
DAV:   6    -0.140451037550E+04   -0.17711E-03   -0.18009E-03  8096   0.351E-01    0.184E-01
DAV:   7    -0.140451038377E+04   -0.82780E-05   -0.33115E-04  7272   0.102E-01    0.942E-02
DAV:   8    -0.140451037510E+04    0.86692E-05   -0.42756E-05  3960   0.532E-02
   1 F= -.14045104E+04 E0= -.14045104E+04  d E =-.697632E-13
```

Its density was then held while many empty bands were found on other meshes. ε₂ is the sum of the squared dipoles of all the vertical transitions at each energy, broadened by Gaussians of 0.1 eV, since tetrahedra need too much memory in so large a cell. This treats electrons and holes as independent, so it has no excitons, no local fields and no transitions that need a phonon. These are the optical run's main settings.

```
ENCUT = 600
NBANDS = 603
ISMEAR = 0
SIGMA = 0.1
METAGGA = R2SCAN
LUSE_VDW = True
BPARAM = 11.95
CPARAM = 0.0093
ICHARG = 11
LOPTICS = True
OMEGAMAX = 120
NEDOS = 12001
CSHIFT = 1e-06
```

#### Convergence

Both meshes are moved off Γ by half a step, along each axis that has more than one point. A point that lies right on a light band's edge gives that edge too much weight, and here the edge is at Γ.

On the 2×2×1 mesh VASP's real part begins with the static tensor:

```
  frequency dependent      REAL DIELECTRIC FUNCTION (independent particle, no local field effects) density-density
     E(ev)        X           Y           Z
    0.000000    6.489391    6.499450    6.991152
```

On the 3×3×2 mesh VASP's real part begins with the static tensor:

```
  frequency dependent      REAL DIELECTRIC FUNCTION (independent particle, no local field effects) density-density
     E(ev)        X           Y           Z
    0.000000    6.674134    6.698269    6.925190
```

| Mesh | Distinct points | Bands | Complete to (eV) | Least direct gap (eV) | ε₁(0) along x | Along y | Along z | Mean |
| --- | --- | --- | --- | --- | --- | --- | --- | --- |
| 2×2×1 | 2 | 608 | 23.51 | 2.163 | 6.488 | 6.497 | 6.990 | 6.658 |
| 3×3×2 | 9 | 608 | 23.28 | 2.075 | 6.673 | 6.697 | 6.924 | 6.764 |

A run is complete up to its top band's lowest level, measured from the valence top. VASP rounds the number of bands up to suit its processors, so two meshes can have unlike numbers. The finer mesh is the one used from here on. As a check, the static limit was also summed directly from the dipoles at the mesh's points, as ε = 1 + (8π e²/V) Σ w r²/ΔE, where r² is the squared dipole as a mean over x, y and z, with e² = 14.400 eV Å, V = 1244.13 Å³ and w each point's weight with its spins. That gives 6.764, against 6.766 from VASP. Up to 21 eV, where both runs are complete, this sum is 6.582 on the coarser mesh and 6.688 on the finer. The table shows how this sum and the oscillator strengths build up with the transitions' energy.

| Up to (eV) | ε₁(0) so far | Electrons' worth of strength |
| --- | --- | --- |
| 3 | 1.366 | 2.43 |
| 4 | 2.855 | 18.72 |
| 5 | 4.120 | 41.80 |
| 6 | 4.802 | 60.09 |
| 7 | 5.274 | 78.03 |
| 8 | 5.532 | 91.04 |
| 9 | 5.768 | 106.45 |
| 10 | 5.971 | 122.89 |
| 12 | 6.244 | 152.35 |
| 14 | 6.417 | 178.54 |
| 16 | 6.532 | 201.66 |
| 18 | 6.611 | 222.07 |
| 20 | 6.666 | 240.18 |
| 22 | 6.706 | 255.95 |
| 24 | 6.736 | 269.99 |
| 26 | 6.754 | 279.91 |
| 28 | 6.759 | 283.11 |
| 30 | 6.759 | 283.42 |
| all | 6.764 | 303.89 |

A complete set of bands would give about the cell's 520 electrons, so 216 are missing, all in transitions above 23.28 eV. One electron's strength at the energy ΔE adds (4π e² ħ²/mV)/ΔE² = 1.11 eV²/ΔE² to the static permittivity. So the permittivity here is too low, by at most 216 × 1.11/23.28² = 0.44, and by less as far as those transitions lie higher.

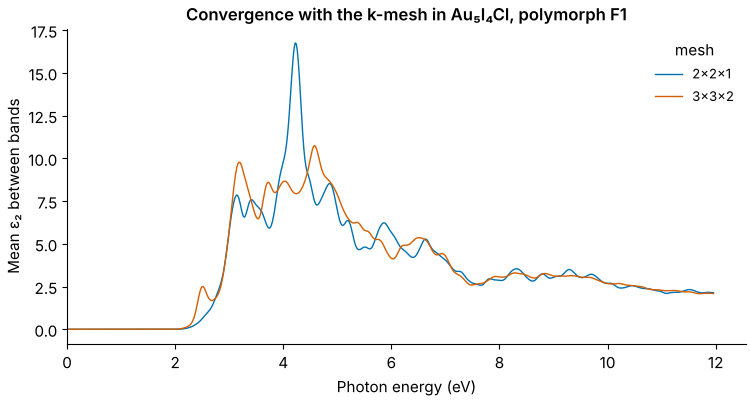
Ordering F1-128 (P1). The mean ε₂ of transitions between bands on each k-mesh, as calculated, with no shift and no further smoothing.

#### The gap

The band edges were sought on the finer mesh and in a further run at the held density, at Γ and at the band edges' own points. These are VASP's levels in eV round the gap, where the edges and the least direct gap lie.

```
 k-point     2 :       0.0000    0.0000    0.0000
  band No.  band energies     occupation
    259       3.4392      2.00000
    260       3.4453      2.00000
    261       5.4199      0.00000
    262       5.4837      0.00000
 k-point     3 :       0.0000    0.3333    0.5000
  band No.  band energies     occupation
    259       3.1228      2.00000
    260       3.1574      2.00000
    261       5.2222      0.00000
    262       5.3402      0.00000
```

So r²SCAN+rVV10 has the valence top at Γ and the conduction bottom at (0, 0.333, 0.5), and its gap is 5.2222 − 3.4453 = 1.777 eV. The least direct gap is 1.975 eV, at Γ.

A semilocal functional tends to make gaps too narrow, so the levels were calculated again in the hybrid HSE06. A gap needs fewer k-points than a spectrum does. It was run at 500 eV on a 2×2×1 mesh, with the band edges' own points added at no weight where the mesh lacks them. r²SCAN was run first with the same settings and no rVV10, to give the starting orbitals and a gap to compare with.

```
 k-point     1 :       0.0000    0.0000    0.0000
  band No.  band energies     occupation
    259       3.4481      2.00000
    260       3.4551      2.00000
    261       5.4623      0.00000
    262       5.5106      0.00000
 k-point     2 :       0.5000    0.0000    0.0000
  band No.  band energies     occupation
    259       3.0165      2.00000
    260       3.0436      2.00000
    261       5.2107      0.00000
    262       5.2909      0.00000
```

Its gap is 5.2107 − 3.4551 = 1.756 eV, and its least direct gap among these few points 2.007 eV. The hybrid then took these settings and cycles.

```
ENCUT = 500
NBANDS = 304
GGA = PE
LHFCALC = True
HFSCREEN = 0.20787
PRECFOCK = Fast
```

```
       N       E                     dE             d eps       ncg     rms          rms(c)
DAV:   1    -0.695966416953E+02   -0.69597E+02   -0.83766E+00  4800   0.229E+01    0.185E+01
DAV:   2    -0.697385726741E+02   -0.14193E+00   -0.80265E-01  4848   0.273E+00    0.152E+01
DAV:   3    -0.697410128932E+02   -0.24402E-02   -0.73909E-02  5520   0.105E+00    0.112E+01
DAV:   4    -0.697387888490E+02    0.22240E-02   -0.72577E-03  3072   0.489E-01    0.804E+00
DAV:   5    -0.697394964670E+02   -0.70762E-03   -0.13829E-02  3120   0.353E-01    0.612E+00
DAV:   6    -0.697406720679E+02   -0.11756E-02   -0.24525E-03  2016   0.270E-01    0.471E+00
DAV:   7    -0.697414075352E+02   -0.73547E-03   -0.14749E-03  1776   0.261E-01    0.355E+00
DAV:   8    -0.697419138062E+02   -0.50627E-03   -0.12778E-03  1760   0.263E-01    0.272E+00
DAV:   9    -0.697422678263E+02   -0.35402E-03   -0.11150E-03  1760   0.234E-01
   1 F= -.69742268E+02 E0= -.69742268E+02  d E =-.924946E-18
```

These are its levels at every point that was run.

```
 k-point     1 :       0.0000    0.0000    0.0000
  band No.  band energies     occupation
    259       3.0773      2.00000
    260       3.0831      2.00000
    261       5.7125      0.00000
    262       5.8153      0.00000
 k-point     2 :       0.5000    0.0000    0.0000
  band No.  band energies     occupation
    259       2.5825      2.00000
    260       2.6296      2.00000
    261       5.4684      0.00000
    262       5.5498      0.00000
 k-point     3 :       0.0000    0.5000    0.0000
  band No.  band energies     occupation
    259       2.6170      2.00000
    260       2.6446      2.00000
    261       5.6877      0.00000
    262       5.8175      0.00000
 k-point     4 :       0.5000    0.5000    0.0000
  band No.  band energies     occupation
    259       2.7752      2.00000
    260       2.8161      2.00000
    261       5.8470      0.00000
    262       5.8948      0.00000
 k-point     5 :       0.0000    0.3333    0.5000
  band No.  band energies     occupation
    259       2.7303      2.00000
    260       2.7418      2.00000
    261       5.5151      0.00000
    262       5.6441      0.00000
```

The valence top lies at Γ and the conduction bottom at (0.5, 0, 0), so the gap is 5.4684 − 3.0831 = 2.385 eV. Among these points the least direct gap is 2.629 eV, at Γ. At the same settings the hybrid thus changes the gap by +0.630 eV. Those settings, with no rVV10, a lower cutoff and fewer points, take the gap from r²SCAN+rVV10's 1.777 to 1.756 eV, which no error bar here covers. Against the gap of the spectrum's own bands, HSE06's lies 2.3853 − 1.7769 = 0.6084 eV higher. Moving all their empty levels up by that puts their least direct gap at 1.975 + 0.608 = 2.58 eV.

For an error bar both were run again on a 2×1×1 mesh. First r²SCAN, then HSE06:

```
 k-point     1 :       0.0000    0.0000    0.0000
  band No.  band energies     occupation
    259       3.4470      2.00000
    260       3.4515      2.00000
    261       5.4588      0.00000
    262       5.5109      0.00000
 k-point     2 :       0.5000    0.0000    0.0000
  band No.  band energies     occupation
    259       3.0186      2.00000
    260       3.0455      2.00000
    261       5.2091      0.00000
    262       5.2895      0.00000
```

```
 k-point     1 :       0.0000    0.0000    0.0000
  band No.  band energies     occupation
    259       3.0675      2.00000
    260       3.0724      2.00000
    261       5.7148      0.00000
    262       5.8187      0.00000
 k-point     2 :       0.5000    0.0000    0.0000
  band No.  band energies     occupation
    259       2.5803      2.00000
    260       2.6173      2.00000
    261       5.4696      0.00000
    262       5.5512      0.00000
```

Here the gaps are 5.2091 − 3.4515 = 1.758 eV and 5.4696 − 3.0724 = 2.397 eV, so the hybrid's change is +0.640 eV. HSE06's gaps on the two meshes differ by |2.3853 − 2.3972| = 0.0119 eV.

Heavy atoms' orbitals make up part of the band edges, so r²SCAN was also run with spinors and spin–orbit coupling, self-consistently on a 2×2×1 mesh with the band edges' own points added. Without the coupling it gave edges that are already printed above. These are the edges with it, where each level holds one electron.

```
 k-point     1 :       0.0000    0.0000    0.0000
  band No.  band energies     occupation
    517       3.4174      1.00000
    518       3.4174      1.00000
    519       3.6068      1.00000
    520       3.6068      1.00000
    521       5.4597      0.00000
    522       5.4597      0.00000
    523       5.5024      0.00000
    524       5.5024      0.00000
 k-point     2 :       0.5000    0.0000    0.0000
  band No.  band energies     occupation
    517       3.1057      1.00000
    518       3.1057      1.00000
    519       3.1320      1.00000
    520       3.1320      1.00000
    521       5.2152      0.00000
    522       5.2152      0.00000
    523       5.2970      0.00000
    524       5.2970      0.00000
```

The gap goes from 5.2107 − 3.4551 = 1.756 eV to 5.2152 − 3.6068 = 1.608 eV, a change of -0.147 eV. Added to HSE06's gap, that gives 2.24 eV. The spectrum below leaves the coupling out.

#### Which transitions are allowed

A transition's oscillator strength along an axis is f = ΔE |r|² / (ħ²/2m), with r the dipole between its two states, read from VASP's file WAVEDER. It is added up over degenerate levels, for one spin. ħ²/2m is 3.810 eV Å². Here and below, physical constants are CODATA's. V1 is the highest filled band and C1 the lowest empty one. Here a transition counts as allowed if f reaches 0.05 along some axis, as forbidden if it stays under 0.001, and as weak in between. These are the lowest at the points of the further run, among those from at most the 11 highest filled bands to at most the 7 lowest empty ones, with r²SCAN+rVV10's own energies.

At (-0.167, 0.167, 0.25):

| ΔE (eV) | From | To | r² along x, y, z (Å²) | f along x | f along y | f along z | Kind |
| --- | --- | --- | --- | --- | --- | --- | --- |
| 2.075 | V1 (Au d 56% and I p 36%) | C1 (I p 32%, Au s 26% and Au d 21%) | 0.0023, 0.0004, 0.0051 | 0.0013 | 0.0002 | 0.0028 | weak |
| 2.153 | V1 (Au d 56% and I p 36%) | C2 (I p 31%, Au s 25% and Au d 21%) | 0.0001, 0.0049, 0.0059 | 0.0001 | 0.0028 | 0.0034 | weak |
| 2.156 | V2 (Au d 59% and I p 32%) | C1 (I p 32%, Au s 26% and Au d 21%) | 0.0002, 0.0012, 0.0046 | 0.0001 | 0.0007 | 0.0026 | weak |
| 2.232 | V1 (Au d 56% and I p 36%) | C3 (I p 34%, Au s 23% and Au d 23%) | 0.0008, 0.0058, 0.0001 | 0.0005 | 0.0034 | 0.0001 | weak |
| 2.234 | V2 (Au d 59% and I p 32%) | C2 (I p 31%, Au s 25% and Au d 21%) | 0.0023, 0.0039, 0.0104 | 0.0013 | 0.0023 | 0.0061 | weak |
| 2.276 | V1 (Au d 56% and I p 36%) | C4 (I p 31%, Au s 28% and Au d 18%) | 0.0013, 0.0054, 0.0068 | 0.0008 | 0.0032 | 0.0040 | weak |
| 2.312 | V2 (Au d 59% and I p 32%) | C3 (I p 34%, Au s 23% and Au d 23%) | 0.0008, 0.0041, 0.0046 | 0.0005 | 0.0025 | 0.0028 | weak |
| 2.357 | V2 (Au d 59% and I p 32%) | C4 (I p 31%, Au s 28% and Au d 18%) | 0.0018, 0.0124, 0.0015 | 0.0011 | 0.0077 | 0.0009 | weak |
| 2.382 | V3 (Au d 71% and I p 20%) | C1 (I p 32%, Au s 26% and Au d 21%) | 0.0054, 0.0000, 0.0211 | 0.0034 | 0.0000 | 0.0132 | weak |
| 2.391 | V1 (Au d 56% and I p 36%) | C5 (I p 27%, Au s 24% and Au d 22%) | 0.0032, 0.0403, 0.0115 | 0.0020 | 0.0253 | 0.0072 | weak |
| 2.418 | V1 (Au d 56% and I p 36%) | C6 (I p 30%, Au d 25% and Au s 21%) | 0.0050, 0.0508, 0.0046 | 0.0032 | 0.0322 | 0.0029 | weak |
| 2.419 | V4 (Au d 70% and I p 19%) | C1 (I p 32%, Au s 26% and Au d 21%) | 0.0016, 0.0529, 0.0040 | 0.0010 | 0.0336 | 0.0025 | weak |

At Γ:

| ΔE (eV) | From | To | r² along x, y, z (Å²) | f along x | f along y | f along z | Kind |
| --- | --- | --- | --- | --- | --- | --- | --- |
| 1.975 | V1 (Au d 56% and I p 37%) | C1 (Au d 37%, I p 19%, Au s 16% and I s 10%) | 0.0224, 0.0000, 0.0004 | 0.0116 | 0.0000 | 0.0002 | weak |
| 1.981 | V2 (Au d 56% and I p 37%) | C1 (Au d 37%, I p 19%, Au s 16% and I s 10%) | 0.0014, 0.0512, 0.0001 | 0.0008 | 0.0266 | 0.0000 | weak |
| 2.038 | V1 (Au d 56% and I p 37%) | C2 (I p 33%, Au s 23% and Au d 23%) | 0.0107, 0.0020, 0.0002 | 0.0057 | 0.0011 | 0.0001 | weak |
| 2.044 | V2 (Au d 56% and I p 37%) | C2 (I p 33%, Au s 23% and Au d 23%) | 0.0000, 0.0009, 0.0016 | 0.0000 | 0.0005 | 0.0009 | forbidden |
| 2.045 | V1 (Au d 56% and I p 37%) | C3 (I p 32%, Au s 23% and Au d 23%) | 0.0243, 0.0010, 0.0012 | 0.0130 | 0.0005 | 0.0006 | weak |
| 2.051 | V2 (Au d 56% and I p 37%) | C3 (I p 32%, Au s 23% and Au d 23%) | 0.0021, 0.0390, 0.0000 | 0.0011 | 0.0210 | 0.0000 | weak |
| 2.143 | V1 (Au d 56% and I p 37%) | C4 (I p 35%, Au s 28% and Au d 17%) | 0.0729, 0.0050, 0.0000 | 0.0410 | 0.0028 | 0.0000 | weak |
| 2.149 | V2 (Au d 56% and I p 37%) | C4 (I p 35%, Au s 28% and Au d 17%) | 0.0002, 0.0113, 0.0014 | 0.0001 | 0.0064 | 0.0008 | weak |
| 2.168 | V1 (Au d 56% and I p 37%) | C5 (I p 35%, Au s 27% and Au d 18%) | 0.0130, 0.0011, 0.0000 | 0.0074 | 0.0006 | 0.0000 | weak |
| 2.174 | V2 (Au d 56% and I p 37%) | C5 (I p 35%, Au s 27% and Au d 18%) | 0.0000, 0.0046, 0.0152 | 0.0000 | 0.0026 | 0.0086 | weak |
| 2.238 | V1 (Au d 56% and I p 37%) | C6 (I p 31%, Au s 23% and Au d 23%) | 0.0341, 0.0008, 0.0005 | 0.0200 | 0.0005 | 0.0003 | weak |
| 2.244 | V2 (Au d 56% and I p 37%) | C6 (I p 31%, Au s 23% and Au d 23%) | 0.0000, 0.0300, 0.0005 | 0.0000 | 0.0177 | 0.0003 | weak |

At (0, 0.333, 0.5):

| ΔE (eV) | From | To | r² along x, y, z (Å²) | f along x | f along y | f along z | Kind |
| --- | --- | --- | --- | --- | --- | --- | --- |
| 2.065 | V1 (Au d 73% and I p 18%) | C1 (I p 29%, Au s 24% and Au d 24%) | 0.0064, 0.0021, 0.0052 | 0.0034 | 0.0011 | 0.0028 | weak |
| 2.099 | V2 (Au d 58% and I p 33%) | C1 (I p 29%, Au s 24% and Au d 24%) | 0.0013, 0.0011, 0.0088 | 0.0007 | 0.0006 | 0.0049 | weak |
| 2.183 | V1 (Au d 73% and I p 18%) | C2 (I p 30%, Au s 24% and Au d 24%) | 0.0070, 0.0093, 0.0065 | 0.0040 | 0.0053 | 0.0037 | weak |
| 2.183 | V3 (Au d 62% and I p 29%) | C1 (I p 29%, Au s 24% and Au d 24%) | 0.0008, 0.0018, 0.0053 | 0.0005 | 0.0010 | 0.0031 | weak |
| 2.217 | V2 (Au d 58% and I p 33%) | C2 (I p 30%, Au s 24% and Au d 24%) | 0.0029, 0.0001, 0.0229 | 0.0017 | 0.0001 | 0.0133 | weak |
| 2.281 | V1 (Au d 73% and I p 18%) | C3 (I p 35%, Au s 25% and Au d 20%) | 0.0046, 0.0232, 0.0078 | 0.0027 | 0.0139 | 0.0047 | weak |
| 2.301 | V3 (Au d 62% and I p 29%) | C2 (I p 30%, Au s 24% and Au d 24%) | 0.0043, 0.0003, 0.0207 | 0.0026 | 0.0002 | 0.0125 | weak |
| 2.315 | V2 (Au d 58% and I p 33%) | C3 (I p 35%, Au s 25% and Au d 20%) | 0.0002, 0.0002, 0.0042 | 0.0001 | 0.0001 | 0.0026 | weak |
| 2.399 | V3 (Au d 62% and I p 29%) | C3 (I p 35%, Au s 25% and Au d 20%) | 0.0019, 0.0024, 0.0067 | 0.0012 | 0.0015 | 0.0042 | weak |
| 2.422 | V1 (Au d 73% and I p 18%) | C4 (I p 33%, Au s 27% and Au d 18%) | 0.0092, 0.0586, 0.0025 | 0.0058 | 0.0373 | 0.0016 | weak |
| 2.422 | V4 (Au d 64% and I p 26%) | C1 (I p 29%, Au s 24% and Au d 24%) | 0.0008, 0.0089, 0.0021 | 0.0005 | 0.0056 | 0.0014 | weak |
| 2.457 | V2 (Au d 58% and I p 33%) | C4 (I p 33%, Au s 27% and Au d 18%) | 0.0028, 0.0022, 0.0106 | 0.0018 | 0.0014 | 0.0068 | weak |

The lowest transition, at Γ, goes from Au d 56% and I p 37% to Au d 37%, I p 19%, Au s 16% and I s 10%. It is weak, with f = 0.012 along x. The lowest allowed one at the points listed lies 0.523 eV higher, at (-0.167, 0.167, 0.25).

#### The spectrum

These are rows of VASP's imaginary part, every 0.1 eV and then every 0.5, on the 3×3×2 mesh, from just under the gap, before any shift.

```
  frequency dependent IMAGINARY DIELECTRIC FUNCTION (independent particle, no local field effects) density-density
     E(ev)      X         Y         Z
    1.700000    0.000000    0.000000    0.000000
    1.800000    0.000001    0.000000    0.000002
    1.900000    0.000165    0.000041    0.000220
    2.000000    0.004675    0.002151    0.004962
    2.100000    0.038372    0.030672    0.028325
    2.200000    0.139233    0.128574    0.075778
    2.300000    0.405158    0.438294    0.203150
    2.400000    1.602998    1.883130    0.426319
    2.500000    3.441088    3.483293    0.536628
    2.600000    2.769503    2.418767    0.783477
    2.700000    2.047963    1.947570    1.093436
    2.800000    2.504775    2.405927    1.292944
    2.900000    4.154578    4.163787    1.889555
    3.000000    7.325256    7.114276    3.063042
    3.100000   10.623448   10.864156    4.302261
    3.200000   11.700981   12.706152    4.826825
    3.300000   10.349665   11.322683    4.669297
    3.400000    8.812891    9.511228    4.631957
    3.500000    7.179347    6.793747    5.561597
    3.600000    6.619111    6.466029    7.904631
    3.700000    7.564640    7.392389   10.855992
    3.800000    6.855591    6.645199   11.198136
    3.900000    6.982350    6.911767   10.507472
    4.000000    7.404043    7.843912   10.623110
    4.100000    7.214047    7.460598   10.566936
    4.200000    6.938530    6.995527    9.967993
    4.300000    7.049849    7.015946   10.168673
    4.400000    8.030810    7.624836   10.348115
    4.500000    9.431031    9.612960   10.747018
    4.600000   10.841929   10.615887   10.619403
    4.700000    9.255049    8.947254   10.156354
    4.800000    8.257584    8.386882    9.957587
    4.900000    8.559261    8.385580    8.689842
    5.000000    8.138527    7.953254    7.497879
    5.100000    7.205417    7.031620    6.982133
    5.200000    6.356341    6.340209    6.708414
    5.300000    5.969017    6.063447    6.606423
    5.400000    5.729548    5.729467    7.186301
    5.500000    4.857346    4.746023    7.877882
    5.600000    4.509403    4.426476    7.923772
    5.700000    4.035050    3.926511    7.725135
    5.800000    4.179906    4.199455    7.202751
    5.900000    3.880822    3.775828    6.248020
    6.000000    3.563384    3.350938    5.519135
    6.100000    3.554917    3.591798    5.860871
    6.200000    4.003587    3.825788    6.852251
    6.300000    3.543506    3.493888    7.756874
    6.400000    3.416013    3.490358    8.569298
    6.500000    3.522819    3.618976    8.902724
    6.600000    3.449500    3.675465    8.799828
    6.700000    3.456552    3.577783    7.818700
    6.800000    3.511520    3.423075    6.295973
    6.900000    3.706427    3.723928    5.762948
    7.000000    3.340220    3.336505    6.231095
    7.100000    2.651493    2.628310    5.723586
    7.200000    2.476961    2.513877    4.786098
    7.300000    2.581512    2.608513    4.003918
    7.400000    2.449932    2.426168    3.290888
    7.500000    2.284592    2.208416    3.283288
    7.600000    2.134004    2.177466    3.677392
    7.700000    2.148683    2.141836    3.808668
    7.800000    2.244037    2.299580    4.130629
    7.900000    2.331460    2.304460    4.587676
    8.000000    2.442618    2.371740    4.330014
    8.100000    2.560926    2.739080    3.927912
    8.200000    2.811794    2.882764    3.939814
    8.300000    3.146684    3.096229    3.633129
    8.400000    3.258888    3.400377    3.074530
    8.500000    3.346685    3.286088    2.858757
    8.600000    3.293437    3.021905    2.736114
    8.700000    3.185530    3.114430    2.855808
    8.800000    3.302408    3.505459    2.920423
    8.900000    3.428208    3.449382    2.784118
    9.000000    3.257367    3.251347    2.841762
    9.100000    3.160230    3.196552    3.004064
    9.200000    3.293602    3.189276    2.838877
    9.300000    3.411857    3.284183    2.700301
    9.400000    3.302920    3.319735    2.744927
    9.500000    3.127043    3.252164    2.781831
    9.600000    3.166120    3.195867    2.772214
    9.700000    3.126242    3.094821    2.829992
    9.800000    3.057075    3.023891    2.581921
    9.900000    3.067055    3.032432    2.244138
   10.000000    2.932839    2.907708    2.179707
   10.100000    2.821331    2.845311    2.290607
   10.200000    2.818520    2.856334    2.382761
   10.300000    2.730694    2.833278    2.302426
   10.400000    2.619915    2.722477    2.383425
   10.500000    2.573530    2.641317    2.399200
   10.600000    2.572364    2.610751    2.322109
   10.700000    2.455105    2.544998    2.253443
   10.800000    2.373737    2.499258    2.116854
   10.900000    2.361880    2.364087    2.212778
   11.000000    2.275329    2.244118    2.321108
   11.100000    2.276142    2.234919    2.238428
   11.200000    2.339522    2.248994    2.225817
   11.300000    2.276070    2.254236    2.229034
   11.400000    2.180333    2.198446    2.178181
   11.500000    2.233783    2.195308    2.146471
   11.600000    2.237537    2.136611    2.045653
   11.700000    2.180138    2.106994    1.952767
   11.800000    2.213421    2.137992    1.956577
   11.900000    2.184905    2.188784    1.935828
   12.000000    2.174559    2.197858    1.847827
   12.500000    2.057845    1.980043    1.675427
   13.000000    1.906240    1.923003    1.508635
   13.500000    1.648986    1.662591    1.513135
   14.000000    1.383212    1.422776    1.414215
   14.500000    1.449927    1.418887    1.333916
   15.000000    1.440990    1.477462    1.288117
   15.500000    1.343019    1.394173    1.149982
   16.000000    1.286225    1.314562    1.290021
   16.500000    1.104303    1.097225    1.028102
   17.000000    1.059426    1.028122    0.935681
   17.500000    1.095026    1.056142    0.781105
   18.000000    1.060592    1.080745    0.760228
   18.500000    0.972636    0.987612    0.683072
   19.000000    0.867181    0.866720    0.654922
   19.500000    0.817815    0.813834    0.700745
   20.000000    0.756604    0.746473    0.704628
   20.500000    0.724172    0.711620    0.625626
   21.000000    0.662945    0.677548    0.587059
   21.500000    0.662085    0.681941    0.542943
   22.000000    0.645360    0.656617    0.484805
   22.500000    0.636283    0.622275    0.464421
   23.000000    0.575202    0.567861    0.449979
```

Every transition under 30 eV was moved up by the 0.608 eV that brings the gap to HSE06's, with its dipole kept, and ε₁ was found again. That takes the mean static permittivity from 6.76 to 6.13, with principal values from 6.04 to 6.31.

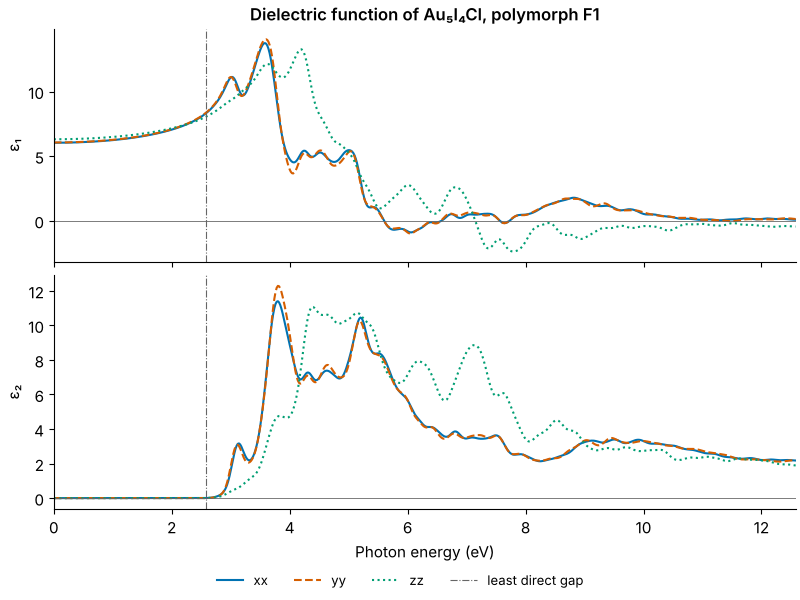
Ordering F1-128 (P1). The real (top) and imaginary (bottom) diagonal parts of the dielectric tensor from independent transitions in r²SCAN+rVV10, moved up by 0.61 eV to HSE06's gap, smoothed by 0.05 eV.

The table gives the tensor that results, in the axes above, each value as a mean over 0.02 eV. The complex index is n + ik = √ε, the absorption coefficient is α = 4πk/λ, and the reflectance face on is |(√ε − 1)/(√ε + 1)|². In the table n, k and α are those of the mean of the tensor's diagonal, and R is the mean over its three principal polarisations.

| Energy (eV) | ε₁ xx | ε₁ yy | ε₁ zz | ε₁ xy | ε₁ xz | ε₁ yz | ε₂ xx | ε₂ yy | ε₂ zz | ε₂ xy | ε₂ xz | ε₂ yz | n | k | α (1/µm) | R (%) |
| --- | --- | --- | --- | --- | --- | --- | --- | --- | --- | --- | --- | --- | --- | --- | --- | --- |
| 0.0 | 6.04 | 6.06 | 6.31 | 0.00 | 0.00 | 0.01 | 0.00 | 0.00 | 0.00 | 0.00 | 0.00 | 0.00 | 2.476 | 0.000 | 0.00 | 18.0 |
| 0.5 | 6.09 | 6.11 | 6.35 | 0.00 | 0.00 | 0.01 | 0.00 | 0.00 | 0.00 | 0.00 | 0.00 | 0.00 | 2.486 | 0.000 | 0.00 | 18.2 |
| 1.0 | 6.24 | 6.26 | 6.48 | 0.01 | 0.01 | 0.01 | 0.00 | 0.00 | 0.00 | 0.00 | 0.00 | 0.00 | 2.516 | 0.000 | 0.00 | 18.6 |
| 1.5 | 6.53 | 6.56 | 6.74 | 0.01 | 0.01 | 0.01 | 0.00 | 0.00 | 0.00 | 0.00 | 0.00 | 0.00 | 2.571 | 0.000 | 0.00 | 19.4 |
| 1.6 | 6.62 | 6.64 | 6.80 | 0.01 | 0.01 | 0.01 | 0.00 | 0.00 | 0.00 | 0.00 | 0.00 | 0.00 | 2.586 | 0.000 | 0.00 | 19.6 |
| 1.7 | 6.71 | 6.73 | 6.88 | 0.01 | 0.01 | 0.01 | 0.00 | 0.00 | 0.00 | 0.00 | 0.00 | 0.00 | 2.602 | 0.000 | 0.00 | 19.8 |
| 1.8 | 6.81 | 6.83 | 6.96 | 0.01 | 0.01 | 0.01 | 0.00 | 0.00 | 0.00 | 0.00 | 0.00 | 0.00 | 2.621 | 0.000 | 0.00 | 20.0 |
| 1.9 | 6.92 | 6.95 | 7.05 | 0.01 | 0.01 | 0.01 | 0.00 | 0.00 | 0.00 | 0.00 | 0.00 | 0.00 | 2.641 | 0.000 | 0.00 | 20.3 |
| 2.0 | 7.05 | 7.08 | 7.15 | 0.01 | 0.01 | 0.01 | 0.00 | 0.00 | 0.00 | 0.00 | 0.00 | 0.00 | 2.663 | 0.000 | 0.00 | 20.6 |
| 2.1 | 7.19 | 7.23 | 7.26 | 0.01 | 0.01 | 0.01 | 0.00 | 0.00 | 0.00 | 0.00 | 0.00 | 0.00 | 2.688 | 0.000 | 0.00 | 21.0 |
| 2.2 | 7.36 | 7.39 | 7.39 | 0.01 | 0.01 | 0.01 | 0.00 | 0.00 | 0.00 | 0.00 | 0.00 | 0.00 | 2.717 | 0.000 | 0.00 | 21.3 |
| 2.3 | 7.55 | 7.59 | 7.53 | 0.01 | 0.01 | 0.01 | 0.00 | 0.00 | 0.00 | 0.00 | 0.00 | 0.00 | 2.749 | 0.000 | 0.00 | 21.8 |
| 2.4 | 7.77 | 7.81 | 7.69 | 0.01 | 0.01 | 0.01 | 0.00 | 0.00 | 0.00 | 0.00 | 0.00 | 0.00 | 2.785 | 0.000 | 0.00 | 22.2 |
| 2.5 | 8.04 | 8.08 | 7.87 | 0.01 | 0.01 | 0.01 | 0.00 | 0.00 | 0.00 | 0.00 | 0.00 | 0.00 | 2.828 | 0.000 | 0.00 | 22.8 |
| 2.6 | 8.38 | 8.42 | 8.09 | 0.02 | 0.01 | 0.01 | 0.00 | 0.00 | 0.00 | 0.00 | 0.00 | 0.00 | 2.880 | 0.001 | 0.01 | 23.5 |
| 2.7 | 8.81 | 8.87 | 8.35 | 0.03 | 0.02 | 0.01 | 0.03 | 0.02 | 0.03 | 0.00 | -0.01 | 0.00 | 2.945 | 0.005 | 0.13 | 24.3 |
| 2.8 | 9.38 | 9.46 | 8.65 | 0.03 | 0.04 | 0.01 | 0.13 | 0.11 | 0.07 | 0.01 | -0.01 | 0.00 | 3.027 | 0.017 | 0.49 | 25.3 |
| 2.9 | 10.21 | 10.38 | 9.01 | 0.06 | 0.05 | 0.03 | 0.37 | 0.39 | 0.19 | 0.02 | 0.06 | 0.01 | 3.142 | 0.050 | 1.48 | 26.7 |
| 3.0 | 11.30 | 11.41 | 9.32 | 0.05 | -0.06 | 0.00 | 1.45 | 1.77 | 0.41 | 0.16 | 0.06 | 0.06 | 3.273 | 0.185 | 5.61 | 28.4 |
| 3.1 | 10.70 | 10.27 | 9.62 | -0.23 | 0.00 | -0.04 | 3.38 | 3.47 | 0.53 | 0.13 | -0.07 | -0.02 | 3.216 | 0.382 | 12.01 | 28.4 |
| 3.2 | 9.41 | 9.40 | 10.05 | -0.15 | 0.06 | -0.01 | 2.85 | 2.43 | 0.75 | -0.17 | 0.05 | 0.01 | 3.119 | 0.322 | 10.45 | 27.0 |
| 3.3 | 10.28 | 10.54 | 10.42 | 0.03 | -0.01 | -0.06 | 2.05 | 1.94 | 1.07 | -0.12 | 0.03 | -0.06 | 3.237 | 0.261 | 8.72 | 28.2 |
| 3.4 | 11.76 | 11.93 | 10.86 | -0.01 | -0.02 | 0.04 | 2.44 | 2.38 | 1.27 | -0.10 | 0.03 | -0.09 | 3.407 | 0.298 | 10.27 | 30.1 |
| 3.5 | 13.30 | 13.53 | 11.68 | 0.06 | 0.00 | 0.03 | 3.96 | 3.98 | 1.81 | -0.20 | -0.02 | -0.03 | 3.611 | 0.450 | 15.97 | 32.7 |
| 3.6 | 14.02 | 14.25 | 12.19 | 0.40 | 0.01 | 0.08 | 6.98 | 6.76 | 2.95 | -0.22 | 0.00 | -0.13 | 3.747 | 0.742 | 27.09 | 35.1 |
| 3.7 | 12.23 | 13.19 | 11.99 | 0.53 | 0.03 | 0.24 | 10.50 | 10.64 | 4.23 | 0.52 | -0.02 | 0.00 | 3.711 | 1.139 | 42.73 | 36.9 |
| 3.8 | 8.50 | 8.90 | 11.26 | -0.45 | 0.06 | 0.14 | 11.73 | 12.75 | 4.82 | 0.59 | 0.02 | 0.18 | 3.407 | 1.433 | 55.20 | 37.2 |
| 3.9 | 5.75 | 5.62 | 10.98 | -0.32 | 0.02 | -0.01 | 10.43 | 11.39 | 4.69 | -0.26 | 0.02 | 0.17 | 3.083 | 1.433 | 56.66 | 35.7 |
| 4.0 | 4.70 | 3.74 | 11.61 | 0.01 | 0.09 | -0.13 | 8.88 | 9.62 | 4.60 | -0.05 | 0.10 | 0.13 | 2.905 | 1.325 | 53.73 | 34.1 |
| 4.1 | 4.38 | 3.65 | 12.72 | 0.00 | -0.13 | -0.17 | 7.37 | 7.05 | 5.48 | -0.10 | 0.11 | -0.08 | 2.872 | 1.155 | 47.99 | 31.6 |
| 4.2 | 5.43 | 5.24 | 13.55 | 0.10 | -0.03 | -0.05 | 6.66 | 6.46 | 7.64 | 0.03 | -0.17 | -0.22 | 3.058 | 1.131 | 48.16 | 31.4 |
| 4.3 | 5.31 | 5.14 | 12.19 | -0.06 | 0.27 | 0.35 | 7.50 | 7.33 | 10.59 | 0.07 | 0.05 | -0.27 | 3.073 | 1.378 | 60.08 | 33.4 |
| 4.4 | 4.80 | 4.82 | 9.40 | -0.02 | 0.03 | 0.41 | 6.82 | 6.63 | 11.23 | -0.06 | 0.28 | 0.30 | 2.892 | 1.423 | 63.45 | 32.1 |
| 4.5 | 5.41 | 5.57 | 8.20 | 0.07 | -0.11 | 0.02 | 6.90 | 6.87 | 10.58 | -0.06 | 0.19 | 0.34 | 2.892 | 1.403 | 64.00 | 32.0 |
| 4.6 | 5.04 | 5.21 | 7.51 | 0.16 | -0.16 | -0.06 | 7.45 | 7.76 | 10.62 | 0.07 | 0.08 | 0.29 | 2.861 | 1.505 | 70.17 | 33.1 |
| 4.7 | 4.57 | 4.25 | 6.49 | 0.05 | -0.10 | -0.23 | 7.29 | 7.60 | 10.59 | 0.22 | 0.06 | 0.19 | 2.739 | 1.550 | 73.85 | 32.9 |
| 4.8 | 4.53 | 4.28 | 6.00 | -0.19 | -0.20 | -0.20 | 6.95 | 7.04 | 10.02 | 0.23 | 0.07 | 0.06 | 2.678 | 1.495 | 72.72 | 31.8 |
| 4.9 | 5.15 | 4.68 | 5.80 | -0.25 | -0.19 | -0.25 | 6.92 | 6.92 | 10.19 | -0.10 | -0.11 | -0.02 | 2.717 | 1.474 | 73.21 | 31.8 |
| 5.0 | 5.53 | 5.42 | 5.27 | 0.04 | -0.03 | -0.09 | 7.94 | 7.56 | 10.32 | -0.17 | -0.08 | -0.17 | 2.790 | 1.542 | 78.15 | 33.2 |
| 5.1 | 5.32 | 5.29 | 4.68 | 0.13 | -0.13 | 0.00 | 9.34 | 9.49 | 10.71 | 0.11 | 0.04 | -0.06 | 2.844 | 1.730 | 89.45 | 36.0 |
| 5.2 | 3.18 | 2.76 | 3.43 | -0.12 | -0.26 | -0.04 | 10.86 | 10.59 | 10.69 | 0.16 | -0.16 | -0.10 | 2.672 | 2.004 | 105.64 | 38.9 |
| 5.3 | 0.98 | 1.15 | 2.76 | -0.26 | -0.02 | 0.14 | 9.47 | 9.13 | 10.16 | 0.01 | -0.35 | -0.12 | 2.382 | 2.012 | 108.08 | 38.6 |
| 5.4 | 1.10 | 1.14 | 1.82 | -0.05 | 0.17 | 0.17 | 8.27 | 8.39 | 9.97 | -0.23 | -0.20 | 0.12 | 2.274 | 1.952 | 106.86 | 37.4 |
| 5.5 | 0.92 | 0.79 | 0.89 | -0.01 | 0.18 | -0.04 | 8.45 | 8.30 | 8.80 | 0.01 | -0.08 | 0.19 | 2.171 | 1.961 | 109.32 | 37.5 |
| 5.6 | -0.02 | -0.05 | 1.06 | -0.02 | 0.16 | -0.13 | 8.18 | 8.06 | 7.57 | -0.16 | -0.01 | 0.06 | 2.034 | 1.951 | 110.75 | 37.5 |
| 5.7 | -0.67 | -0.62 | 1.55 | 0.09 | 0.14 | -0.11 | 7.29 | 7.13 | 6.99 | -0.03 | 0.04 | -0.01 | 1.900 | 1.878 | 108.48 | 36.7 |
| 5.8 | -0.70 | -0.59 | 1.91 | 0.09 | 0.12 | -0.06 | 6.43 | 6.38 | 6.75 | 0.00 | 0.13 | -0.09 | 1.835 | 1.777 | 104.48 | 35.1 |
| 5.9 | -0.58 | -0.51 | 2.42 | 0.04 | -0.05 | 0.05 | 6.01 | 6.07 | 6.60 | 0.17 | 0.16 | -0.02 | 1.828 | 1.703 | 101.83 | 33.9 |
| 6.0 | -0.83 | -0.97 | 2.85 | -0.21 | -0.07 | -0.02 | 5.76 | 5.78 | 7.13 | 0.07 | 0.03 | 0.06 | 1.814 | 1.715 | 104.29 | 35.0 |
| 6.1 | -0.89 | -0.93 | 2.55 | -0.10 | -0.06 | -0.06 | 4.90 | 4.76 | 7.80 | -0.12 | -0.01 | 0.00 | 1.742 | 1.671 | 103.29 | 34.5 |
| 6.2 | -0.64 | -0.62 | 1.78 | -0.05 | 0.04 | -0.07 | 4.55 | 4.47 | 7.96 | -0.11 | -0.04 | -0.04 | 1.708 | 1.657 | 104.10 | 33.5 |
| 6.3 | -0.31 | -0.27 | 1.23 | 0.03 | 0.03 | 0.00 | 4.07 | 4.00 | 7.77 | -0.11 | 0.06 | -0.09 | 1.658 | 1.592 | 101.63 | 31.4 |
| 6.4 | -0.06 | -0.06 | 0.58 | 0.04 | -0.02 | 0.06 | 4.17 | 4.21 | 7.25 | -0.06 | 0.09 | -0.03 | 1.638 | 1.590 | 103.17 | 30.9 |
| 6.5 | -0.15 | -0.28 | 0.52 | 0.05 | -0.18 | 0.05 | 3.92 | 3.80 | 6.31 | -0.03 | 0.06 | 0.05 | 1.534 | 1.525 | 100.44 | 30.0 |
| 6.6 | 0.04 | 0.16 | 1.21 | 0.01 | -0.10 | -0.04 | 3.60 | 3.37 | 5.57 | -0.04 | -0.19 | 0.07 | 1.529 | 1.367 | 91.43 | 26.4 |
| 6.7 | 0.53 | 0.63 | 2.30 | 0.07 | 0.13 | -0.07 | 3.53 | 3.57 | 5.80 | -0.06 | -0.11 | 0.01 | 1.674 | 1.283 | 87.14 | 24.3 |
| 6.8 | 0.44 | 0.43 | 2.65 | 0.09 | 0.11 | -0.06 | 3.98 | 3.82 | 6.77 | 0.01 | 0.09 | 0.00 | 1.757 | 1.382 | 95.28 | 26.7 |
| 6.9 | 0.13 | 0.38 | 2.47 | 0.04 | -0.07 | -0.10 | 3.59 | 3.50 | 7.68 | 0.04 | 0.11 | -0.05 | 1.734 | 1.419 | 99.26 | 27.3 |
| 7.0 | 0.49 | 0.65 | 1.71 | 0.01 | -0.11 | 0.00 | 3.41 | 3.49 | 8.52 | 0.02 | -0.03 | -0.15 | 1.757 | 1.462 | 103.74 | 26.9 |
| 7.1 | 0.49 | 0.64 | 0.61 | 0.04 | -0.08 | 0.11 | 3.55 | 3.62 | 8.89 | 0.02 | -0.07 | -0.07 | 1.727 | 1.550 | 111.56 | 28.3 |
| 7.2 | 0.48 | 0.57 | -0.68 | -0.01 | -0.02 | 0.10 | 3.43 | 3.66 | 8.82 | 0.06 | -0.16 | 0.05 | 1.647 | 1.609 | 117.44 | 29.3 |
| 7.3 | 0.55 | 0.38 | -1.97 | -0.03 | 0.10 | 0.01 | 3.44 | 3.60 | 7.94 | 0.01 | -0.09 | 0.10 | 1.526 | 1.636 | 121.05 | 30.3 |
| 7.4 | 0.56 | 0.48 | -2.23 | -0.05 | 0.11 | -0.09 | 3.50 | 3.42 | 6.42 | 0.01 | -0.02 | 0.06 | 1.426 | 1.559 | 116.91 | 29.8 |
| 7.5 | 0.33 | 0.35 | -1.46 | -0.01 | 0.08 | -0.07 | 3.71 | 3.71 | 5.77 | -0.07 | 0.04 | -0.05 | 1.439 | 1.527 | 116.05 | 29.7 |
| 7.6 | -0.19 | -0.23 | -1.45 | 0.05 | 0.05 | -0.02 | 3.39 | 3.39 | 6.20 | 0.01 | 0.04 | -0.06 | 1.369 | 1.580 | 121.75 | 31.5 |
| 7.7 | -0.15 | -0.12 | -2.27 | -0.02 | 0.04 | 0.03 | 2.71 | 2.68 | 5.79 | 0.01 | 0.08 | -0.06 | 1.220 | 1.527 | 119.20 | 30.7 |
| 7.8 | 0.31 | 0.34 | -2.40 | -0.01 | -0.04 | 0.05 | 2.47 | 2.51 | 4.86 | -0.03 | 0.09 | -0.02 | 1.172 | 1.399 | 110.59 | 27.7 |
| 7.9 | 0.48 | 0.45 | -2.24 | 0.04 | -0.08 | 0.03 | 2.58 | 2.60 | 4.08 | -0.02 | 0.00 | 0.01 | 1.157 | 1.332 | 106.66 | 27.1 |
| 8.0 | 0.46 | 0.41 | -1.65 | 0.02 | -0.02 | 0.03 | 2.47 | 2.45 | 3.34 | 0.02 | -0.05 | 0.00 | 1.119 | 1.230 | 99.69 | 25.4 |
| 8.1 | 0.58 | 0.62 | -0.76 | -0.01 | 0.04 | 0.03 | 2.30 | 2.22 | 3.26 | 0.02 | -0.02 | 0.03 | 1.171 | 1.107 | 90.90 | 21.0 |
| 8.2 | 0.79 | 0.85 | -0.40 | -0.02 | -0.01 | 0.01 | 2.13 | 2.17 | 3.65 | -0.02 | 0.04 | 0.05 | 1.244 | 1.066 | 88.57 | 19.0 |
| 8.3 | 1.09 | 1.09 | -0.31 | 0.03 | -0.03 | -0.04 | 2.15 | 2.15 | 3.79 | -0.02 | -0.03 | 0.03 | 1.303 | 1.035 | 87.05 | 18.1 |
| 8.4 | 1.25 | 1.28 | -0.11 | 0.01 | 0.05 | -0.01 | 2.23 | 2.29 | 4.09 | 0.02 | -0.01 | -0.01 | 1.377 | 1.043 | 88.78 | 18.1 |
| 8.5 | 1.43 | 1.34 | -0.43 | 0.01 | 0.01 | 0.02 | 2.32 | 2.31 | 4.58 | 0.01 | 0.03 | 0.02 | 1.404 | 1.092 | 94.06 | 19.2 |
| 8.6 | 1.54 | 1.63 | -1.06 | 0.00 | 0.01 | -0.02 | 2.45 | 2.36 | 4.38 | 0.04 | 0.00 | 0.05 | 1.387 | 1.105 | 96.35 | 20.5 |
| 8.7 | 1.64 | 1.75 | -1.09 | -0.04 | 0.02 | -0.06 | 2.55 | 2.70 | 3.94 | 0.02 | 0.01 | 0.00 | 1.401 | 1.093 | 96.35 | 21.1 |
| 8.8 | 1.82 | 1.68 | -1.07 | -0.07 | 0.02 | -0.02 | 2.78 | 2.87 | 3.92 | -0.01 | 0.06 | -0.05 | 1.432 | 1.115 | 99.41 | 21.7 |
| 8.9 | 1.71 | 1.71 | -1.44 | -0.05 | -0.06 | 0.02 | 3.13 | 3.07 | 3.69 | -0.09 | 0.07 | -0.03 | 1.418 | 1.162 | 104.78 | 23.7 |
| 9.0 | 1.53 | 1.50 | -1.35 | 0.06 | -0.06 | 0.06 | 3.24 | 3.38 | 3.11 | -0.10 | -0.01 | -0.01 | 1.388 | 1.169 | 106.64 | 24.5 |
| 9.1 | 1.36 | 1.12 | -1.07 | 0.08 | -0.03 | 0.07 | 3.34 | 3.31 | 2.88 | 0.00 | -0.02 | 0.07 | 1.356 | 1.170 | 107.94 | 24.1 |
| 9.2 | 1.16 | 1.12 | -0.79 | 0.06 | -0.01 | -0.02 | 3.31 | 3.04 | 2.74 | 0.02 | -0.01 | 0.13 | 1.336 | 1.135 | 105.83 | 22.7 |
| 9.3 | 1.13 | 1.37 | -0.54 | 0.01 | -0.03 | -0.14 | 3.19 | 3.08 | 2.83 | 0.08 | 0.00 | 0.08 | 1.371 | 1.106 | 104.29 | 21.5 |
| 9.4 | 1.18 | 1.29 | -0.57 | -0.07 | -0.02 | -0.12 | 3.29 | 3.48 | 2.93 | 0.02 | -0.02 | -0.05 | 1.401 | 1.153 | 109.84 | 22.6 |
| 9.5 | 1.01 | 0.90 | -0.55 | -0.04 | 0.00 | -0.05 | 3.43 | 3.47 | 2.80 | -0.07 | -0.02 | -0.05 | 1.363 | 1.186 | 114.22 | 23.3 |
| 9.6 | 0.77 | 0.79 | -0.36 | 0.05 | -0.01 | -0.03 | 3.28 | 3.27 | 2.82 | -0.05 | 0.00 | -0.05 | 1.332 | 1.173 | 114.10 | 22.6 |
| 9.7 | 0.87 | 0.81 | -0.44 | 0.02 | -0.02 | -0.01 | 3.15 | 3.20 | 2.99 | -0.02 | -0.01 | -0.04 | 1.334 | 1.168 | 114.82 | 22.4 |
| 9.8 | 0.91 | 0.83 | -0.59 | 0.04 | -0.02 | -0.02 | 3.28 | 3.19 | 2.86 | -0.05 | -0.01 | -0.03 | 1.326 | 1.172 | 116.42 | 22.9 |
| 9.9 | 0.74 | 0.80 | -0.49 | 0.11 | -0.01 | -0.03 | 3.41 | 3.28 | 2.71 | -0.01 | -0.02 | -0.04 | 1.323 | 1.183 | 118.75 | 23.2 |
| 10.0 | 0.50 | 0.65 | -0.40 | 0.08 | 0.00 | -0.01 | 3.31 | 3.32 | 2.73 | 0.08 | -0.01 | -0.08 | 1.301 | 1.200 | 121.63 | 23.4 |
| 10.1 | 0.48 | 0.52 | -0.41 | 0.00 | -0.02 | 0.05 | 3.14 | 3.25 | 2.78 | 0.08 | -0.01 | -0.06 | 1.277 | 1.197 | 122.54 | 23.3 |
| 10.2 | 0.50 | 0.45 | -0.45 | -0.02 | -0.02 | 0.04 | 3.17 | 3.20 | 2.77 | 0.06 | -0.04 | -0.01 | 1.267 | 1.201 | 124.20 | 23.6 |
| 10.3 | 0.38 | 0.35 | -0.54 | -0.05 | 0.02 | 0.01 | 3.13 | 3.11 | 2.83 | 0.03 | -0.04 | 0.00 | 1.242 | 1.217 | 127.06 | 24.1 |
| 10.4 | 0.34 | 0.35 | -0.80 | -0.02 | 0.02 | 0.01 | 3.05 | 3.03 | 2.63 | -0.01 | 0.01 | -0.03 | 1.198 | 1.213 | 127.81 | 24.8 |
| 10.5 | 0.28 | 0.28 | -0.69 | 0.00 | -0.01 | 0.03 | 3.06 | 3.03 | 2.26 | 0.00 | 0.01 | -0.02 | 1.171 | 1.189 | 126.53 | 24.6 |
| 10.6 | 0.15 | 0.22 | -0.41 | 0.01 | -0.03 | 0.02 | 2.96 | 2.91 | 2.18 | 0.00 | -0.03 | 0.00 | 1.155 | 1.161 | 124.74 | 23.5 |
| 10.7 | 0.16 | 0.24 | -0.26 | 0.03 | 0.01 | 0.02 | 2.83 | 2.85 | 2.28 | 0.01 | -0.04 | 0.01 | 1.162 | 1.142 | 123.80 | 22.6 |
| 10.8 | 0.16 | 0.23 | -0.27 | 0.00 | 0.02 | -0.01 | 2.81 | 2.85 | 2.37 | 0.05 | -0.02 | 0.00 | 1.166 | 1.149 | 125.76 | 22.7 |
| 10.9 | 0.08 | 0.14 | -0.29 | -0.05 | 0.01 | 0.01 | 2.74 | 2.84 | 2.31 | 0.01 | -0.01 | -0.02 | 1.142 | 1.152 | 127.30 | 23.0 |
| 11.0 | 0.08 | 0.07 | -0.21 | -0.01 | -0.01 | 0.02 | 2.63 | 2.74 | 2.36 | -0.04 | -0.03 | -0.01 | 1.130 | 1.140 | 127.05 | 22.7 |
| 11.1 | 0.12 | 0.07 | -0.32 | 0.05 | 0.04 | 0.02 | 2.58 | 2.65 | 2.41 | 0.00 | -0.05 | -0.01 | 1.119 | 1.137 | 127.96 | 22.8 |
| 11.2 | 0.08 | 0.06 | -0.34 | 0.00 | 0.07 | 0.04 | 2.58 | 2.61 | 2.33 | 0.06 | 0.00 | 0.01 | 1.105 | 1.135 | 128.86 | 22.9 |
| 11.3 | 0.02 | 0.03 | -0.39 | -0.04 | 0.05 | 0.02 | 2.46 | 2.55 | 2.27 | 0.01 | 0.04 | 0.03 | 1.076 | 1.128 | 129.14 | 23.1 |
| 11.4 | 0.09 | 0.00 | -0.31 | 0.00 | 0.01 | 0.01 | 2.37 | 2.50 | 2.12 | 0.01 | 0.05 | 0.01 | 1.063 | 1.097 | 126.79 | 22.3 |
| 11.5 | 0.10 | -0.05 | -0.15 | -0.03 | -0.01 | 0.04 | 2.37 | 2.38 | 2.19 | 0.01 | 0.03 | 0.02 | 1.067 | 1.083 | 126.20 | 21.7 |
| 11.6 | 0.11 | 0.02 | -0.23 | -0.01 | -0.01 | 0.01 | 2.29 | 2.25 | 2.32 | -0.01 | 0.02 | 0.07 | 1.062 | 1.077 | 126.65 | 21.5 |
| 11.7 | 0.19 | 0.11 | -0.32 | 0.00 | -0.02 | -0.05 | 2.27 | 2.24 | 2.25 | -0.02 | 0.01 | 0.05 | 1.060 | 1.063 | 126.08 | 21.2 |
| 11.8 | 0.17 | 0.13 | -0.31 | 0.03 | -0.02 | -0.05 | 2.34 | 2.25 | 2.23 | 0.01 | 0.00 | 0.01 | 1.065 | 1.065 | 127.40 | 21.3 |
| 11.9 | 0.10 | 0.12 | -0.34 | 0.00 | -0.01 | -0.04 | 2.28 | 2.25 | 2.22 | 0.03 | -0.01 | -0.02 | 1.052 | 1.071 | 129.13 | 21.6 |
| 12.0 | 0.14 | 0.11 | -0.39 | -0.01 | 0.00 | 0.00 | 2.19 | 2.21 | 2.18 | 0.02 | 0.01 | -0.02 | 1.036 | 1.058 | 128.63 | 21.5 |
| 12.1 | 0.20 | 0.12 | -0.42 | -0.01 | -0.03 | -0.02 | 2.23 | 2.20 | 2.15 | 0.03 | 0.01 | 0.01 | 1.039 | 1.055 | 129.42 | 21.4 |
| 12.2 | 0.14 | 0.10 | -0.48 | -0.02 | -0.02 | -0.05 | 2.24 | 2.14 | 2.05 | 0.02 | -0.01 | -0.02 | 1.016 | 1.055 | 130.44 | 21.9 |
| 12.3 | 0.14 | 0.16 | -0.43 | -0.03 | -0.03 | -0.01 | 2.18 | 2.11 | 1.96 | 0.01 | -0.02 | -0.06 | 1.011 | 1.031 | 128.50 | 21.2 |
| 12.4 | 0.15 | 0.20 | -0.39 | -0.03 | 0.00 | 0.03 | 2.21 | 2.14 | 1.96 | 0.00 | -0.06 | -0.03 | 1.021 | 1.029 | 129.29 | 21.0 |
| 12.5 | 0.09 | 0.18 | -0.43 | -0.04 | 0.04 | 0.03 | 2.20 | 2.19 | 1.94 | 0.00 | -0.04 | -0.02 | 1.014 | 1.039 | 131.63 | 21.5 |
| 13.0 | 0.11 | 0.06 | -0.30 | 0.00 | -0.01 | -0.02 | 2.03 | 1.99 | 1.66 | -0.04 | 0.00 | 0.02 | 0.961 | 0.983 | 129.51 | 20.5 |
| 13.5 | -0.05 | -0.01 | -0.33 | 0.03 | -0.01 | 0.01 | 2.00 | 1.94 | 1.59 | 0.02 | -0.03 | 0.00 | 0.927 | 0.995 | 136.18 | 21.5 |
| 14.0 | -0.17 | -0.14 | -0.20 | -0.03 | 0.00 | 0.00 | 1.70 | 1.70 | 1.51 | 0.01 | -0.01 | -0.04 | 0.859 | 0.951 | 134.92 | 21.2 |
| 14.5 | -0.09 | -0.10 | -0.20 | -0.01 | 0.00 | 0.01 | 1.44 | 1.47 | 1.47 | -0.02 | -0.01 | -0.01 | 0.817 | 0.893 | 131.30 | 20.3 |
| 15.0 | 0.05 | 0.03 | -0.13 | 0.02 | 0.02 | 0.00 | 1.51 | 1.47 | 1.32 | -0.01 | 0.01 | -0.02 | 0.841 | 0.851 | 129.36 | 18.4 |
| 15.5 | 0.12 | 0.17 | -0.16 | -0.03 | -0.02 | -0.01 | 1.42 | 1.44 | 1.32 | 0.00 | -0.02 | 0.00 | 0.848 | 0.822 | 129.16 | 17.3 |
| 16.0 | 0.01 | 0.05 | -0.11 | 0.00 | 0.01 | 0.01 | 1.38 | 1.42 | 1.12 | 0.01 | 0.00 | -0.01 | 0.804 | 0.814 | 131.99 | 18.1 |
| 16.5 | 0.05 | 0.07 | 0.03 | 0.01 | 0.00 | -0.01 | 1.29 | 1.25 | 1.19 | -0.01 | 0.00 | 0.01 | 0.804 | 0.772 | 129.17 | 16.5 |
| 17.0 | -0.01 | -0.02 | -0.20 | 0.01 | 0.00 | 0.01 | 1.16 | 1.16 | 1.05 | 0.00 | 0.00 | -0.01 | 0.724 | 0.775 | 133.50 | 19.1 |
| 17.5 | 0.10 | 0.08 | -0.15 | -0.02 | 0.01 | -0.02 | 1.06 | 1.02 | 0.94 | 0.00 | 0.00 | -0.01 | 0.713 | 0.705 | 125.12 | 17.2 |
| 18.0 | 0.16 | 0.14 | -0.13 | 0.01 | 0.00 | 0.00 | 1.08 | 1.06 | 0.81 | 0.01 | 0.00 | -0.01 | 0.722 | 0.683 | 124.57 | 16.6 |
| 18.5 | 0.11 | 0.12 | -0.02 | 0.00 | 0.00 | -0.01 | 1.08 | 1.10 | 0.75 | 0.00 | 0.00 | 0.02 | 0.724 | 0.674 | 126.43 | 16.0 |
| 19.0 | -0.03 | -0.02 | 0.00 | 0.00 | 0.02 | -0.01 | 1.04 | 1.04 | 0.69 | -0.02 | 0.00 | 0.00 | 0.674 | 0.685 | 132.00 | 17.8 |
| 19.5 | 0.06 | 0.03 | 0.10 | -0.01 | -0.01 | 0.00 | 0.86 | 0.88 | 0.66 | -0.01 | -0.01 | 0.00 | 0.657 | 0.610 | 120.50 | 15.7 |
| 20.0 | 0.04 | 0.05 | 0.14 | 0.01 | 0.01 | 0.01 | 0.85 | 0.83 | 0.69 | 0.01 | 0.01 | 0.00 | 0.659 | 0.598 | 121.14 | 15.2 |
| 20.5 | 0.09 | 0.09 | 0.12 | 0.01 | 0.01 | 0.00 | 0.76 | 0.75 | 0.71 | 0.01 | 0.01 | 0.00 | 0.649 | 0.568 | 117.99 | 14.7 |
| 21.0 | 0.10 | 0.10 | 0.07 | 0.00 | -0.01 | 0.00 | 0.75 | 0.73 | 0.64 | -0.01 | 0.01 | 0.00 | 0.634 | 0.559 | 118.88 | 15.0 |
| 21.5 | 0.11 | 0.14 | 0.12 | 0.00 | 0.00 | 0.00 | 0.69 | 0.68 | 0.59 | 0.00 | 0.00 | 0.00 | 0.627 | 0.518 | 112.91 | 14.0 |
| 22.0 | 0.17 | 0.17 | 0.11 | 0.00 | 0.01 | 0.00 | 0.66 | 0.67 | 0.56 | 0.00 | 0.00 | 0.00 | 0.630 | 0.498 | 111.09 | 13.4 |
| 22.5 | 0.17 | 0.16 | 0.14 | 0.00 | 0.00 | 0.00 | 0.64 | 0.65 | 0.48 | 0.00 | 0.01 | 0.00 | 0.618 | 0.477 | 108.70 | 13.2 |
| 23.0 | 0.16 | 0.13 | 0.17 | 0.00 | 0.00 | 0.00 | 0.63 | 0.62 | 0.47 | 0.00 | 0.00 | 0.00 | 0.611 | 0.470 | 109.57 | 13.2 |
| 23.5 | 0.11 | 0.11 | 0.19 | 0.00 | 0.00 | 0.00 | 0.60 | 0.58 | 0.44 | 0.00 | 0.00 | 0.00 | 0.589 | 0.459 | 109.38 | 13.8 |

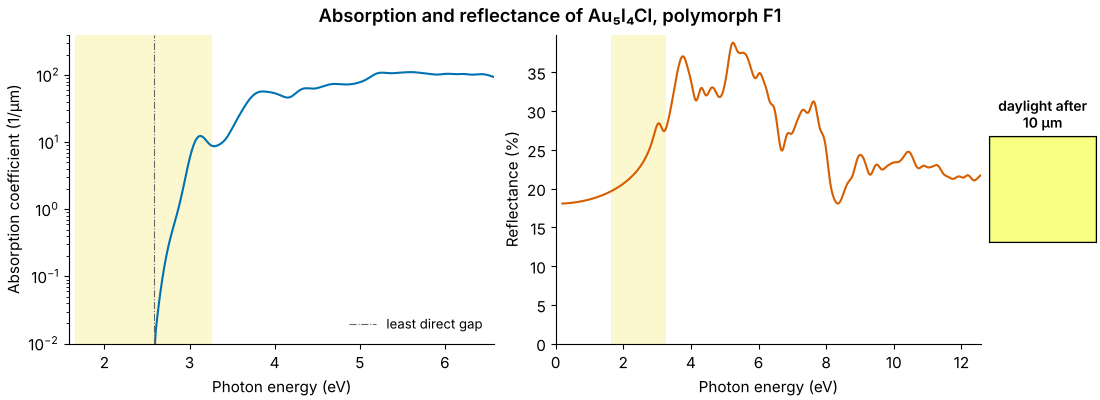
Ordering F1-128 (P1). The absorption coefficient of the mean permittivity (left), and the reflectance face on as a mean over polarisations, smoothed by 0.05 eV (middle), moved up by 0.61 eV to HSE06's gap. Yellow marks the visible range. The square is the colour of daylight after 10 µm of the crystal, with no loss to reflection.

Daylight that has passed 10 µm of the crystal has the CIELAB coordinates L* 99, a* -23, b* 61, which is yellow-green. With no shift it has L* 49, a* 78, b* 84, which is red. Daylight and the eye are the CIE's standards, D65 and the observer of 1931.

These are the most prominent peaks of the mean ε₂ between bands below 13 eV, after smoothing by 0.1 eV. The shares are those of the transitions within 0.25 eV of each, by the shells on which they start and end.

| Energy (eV) | ε₂ | Largest shares |
| --- | --- | --- |
| 3.82 | 8.89 | Au d → I p 19%, Au d → Au d 12% and Au d → Au s 12% |
| 5.20 | 9.99 | Au d → I p 17%, Au d → Au s 13% and Au d → Au d 12% |
| 7.12 | 5.24 | Au d → I p 19%, Au d → Au s 16% and Au d → Au d 14% |
| 8.94 | 3.24 | Au d → Au p 17%, Au d → I d 12% and I p → I d 9% |

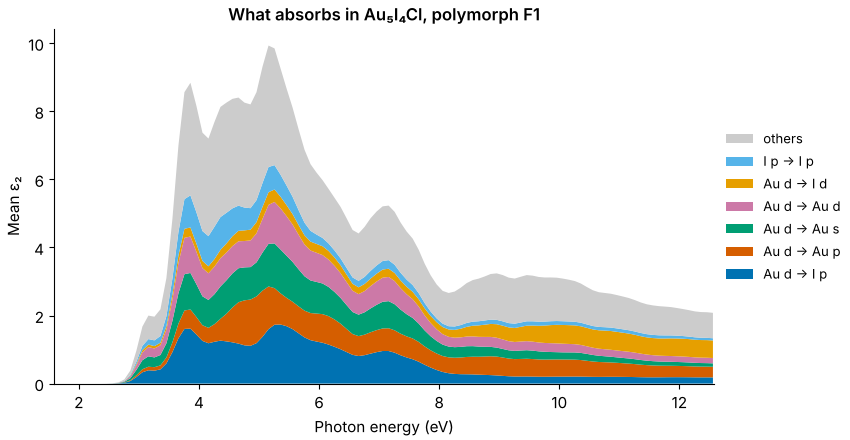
Ordering F1-128 (P1). The mean ε₂, moved up by 0.61 eV to HSE06's gap, smoothed by 0.1 eV and split by the shells on which its transitions start and end. The shares are those at the coarser mesh's points, by the states' weights in the atoms' spheres.

#### Energy loss and films

A fast electron loses energy in proportion to −Im(1/ε), which peaks at a plasmon, where ε₁ passes through zero. A peak at which ε₁ stays far from zero comes from transitions between bands, and the main plasmon can lie above the range shown. Local fields, which are left out, move such peaks, and transitions above 30 eV count here only by their static part. The curve is highest near the end of its range, and isn't reliable there, since local fields can damp such a rise strongly and the calculated bands are running out.

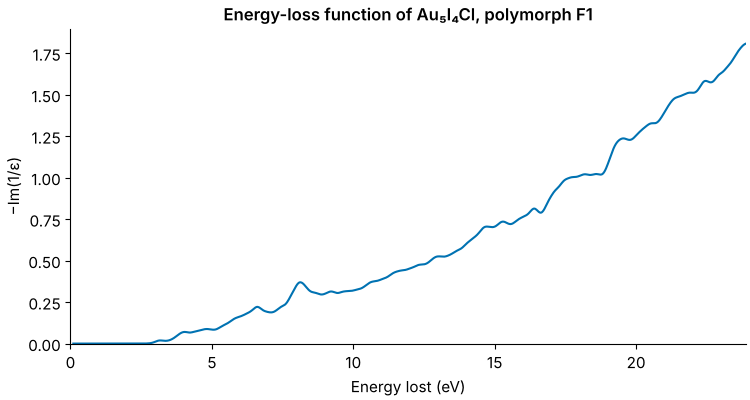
Ordering F1-128 (P1). The loss function of the mean permittivity, as fast electrons would see it at small angles, moved up by 0.61 eV to HSE06's gap, smoothed by 0.1 eV.

A free-standing film of thickness d passes the share |(1 − r²) e^(iδ) / (1 − r² e^(2iδ))|² of the light, with r = (√ε − 1)/(√ε + 1) and δ = 2π √ε d/λ. The table gives it in %, for the mean permittivity.

| Wavelength (nm) | 50 nm | 200 nm | 1000 nm |
| --- | --- | --- | --- |
| 193 | 0.5 | 0.0 | 0.0 |
| 248 | 1.2 | 0.0 | 0.0 |
| 355 | 29.4 | 2.2 | 0.0 |
| 405 | 35.9 | 6.9 | 0.0 |
| 486 | 40.8 | 44.7 | 54.9 |
| 589 | 43.1 | 73.5 | 81.8 |
| 656 | 46.3 | 46.9 | 97.6 |
| 1064 | 65.5 | 97.4 | 64.7 |
| 1550 | 79.4 | 52.9 | 67.9 |
| 2500 | 90.7 | 50.6 | 99.9 |

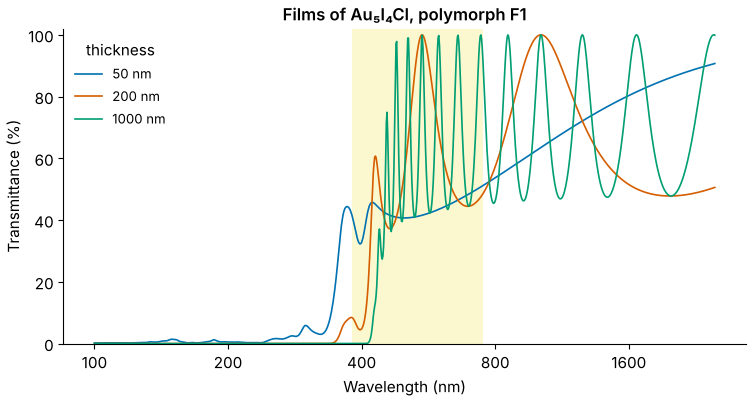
Ordering F1-128 (P1). The transmittance of free-standing films of fine grains, with their interference fringes, moved up by 0.61 eV to HSE06's gap. Yellow marks the visible range.

#### Refractive index

Under the gap the principal indices are the roots of the tensor's eigenvalues, and the birefringence is the greatest less the least. The lattice's part, which lowers the index in the infrared, is left out.

| Wavelength (nm) | Least | Middle | Greatest | Mean | Birefringence |
| --- | --- | --- | --- | --- | --- |
| 589 | 2.683 | 2.689 | 2.697 | 2.690 | 0.014 |
| 656 | 2.628 | 2.634 | 2.654 | 2.639 | 0.026 |
| 1064 | 2.514 | 2.519 | 2.560 | 2.531 | 0.046 |
| 1550 | 2.482 | 2.487 | 2.534 | 2.501 | 0.051 |
| 2500 | 2.466 | 2.471 | 2.520 | 2.486 | 0.053 |
| 5000 | 2.459 | 2.464 | 2.513 | 2.479 | 0.054 |

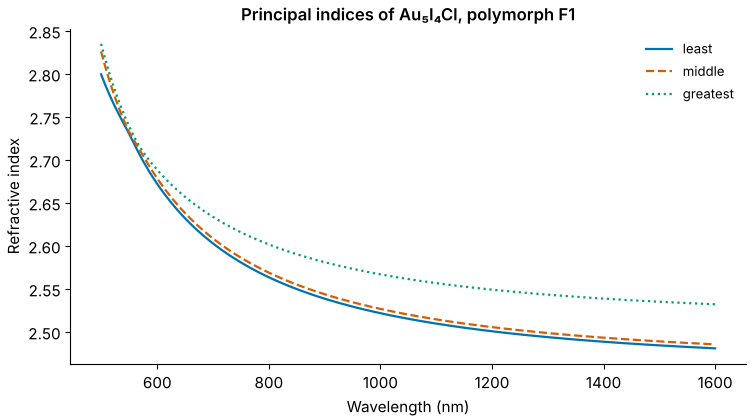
Ordering F1-128 (P1). The three principal refractive indices where the crystal doesn't absorb by direct transitions, moved up by 0.61 eV to HSE06's gap. The lattice's part is left out.

Up to 1.94 eV the mean permittivity fits Sellmeier's form n² = 2.9274 + 3.2057 λ²/(λ² − 0.08843), with λ in µm, and misses by 2.7e-04 as a root mean square. From it come the group index, n − λ dn/dλ, and the dispersion of the group velocity, λ³/(2πc²) d²n/dλ². The lattice's part, which turns the dispersion negative in the infrared, is left out.

| Wavelength (nm) | Index | Group index | Dispersion (fs²/mm) |
| --- | --- | --- | --- |
| 656 | 2.639 | 3.034 | 1785 |
| 1064 | 2.531 | 2.647 | 722 |
| 1550 | 2.501 | 2.552 | 437 |
| 2500 | 2.486 | 2.505 | 253 |

#### Excitons

The gap is indirect, so this is the exciton between the two band edges, and not the one that light makes directly. The band structure's run gave the edges' curvatures along x, y and z, as inverse masses in units of the free electron's: 2.037, 1.984, 0.430 for holes and 1.244, 1.013, 2.110 for electrons. Their means are 1.484 and 1.456, so the reduced mass is μ = 1/(1.484 + 1.456) = 0.340. With the electronic permittivity ε = 6.13, the hydrogen model binds an exciton by 13.606 eV × μ/ε² = 123 meV, at a radius of 0.529 Å × ε/μ = 9.5 Å. The model leaves out the masses' anisotropy, and the lattice's own screening, which would lower the binding. kT at 300 K is 25.9 meV.

#### As a solar absorber

A film of thickness d with a mirror behind it absorbs the share 1 − exp(−2αd) of each energy in the standard spectrum AM1.5G (ASTM G173, 1000 W/m²), which gives its short-circuit current J. Its dark current is taken as the emission of a perfect absorber with its gap of 2.3853 eV, without spin–orbit coupling, at 300 K: J₀ = 2πq (kT)³ (x² + 2x + 2) exp(−x)/(h³c²) = 2.02e-34 mA/cm², with q the electron's charge and x the gap over kT. So a weak edge lowers the current, and isn't allowed to raise the open-circuit voltage, V = kT ln(J/J₀ + 1)/q. The efficiency is the greatest power on the diode's curve, J × V × the fill factor, over the sunlight's. All the sunlight above the gap would give 7.7 mA/cm² and 14.8%, which is Shockley and Queisser's limit. Defects, reflection and transport are left out.

| Thickness (nm) | J (mA/cm²) | Share of the light above the gap (%) | V (V) | Fill factor | Efficiency (%) |
| --- | --- | --- | --- | --- | --- |
| 50 | 1.54 | 20 | 2.017 | 0.932 | 2.9 |
| 100 | 2.08 | 27 | 2.025 | 0.932 | 3.9 |
| 200 | 2.53 | 33 | 2.030 | 0.932 | 4.8 |
| 500 | 3.04 | 39 | 2.034 | 0.933 | 5.8 |
| 1000 | 3.44 | 45 | 2.038 | 0.933 | 6.5 |
| 2000 | 3.85 | 50 | 2.041 | 0.933 | 7.3 |
| 5000 | 4.34 | 56 | 2.044 | 0.933 | 8.3 |

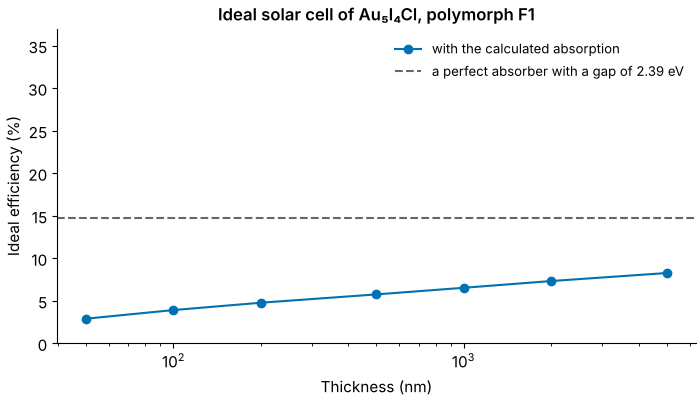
Ordering F1-128 (P1). An ideal solar cell's efficiency against the film's thickness, with two passes of the light and a perfect absorber's dark current.

#### Error bars

Each value was found again from the coarser mesh's spectrum, and with the gap raised by its own error bar. Its error bar is the root of the sum of the two changes' squares. That covers the sampling of the Brillouin zone alone. The last column has each value with r²SCAN+rVV10's own gap, and so shows how much it hangs on the functional. Neither covers excitons, local fields or the lattice's motion.

|  | Finer mesh | Coarser mesh | Gap raised by its error bar | ± | With no shift |
| --- | --- | --- | --- | --- | --- |
| Mean electronic permittivity after the shift | 6.133 | 6.050 | 6.122 | 0.084 | 6.764 |
| Least principal permittivity | 6.035 | 5.888 | 6.024 | 0.148 | 6.671 |
| Greatest principal permittivity | 6.306 | 6.361 | 6.295 | 0.056 | 6.924 |
| Mean index at 589 nm | 2.6897 | 2.6572 | 2.6856 | 0.0328 | – |
| Birefringence at 589 nm without local fields | 0.0139 | 0.0823 | 0.0146 | 0.0684 | – |
| Energy at which absorption first reaches 1 per µm (eV) | 2.867 | 2.947 | 2.880 | 0.081 | 2.281 |
| Absorption 0.5 eV above the least direct gap (1/µm) | 11.29 | 2.62 | 11.38 | 8.67 | 8.99 |
| Absorption 1 eV above the least direct gap (1/µm) | 24.86 | 25.36 | 24.93 | 0.50 | 20.47 |
| Ideal solar efficiency of a 500 nm film (%) | 5.76 | 4.68 | 5.62 | 1.09 | 13.63 |
| Ideal solar efficiency of a 2 µm film (%) | 7.33 | 6.26 | 7.16 | 1.08 | 16.15 |
| Solar limit of a perfect absorber with the same gap (%) | 14.78 | 14.78 | 14.56 | 0.22 | 27.59 |
| Reflectance at 589 nm (%) | 20.97 | 20.53 | 20.92 | 0.44 | 25.02 |

The error bar of HSE06's gaps is the 0.0119 eV between its two meshes, and covers the mesh alone.

### Means over the orderings

The weights are scaled to add to one: 0.402, 0.382 and 0.216. The spread is the weighted standard deviation, and the error bar is the weighted mean of the orderings' own.

|  | F1-219 (P1) | F1-58 (P1) | F1-128 (P1) | Weighted mean | Spread |
| --- | --- | --- | --- | --- | --- |
| Gap in r²SCAN+rVV10 (eV) | 1.77 | 1.74 | 1.78 | 1.76 | 0.02 |
| Least direct gap in r²SCAN+rVV10 (eV) | 1.93 | 1.92 | 1.97 | 1.94 | 0.02 |
| Gap in HSE06 (eV) | 2.37 | 2.35 | 2.39 | 2.37 ± 0.01 | 0.01 |
| Least direct gap after the shift (eV) | 2.54 | 2.54 | 2.58 | 2.55 ± 0.01 | 0.02 |
| Change of the gap by spin–orbit coupling (eV) | -0.14 | -0.11 | -0.15 | -0.13 | 0.01 |
| Gap in HSE06 with r²SCAN's spin–orbit change (eV) | 2.23 | 2.24 | 2.24 | 2.24 ± 0.01 | 0.00 |
| Mean electronic permittivity after the shift | 6.15 | 6.14 | 6.13 | 6.14 ± 0.08 | 0.01 |
| Most that the missing bands could add to it, by the sum rule | 0.44 | 0.44 | 0.44 | 0.44 | 0.00 |
| Least principal permittivity | 6.05 | 5.99 | 6.04 | 6.02 ± 0.15 | 0.03 |
| Greatest principal permittivity | 6.32 | 6.31 | 6.31 | 6.31 ± 0.06 | 0.01 |
| Mean permittivity with no shift | 6.78 | 6.78 | 6.76 | 6.77 | 0.01 |
| Mean index at 589 nm | 2.693 | 2.689 | 2.690 | 2.691 ± 0.033 | 0.002 |
| Birefringence at 589 nm without local fields | 0.014 | 0.029 | 0.014 | 0.020 ± 0.069 | 0.007 |
| Energy at which absorption first reaches 1 per µm (eV) | 2.86 | 2.87 | 2.87 | 2.87 ± 0.07 | 0.00 |
| Absorption 0.5 eV above the least direct gap (1/µm) | 8.5 | 7.0 | 11.3 | 8.5 ± 6.5 | 1.6 |
| Absorption 1 eV above the least direct gap (1/µm) | 18.7 | 19.6 | 24.9 | 20.3 ± 1.7 | 2.4 |
| Exciton's binding in the hydrogen model (meV) | 111 | 114 | 123 | 115 | 5 |
| Exciton's radius in the hydrogen model (Å) | 10.5 | 10.3 | 9.5 | 10.2 | 0.4 |
| Ideal solar efficiency of a 500 nm film (%) | 5.8 | 5.6 | 5.8 | 5.7 ± 1.1 | 0.1 |
| Ideal solar efficiency of a 2 µm film (%) | 7.5 | 7.1 | 7.3 | 7.3 ± 1.0 | 0.2 |
| Solar limit of a perfect absorber with the same gap (%) | 15.0 | 15.4 | 14.8 | 15.1 ± 0.2 | 0.3 |
| Reflectance at 589 nm (%) | 21.0 | 21.0 | 21.0 | 21.0 ± 0.4 | 0.0 |

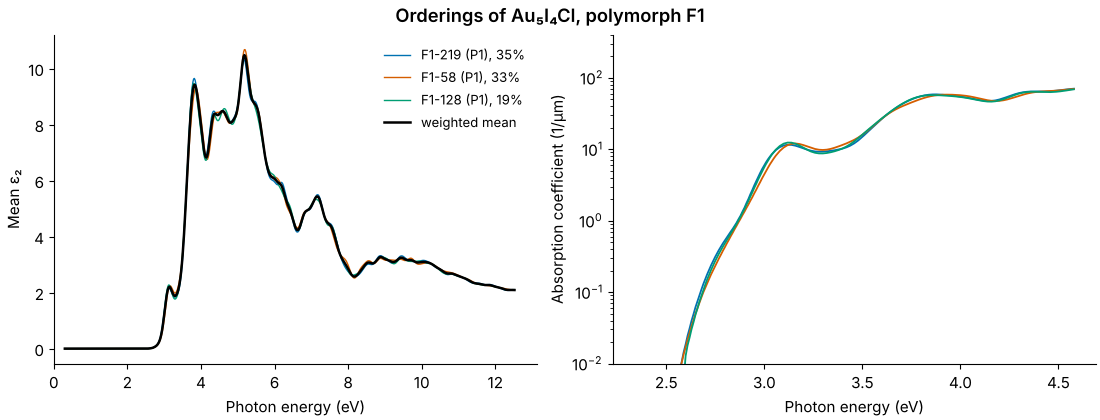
The mean ε₂ of each ordering, with the weight that it stands for at 300 K, and their weighted mean, smoothed by 0.05 eV (left), and each one's absorption near its edge (right). Any shift is each ordering's own.

### Limits

The least gap is 0.16 eV under the least direct one, and absorption between the two, which needs a phonon, is left out.

The shift rests on HSE06. Another hybrid can give another gap, which the error bars don't cover.

Local fields differ between the axes, so they can change the birefringence by far more than its error bar here. A self-consistent response to a field includes them, and this spectrum doesn't.

Gaussians at a few k-points give the absorption just above the edge as separate bumps, and what they spill under the least direct gap is cut from ε₂ but kept in ε₁. So the onset and any thin film's efficiency are rough.





Further known sources of error: the mesh of k-points or wave vectors; the limited number of empty bands.

## The gap against temperature of Au5I4Cl in polymorph F1

Structure: F1-219 (P1), 40 atoms, which stands for 35% of the polymorph's weight at 300 K; these results are for that ordering alone

Atoms move even at 0 K, and that moves the band edges. The shift is found here by freezing the motion. In a supercell every phonon is given its root mean square amplitude at a temperature, with a random sign, and DFT gives the levels of that one arrangement. Each pattern of signs is calculated forward and reversed, which cancels every term that is odd in the displacements, and several patterns show how much is left of the cross terms between modes. The same signs serve at every temperature. Freezing the atoms is sound between levels that lie far more than a phonon's energy apart, and is rough for closer ones.

The levels are from VASP with r²SCAN+rVV10 at a cutoff of 500 eV. The density is summed at the one wave vector (¼, ¼, ¼) of the supercell, which can split degenerate levels a little, and the wave vectors of the band edges are added with no weight. The weighted point alone sets the Fermi level, so the occupations that VASP prints at the others mean nothing, and the edges are found by counting bands. Only differences from the same supercell at rest are used. A single edge's shift is measured from the cell's mean electrostatic potential, and only the gap's is free of that reference.

### The supercells and their phonons

A displaced supercell samples only the phonons whose waves fit it, so it should be wide in every direction. Among the multiples of the cell of its size, the roundest was taken, and a smaller one to show how much the size matters.

| Supercell | Atoms | Rows, in the cell's vectors | Lengths (Å) | Volume (Å³) |
| --- | --- | --- | --- | --- |
| Main | 80 | 1 −1 0; 1 1 0; 0 0 1 | 13.41, 13.46, 14.41 | 2485 |
| Small | 40 | 1 0 0; 0 1 0; 0 0 1 | 9.50, 9.50, 14.41 | 1242 |

The phonons come from PET-MAD, a potential learned from r²SCAN, which is the one meant here unless another is named, by displacements of 0.02 Å at DFT's lattice. Its atoms were first relaxed, and moved by at most 0.030 Å. The modes are then laid on DFT's own positions. The main supercell has 237 modes besides the translations, all real. Their frequencies in THz are:

```
0.52 0.53 0.53 0.54 0.55 0.61 0.62 0.67 0.68 0.69 0.70 0.72 0.73 0.74 0.76 0.77
0.78 0.79 0.79 0.81 0.82 0.83 0.85 0.85 0.86 0.88 0.89 0.94 0.95 0.95 0.96 0.97
0.99 0.99 1.04 1.04 1.04 1.06 1.06 1.07 1.09 1.09 1.09 1.09 1.10 1.10 1.12 1.12
1.12 1.15 1.18 1.22 1.25 1.26 1.28 1.29 1.29 1.31 1.34 1.35 1.36 1.36 1.37 1.38
1.38 1.39 1.40 1.40 1.41 1.41 1.41 1.42 1.42 1.43 1.44 1.45 1.46 1.47 1.48 1.49
1.50 1.50 1.51 1.52 1.53 1.55 1.56 1.57 1.57 1.58 1.59 1.65 1.66 1.66 1.68 1.69
1.71 1.71 1.73 1.74 1.76 1.77 1.77 1.78 1.81 1.83 1.83 1.83 1.84 1.86 1.87 1.88
1.88 1.88 1.89 1.90 1.90 1.91 1.96 1.96 1.96 1.97 1.98 1.99 2.00 2.04 2.05 2.06
2.06 2.08 2.08 2.09 2.14 2.14 2.15 2.16 2.17 2.18 2.20 2.20 2.22 2.23 2.24 2.25
2.27 2.28 2.30 2.40 2.45 2.89 2.91 2.92 2.93 2.96 2.97 2.98 2.98 3.08 3.09 3.24
3.28 3.38 3.46 3.50 3.50 3.50 3.51 3.54 3.59 3.65 3.71 3.81 3.82 3.85 3.92 3.93
3.94 4.20 4.21 4.27 4.27 4.44 4.47 4.49 4.57 4.63 4.63 4.67 4.69 4.76 4.78 4.80
4.85 4.92 4.98 5.08 5.10 5.14 5.18 5.19 5.24 5.44 5.45 5.51 5.54 5.54 5.56 5.64
5.65 5.69 5.71 5.80 5.81 5.88 5.88 5.92 5.94 5.98 5.99 6.03 6.08 6.52 6.53 6.62
6.62 6.63 6.65 6.71 6.74 8.54 8.54 8.57 8.59 8.61 8.63 8.66 8.67
```

A mode of angular frequency ω has the mean square amplitude σ² = (ħ/2ω) coth(ħω/2kT), in coordinates weighted by the square root of the mass. Summed over the modes, that gives each element's root mean square displacement along one axis, in pm:

| T (K) | Au | Cl | I |
| --- | --- | --- | --- |
| 0 | 4.2 | 6.3 | 4.6 |
| 75 | 7.2 | 9.0 | 7.6 |
| 150 | 10.0 | 12.0 | 10.4 |
| 300 | 14.0 | 16.7 | 14.7 |
| 600 | 19.8 | 23.5 | 20.7 |

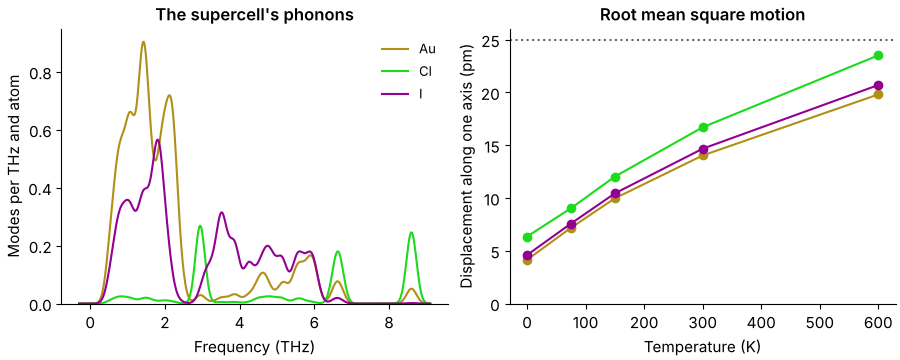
The phonons from which the supercell of 80 atoms is displaced, divided among the elements by their shares of each mode's kinetic energy (left), and each element's harmonic motion (right). Temperatures at which any element passes the dotted line aren't used.

Harmonic motion is taken as a guide only up to 25 pm, and the supercells are displaced as at 0, 300 and 600 K.

### The main supercell, of 80 atoms

At rest its 1040 electrons fill 520 bands. VASP's settings, its cycles and its levels round the gap were:

```
ENCUT = 500
EDIFF = 2.4e-05
NBANDS = 592
ISMEAR = 0
SIGMA = 0.02
METAGGA = R2SCAN
LUSE_VDW = True
BPARAM = 11.95
CPARAM = 0.0093
ISYM = -1
```

```
       N       E                     dE             d eps       ncg     rms          rms(c)
DAV:   1    -0.280953305019E+04   -0.28095E+04   -0.34095E+01  5055   0.131E+01    0.203E+01
DAV:   2    -0.280884697686E+04    0.68607E+00   -0.30598E+00  6405   0.954E+00    0.179E+01
DAV:   3    -0.280894319196E+04   -0.96215E-01   -0.18445E+00  6465   0.401E+00    0.406E+00
DAV:   4    -0.280886055109E+04    0.82641E-01   -0.45998E-01  6165   0.400E+00    0.138E+00
DAV:   5    -0.280886756055E+04   -0.70095E-02   -0.84271E-02  5325   0.112E+00    0.567E-01
DAV:   6    -0.280886825391E+04   -0.69336E-03   -0.48735E-03  7050   0.234E-01    0.267E-01
DAV:   7    -0.280886821760E+04    0.36310E-04   -0.20399E-04  3990   0.972E-02    0.157E-01
DAV:   8    -0.280886824705E+04   -0.29445E-04   -0.28720E-04  4215   0.373E-02    0.503E-02
DAV:   9    -0.280886823993E+04    0.71148E-05   -0.16104E-05  2070   0.285E-02    0.193E-02
DAV:  10    -0.280886824203E+04   -0.20987E-05   -0.15418E-05  2115   0.151E-02    0.328E-02
DAV:  11    -0.280886824323E+04   -0.12013E-05   -0.84306E-06  2070   0.168E-02    0.427E-03
DAV:  12    -0.280886824351E+04   -0.27328E-06   -0.54177E-06  1935   0.114E-02
   1 F= -.28088682E+04 E0= -.28088682E+04  d E =-.166326-152
```

```
 k-point     2 :       0.0000    0.0000    0.0000
  band No.  band energies     occupation
    515       2.7698      2.00000
    516       2.8182      2.00000
    517       3.2178      2.00000
    518       3.2480      2.00000
    519       3.4440      2.00000
    520       3.4712      2.00000
    521       5.4009      0.00000
    522       5.4920      0.00000
    523       5.5258      0.00000
    524       5.6034      0.00000
    525       5.6172      0.00000
    526       5.6410      0.00000
 k-point     3 :       0.3333    0.3333    0.0000
  band No.  band energies     occupation
    515       2.9676      2.00000
    516       3.0071      2.00000
    517       3.0495      2.00000
    518       3.1325      2.00000
    519       3.1434      2.00000
    520       3.2125      2.00000
    521       5.2364      0.00000
    522       5.3626      0.00000
    523       5.3705      0.00000
    524       5.4435      0.00000
    525       5.4670      0.00000
    526       5.6018      0.00000
```

In the supercell's zone the valence edge lies at Γ, and the conduction edge at (0.333, 0.333, 0). The gap at rest is 5.2364 − 3.4712 = 1.7652 eV, the energy is −2808.8682 eV, and the root mean square force 0.007 eV/Å.

Vibrations mix levels that are closer than a phonon's energy, which here reaches 36 meV. So each edge is followed as the mean of a group of levels, cut off at the widest spacing that starts within 36 meV of the edge and ends beyond 35 meV. That is the mean of 2 levels within 0.027 eV for the valence edge, at 3.4576 eV, and one level for the conduction edge, at 5.2364 eV. Their separation at rest is 1.7788 eV, and its change is taken as the gap's shift.

#### Main supercell at 0 K

Pattern 1, forward: 12 cycles, energy −2808.2100 eV, root mean square force 0.252 eV/Å.

```
 k-point     2 :       0.0000    0.0000    0.0000
  band No.  band energies     occupation
    515       2.7766      2.00000
    516       2.8286      2.00000
    517       3.2203      2.00000
    518       3.2408      2.00000
    519       3.4519      2.00000
    520       3.4572      2.00000
    521       5.3665      0.00000
    522       5.4389      0.00000
    523       5.5152      0.00000
    524       5.5670      0.00000
    525       5.6061      0.00000
    526       5.6383      0.00000
 k-point     3 :       0.3333    0.3333    0.0000
  band No.  band energies     occupation
    515       2.9595      2.00000
    516       2.9997      2.00000
    517       3.0509      2.00000
    518       3.1358      2.00000
    519       3.1469      2.00000
    520       3.2036      2.00000
    521       5.2183      0.00000
    522       5.3190      0.00000
    523       5.3911      0.00000
    524       5.4540      0.00000
    525       5.4846      0.00000
    526       5.5628      0.00000
```

Pattern 1, reversed: 12 cycles, energy −2808.2267 eV, root mean square force 0.232 eV/Å.

```
 k-point     2 :       0.0000    0.0000    0.0000
  band No.  band energies     occupation
    515       2.7956      2.00000
    516       2.8210      2.00000
    517       3.2012      2.00000
    518       3.2405      2.00000
    519       3.4241      2.00000
    520       3.4711      2.00000
    521       5.3469      0.00000
    522       5.4285      0.00000
    523       5.4621      0.00000
    524       5.5433      0.00000
    525       5.5792      0.00000
    526       5.5894      0.00000
 k-point     3 :       0.3333    0.3333    0.0000
  band No.  band energies     occupation
    515       2.9696      2.00000
    516       3.0145      2.00000
    517       3.0439      2.00000
    518       3.1170      2.00000
    519       3.1372      2.00000
    520       3.2201      2.00000
    521       5.1978      0.00000
    522       5.2995      0.00000
    523       5.3339      0.00000
    524       5.3820      0.00000
    525       5.4405      0.00000
    526       5.5450      0.00000
```

Pattern 2, forward: 12 cycles, energy −2808.2162 eV, root mean square force 0.227 eV/Å.

```
 k-point     2 :       0.0000    0.0000    0.0000
  band No.  band energies     occupation
    515       2.7768      2.00000
    516       2.8212      2.00000
    517       3.1954      2.00000
    518       3.2511      2.00000
    519       3.4173      2.00000
    520       3.4741      2.00000
    521       5.3450      0.00000
    522       5.4162      0.00000
    523       5.4353      0.00000
    524       5.5165      0.00000
    525       5.5553      0.00000
    526       5.5984      0.00000
 k-point     3 :       0.3333    0.3333    0.0000
  band No.  band energies     occupation
    515       2.9548      2.00000
    516       3.0084      2.00000
    517       3.0392      2.00000
    518       3.1178      2.00000
    519       3.1477      2.00000
    520       3.2142      2.00000
    521       5.1754      0.00000
    522       5.3048      0.00000
    523       5.3196      0.00000
    524       5.4022      0.00000
    525       5.4618      0.00000
    526       5.5383      0.00000
```

Pattern 2, reversed: 12 cycles, energy −2808.2059 eV, root mean square force 0.246 eV/Å.

```
 k-point     2 :       0.0000    0.0000    0.0000
  band No.  band energies     occupation
    515       2.7757      2.00000
    516       2.8253      2.00000
    517       3.2190      2.00000
    518       3.2414      2.00000
    519       3.4549      2.00000
    520       3.4626      2.00000
    521       5.3183      0.00000
    522       5.4328      0.00000
    523       5.5224      0.00000
    524       5.5521      0.00000
    525       5.6097      0.00000
    526       5.6328      0.00000
 k-point     3 :       0.3333    0.3333    0.0000
  band No.  band energies     occupation
    515       2.9692      2.00000
    516       3.0086      2.00000
    517       3.0557      2.00000
    518       3.1339      2.00000
    519       3.1450      2.00000
    520       3.2133      2.00000
    521       5.2297      0.00000
    522       5.3142      0.00000
    523       5.3806      0.00000
    524       5.3936      0.00000
    525       5.4504      0.00000
    526       5.5784      0.00000
```

Pattern 3, forward: 12 cycles, energy −2808.2282 eV, root mean square force 0.232 eV/Å.

```
 k-point     2 :       0.0000    0.0000    0.0000
  band No.  band energies     occupation
    515       2.7897      2.00000
    516       2.8156      2.00000
    517       3.2000      2.00000
    518       3.2324      2.00000
    519       3.4246      2.00000
    520       3.4594      2.00000
    521       5.3008      0.00000
    522       5.3832      0.00000
    523       5.4935      0.00000
    524       5.5186      0.00000
    525       5.5836      0.00000
    526       5.6050      0.00000
 k-point     3 :       0.3333    0.3333    0.0000
  band No.  band energies     occupation
    515       2.9584      2.00000
    516       3.0098      2.00000
    517       3.0437      2.00000
    518       3.1145      2.00000
    519       3.1401      2.00000
    520       3.1989      2.00000
    521       5.1846      0.00000
    522       5.2988      0.00000
    523       5.3344      0.00000
    524       5.3743      0.00000
    525       5.4470      0.00000
    526       5.5229      0.00000
```

Pattern 3, reversed: 12 cycles, energy −2808.2126 eV, root mean square force 0.255 eV/Å.

```
 k-point     2 :       0.0000    0.0000    0.0000
  band No.  band energies     occupation
    515       2.7697      2.00000
    516       2.8225      2.00000
    517       3.2215      2.00000
    518       3.2485      2.00000
    519       3.4496      2.00000
    520       3.4674      2.00000
    521       5.3731      0.00000
    522       5.4702      0.00000
    523       5.5052      0.00000
    524       5.5918      0.00000
    525       5.5933      0.00000
    526       5.6277      0.00000
 k-point     3 :       0.3333    0.3333    0.0000
  band No.  band energies     occupation
    515       2.9734      2.00000
    516       2.9992      2.00000
    517       3.0560      2.00000
    518       3.1348      2.00000
    519       3.1491      2.00000
    520       3.2180      2.00000
    521       5.2368      0.00000
    522       5.3177      0.00000
    523       5.3774      0.00000
    524       5.4450      0.00000
    525       5.5040      0.00000
    526       5.5744      0.00000
```

| Pattern | Separation, forward (eV) | Reversed (eV) | Their mean (eV) | Less that at rest (meV) | Valence edge's shift (meV) | Conduction edge's shift (meV) |
| --- | --- | --- | --- | --- | --- | --- |
| 1 | 1.7637 | 1.7502 | 1.7570 | −21.8 | −6.5 | −28.3 |
| 2 | 1.7297 | 1.7710 | 1.7503 | −28.5 | −5.4 | −33.8 |
| 3 | 1.7426 | 1.7783 | 1.7604 | −18.3 | −7.4 | −25.7 |

The mean shift of the gap is −22.9 meV, with a standard error of 3.0 meV over the 3 patterns.

#### Main supercell at 300 K

Pattern 1, forward: 12 cycles, energy −2805.8486 eV, root mean square force 0.424 eV/Å.

```
 k-point     2 :       0.0000    0.0000    0.0000
  band No.  band energies     occupation
    515       2.8506      2.00000
    516       2.9002      2.00000
    517       3.2052      2.00000
    518       3.2304      2.00000
    519       3.4225      2.00000
    520       3.4251      2.00000
    521       5.2322      0.00000
    522       5.3036      0.00000
    523       5.3535      0.00000
    524       5.4518      0.00000
    525       5.5240      0.00000
    526       5.5568      0.00000
 k-point     3 :       0.3333    0.3333    0.0000
  band No.  band energies     occupation
    515       2.9623      2.00000
    516       2.9943      2.00000
    517       3.0614      2.00000
    518       3.1394      2.00000
    519       3.1659      2.00000
    520       3.2037      2.00000
    521       5.1171      0.00000
    522       5.2289      0.00000
    523       5.2935      0.00000
    524       5.3841      0.00000
    525       5.4407      0.00000
    526       5.4867      0.00000
```

Pattern 1, reversed: 12 cycles, energy −2805.7823 eV, root mean square force 0.408 eV/Å.

```
 k-point     2 :       0.0000    0.0000    0.0000
  band No.  band energies     occupation
    515       2.8593      2.00000
    516       2.8945      2.00000
    517       3.1804      2.00000
    518       3.2111      2.00000
    519       3.3923      2.00000
    520       3.4428      1.97877
    521       5.1574      0.00000
    522       5.3227      0.00000
    523       5.3633      0.00000
    524       5.3806      0.00000
    525       5.4003      0.00000
    526       5.4239      0.00000
 k-point     3 :       0.3333    0.3333    0.0000
  band No.  band energies     occupation
    515       2.9784      2.00000
    516       3.0342      2.00000
    517       3.0434      2.00000
    518       3.1177      2.00000
    519       3.1417      2.00000
    520       3.2392      2.00000
    521       5.0970      0.00000
    522       5.1709      0.00000
    523       5.2425      0.00000
    524       5.2911      0.00000
    525       5.3700      0.00000
    526       5.4058      0.00000
```

Pattern 2, forward: 12 cycles, energy −2805.6884 eV, root mean square force 0.394 eV/Å.

```
 k-point     2 :       0.0000    0.0000    0.0000
  band No.  band energies     occupation
    515       2.8659      2.00000
    516       2.9097      2.00000
    517       3.1267      2.00000
    518       3.2728      2.00000
    519       3.3583      2.00000
    520       3.4624      2.00000
    521       5.0988      0.00000
    522       5.2208      0.00000
    523       5.2796      0.00000
    524       5.3103      0.00000
    525       5.3646      0.00000
    526       5.4455      0.00000
 k-point     3 :       0.3333    0.3333    0.0000
  band No.  band energies     occupation
    515       2.9428      2.00000
    516       3.0054      2.00000
    517       3.0407      2.00000
    518       3.0849      2.00000
    519       3.1776      2.00000
    520       3.2425      2.00000
    521       5.0147      0.00000
    522       5.1582      0.00000
    523       5.2188      0.00000
    524       5.2561      0.00000
    525       5.3519      0.00000
    526       5.4144      0.00000
```

Pattern 2, reversed: 12 cycles, energy −2805.7226 eV, root mean square force 0.421 eV/Å.

```
 k-point     2 :       0.0000    0.0000    0.0000
  band No.  band energies     occupation
    515       2.8556      2.00000
    516       2.8817      2.00000
    517       3.1742      2.00000
    518       3.2316      2.00000
    519       3.4211      2.00000
    520       3.4465      1.99963
    521       5.1306      0.00000
    522       5.2435      0.00000
    523       5.3185      0.00000
    524       5.3716      0.00000
    525       5.4990      0.00000
    526       5.5189      0.00000
 k-point     3 :       0.3333    0.3333    0.0000
  band No.  band energies     occupation
    515       2.9631      2.00000
    516       3.0113      2.00000
    517       3.0548      2.00000
    518       3.1264      2.00000
    519       3.1609      2.00000
    520       3.2412      2.00000
    521       5.1308      0.00000
    522       5.1670      0.00000
    523       5.2492      0.00000
    524       5.2886      0.00000
    525       5.3576      0.00000
    526       5.4618      0.00000
```

Pattern 3, forward: 12 cycles, energy −2805.7572 eV, root mean square force 0.394 eV/Å.

```
 k-point     2 :       0.0000    0.0000    0.0000
  band No.  band energies     occupation
    515       2.8362      2.00000
    516       2.8673      2.00000
    517       3.1431      2.00000
    518       3.2114      2.00000
    519       3.3614      2.00000
    520       3.4351      1.99912
    521       5.0681      0.00000
    522       5.1687      0.00000
    523       5.2896      0.00000
    524       5.3461      0.00000
    525       5.4612      0.00000
    526       5.4805      0.00000
 k-point     3 :       0.3333    0.3333    0.0000
  band No.  band energies     occupation
    515       2.9583      2.00000
    516       3.0077      2.00000
    517       3.0439      2.00000
    518       3.0679      2.00000
    519       3.1356      2.00000
    520       3.2088      2.00000
    521       5.0582      0.00000
    522       5.1512      0.00000
    523       5.1781      0.00000
    524       5.2738      0.00000
    525       5.3367      0.00000
    526       5.4105      0.00000
```

Pattern 3, reversed: 12 cycles, energy −2805.9134 eV, root mean square force 0.416 eV/Å.

```
 k-point     2 :       0.0000    0.0000    0.0000
  band No.  band energies     occupation
    515       2.8286      2.00000
    516       2.8424      2.00000
    517       3.1911      2.00000
    518       3.2257      2.00000
    519       3.4132      2.00000
    520       3.4232      2.00000
    521       5.2195      0.00000
    522       5.3201      0.00000
    523       5.3756      0.00000
    524       5.4519      0.00000
    525       5.4671      0.00000
    526       5.5328      0.00000
 k-point     3 :       0.3333    0.3333    0.0000
  band No.  band energies     occupation
    515       2.9647      2.00000
    516       2.9951      2.00000
    517       3.0535      2.00000
    518       3.1196      2.00000
    519       3.1518      2.00000
    520       3.2110      2.00000
    521       5.1421      0.00000
    522       5.2153      0.00000
    523       5.2975      0.00000
    524       5.3624      0.00000
    525       5.4546      0.00000
    526       5.4933      0.00000
```

| Pattern | Separation, forward (eV) | Reversed (eV) | Their mean (eV) | Less that at rest (meV) | Valence edge's shift (meV) | Conduction edge's shift (meV) |
| --- | --- | --- | --- | --- | --- | --- |
| 1 | 1.6933 | 1.6795 | 1.6864 | −92.4 | −36.9 | −129.3 |
| 2 | 1.6044 | 1.6970 | 1.6507 | −128.1 | −35.5 | −163.6 |
| 3 | 1.6600 | 1.7239 | 1.6919 | −86.9 | −49.4 | −136.2 |

The mean shift of the gap is −102.5 meV, with a standard error of 12.9 meV over the 3 patterns.

#### Main supercell at 600 K

Pattern 1, forward: 12 cycles, energy −2802.7183 eV, root mean square force 0.635 eV/Å.

```
 k-point     2 :       0.0000    0.0000    0.0000
  band No.  band energies     occupation
    515       2.9293      2.00000
    516       2.9662      2.00000
    517       3.1857      2.00000
    518       3.2302      2.00000
    519       3.3937      1.99882
    520       3.3977      1.99688
    521       5.0474      0.00000
    522       5.2013      0.00000
    523       5.2054      0.00000
    524       5.3210      0.00000
    525       5.4094      0.00000
    526       5.4539      0.00000
 k-point     3 :       0.3333    0.3333    0.0000
  band No.  band energies     occupation
    515       2.9772      2.00000
    516       3.0123      2.00000
    517       3.0835      2.00000
    518       3.1477      2.00000
    519       3.1750      2.00000
    520       3.2138      2.00000
    521       4.9885      0.00000
    522       5.1039      0.00000
    523       5.1907      0.00000
    524       5.2855      0.00000
    525       5.3594      0.00000
    526       5.4069      0.00000
```

Pattern 1, reversed: 12 cycles, energy −2802.4599 eV, root mean square force 0.655 eV/Å.

```
 k-point     2 :       0.0000    0.0000    0.0000
  band No.  band energies     occupation
    515       2.9037      2.00000
    516       2.9512      2.00000
    517       3.1607      2.00000
    518       3.1956      2.00000
    519       3.3689      2.00000
    520       3.4182      1.99225
    521       4.9774      0.00000
    522       5.1816      0.00000
    523       5.1959      0.00000
    524       5.2485      0.00000
    525       5.2812      0.00000
    526       5.3028      0.00000
 k-point     3 :       0.3333    0.3333    0.0000
  band No.  band energies     occupation
    515       2.9796      2.00000
    516       3.0326      2.00000
    517       3.0627      2.00000
    518       3.1365      2.00000
    519       3.1641      2.00000
    520       3.2577      2.00000
    521       4.9688      0.00000
    522       5.0398      0.00000
    523       5.1596      0.00000
    524       5.1961      0.00000
    525       5.2352      0.00000
    526       5.3068      0.00000
```

Pattern 2, forward: 13 cycles, energy −2802.1568 eV, root mean square force 0.647 eV/Å.

```
 k-point     2 :       0.0000    0.0000    0.0000
  band No.  band energies     occupation
    515       2.9230      2.00000
    516       2.9962      2.00000
    517       3.0709      2.00000
    518       3.3010      2.00000
    519       3.3018      2.00000
    520       3.4630      1.87076
    521       4.8340      0.00000
    522       5.0190      0.00000
    523       5.1148      0.00000
    524       5.1309      0.00000
    525       5.2103      0.00000
    526       5.2957      0.00000
 k-point     3 :       0.3333    0.3333    0.0000
  band No.  band energies     occupation
    515       2.9418      2.00000
    516       3.0082      2.00000
    517       3.0385      2.00000
    518       3.0935      2.00000
    519       3.2101      2.00000
    520       3.2910      2.00000
    521       4.8055      0.00000
    522       5.0207      0.00000
    523       5.0614      0.00000
    524       5.1249      0.00000
    525       5.1793      0.00000
    526       5.2521      0.00000
```

Pattern 2, reversed: 14 cycles, energy −2802.3192 eV, root mean square force 0.638 eV/Å.

```
 k-point     2 :       0.0000    0.0000    0.0000
  band No.  band energies     occupation
    515       2.9111      2.00000
    516       2.9341      2.00000
    517       3.1332      2.00000
    518       3.2190      2.00000
    519       3.3916      2.00000
    520       3.4329      2.00000
    521       4.9332      0.00000
    522       5.0388      0.00000
    523       5.1489      0.00000
    524       5.2312      0.00000
    525       5.3265      0.00000
    526       5.3990      0.00000
 k-point     3 :       0.3333    0.3333    0.0000
  band No.  band energies     occupation
    515       2.9633      2.00000
    516       3.0152      2.00000
    517       3.0626      2.00000
    518       3.1261      2.00000
    519       3.1681      2.00000
    520       3.2768      2.00000
    521       4.9862      0.00000
    522       5.0003      0.00000
    523       5.1045      0.00000
    524       5.1620      0.00000
    525       5.2397      0.00000
    526       5.3568      0.00000
```

Pattern 3, forward: 13 cycles, energy −2802.4929 eV, root mean square force 0.574 eV/Å.

```
 k-point     2 :       0.0000    0.0000    0.0000
  band No.  band energies     occupation
    515       2.8876      2.00000
    516       2.9097      2.00000
    517       3.0985      2.00000
    518       3.2076      2.00000
    519       3.3113      2.00000
    520       3.4194      1.45071
    521       4.8429      0.00000
    522       4.9782      0.00000
    523       5.0621      0.00000
    524       5.2100      0.00000
    525       5.2801      0.00000
    526       5.3188      0.00000
 k-point     3 :       0.3333    0.3333    0.0000
  band No.  band energies     occupation
    515       2.9677      2.00000
    516       3.0011      2.00000
    517       3.0171      2.00000
    518       3.0983      2.00000
    519       3.1099      2.00000
    520       3.2522      2.00000
    521       4.8958      0.00000
    522       4.9586      0.00000
    523       5.0486      0.00000
    524       5.1153      0.00000
    525       5.1984      0.00000
    526       5.2845      0.00000
```

Pattern 3, reversed: 12 cycles, energy −2802.9368 eV, root mean square force 0.611 eV/Å.

```
 k-point     2 :       0.0000    0.0000    0.0000
  band No.  band energies     occupation
    515       2.8631      2.00000
    516       2.8936      2.00000
    517       3.1619      2.00000
    518       3.2016      2.00000
    519       3.3727      2.00000
    520       3.3908      2.00000
    521       5.0497      0.00000
    522       5.1614      0.00000
    523       5.2632      0.00000
    524       5.3168      0.00000
    525       5.3302      0.00000
    526       5.4215      0.00000
 k-point     3 :       0.3333    0.3333    0.0000
  band No.  band energies     occupation
    515       2.9615      2.00000
    516       2.9960      2.00000
    517       3.0509      2.00000
    518       3.1190      2.00000
    519       3.1460      2.00000
    520       3.2093      2.00000
    521       5.0309      0.00000
    522       5.0942      0.00000
    523       5.1970      0.00000
    524       5.2566      0.00000
    525       5.3772      0.00000
    526       5.4042      0.00000
```

| Pattern | Separation, forward (eV) | Reversed (eV) | Their mean (eV) | Less that at rest (meV) | Valence edge's shift (meV) | Conduction edge's shift (meV) |
| --- | --- | --- | --- | --- | --- | --- |
| 1 | 1.5928 | 1.5752 | 1.5840 | −194.8 | −63.0 | −257.7 |
| 2 | 1.4231 | 1.5739 | 1.4985 | −280.3 | −60.3 | −340.5 |
| 3 | 1.5305 | 1.6491 | 1.5898 | −189.0 | −84.0 | −273.0 |

The mean shift of the gap is −221.3 meV, with a standard error of 29.5 meV over the 3 patterns.

### The small supercell, of 40 atoms

At rest its 520 electrons fill 260 bands. VASP's settings, its cycles and its levels round the gap were:

```
ENCUT = 500
EDIFF = 1.2e-05
NBANDS = 296
ISMEAR = 0
SIGMA = 0.02
METAGGA = R2SCAN
LUSE_VDW = True
BPARAM = 11.95
CPARAM = 0.0093
ISYM = -1
```

```
       N       E                     dE             d eps       ncg     rms          rms(c)
DAV:   1    -0.140467200884E+04   -0.14047E+04   -0.14920E+01  2475   0.144E+01    0.154E+01
DAV:   2    -0.140448069825E+04    0.19131E+00   -0.10730E+00  3495   0.739E+00    0.120E+01
DAV:   3    -0.140455075699E+04   -0.70059E-01   -0.95803E-01  3240   0.434E+00    0.289E+00
DAV:   4    -0.140447426759E+04    0.76489E-01   -0.27379E-01  3240   0.387E+00    0.118E+00
DAV:   5    -0.140447998609E+04   -0.57185E-02   -0.66108E-02  2880   0.759E-01    0.343E-01
DAV:   6    -0.140448030977E+04   -0.32369E-03   -0.31564E-03  3120   0.321E-01    0.211E-01
DAV:   7    -0.140448040543E+04   -0.95658E-04   -0.29918E-04  2700   0.873E-02    0.592E-02
DAV:   8    -0.140448039535E+04    0.10075E-04   -0.19511E-05  1170   0.531E-02    0.253E-02
DAV:   9    -0.140448039579E+04   -0.43110E-06   -0.34783E-05  1485   0.237E-02    0.136E-02
DAV:  10    -0.140448039657E+04   -0.78832E-06   -0.98741E-06  1035   0.254E-02    0.174E-02
DAV:  11    -0.140448039654E+04    0.30908E-07   -0.59958E-06  1035   0.151E-02    0.105E-02
DAV:  12    -0.140448039688E+04   -0.33692E-06   -0.39563E-06  1035   0.166E-02
   1 F= -.14044804E+04 E0= -.14044804E+04  d E =-.294049-167
```

```
 k-point     2 :       0.0000    0.0000    0.0000
  band No.  band energies     occupation
    255       2.6608      2.00000
    256       2.6694      2.00000
    257       2.6912      2.00000
    258       2.7255      2.00000
    259       3.4350      2.00000
    260       3.4774      2.00000
    261       5.4007      0.00000
    262       5.4901      0.00000
    263       5.5233      0.00000
    264       5.6038      0.00000
    265       5.6141      0.00000
    266       5.6989      0.00000
 k-point     3 :       0.3333    0.0000    0.0000
  band No.  band energies     occupation
    255       2.6998      2.00000
    256       2.7694      2.00000
    257       2.8167      2.00000
    258       3.0440      2.00000
    259       3.1514      2.00000
    260       3.2169      2.00000
    261       5.2358      0.00000
    262       5.3624      0.00000
    263       5.4459      0.00000
    264       5.5971      0.00000
    265       5.6582      0.00000
    266       5.7924      0.00000
```

In the supercell's zone the valence edge lies at Γ, and the conduction edge at (0.333, 0, 0). The gap at rest is 5.2358 − 3.4774 = 1.7584 eV, the energy is −1404.4804 eV, and the root mean square force 0.009 eV/Å.

Vibrations mix levels that are closer than a phonon's energy, which here reaches 36 meV. So each edge is followed as the mean of a group of levels, cut off at the widest spacing that starts within 36 meV of the edge and ends beyond 35 meV. That is one level for the valence edge, at 3.4774 eV, and one level for the conduction edge, at 5.2358 eV. Their separation at rest is 1.7584 eV, and its change is taken as the gap's shift.

#### Small supercell at 300 K

Pattern 1, forward: 12 cycles, energy −1403.0760 eV, root mean square force 0.371 eV/Å.

```
 k-point     2 :       0.0000    0.0000    0.0000
  band No.  band energies     occupation
    255       2.6328      2.00000
    256       2.6920      2.00000
    257       2.7524      2.00000
    258       2.8181      2.00000
    259       3.3601      2.00000
    260       3.4419      0.26458
    261       5.0864      0.00000
    262       5.2561      0.00000
    263       5.3361      0.00000
    264       5.4234      0.00000
    265       5.5471      0.00000
    266       5.6093      0.00000
 k-point     3 :       0.3333    0.0000    0.0000
  band No.  band energies     occupation
    255       2.7167      2.00000
    256       2.7637      2.00000
    257       2.8274      2.00000
    258       2.9997      2.00000
    259       3.1517      2.00000
    260       3.2029      2.00000
    261       5.0888      0.00000
    262       5.1441      0.00000
    263       5.3052      0.00000
    264       5.4740      0.00000
    265       5.5642      0.00000
    266       5.6193      0.00000
```

Pattern 1, reversed: 12 cycles, energy −1402.9325 eV, root mean square force 0.430 eV/Å.

```
 k-point     2 :       0.0000    0.0000    0.0000
  band No.  band energies     occupation
    255       2.6507      2.00000
    256       2.6841      2.00000
    257       2.7490      2.00000
    258       2.7834      2.00000
    259       3.4023      2.00000
    260       3.4207      2.00000
    261       5.0936      0.00000
    262       5.2626      0.00000
    263       5.4376      0.00000
    264       5.4919      0.00000
    265       5.5240      0.00000
    266       5.6389      0.00000
 k-point     3 :       0.3333    0.0000    0.0000
  band No.  band energies     occupation
    255       2.6761      2.00000
    256       2.8019      2.00000
    257       2.8442      2.00000
    258       3.0369      2.00000
    259       3.1036      2.00000
    260       3.1853      2.00000
    261       5.0761      0.00000
    262       5.2470      0.00000
    263       5.3179      0.00000
    264       5.4926      0.00000
    265       5.6459      0.00000
    266       5.7068      0.00000
```

Pattern 2, forward: 12 cycles, energy −1403.0546 eV, root mean square force 0.424 eV/Å.

```
 k-point     2 :       0.0000    0.0000    0.0000
  band No.  band energies     occupation
    255       2.6655      2.00000
    256       2.6851      2.00000
    257       2.7865      2.00000
    258       2.9012      2.00000
    259       3.4019      2.00000
    260       3.4622      1.79701
    261       5.1971      0.00000
    262       5.4183      0.00000
    263       5.4292      0.00000
    264       5.5318      0.00000
    265       5.6338      0.00000
    266       5.6521      0.00000
 k-point     3 :       0.3333    0.0000    0.0000
  band No.  band energies     occupation
    255       2.7000      2.00000
    256       2.7891      2.00000
    257       2.8678      2.00000
    258       3.0349      2.00000
    259       3.1114      2.00000
    260       3.2320      2.00000
    261       5.1815      0.00000
    262       5.2732      0.00000
    263       5.3400      0.00000
    264       5.4146      0.00000
    265       5.5883      0.00000
    266       5.7098      0.00000
```

Pattern 2, reversed: 12 cycles, energy −1402.9750 eV, root mean square force 0.412 eV/Å.

```
 k-point     2 :       0.0000    0.0000    0.0000
  band No.  band energies     occupation
    255       2.6649      2.00000
    256       2.6904      2.00000
    257       2.7930      2.00000
    258       2.8121      2.00000
    259       3.3707      2.00000
    260       3.4476      1.46653
    261       5.1962      0.00000
    262       5.2792      0.00000
    263       5.3205      0.00000
    264       5.4782      0.00000
    265       5.5504      0.00000
    266       5.6197      0.00000
 k-point     3 :       0.3333    0.0000    0.0000
  band No.  band energies     occupation
    255       2.7118      2.00000
    256       2.7942      2.00000
    257       2.8431      2.00000
    258       3.0227      2.00000
    259       3.1081      2.00000
    260       3.2258      2.00000
    261       5.0985      0.00000
    262       5.2714      0.00000
    263       5.3211      0.00000
    264       5.4689      0.00000
    265       5.6094      0.00000
    266       5.6905      0.00000
```

| Pattern | Separation, forward (eV) | Reversed (eV) | Their mean (eV) | Less that at rest (meV) | Valence edge's shift (meV) | Conduction edge's shift (meV) |
| --- | --- | --- | --- | --- | --- | --- |
| 1 | 1.6469 | 1.6554 | 1.6512 | −107.3 | −46.1 | −153.4 |
| 2 | 1.7193 | 1.6509 | 1.6851 | −73.3 | −22.5 | −95.8 |

The mean shift of the gap is −90.3 meV, with a standard error of 17.0 meV over the 2 patterns.

### Wider groups of levels

Displacements also make the edge's levels repel those a little further out. That narrows the gap in the real crystal too, but a supercell holds only a few of those levels, and one that happens to lie close can push far too hard. In a flat band the outermost level is also just that of the site which the displacements favour most. The mean of a wider group, cut off at the widest spacing between 0.15 and 0.35 eV from the edge, has none of these effects among its own levels, real or not, though it keeps those with deeper ones, and may take in other bands that move differently. Its difference from the edge's own shift is counted as an error. In the main supercell the wide groups have 4 and 5 of the valence and conduction levels, whose means lie 2.0307 eV apart at rest. In the small supercell the wide groups have 2 and 3 of the valence and conduction levels, whose means lie 1.8918 eV apart at rest.

| Supercell | T (K) | Pattern | Separation, forward (eV) | Reversed (eV) | Their mean less that at rest (meV) |
| --- | --- | --- | --- | --- | --- |
| Main | 0 | 1 | 2.0309 | 1.9965 | −17.1 |
| Main | 0 | 2 | 1.9983 | 2.0092 | −27.0 |
| Main | 0 | 3 | 1.9987 | 2.0294 | −16.7 |
| Main | 300 | 1 | 1.9721 | 1.9276 | −80.9 |
| Main | 300 | 2 | 1.8949 | 1.9203 | −123.2 |
| Main | 300 | 3 | 1.9118 | 1.9811 | −84.3 |
| Main | 600 | 1 | 1.8838 | 1.8340 | −171.8 |
| Main | 600 | 2 | 1.7542 | 1.8044 | −251.5 |
| Main | 600 | 3 | 1.7841 | 1.9094 | −184.0 |
| Small | 300 | 1 | 1.7784 | 1.8022 | −101.6 |
| Small | 300 | 2 | 1.8328 | 1.8212 | −64.8 |

### The amplitudes against DFT's forces

The displaced supercells also test the amplitudes. DFT's forces F do the work W = −F·u against the displacements u, which for harmonic motion is twice the energy E above rest. So 2E − W/2 is the quadratic part of DFT's energy, which should equal the potential's harmonic energy, and W/2 − E is the quartic part.

| T (K) | Pattern | Potential's harmonic energy (eV) | E, mean of the pair (eV) | W, mean of the pair (eV) | Quadratic part (eV) | Quartic part (eV) |
| --- | --- | --- | --- | --- | --- | --- |
| 0 | 1 | 0.684 | 0.650 | 1.309 | 0.645 | 0.005 |
| 0 | 2 | 0.684 | 0.657 | 1.319 | 0.655 | 0.002 |
| 0 | 3 | 0.684 | 0.648 | 1.300 | 0.646 | 0.002 |
| 300 | 1 | 3.140 | 3.053 | 6.391 | 2.910 | 0.143 |
| 300 | 2 | 3.140 | 3.163 | 6.724 | 2.964 | 0.199 |
| 300 | 3 | 3.140 | 3.033 | 6.268 | 2.932 | 0.101 |
| 600 | 1 | 6.166 | 6.279 | 13.740 | 5.688 | 0.591 |
| 600 | 2 | 6.166 | 6.630 | 15.010 | 5.755 | 0.875 |
| 600 | 3 | 6.166 | 6.153 | 13.084 | 5.765 | 0.389 |

The mean work over twice the potential's mean harmonic energy is r = 0.957 at 0 K, r = 1.029 at 300 K and r = 1.131 at 600 K. A ratio above 1, from either part, means that DFT's own amplitudes would be smaller. Their squares, and with them the shift, go as 1/√r at 0 K and nearer to 1/r when warm.

### Polar waves longer than the supercell

A periodic supercell holds no wave longer than itself, and so misses the long-range field of those longitudinal optical phonons, which binds a free electron and a free hole. That part is added by Fröhlich's model, to lowest order, over a sphere of wave vectors with the volume of the supercell's zone. Its radius is q = (6π²/2485)^(1/3) = 0.2878 Å⁻¹. A phonon of energy ħω and strength s moves an edge of mass m into the gap by s (e²k/π) [(n + 1) arctan(q/k) + (n/2) ln|(q − k)/(q + k)|], where k = √(2mω/ħ), n is its Bose occupation and e² = 14.400 eV Å. The second term, for absorption, works against the first, so this part need not grow on warming. Its singularity at q = k is rounded off over a tenth of k.

The phonons and strengths are the poles of the inverse of the direction-averaged permittivity, from this structure's Born charges, modes at Γ and electronic permittivity, ε∞ = 6.318. Those three are taken from the calculation of the permittivity and Born charges, by perturbation theory and finite displacements. The strengths add up to 0.0217, which is 1/ε∞ less the inverse of the static permittivity. The bands' curvatures are second differences of VASP's r²SCAN levels in the relaxed structure, at each edge and 0.05 Å⁻¹ to either side of it:

| Inverse mass (1/mₑ) | Along x | Along y | Along z |
| --- | --- | --- | --- |
| Holes | 2.058 | 2.509 | 0.430 |
| Electrons | 1.092 | 1.417 | 2.220 |

The masses are the inverses of these. The formula is averaged over 400 directions d, along each of which the inverse mass is the sum of d²/m over x, y and z.

| Phonon (meV) | Strength s | Hole at 0 K (meV) | Electron at 0 K (meV) | Hole at 300 K (meV) | Electron at 300 K (meV) | Hole at 600 K (meV) | Electron at 600 K (meV) |
| --- | --- | --- | --- | --- | --- | --- | --- |
| 5.43 | 0.0004 | 0.1 | 0.1 | 0.4 | 0.4 | 0.8 | 0.8 |
| 5.91 | 0.0005 | 0.1 | 0.1 | 0.5 | 0.5 | 1.0 | 1.0 |
| 5.98 | 0.0003 | 0.1 | 0.1 | 0.3 | 0.3 | 0.6 | 0.6 |
| 6.03 | 0.0005 | 0.1 | 0.1 | 0.5 | 0.5 | 1.0 | 1.0 |
| 6.10 | 0.0039 | 0.9 | 0.8 | 3.8 | 3.8 | 7.1 | 7.0 |
| 6.14 | 0.0008 | 0.2 | 0.2 | 0.8 | 0.8 | 1.4 | 1.4 |
| 6.37 | 0.0015 | 0.3 | 0.3 | 1.4 | 1.4 | 2.6 | 2.6 |
| 6.53 | 0.0031 | 0.7 | 0.7 | 2.9 | 2.9 | 5.5 | 5.4 |
| 6.61 | 0.0010 | 0.2 | 0.2 | 1.0 | 1.0 | 1.8 | 1.8 |
| 6.77 | 0.0005 | 0.1 | 0.1 | 0.4 | 0.4 | 0.8 | 0.8 |
| 6.90 | 0.0003 | 0.1 | 0.1 | 0.3 | 0.3 | 0.5 | 0.5 |
| 7.49 | 0.0002 | 0.1 | 0.1 | 0.2 | 0.2 | 0.4 | 0.4 |
| 7.60 | 0.0003 | 0.1 | 0.1 | 0.2 | 0.2 | 0.4 | 0.4 |
| 8.48 | 0.0002 | 0.1 | 0.1 | 0.2 | 0.2 | 0.4 | 0.4 |
| 8.59 | 0.0002 | 0.1 | 0.1 | 0.2 | 0.2 | 0.4 | 0.4 |
| 9.09 | 0.0001 | 0.0 | 0.0 | 0.1 | 0.1 | 0.2 | 0.2 |
| 11.70 | 0.0011 | 0.3 | 0.3 | 0.8 | 0.8 | 1.4 | 1.4 |
| 11.99 | 0.0019 | 0.6 | 0.6 | 1.4 | 1.4 | 2.5 | 2.5 |
| 12.15 | 0.0004 | 0.1 | 0.1 | 0.3 | 0.3 | 0.5 | 0.5 |
| 18.20 | 0.0003 | 0.1 | 0.1 | 0.2 | 0.2 | 0.3 | 0.3 |
| 18.94 | 0.0002 | 0.1 | 0.1 | 0.1 | 0.1 | 0.2 | 0.2 |
| 20.91 | 0.0002 | 0.1 | 0.1 | 0.1 | 0.1 | 0.2 | 0.2 |
| 21.08 | 0.0004 | 0.2 | 0.2 | 0.3 | 0.3 | 0.4 | 0.4 |
| 22.39 | 0.0001 | 0.1 | 0.1 | 0.1 | 0.1 | 0.1 | 0.1 |
| 22.93 | 0.0002 | 0.1 | 0.1 | 0.1 | 0.1 | 0.2 | 0.2 |
| 23.16 | 0.0001 | 0.0 | 0.0 | 0.1 | 0.1 | 0.1 | 0.1 |
| 24.14 | 0.0003 | 0.1 | 0.1 | 0.2 | 0.2 | 0.3 | 0.3 |
| 24.43 | 0.0004 | 0.2 | 0.2 | 0.3 | 0.3 | 0.4 | 0.4 |
| 26.07 | 0.0003 | 0.1 | 0.1 | 0.2 | 0.2 | 0.2 | 0.2 |
| 26.42 | 0.0006 | 0.2 | 0.2 | 0.4 | 0.4 | 0.5 | 0.5 |
| 26.62 | 0.0004 | 0.2 | 0.2 | 0.3 | 0.3 | 0.4 | 0.4 |
| 34.92 | 0.0004 | 0.2 | 0.2 | 0.2 | 0.2 | 0.3 | 0.3 |
| 35.15 | 0.0002 | 0.1 | 0.1 | 0.1 | 0.1 | 0.2 | 0.2 |
| 35.31 | 0.0001 | 0.1 | 0.1 | 0.1 | 0.1 | 0.1 | 0.1 |
| Sum | 0.0217 | 5.9 | 5.8 | 18.5 | 18.3 | 33.4 | 33.1 |

Both edges move into the gap, so its shift is minus their sum. A band isn't parabolic over the whole sphere, so the sum is repeated with every mass halved and doubled, and the larger change is its error bar.

| T (K) | Shift of the gap (meV) | With the masses halved | Doubled | Error bar |
| --- | --- | --- | --- | --- |
| 0 | −11.7 | −8.6 | −15.8 | 4.1 |
| 300 | −36.8 | −27.4 | −48.2 | 11.4 |
| 600 | −66.4 | −49.7 | −86.4 | 19.9 |

Fröhlich's coupling constant, the sum of s e²k/2ħω averaged over directions, is 0.71 for holes and 0.69 for electrons with these masses. The carriers' calculation uses its own bands' thermally averaged masses and one effective phonon, so its constants differ.

### Thermal expansion

The expansion hasn't been calculated up to these temperatures, so the shifts are at a fixed lattice.

### Error bars and the sum

The sampling error is the standard error over the patterns. The error from the choice of levels is the difference from the wide groups' mean shifts, of −20.2 meV at 0 K, −96.1 meV at 300 K and −202.4 meV at 600 K. The error from the size is the difference between the two supercells' wide groups at 300 K, |−96.1 − (−83.2)| = 12.9 meV, or that difference's standard error of 22.8 meV if it is more. It includes the smaller supercell's sampling noise and its coarser sum over the electrons' wave vectors, and tests no direction in which the two are equally long. At another temperature it is multiplied by the ratio of the wide groups' shifts, capped at 2. The error from the amplitudes is the shift times |1/√r − 1| at 0 K, and times |1/r − 1| above.

| T (K) | Sampling (meV) | Choice of levels (meV) | Supercell's size, by the wider groups (meV) | Amplitudes (meV) | In quadrature (meV) | DFT's restoring work over the harmonic one |
| --- | --- | --- | --- | --- | --- | --- |
| 0 | 3.0 | 2.6 | 4.8 | 0.5 | 6.3 | 0.96 |
| 300 | 12.9 | 6.4 | 22.8 | 2.9 | 27.2 | 1.03 |
| 600 | 29.5 | 18.9 | 45.7 | 25.6 | 63.0 | 1.13 |

The parts add up as follows, and their bars in quadrature.

| T (K) | In the supercell (meV) | By longer polar waves (meV) | In all (meV) |
| --- | --- | --- | --- |
| 0 | −23 ± 6 | −12 ± 4 | −35 ± 7 |
| 300 | −102 ± 27 | −37 ± 11 | −139 ± 29 |
| 600 | −221 ± 63 | −66 ± 20 | −287 ± 66 |

Between 300 and 600 K the slope is (−287 − (−139))/300 = −0.493 meV/K. The patterns' own slopes in the supercell are −0.341, −0.507 and −0.340 meV/K, with a standard error of 0.055. The errors from the levels, the size and the amplitudes change between those temperatures by 0.042, 0.076 and 0.076 meV/K, and all four in quadrature give ±0.128 meV/K.

If one phonon of energy E did it all, the supercell's shift would be A coth(E/2kT). A least-squares fit to the three temperatures gives A = −22.1 meV and E = 10.5 meV, and misses by at most 7.5 meV. Fitted one at a time, the patterns give 11.5, 10.3 and 9.9 meV, a standard error of 0.5. Fitted in the same way, the wider groups of levels give 10.3. The supercell's mean phonon has 11.5 meV.

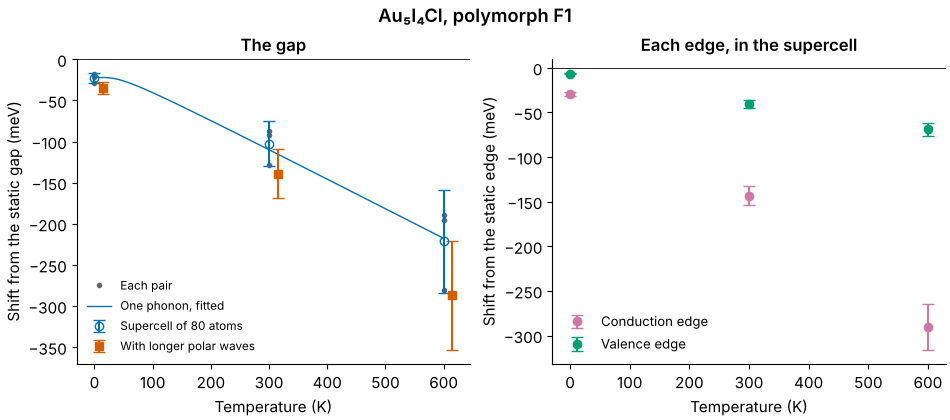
The gap's shift from its value with the atoms at rest, with its error bars (left), and each edge's shift in the main supercell, with its standard error (right). Points of one temperature are set a little apart.

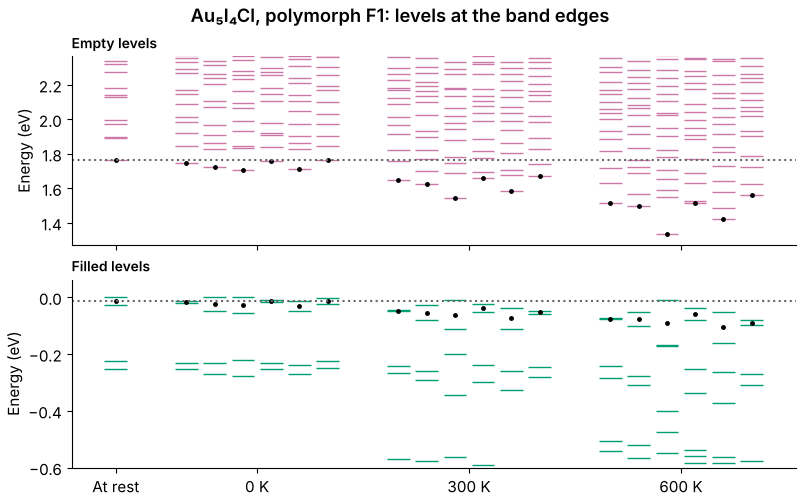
The levels at each band edge's wave vector in the main supercell, at rest and in each displaced arrangement that is used, measured from the highest filled level at rest. Black dots are the means that stand for the edges, and the dotted lines are those at rest.

### Limits

No bar covers the functional's error in the coupling. Self-trapping and spin–orbit coupling are left out. Each edge is followed at one wave vector, and another may pass it.

The longer polar waves' part is for a free electron and a free hole, and would be smaller for a bound pair. Its bar is from halving and doubling the masses.

Thermal expansion is left out.

### Wall time and hardware

Phonons by finite displacements in PET-MAD, supercells of 80 and 40 atoms: 90 s of wall time on 16 virtual x86-64 CPUs (AMD EPYC), loading included

Further known sources of error: the mesh of k-points or wave vectors.

